# Simulated properties of K7Na7Tl7Ag7Hg8O18, polymorph F1 (part 1 of 4)

The nominal charges in K7Na7Tl7Ag7Hg8O18 are K +1, Na +1, Tl +1, Ag +1, Hg +1 and O -2. A structure search gave the polymorphs and their orderings their names. “The learned potential” is the interatomic potential of that search. PET-MAD and PET-OMat are open learned potentials, and are named wherever they're used. Our DFT code, like VASP, is a plane-wave DFT code. These logs supplement a report on the compound, whose other calculations supply the inputs that aren't derived here.

F1-1, one ordering of polymorph F1, as relaxed in r²SCAN+rVV10 with no U, in fractional coordinates:
P1; a 8.854, b 10.853, c 11.428, α 70.9, β 82.3, γ 82.7
K 0.294 0.716 0.336
K 0.196 0.560 0.159
K 0.341 0.124 0.653
K 0.287 0.133 0.011
K 0.728 0.160 0.498
K 0.562 0.880 0.118
K 0.070 0.052 0.338
Na 0.748 0.096 0.151
Na 0.930 0.142 0.903
Na 0.203 0.281 0.389
Na 0.742 0.940 0.865
Na 0.885 0.708 0.033
Na 0.170 0.675 0.836
Na 0.278 0.435 0.624
Tl 0.440 0.296 0.159
Tl 0.958 0.291 0.624
Tl 0.496 0.414 0.393
Tl 0.942 0.363 0.161
Tl 0.407 0.837 0.890
Tl 0.477 0.005 0.381
Tl 0.586 0.238 0.791
Ag 0.772 0.511 0.297
Ag 0.585 0.521 0.107
Ag 0.503 0.512 0.770
Ag 0.385 0.795 0.566
Ag 0.830 0.510 0.685
Ag 0.691 0.365 0.943
Ag 0.998 0.528 0.454
Hg 0.065 0.892 0.073
Hg 0.016 0.966 0.676
Hg 0.745 0.634 0.850
Hg 0.680 0.847 0.623
Hg 0.844 0.820 0.322
Hg 0.041 0.714 0.583
Hg 0.630 0.610 0.499
Hg 0.069 0.406 0.873
O 0.282 0.835 0.103
O 0.125 0.272 0.777
O 0.637 0.721 0.992
O 0.510 0.317 0.598
O 0.892 0.255 0.039
O 0.494 0.036 0.863
O 0.035 0.526 0.982
O 0.072 0.132 0.539
O 0.461 0.212 0.380
O 0.937 0.669 0.258
O 0.766 0.986 0.360
O 0.957 0.809 0.816
O 0.188 0.271 0.194
O 0.303 0.617 0.681
O 0.490 0.086 0.178
O 0.248 0.475 0.407
O 0.848 0.945 0.044
O 0.817 0.139 0.736
K has 2 to 5 O at 2.53–3.10 Å; Na has 3 to 5 O at 2.22–2.60 Å; Tl has 3 O at 2.16–2.53 Å; Ag has 0 to 2 O at 2.10–2.35 Å; Hg has 0 to 2 O at 1.98–3.42 Å (uncounted ones from 2.57); Tl–Ag contacts of 2.69–2.75 Å; Ag–Ag contacts of 2.71 Å; Ag–Hg contacts of 2.63 Å.
By those neighbours, the K polyhedra share corners, edges and faces with one another and form a three-dimensional network; the Na polyhedra share corners, edges and faces with one another and form chains; the Tl polyhedra share corners and edges with one another and form isolated groups; the Ag polyhedra share corners with one another and form isolated groups; the Hg polyhedra share corners with one another and form isolated groups. All the bonds between cations and anions together form isolated groups and a three-dimensional network.

A calculation below may use another cell or other axes, or relax the structure again.

## Charges and bonding of K7Na7Tl7Ag7Hg8O18 in polymorph F1

Values are for ordering F1-1 (P1) alone. It stands for 100% of this polymorph's weight at 300 K, which includes any orderings that have no DFT of their own.

Bader's analysis divides space at the surfaces across which the electron density has no gradient, so that each nucleus has a basin. The basins were found in the density of all electrons, rebuilt from the projector-augmented waves, with the weights of Yu and Trinkle in critic2. The smooth valence density was then added up in them, since a grid can't resolve the cusps at the nuclei.

The cell has 54 atoms, and these vectors in Å, which fix the axes x, y and z and all fractional coordinates: a₁ = (8.8544, -0.0182, -0.0240); a₂ = (1.3921, 10.7634, -0.0161); a₃ = (1.5641, 3.5768, 10.7408). The density is that of r²SCAN+rVV10 in VASP at 600 eV, on a 2×2×2 mesh of k-points, and is tabulated on a grid of 150×192×192 points.

```
       N       E                     dE             d eps       ncg     rms          rms(c)
DAV:   1    -0.111765823909E+04   -0.11177E+04   -0.11618E+01  7776   0.173E+01    0.428E+00
DAV:   2    -0.111752226320E+04    0.13598E+00   -0.11851E+00 10032   0.640E+00    0.214E+00
DAV:   3    -0.111751282764E+04    0.94356E-02   -0.17863E-01  9968   0.217E+00    0.116E+00
DAV:   4    -0.111751054851E+04    0.22791E-02   -0.30788E-02  9368   0.107E+00    0.428E-01
DAV:   5    -0.111750926223E+04    0.12863E-02   -0.47526E-03  9536   0.435E-01    0.182E-01
DAV:   6    -0.111750926449E+04   -0.22564E-05   -0.14331E-03  9600   0.155E-01    0.143E-01
DAV:   7    -0.111750917986E+04    0.84625E-04   -0.21488E-04  7216   0.779E-02    0.590E-02
DAV:   8    -0.111750911477E+04    0.65089E-04   -0.51117E-05  4992   0.431E-02    0.110E-02
DAV:   9    -0.111750911008E+04    0.46876E-05   -0.17799E-05  3640   0.285E-02
   1 F= -.11175091E+04 E0= -.11175091E+04  d E =-.358756E-60
```

This is critic2's table, with the atoms in order of atomic number. Volumes are in bohr³, each of 0.14818 Å³. The last column has the valence electrons in each basin, and the columns cp, ncp and mult, which label the sites, aren't used. Nor are Pop and Lap, the sums of the whole density and its Laplacian, which the cusps spoil.

```
* Integrated atomic properties
# Integrable properties 1 to 4
# Id   cp   ncp   Name  Z   mult     Volume            Pop             Lap          electrons
  1    1    1      O    8   --   1.13877920E+02  9.13575775E+00  4.13941010E-02  7.12351422E+00
  2    2    2      O    8   --   1.17535291E+02  9.15187199E+00 -9.79540735E-01  7.14803243E+00
  3    3    3      O    8   --   9.69133763E+01  9.12520987E+00  7.57893838E-01  7.15202396E+00
  4    4    4      O    8   --   1.07288856E+02  9.21980406E+00  3.97053395E-01  7.22245831E+00
  5    5    5      O    8   --   1.10544706E+02  9.20852452E+00 -1.00563461E+00  7.21574836E+00
  6    6    6      O    8   --   1.16886565E+02  9.26549843E+00 -2.75566294E+00  7.25215238E+00
  7    7    7      O    8   --   1.07934095E+02  9.14209600E+00 -1.50106932E+00  7.14112340E+00
  8    8    8      O    8   --   1.08671980E+02  9.11581337E+00  1.50128489E+00  7.13428802E+00
  9    9    9      O    8   --   1.04581981E+02  9.25392774E+00 -1.13579118E+01  7.21851373E+00
  10   10   10     O    8   --   9.46758172E+01  9.04186158E+00  6.76660056E-01  7.06955132E+00
  11   11   11     O    8   --   1.10213396E+02  9.11000627E+00  9.66057119E-01  7.10255439E+00
  12   12   12     O    8   --   1.04858838E+02  9.08861365E+00  2.80134814E+00  7.10654074E+00
  13   13   13     O    8   --   1.15712399E+02  9.25326853E+00  5.41070138E-02  7.24916342E+00
  14   14   14     O    8   --   1.00878750E+02  9.12960213E+00  9.55585119E-01  7.15018741E+00
  15   15   15     O    8   --   1.10161229E+02  9.17893025E+00 -1.14234295E+00  7.19886937E+00
  16   16   16     O    8   --   1.07763190E+02  9.29376031E+00  6.50427194E-01  7.27929424E+00
  17   17   17     O    8   --   1.10053890E+02  9.14344118E+00 -9.37250294E-01  7.16190593E+00
  18   18   18     O    8   --   9.90823145E+01  9.17941780E+00 -8.17805525E-02  7.20059273E+00
  19   19   19     Na   11  --   5.76652081E+01  1.01668216E+01  4.32450021E-01  6.15708894E+00
  20   20   20     Na   11  --   5.70595247E+01  1.00735900E+01 -8.47347800E-02  6.15939364E+00
  21   21   21     Na   11  --   5.62303253E+01  1.00948086E+01 -3.48304072E-01  6.16078016E+00
  22   22   22     Na   11  --   5.39714142E+01  1.01162736E+01  7.96808131E-01  6.14975094E+00
  23   23   23     Na   11  --   5.62543634E+01  1.01085352E+01 -6.97508111E-01  6.14632779E+00
  24   24   24     Na   11  --   6.03580812E+01  1.00632445E+01  1.63345672E-01  6.16290004E+00
  25   25   25     Na   11  --   5.74713578E+01  1.01171302E+01 -2.27319295E-01  6.15145187E+00
  26   26   26     K    19  --   1.37585673E+02  1.79977723E+01  4.62752237E-02  8.21131302E+00
  27   27   27     K    19  --   1.30553326E+02  1.76917675E+01  3.54445054E-01  8.19582558E+00
  28   28   28     K    19  --   1.33705619E+02  1.80964297E+01  3.47222453E-01  8.18745147E+00
  29   29   29     K    19  --   1.35153639E+02  1.83496364E+01 -8.91891636E-02  8.18115780E+00
  30   30   30     K    19  --   1.31657631E+02  1.79852006E+01 -6.35003481E-01  8.18570295E+00
  31   31   31     K    19  --   1.27071447E+02  1.79548450E+01 -5.92828687E-01  8.18634950E+00
  32   32   32     K    19  --   1.47653088E+02  1.81264008E+01 -1.58556701E+00  8.18214831E+00
  33   33   33     Ag   47  --   1.55251225E+02  5.30446604E+01 -1.58671602E+00  1.88601877E+01
  34   34   34     Ag   47  --   1.59274938E+02  4.52405835E+01 -2.46771767E-01  1.88086464E+01
  35   35   35     Ag   47  --   1.58028330E+02  4.52565279E+01  9.64853392E-02  1.87407805E+01
  36   36   36     Ag   47  --   1.60162246E+02  4.52008888E+01 -7.47047647E+00  1.87983382E+01
  37   37   37     Ag   47  --   1.27731687E+02  4.52745011E+01  5.83799679E-01  1.88936500E+01
  38   38   38     Ag   47  --   1.37992962E+02  4.69172898E+01  2.48182138E-01  1.88104955E+01
  39   39   39     Ag   47  --   1.31907693E+02  4.51722273E+01  7.47774571E+00  1.86857484E+01
  40   40   40     Hg   80  --   1.83218398E+02  8.20181172E+01  2.69255472E+00  1.93240342E+01
  41   41   41     Hg   80  --   1.72387583E+02  7.49799771E+01  4.23240466E+00  1.92690108E+01
  42   42   42     Hg   80  --   1.45763601E+02  8.00235163E+01 -1.61980676E+00  1.96794675E+01
  43   43   43     Hg   80  --   2.00641327E+02  7.72270692E+01  5.95686130E-01  2.00510963E+01
  44   44   44     Hg   80  --   1.58750444E+02  7.45069717E+01  1.10195627E+00  1.92970153E+01
  45   45   45     Hg   80  --   1.95868887E+02  9.68116701E+01 -1.62837583E+01  2.00224028E+01
  46   46   46     Hg   80  --   1.86525444E+02  7.82053081E+01  5.12540562E-01  2.00711286E+01
  47   47   47     Hg   80  --   1.57195196E+02  7.54180665E+01  1.50179465E+00  1.92483472E+01
  48   48   48     Tl   81  --   1.67254222E+02  7.89374795E+01  9.89895358E-01  1.42501784E+01
  49   49   49     Tl   81  --   1.52688790E+02  7.94239840E+01  4.00454698E-01  1.41860300E+01
  50   50   50     Tl   81  --   1.49721671E+02  7.42333694E+01  3.23514569E-01  1.42223978E+01
  51   51   51     Tl   81  --   1.80458893E+02  7.84067263E+01  6.98678884E-01  1.43045784E+01
  52   52   52     Tl   81  --   2.11493013E+02  8.36962022E+01  7.79541253E+00  1.44560735E+01
  53   53   53     Tl   81  --   1.77060827E+02  8.02802220E+01  1.04608115E+01  1.42692471E+01
  54   54   54     Tl   81  --   1.65573709E+02  7.83334908E+01  5.74902339E-01  1.42069909E+01
------------------------------------------------------------------------------------------------
  Sum                            6.91497638E+03  1.88058871E+03 -2.52330379E-11  6.18000002E+02
```

critic2 took 25.3 s, reading the grids included, with 16 threads (AMD EPYC).

The basins hold 618.000 of the cell's 618 valence electrons, and fill 1024.69 of its 1024.69 Å³. An atom's charge is the valence count that the calculation gives it, less the electrons N in its basin. Its radius is that of a sphere of the basin's volume.

| Site | Atoms | Fractional position | Valence | N | Charge (e) | Volume (Å³) | Radius (Å) |
| --- | --- | --- | --- | --- | --- | --- | --- |
| K1 | 1 | 0.294 0.716 0.336 | 9 | 8.211 | +0.789 | 20.39 | 1.69 |
| K2 | 1 | 0.196 0.560 0.159 | 9 | 8.196 | +0.804 | 19.35 | 1.67 |
| K3 | 1 | 0.341 0.124 0.653 | 9 | 8.188 | +0.812 | 19.81 | 1.68 |
| K4 | 1 | 0.287 0.133 0.011 | 9 | 8.181 | +0.819 | 20.03 | 1.68 |
| K5 | 1 | 0.728 0.160 0.498 | 9 | 8.186 | +0.814 | 19.51 | 1.67 |
| K6 | 1 | 0.562 0.880 0.118 | 9 | 8.186 | +0.814 | 18.83 | 1.65 |
| K7 | 1 | 0.070 0.052 0.338 | 9 | 8.182 | +0.818 | 21.88 | 1.74 |
| Na1 | 1 | 0.748 0.096 0.151 | 7 | 6.157 | +0.843 | 8.55 | 1.27 |
| Na2 | 1 | 0.930 0.142 0.903 | 7 | 6.159 | +0.841 | 8.46 | 1.26 |
| Na3 | 1 | 0.203 0.281 0.389 | 7 | 6.161 | +0.839 | 8.33 | 1.26 |
| Na4 | 1 | 0.742 0.940 0.865 | 7 | 6.150 | +0.850 | 8.00 | 1.24 |
| Na5 | 1 | 0.885 0.708 0.033 | 7 | 6.146 | +0.854 | 8.34 | 1.26 |
| Na6 | 1 | 0.170 0.675 0.836 | 7 | 6.163 | +0.837 | 8.94 | 1.29 |
| Na7 | 1 | 0.278 0.435 0.624 | 7 | 6.152 | +0.848 | 8.52 | 1.27 |
| Tl1 | 1 | 0.440 0.296 0.159 | 15 | 14.250 | +0.750 | 24.78 | 1.81 |
| Tl2 | 1 | 0.958 0.291 0.624 | 15 | 14.186 | +0.814 | 22.63 | 1.75 |
| Tl3 | 1 | 0.496 0.414 0.393 | 15 | 14.222 | +0.778 | 22.19 | 1.74 |
| Tl4 | 1 | 0.942 0.363 0.161 | 15 | 14.305 | +0.695 | 26.74 | 1.86 |
| Tl5 | 1 | 0.407 0.837 0.890 | 15 | 14.456 | +0.544 | 31.34 | 1.96 |
| Tl6 | 1 | 0.477 0.005 0.381 | 15 | 14.269 | +0.731 | 26.24 | 1.84 |
| Tl7 | 1 | 0.586 0.238 0.791 | 15 | 14.207 | +0.793 | 24.54 | 1.80 |
| Ag1 | 1 | 0.772 0.511 0.297 | 19 | 18.860 | +0.140 | 23.01 | 1.76 |
| Ag2 | 1 | 0.585 0.521 0.107 | 19 | 18.809 | +0.191 | 23.60 | 1.78 |
| Ag3 | 1 | 0.503 0.512 0.770 | 19 | 18.741 | +0.259 | 23.42 | 1.77 |
| Ag4 | 1 | 0.385 0.795 0.566 | 19 | 18.798 | +0.202 | 23.73 | 1.78 |
| Ag5 | 1 | 0.830 0.510 0.685 | 19 | 18.894 | +0.106 | 18.93 | 1.65 |
| Ag6 | 1 | 0.691 0.365 0.943 | 19 | 18.811 | +0.189 | 20.45 | 1.70 |
| Ag7 | 1 | 0.998 0.528 0.454 | 19 | 18.686 | +0.314 | 19.55 | 1.67 |
| Hg1 | 1 | 0.065 0.892 0.073 | 20 | 19.324 | +0.676 | 27.15 | 1.86 |
| Hg2 | 1 | 0.016 0.966 0.676 | 20 | 19.269 | +0.731 | 25.55 | 1.83 |
| Hg3 | 1 | 0.745 0.634 0.850 | 20 | 19.680 | +0.320 | 21.60 | 1.73 |
| Hg4 | 1 | 0.680 0.847 0.623 | 20 | 20.051 | -0.051 | 29.73 | 1.92 |
| Hg5 | 1 | 0.844 0.820 0.322 | 20 | 19.297 | +0.703 | 23.52 | 1.78 |
| Hg6 | 1 | 0.041 0.714 0.583 | 20 | 20.022 | -0.022 | 29.02 | 1.91 |
| Hg7 | 1 | 0.630 0.610 0.499 | 20 | 20.071 | -0.071 | 27.64 | 1.88 |
| Hg8 | 1 | 0.069 0.406 0.873 | 20 | 19.248 | +0.752 | 23.29 | 1.77 |
| O1 | 1 | 0.282 0.835 0.103 | 6 | 7.123 | -1.123 | 16.87 | 1.59 |
| O2 | 1 | 0.125 0.272 0.777 | 6 | 7.148 | -1.148 | 17.42 | 1.61 |
| O3 | 1 | 0.637 0.721 0.992 | 6 | 7.152 | -1.152 | 14.36 | 1.51 |
| O4 | 1 | 0.510 0.317 0.598 | 6 | 7.223 | -1.223 | 15.90 | 1.56 |
| O5 | 1 | 0.892 0.255 0.039 | 6 | 7.216 | -1.216 | 16.38 | 1.58 |
| O6 | 1 | 0.494 0.036 0.863 | 6 | 7.252 | -1.252 | 17.32 | 1.61 |
| O7 | 1 | 0.035 0.526 0.982 | 6 | 7.141 | -1.141 | 15.99 | 1.56 |
| O8 | 1 | 0.071 0.132 0.539 | 6 | 7.134 | -1.134 | 16.10 | 1.57 |
| O9 | 1 | 0.461 0.212 0.380 | 6 | 7.218 | -1.218 | 15.50 | 1.55 |
| O10 | 1 | 0.937 0.669 0.258 | 6 | 7.070 | -1.070 | 14.03 | 1.50 |
| O11 | 1 | 0.766 0.986 0.360 | 6 | 7.103 | -1.103 | 16.33 | 1.57 |
| O12 | 1 | 0.957 0.809 0.816 | 6 | 7.106 | -1.106 | 15.54 | 1.55 |
| O13 | 1 | 0.188 0.271 0.194 | 6 | 7.249 | -1.249 | 17.15 | 1.60 |
| O14 | 1 | 0.303 0.617 0.681 | 6 | 7.150 | -1.150 | 14.95 | 1.53 |
| O15 | 1 | 0.490 0.086 0.178 | 6 | 7.199 | -1.199 | 16.32 | 1.57 |
| O16 | 1 | 0.248 0.475 0.407 | 6 | 7.279 | -1.279 | 15.97 | 1.56 |
| O17 | 1 | 0.848 0.945 0.044 | 6 | 7.162 | -1.162 | 16.31 | 1.57 |
| O18 | 1 | 0.817 0.139 0.736 | 6 | 7.201 | -1.201 | 14.68 | 1.52 |

For an error bar the charges were found again in r²SCAN with lighter settings: 500 eV, a 1×1×1 mesh, a grid of 128×150×160 points and no rVV10.

```
* Integrated atomic properties
# Integrable properties 1 to 4
# Id   cp   ncp   Name  Z   mult     Volume            Pop             Lap          electrons
  1    1    1      O    8   --   1.13961842E+02  9.12446519E+00  1.73065730E+00  7.12779811E+00
  2    2    2      O    8   --   1.17579578E+02  9.19686679E+00 -2.71140627E-01  7.14628577E+00
  3    3    3      O    8   --   9.63406762E+01  9.11450560E+00  7.78707077E-01  7.14573198E+00
  4    4    4      O    8   --   1.07132885E+02  9.18028804E+00  5.49697672E-01  7.21264074E+00
  5    5    5      O    8   --   1.10096916E+02  9.23631032E+00  3.71218205E-01  7.21603889E+00
  6    6    6      O    8   --   1.16519784E+02  9.24569186E+00  9.66876761E-01  7.25411640E+00
  7    7    7      O    8   --   1.07310915E+02  9.13140231E+00  1.63812283E+00  7.13791357E+00
  8    8    8      O    8   --   1.08703507E+02  9.19081720E+00  4.41856983E+00  7.13661006E+00
  9    9    9      O    8   --   1.04205004E+02  9.24505321E+00  1.31297928E+01  7.21393431E+00
  10   10   10     O    8   --   9.44164102E+01  9.04479650E+00 -7.01876049E-01  7.06743498E+00
  11   11   11     O    8   --   1.09934358E+02  9.12031507E+00 -2.58278116E+00  7.09798075E+00
  12   12   12     O    8   --   1.04589690E+02  9.05334599E+00 -2.97161433E+00  7.10426932E+00
  13   13   13     O    8   --   1.16464313E+02  9.33427052E+00  4.08243693E-01  7.27192239E+00
  14   14   14     O    8   --   1.00995118E+02  9.13763260E+00  2.27022645E-01  7.15843810E+00
  15   15   15     O    8   --   1.09848355E+02  9.17244032E+00 -3.28715089E+00  7.19686840E+00
  16   16   16     O    8   --   1.07994511E+02  9.28651230E+00  1.91152422E-01  7.28586800E+00
  17   17   17     O    8   --   1.10084714E+02  9.15735455E+00  5.97443426E-01  7.16660793E+00
  18   18   18     O    8   --   9.91937966E+01  9.18951776E+00 -1.56864367E-01  7.20787863E+00
  19   19   19     Na   11  --   5.78278413E+01  1.01312683E+01 -1.79928671E-01  6.15650798E+00
  20   20   20     Na   11  --   5.70779337E+01  1.00995739E+01  4.41199073E-02  6.15886608E+00
  21   21   21     Na   11  --   5.64235199E+01  1.03672186E+01 -9.96790890E-01  6.16100968E+00
  22   22   22     Na   11  --   5.40993917E+01  1.01538869E+01  2.57684052E+00  6.15039065E+00
  23   23   23     Na   11  --   5.63091022E+01  1.00823180E+01 -3.81349835E-01  6.14561586E+00
  24   24   24     Na   11  --   6.05914737E+01  1.02835554E+01 -2.35076918E-01  6.16290013E+00
  25   25   25     Na   11  --   5.77144272E+01  1.01135046E+01  1.04389100E+00  6.15201438E+00
  26   26   26     K    19  --   1.37648414E+02  1.77839391E+01 -1.21106546E+00  8.20943945E+00
  27   27   27     K    19  --   1.30274651E+02  1.82017225E+01 -7.94413621E-01  8.19246023E+00
  28   28   28     K    19  --   1.33889789E+02  1.74543723E+01  3.04722562E+00  8.18627157E+00
  29   29   29     K    19  --   1.35154138E+02  1.81258815E+01  2.86794352E-01  8.18010908E+00
  30   30   30     K    19  --   1.31628297E+02  1.85953961E+01 -2.42776911E+00  8.18384223E+00
  31   31   31     K    19  --   1.27086232E+02  2.13417539E+01  4.85460402E+00  8.18405041E+00
  32   32   32     K    19  --   1.47978081E+02  2.12379070E+01 -3.56831177E+00  8.18276872E+00
  33   33   33     Ag   47  --   1.55289098E+02  4.51930636E+01  8.34921844E-01  1.88573185E+01
  34   34   34     Ag   47  --   1.59302345E+02  4.93348262E+01 -5.38872878E-01  1.88043510E+01
  35   35   35     Ag   47  --   1.57444953E+02  4.50231822E+01 -9.20121640E-01  1.87306079E+01
  36   36   36     Ag   47  --   1.60369394E+02  4.50710548E+01 -1.20198775E+00  1.88021384E+01
  37   37   37     Ag   47  --   1.28212740E+02  4.51209904E+01  4.39150452E-01  1.89023848E+01
  38   38   38     Ag   47  --   1.38489907E+02  4.51161064E+01  4.34790552E-01  1.88160725E+01
  39   39   39     Ag   47  --   1.31829330E+02  4.51242280E+01 -1.11988229E+00  1.86774455E+01
  40   40   40     Hg   80  --   1.83357250E+02  7.45428138E+01  2.31876266E+00  1.93194011E+01
  41   41   41     Hg   80  --   1.72203466E+02  9.17674269E+01 -8.61296528E+00  1.92683396E+01
  42   42   42     Hg   80  --   1.45503879E+02  8.08167325E+01 -3.11671372E+00  1.96711564E+01
  43   43   43     Hg   80  --   2.00723886E+02  8.33678001E+01 -5.45444587E+00  2.00535535E+01
  44   44   44     Hg   80  --   1.58454234E+02  7.73017721E+01  1.04473615E+00  1.92958947E+01
  45   45   45     Hg   80  --   1.96474037E+02  7.72796436E+01  9.25898184E+00  2.00305701E+01
  46   46   46     Hg   80  --   1.86256397E+02  7.42191716E+01  3.72445648E+00  2.00613980E+01
  47   47   47     Hg   80  --   1.57486050E+02  7.56209404E+01 -1.73720837E+00  1.92500323E+01
  48   48   48     Tl   81  --   1.67396082E+02  7.33740562E+01  6.05798213E-01  1.42489494E+01
  49   49   49     Tl   81  --   1.51845462E+02  7.42968282E+01 -8.58865646E-01  1.41786268E+01
  50   50   50     Tl   81  --   1.49907571E+02  7.81467478E+01  1.01640878E+00  1.42254894E+01
  51   51   51     Tl   81  --   1.81476665E+02  7.39347836E+01 -3.78238173E-01  1.43258686E+01
  52   52   52     Tl   81  --   2.11705626E+02  7.54397191E+01 -9.93978382E-02  1.44540603E+01
  53   53   53     Tl   81  --   1.76478341E+02  8.77404901E+01 -1.41886753E+01  1.42624389E+01
  54   54   54     Tl   81  --   1.65342937E+02  7.50007746E+01  1.43988874E+00  1.42088050E+01
  55    --   --    ??   --  --   3.51068069E-01  5.11740581E-04  1.46326863E-02  5.11954749E-04
------------------------------------------------------------------------------------------------
  Sum                            6.91497638E+03  1.86196755E+03 -1.99997900E-11  6.18000000E+02
```

critic2 took 16.1 s, reading the grids included, with 16 threads (AMD EPYC).

Then they were found with those settings in the hybrid HSE06.

```
       N       E                     dE             d eps       ncg     rms          rms(c)
DAV:   1    -0.210552558927E+03   -0.21055E+03   -0.70392E+00   928   0.949E+00    0.385E+00
DAV:   2    -0.210680328179E+03   -0.12777E+00   -0.93537E-01  1168   0.416E+00    0.386E+00
DAV:   3    -0.210671616963E+03    0.87112E-02   -0.91422E-02  1136   0.127E+00    0.293E+00
DAV:   4    -0.210664803937E+03    0.68130E-02   -0.13991E-02   848   0.536E-01    0.212E+00
DAV:   5    -0.210661284108E+03    0.35198E-02   -0.34742E-03   512   0.273E-01    0.153E+00
DAV:   6    -0.210659546091E+03    0.17380E-02   -0.28976E-03   480   0.217E-01    0.111E+00
DAV:   7    -0.210658678243E+03    0.86785E-03   -0.14447E-03   432   0.201E-01    0.809E-01
DAV:   8    -0.210658248851E+03    0.42939E-03   -0.12621E-03   432   0.180E-01    0.590E-01
DAV:   9    -0.210658065063E+03    0.18379E-03   -0.10276E-03   384   0.171E-01    0.430E-01
DAV:  10    -0.210658003510E+03    0.61553E-04   -0.85120E-04   384   0.150E-01    0.312E-01
DAV:  11    -0.210658000484E+03    0.30261E-05   -0.67157E-04   384   0.138E-01    0.226E-01
DAV:  12    -0.210658020655E+03   -0.20171E-04   -0.52664E-04   384   0.118E-01    0.163E-01
DAV:  13    -0.210658048115E+03   -0.27460E-04   -0.40531E-04   384   0.107E-01    0.117E-01
DAV:  14    -0.210658075013E+03   -0.26897E-04   -0.31350E-04   384   0.903E-02
   1 F= -.21065808E+03 E0= -.21065808E+03  d E =-.113546-105
```

```
* Integrated atomic properties
# Integrable properties 1 to 4
# Id   cp   ncp   Name  Z   mult     Volume            Pop             Lap          electrons
  1    1    1      O    8   --   1.14779270E+02  9.14978945E+00  1.70671186E+00  7.15293715E+00
  2    2    2      O    8   --   1.18411683E+02  9.22089686E+00 -2.37742034E-01  7.16993304E+00
  3    3    3      O    8   --   9.71358487E+01  9.14076494E+00  8.21244318E-01  7.17142224E+00
  4    4    4      O    8   --   1.07814338E+02  9.20689202E+00  3.64796388E-01  7.23868203E+00
  5    5    5      O    8   --   1.10893381E+02  9.25982955E+00  4.33475405E-01  7.23938811E+00
  6    6    6      O    8   --   1.17064939E+02  9.26848706E+00  9.30969156E-01  7.27667950E+00
  7    7    7      O    8   --   1.08022996E+02  9.15765999E+00  1.61541846E+00  7.16365258E+00
  8    8    8      O    8   --   1.09372257E+02  9.21618990E+00  4.35001564E+00  7.16166330E+00
  9    9    9      O    8   --   1.04740786E+02  9.26720527E+00  1.32008818E+01  7.23575647E+00
  10   10   10     O    8   --   9.51290890E+01  9.06876593E+00 -7.58307997E-01  7.09104799E+00
  11   11   11     O    8   --   1.10723072E+02  9.14705084E+00 -2.70908107E+00  7.12446576E+00
  12   12   12     O    8   --   1.05366156E+02  9.07906110E+00 -1.83669876E+00  7.12937597E+00
  13   13   13     O    8   --   1.17111706E+02  9.35935399E+00  4.35926187E-01  7.29667626E+00
  14   14   14     O    8   --   1.01882485E+02  9.16487454E+00  2.52925832E-01  7.18473621E+00
  15   15   15     O    8   --   1.10410543E+02  9.19581629E+00 -3.25440817E+00  7.22034331E+00
  16   16   16     O    8   --   1.08411121E+02  9.30601335E+00  2.00907579E-01  7.30475847E+00
  17   17   17     O    8   --   1.10515441E+02  9.17430208E+00  6.14147929E-01  7.18357057E+00
  18   18   18     O    8   --   9.99009413E+01  9.21468585E+00 -7.95718341E-02  7.23277490E+00
  19   19   19     Na   11  --   5.79837409E+01  1.01328921E+01 -1.69548789E-01  6.15813475E+00
  20   20   20     Na   11  --   5.73225409E+01  1.01013799E+01 -1.25741170E-01  6.16066558E+00
  21   21   21     Na   11  --   5.65373832E+01  1.03690047E+01 -1.00865803E+00  6.16257539E+00
  22   22   22     Na   11  --   5.42109988E+01  1.01559522E+01  3.20819589E+00  6.15231134E+00
  23   23   23     Na   11  --   5.65217122E+01  1.00839354E+01 -3.78171285E-01  6.14707400E+00
  24   24   24     Na   11  --   6.08382323E+01  1.02875482E+01 -3.16584766E-01  6.16665696E+00
  25   25   25     Na   11  --   5.78819969E+01  1.01154533E+01  1.02891187E+00  6.15368467E+00
  26   26   26     K    19  --   1.37939103E+02  1.77836082E+01 -1.17044936E+00  8.20910074E+00
  27   27   27     K    19  --   1.30516230E+02  1.81990482E+01 -8.84207101E-01  8.18973364E+00
  28   28   28     K    19  --   1.34061864E+02  1.74519909E+01  2.51852470E+00  8.18400914E+00
  29   29   29     K    19  --   1.35480332E+02  1.81229496E+01  2.76464580E-01  8.17780256E+00
  30   30   30     K    19  --   1.31894364E+02  1.85941757E+01 -2.51219245E+00  8.18271323E+00
  31   31   31     K    19  --   1.27234788E+02  2.13383842E+01  4.88982812E+00  8.18070632E+00
  32   32   32     K    19  --   1.48496594E+02  2.12363374E+01 -3.51950359E+00  8.18147022E+00
  33   33   33     Ag   47  --   1.55344335E+02  4.52031936E+01  7.19251426E-01  1.88672084E+01
  34   34   34     Ag   47  --   1.58724316E+02  4.93352656E+01 -5.31723026E-02  1.88046622E+01
  35   35   35     Ag   47  --   1.56570420E+02  4.50231224E+01 -6.12480509E-01  1.87303841E+01
  36   36   36     Ag   47  --   1.60656442E+02  4.50900285E+01 -1.48897632E+00  1.88207169E+01
  37   37   37     Ag   47  --   1.28785035E+02  4.51424364E+01  5.13443103E-01  1.89232883E+01
  38   38   38     Ag   47  --   1.38874102E+02  4.51313700E+01  2.27423362E-01  1.88309692E+01
  39   39   39     Ag   47  --   1.31829739E+02  4.51367312E+01 -1.11250519E+00  1.86896360E+01
  40   40   40     Hg   80  --   1.81338036E+02  7.45047166E+01  2.05307963E+00  1.92825920E+01
  41   41   41     Hg   80  --   1.70676852E+02  9.17371144E+01 -8.25999264E+00  1.92387089E+01
  42   42   42     Hg   80  --   1.44523082E+02  8.07792797E+01 -3.12084241E+00  1.96340825E+01
  43   43   43     Hg   80  --   2.00365585E+02  8.33450983E+01 -5.56380382E+00  2.00315850E+01
  44   44   44     Hg   80  --   1.57094302E+02  7.72721728E+01  1.08079332E+00  1.92667710E+01
  45   45   45     Hg   80  --   1.95726971E+02  7.72418530E+01  7.79222462E+00  1.99933719E+01
  46   46   46     Hg   80  --   1.85256771E+02  7.41797007E+01  3.67562742E+00  2.00223872E+01
  47   47   47     Hg   80  --   1.55900150E+02  7.55845843E+01 -1.46572980E+00  1.92141814E+01
  48   48   48     Tl   81  --   1.66446126E+02  7.33362210E+01  7.01299876E-01  1.42114953E+01
  49   49   49     Tl   81  --   1.50568870E+02  7.42534123E+01 -8.84641057E-01  1.41357166E+01
  50   50   50     Tl   81  --   1.49286001E+02  7.81191630E+01  1.13902471E+00  1.41979856E+01
  51   51   51     Tl   81  --   1.80563814E+02  7.38996202E+01 -3.79382469E-01  1.42910674E+01
  52   52   52     Tl   81  --   2.11877401E+02  7.54138105E+01  1.77815445E-01  1.44289704E+01
  53   53   53     Tl   81  --   1.75280476E+02  8.77031866E+01 -1.44025777E+01  1.42256240E+01
  54   54   54     Tl   81  --   1.64347323E+02  7.49651571E+01  1.37255103E+00  1.41736443E+01
  55    --   --    ??   --  --   3.34296985E-01  4.45188627E-04  3.09096046E-03  4.48343031E-04
------------------------------------------------------------------------------------------------
  Sum                            6.91497638E+03  1.86196798E+03  2.89591437E-11  6.18000000E+02
```

The error bar is the root of the sum of the squares of the two changes in each element's mean. It covers the settings and the choice between these two functionals, and not the choice of how to divide space.

| Element | First run (e) | Lighter settings (e) | HSE06 (e) | ± |
| --- | --- | --- | --- | --- |
| K | +0.810 | +0.812 | +0.814 | 0.002 |
| Na | +0.845 | +0.845 | +0.843 | 0.002 |
| Tl | +0.729 | +0.728 | +0.762 | 0.034 |
| Ag | +0.200 | +0.201 | +0.190 | 0.011 |
| Hg | +0.380 | +0.381 | +0.415 | 0.033 |
| O | -1.174 | -1.175 | -1.199 | 0.024 |

Hirshfeld's rule divides space otherwise. It shares the density at each point among the atoms in proportion to their free, neutral densities, and usually gives smaller charges. Here it was applied to the smooth valence density of the first run.

```
* Integrated atomic properties
# Integrable properties 1 to 4
# Id   cp   ncp   Name  Z   mult     Volume            Pop             Lap          electrons
  1    1    1      O    8   --   6.97587350E+01  8.45030504E+00 -1.80351012E+00  6.43632433E+00
  2    2    2      O    8   --   6.96333073E+01  8.42120038E+00 -1.88741731E+00  6.41553574E+00
  3    3    3      O    8   --   6.24459943E+01  8.39302605E+00 -1.88314957E+00  6.41877870E+00
  4    4    4      O    8   --   6.66658338E+01  8.47534748E+00 -1.95255080E+00  6.47248926E+00
  5    5    5      O    8   --   6.50611516E+01  8.44742575E+00 -1.86820954E+00  6.45193220E+00
  6    6    6      O    8   --   6.88825144E+01  8.49745687E+00 -1.99054742E+00  6.47964280E+00
  7    7    7      O    8   --   6.63996188E+01  8.42882408E+00 -1.82918969E+00  6.42550893E+00
  8    8    8      O    8   --   6.71737483E+01  8.39753225E+00 -1.86844276E+00  6.41324729E+00
  9    9    9      O    8   --   6.31690007E+01  8.46282800E+00 -2.09545716E+00  6.42094723E+00
  10   10   10     O    8   --   6.23986372E+01  8.35624701E+00 -1.78667576E+00  6.38355324E+00
  11   11   11     O    8   --   6.93094970E+01  8.43505391E+00 -1.76395164E+00  6.42609270E+00
  12   12   12     O    8   --   6.75161976E+01  8.41344121E+00 -1.68443744E+00  6.43079692E+00
  13   13   13     O    8   --   6.92139096E+01  8.48898261E+00 -1.97931607E+00  6.48018774E+00
  14   14   14     O    8   --   6.51288840E+01  8.43645494E+00 -1.66107022E+00  6.45743506E+00
  15   15   15     O    8   --   6.60792118E+01  8.42937025E+00 -1.95808077E+00  6.44275743E+00
  16   16   16     O    8   --   6.54294534E+01  8.51446709E+00 -1.95778718E+00  6.49752296E+00
  17   17   17     O    8   --   6.73692142E+01  8.40680758E+00 -1.85539209E+00  6.42506830E+00
  18   18   18     O    8   --   6.24369971E+01  8.41508900E+00 -1.98369194E+00  6.43034254E+00
  19   19   19     Na   11  --   1.12956832E+02  1.08482728E+01  1.61200457E+00  6.83288597E+00
  20   20   20     Na   11  --   1.09419250E+02  1.07522656E+01  1.65404177E+00  6.83227264E+00
  21   21   21     Na   11  --   1.06048147E+02  1.07786361E+01  1.51083472E+00  6.83603873E+00
  22   22   22     Na   11  --   1.02535662E+02  1.08207514E+01  1.75769866E+00  6.84856810E+00
  23   23   23     Na   11  --   1.03877433E+02  1.08055488E+01  1.78827013E+00  6.84037296E+00
  24   24   24     Na   11  --   1.22709453E+02  1.07768068E+01  1.67519936E+00  6.87223813E+00
  25   25   25     Na   11  --   1.07656497E+02  1.08339323E+01  1.72200912E+00  6.86264750E+00
  26   26   26     K    19  --   1.86406086E+02  1.85981758E+01  1.69419332E+00  8.80370132E+00
  27   27   27     K    19  --   1.75582968E+02  1.82746744E+01  1.74452715E+00  8.76722612E+00
  28   28   28     K    19  --   1.81209262E+02  1.86862022E+01  1.74122212E+00  8.76456067E+00
  29   29   29     K    19  --   1.87811880E+02  1.89314441E+01  1.70406972E+00  8.75194009E+00
  30   30   30     K    19  --   1.78268239E+02  1.85911474E+01  1.73671684E+00  8.77759014E+00
  31   31   31     K    19  --   1.73608438E+02  1.85394857E+01  1.84557111E+00  8.76203090E+00
  32   32   32     K    19  --   1.99333947E+02  1.86908941E+01  1.62644199E+00  8.73793504E+00
  33   33   33     Ag   47  --   1.47690705E+02  5.30413636E+01 -2.13297853E-01  1.88492365E+01
  34   34   34     Ag   47  --   1.52344533E+02  4.52611339E+01 -1.97118209E-01  1.88235641E+01
  35   35   35     Ag   47  --   1.54169786E+02  4.53585099E+01  7.54758926E-02  1.88395064E+01
  36   36   36     Ag   47  --   1.57506958E+02  4.52787261E+01 -4.55973980E-02  1.88711366E+01
  37   37   37     Ag   47  --   1.29365674E+02  4.53006197E+01 -1.27868745E-01  1.89137745E+01
  38   38   38     Ag   47  --   1.36568381E+02  4.69579337E+01 -8.79067144E-02  1.88456285E+01
  39   39   39     Ag   47  --   1.36795683E+02  4.53138887E+01  1.47570547E-01  1.88227912E+01
  40   40   40     Hg   80  --   1.70635797E+02  8.22195365E+01  1.48407273E-01  1.95319949E+01
  41   41   41     Hg   80  --   1.71048415E+02  7.52717508E+01  4.23922231E-01  1.95659701E+01
  42   42   42     Hg   80  --   1.47805769E+02  8.00860113E+01  2.03821076E-01  1.97456831E+01
  43   43   43     Hg   80  --   1.79937498E+02  7.70198279E+01 -5.04015957E-01  1.98459632E+01
  44   44   44     Hg   80  --   1.63582185E+02  7.48147531E+01  4.55374949E-01  1.96096530E+01
  45   45   45     Hg   80  --   1.77021256E+02  9.66184714E+01 -4.00752100E-01  1.98324349E+01
  46   46   46     Hg   80  --   1.67750989E+02  7.79841086E+01 -4.91046282E-01  1.98525225E+01
  47   47   47     Hg   80  --   1.61737429E+02  7.57293070E+01  5.06708522E-01  1.95637887E+01
  48   48   48     Tl   81  --   1.86020357E+02  7.94081414E+01  1.43044200E+00  1.47451371E+01
  49   49   49     Tl   81  --   1.74344130E+02  7.99435702E+01  1.64471368E+00  1.47326876E+01
  50   50   50     Tl   81  --   1.74716358E+02  7.47598599E+01  1.56927675E+00  1.47762863E+01
  51   51   51     Tl   81  --   1.91254230E+02  7.88558347E+01  1.45331093E+00  1.47770474E+01
  52   52   52     Tl   81  --   2.15267154E+02  8.40095124E+01  1.11812763E+00  1.47873194E+01
  53   53   53     Tl   81  --   1.93213599E+02  8.07311530E+01  1.37739484E+00  1.47444383E+01
  54   54   54     Tl   81  --   1.84703489E+02  7.88266002E+01  1.50913386E+00  1.47252661E+01
------------------------------------------------------------------------------------------------
  Sum                            6.91497638E+03  1.88058871E+03 -8.07450107E-10  6.18000002E+02
```

critic2 took 71.3 s, reading the grids included, with 16 threads (AMD EPYC).

| Element | Valence | Mean N | Hirshfeld charge (e) | Bader charge (e) |
| --- | --- | --- | --- | --- |
| K | 9 | 8.766 | +0.234 | +0.810 |
| Na | 7 | 6.846 | +0.154 | +0.845 |
| Tl | 15 | 14.755 | +0.245 | +0.729 |
| Ag | 19 | 18.852 | +0.148 | +0.200 |
| Hg | 20 | 19.694 | +0.306 | +0.380 |
| O | 6 | 6.439 | -0.439 | -1.174 |

The nominal charges are oxidation states that were assumed with the composition, and not calculated, so they need not be this structure's. Against them the mean Bader charges are K +0.81 for +1 (81%), Na +0.84 for +1 (84%), Tl +0.73 for +1 (73%), Ag +0.20 for +1 (20%), Hg +0.38 for +1 (38%) and O -1.17 for -2 (59%).

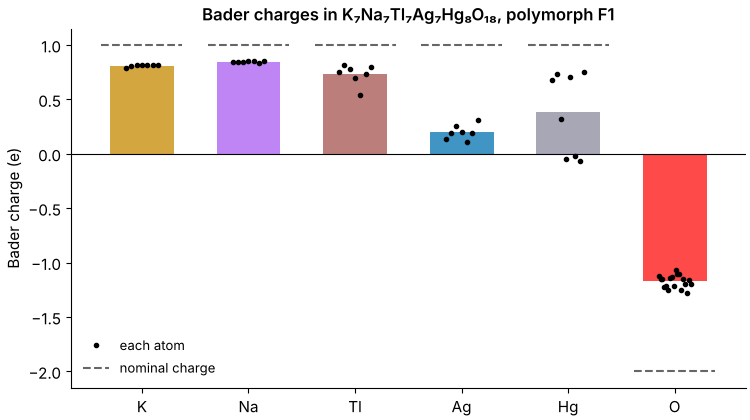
The Bader charge of each atom (dots) and each element's mean (bars), with the assumed nominal charges (dashed).

Neighbours are pairs with no third atom in the sphere that they span, and within 1.2 times either atom's nearest distance, with each distance scaled by the two covalent radii. A contact with under a fifth of the density of the densest one between the same elements is left out, as is one whose line dips twice. Along each pair's straight line the density of all electrons was interpolated, and its least value found. That lies close to the bond critical point of an unbent bond. It is low where closed shells touch, and higher where electrons are shared. Its place divides the distance into two radii.

| Pair | Distance (Å) | In the cell | Least density (e/Å³) | First radius (Å) | Second radius (Å) |
| --- | --- | --- | --- | --- | --- |
| Hg1–O17 | 1.975 | 1 | 0.969 | 1.07 | 0.91 |
| Hg1–O1 | 1.976 | 1 | 0.964 | 1.07 | 0.91 |
| Hg2–O12 | 1.986 | 1 | 0.940 | 1.07 | 0.91 |
| Hg5–O11 | 2.009 | 1 | 0.893 | 1.08 | 0.92 |
| Hg2–O8 | 2.030 | 1 | 0.845 | 1.10 | 0.93 |
| Hg5–O10 | 2.042 | 1 | 0.826 | 1.10 | 0.94 |
| Hg8–O7 | 2.055 | 1 | 0.800 | 1.11 | 0.95 |
| Hg8–O2 | 2.061 | 1 | 0.788 | 1.11 | 0.95 |
| Hg3–O3 | 2.192 | 1 | 0.581 | 1.16 | 1.03 |
| Tl2–O18 | 2.160 | 1 | 0.630 | 1.14 | 1.02 |
| Tl6–O15 | 2.182 | 1 | 0.600 | 1.16 | 1.03 |
| Tl1–O15 | 2.213 | 1 | 0.560 | 1.17 | 1.04 |
| Tl4–O5 | 2.215 | 1 | 0.553 | 1.17 | 1.04 |
| Tl3–O16 | 2.217 | 1 | 0.542 | 1.18 | 1.04 |
| Tl6–O9 | 2.229 | 1 | 0.525 | 1.18 | 1.05 |
| Tl3–O4 | 2.243 | 1 | 0.507 | 1.21 | 1.03 |
| Tl7–O4 | 2.248 | 1 | 0.498 | 1.19 | 1.06 |
| Tl1–O13 | 2.249 | 1 | 0.508 | 1.19 | 1.06 |
| Tl7–O6 | 2.284 | 1 | 0.469 | 1.21 | 1.07 |
| Tl5–O6 | 2.295 | 1 | 0.451 | 1.22 | 1.08 |
| Tl7–O18 | 2.296 | 1 | 0.459 | 1.22 | 1.08 |
| Tl4–O13 | 2.302 | 1 | 0.449 | 1.22 | 1.08 |
| Tl2–O8 | 2.311 | 1 | 0.453 | 1.22 | 1.09 |
| Tl3–O9 | 2.314 | 1 | 0.432 | 1.23 | 1.09 |
| Tl4–O7 | 2.348 | 1 | 0.413 | 1.24 | 1.10 |
| Tl2–O2 | 2.383 | 1 | 0.384 | 1.26 | 1.12 |
| Tl1–O9 | 2.410 | 1 | 0.365 | 1.28 | 1.13 |
| Tl6–O11 | 2.526 | 1 | 0.280 | 1.34 | 1.19 |
| Ag4–O14 | 2.104 | 1 | 0.602 | 1.09 | 1.01 |
| Ag3–O14 | 2.172 | 1 | 0.510 | 1.13 | 1.04 |
| Ag2–O3 | 2.216 | 1 | 0.465 | 1.15 | 1.06 |
| Ag6–O5 | 2.218 | 1 | 0.466 | 1.15 | 1.06 |
| Ag7–O16 | 2.253 | 1 | 0.417 | 1.17 | 1.08 |
| Ag1–O10 | 2.287 | 1 | 0.395 | 1.19 | 1.10 |
| Ag7–O10 | 2.347 | 1 | 0.352 | 1.22 | 1.13 |
| Tl6–Ag4 | 2.687 | 1 | 0.376 | 1.40 | 1.29 |
| Tl2–Ag7 | 2.699 | 1 | 0.360 | 1.40 | 1.30 |
| Tl3–Ag1 | 2.731 | 1 | 0.337 | 1.42 | 1.31 |
| Tl1–Ag2 | 2.750 | 1 | 0.334 | 1.43 | 1.32 |
| Tl2–Ag5 | 2.763 | 1 | 0.309 | 1.44 | 1.33 |
| Tl4–Ag1 | 2.768 | 1 | 0.315 | 1.44 | 1.33 |
| Tl7–Ag6 | 2.849 | 1 | 0.271 | 1.48 | 1.37 |
| Tl7–Ag3 | 2.914 | 1 | 0.236 | 1.52 | 1.40 |
| Tl1–Ag6 | 3.056 | 1 | 0.185 | 1.59 | 1.47 |
| Tl3–Ag2 | 3.119 | 1 | 0.173 | 1.62 | 1.50 |
| Ag3–Ag6 | 2.707 | 1 | 0.302 | 1.35 | 1.35 |
| Ag5–Ag7 | 2.816 | 1 | 0.243 | 1.41 | 1.41 |
| Ag1–Ag2 | 2.871 | 1 | 0.210 | 1.44 | 1.44 |
| Ag2–Ag6 | 2.914 | 1 | 0.194 | 1.46 | 1.46 |
| Ag1–Ag7 | 2.919 | 1 | 0.176 | 1.46 | 1.46 |
| Ag3–Ag5 | 2.923 | 1 | 0.197 | 1.46 | 1.46 |
| Ag5–Ag6 | 3.023 | 1 | 0.172 | 1.51 | 1.51 |
| Ag5–Hg3 | 2.630 | 1 | 0.413 | 1.26 | 1.37 |
| Ag5–Hg7 | 2.803 | 1 | 0.271 | 1.37 | 1.43 |
| Ag6–Hg3 | 2.843 | 1 | 0.258 | 1.36 | 1.48 |
| Ag5–Hg6 | 2.920 | 1 | 0.222 | 1.43 | 1.49 |
| Ag1–Hg7 | 2.927 | 1 | 0.221 | 1.40 | 1.52 |
| Ag4–Hg4 | 2.941 | 1 | 0.210 | 1.41 | 1.53 |
| Ag7–Hg6 | 2.947 | 1 | 0.212 | 1.41 | 1.53 |
| Ag4–Hg7 | 2.959 | 1 | 0.206 | 1.42 | 1.54 |
| Ag2–Hg3 | 3.025 | 1 | 0.174 | 1.48 | 1.54 |
| Ag3–Hg3 | 3.028 | 1 | 0.190 | 1.45 | 1.57 |
| Ag3–Hg7 | 3.036 | 1 | 0.174 | 1.49 | 1.55 |
| Ag5–Hg8 | 3.061 | 1 | 0.163 | 1.50 | 1.56 |
| Ag4–Hg6 | 3.240 | 1 | 0.123 | 1.59 | 1.65 |
| Ag7–Hg7 | 3.287 | 1 | 0.128 | 1.61 | 1.68 |
| Hg3–Hg4 | 2.923 | 1 | 0.248 | 1.46 | 1.46 |
| Hg1–Hg5 | 3.155 | 1 | 0.144 | 1.58 | 1.58 |
| Hg5–Hg7 | 3.158 | 1 | 0.159 | 1.55 | 1.61 |
| Tl3–Hg7 | 3.167 | 1 | 0.165 | 1.58 | 1.58 |
| Na1–O5 | 2.215 | 1 | 0.200 | 1.00 | 1.22 |
| Na6–O14 | 2.217 | 1 | 0.199 | 1.00 | 1.22 |
| Na6–O12 | 2.221 | 1 | 0.196 | 1.00 | 1.22 |
| Na2–O5 | 2.241 | 1 | 0.182 | 1.01 | 1.23 |
| Na3–O8 | 2.246 | 1 | 0.170 | 1.03 | 1.21 |
| Na6–O7 | 2.246 | 1 | 0.181 | 1.01 | 1.24 |
| Na3–O16 | 2.274 | 1 | 0.178 | 1.02 | 1.25 |
| Na1–O15 | 2.277 | 1 | 0.176 | 1.02 | 1.25 |
| Na3–O13 | 2.280 | 1 | 0.178 | 1.03 | 1.25 |
| Na2–O18 | 2.281 | 1 | 0.175 | 1.03 | 1.25 |
| Na5–O3 | 2.281 | 1 | 0.171 | 1.03 | 1.25 |
| Na4–O18 | 2.297 | 1 | 0.153 | 1.03 | 1.26 |
| Na7–O14 | 2.308 | 1 | 0.156 | 1.04 | 1.27 |
| Na4–O6 | 2.309 | 1 | 0.164 | 1.04 | 1.27 |
| Na3–O9 | 2.310 | 1 | 0.161 | 1.04 | 1.27 |
| Na7–O4 | 2.313 | 1 | 0.162 | 1.04 | 1.27 |
| Na1–O11 | 2.320 | 1 | 0.157 | 1.04 | 1.28 |
| Na2–O17 | 2.348 | 1 | 0.149 | 1.06 | 1.29 |
| Na4–O12 | 2.353 | 1 | 0.146 | 1.06 | 1.29 |
| Na1–O17 | 2.364 | 1 | 0.140 | 1.06 | 1.30 |
| Na4–O17 | 2.380 | 1 | 0.130 | 1.07 | 1.31 |
| Na2–O2 | 2.385 | 1 | 0.137 | 1.05 | 1.34 |
| Na5–O12 | 2.399 | 1 | 0.116 | 1.08 | 1.32 |
| Na5–O7 | 2.425 | 1 | 0.114 | 1.09 | 1.33 |
| Na7–O16 | 2.429 | 1 | 0.125 | 1.07 | 1.36 |
| Na7–O2 | 2.441 | 1 | 0.119 | 1.07 | 1.37 |
| Na4–O3 | 2.560 | 1 | 0.087 | 1.13 | 1.43 |
| Na5–O10 | 2.564 | 1 | 0.087 | 1.13 | 1.44 |
| Na5–O17 | 2.596 | 1 | 0.089 | 1.14 | 1.45 |
| K6–O15 | 2.529 | 1 | 0.186 | 1.29 | 1.24 |
| K1–O16 | 2.535 | 1 | 0.195 | 1.27 | 1.27 |
| K1–O1 | 2.564 | 1 | 0.177 | 1.31 | 1.26 |
| K6–O3 | 2.564 | 1 | 0.169 | 1.31 | 1.26 |
| K3–O4 | 2.589 | 1 | 0.170 | 1.29 | 1.29 |
| K6–O1 | 2.631 | 1 | 0.140 | 1.34 | 1.29 |
| K7–O13 | 2.656 | 1 | 0.149 | 1.33 | 1.33 |
| K6–O17 | 2.668 | 1 | 0.131 | 1.36 | 1.31 |
| K4–O6 | 2.679 | 1 | 0.140 | 1.34 | 1.34 |
| K4–O15 | 2.683 | 1 | 0.134 | 1.37 | 1.31 |
| K7–O8 | 2.699 | 1 | 0.130 | 1.35 | 1.35 |
| K2–O10 | 2.728 | 1 | 0.114 | 1.39 | 1.34 |
| K3–O6 | 2.744 | 1 | 0.124 | 1.37 | 1.37 |
| K2–O16 | 2.762 | 1 | 0.122 | 1.38 | 1.38 |
| K2–O7 | 2.762 | 1 | 0.114 | 1.38 | 1.38 |
| K5–O9 | 2.786 | 1 | 0.112 | 1.39 | 1.39 |
| K5–O4 | 2.791 | 1 | 0.114 | 1.40 | 1.40 |
| K5–O11 | 2.793 | 1 | 0.097 | 1.42 | 1.37 |
| K7–O11 | 2.831 | 1 | 0.101 | 1.42 | 1.42 |
| K3–O8 | 2.849 | 1 | 0.099 | 1.42 | 1.42 |
| K5–O18 | 2.866 | 1 | 0.096 | 1.43 | 1.43 |
| K3–O2 | 2.876 | 1 | 0.082 | 1.47 | 1.41 |
| K4–O13 | 2.938 | 1 | 0.084 | 1.47 | 1.47 |
| K6–O6 | 2.952 | 1 | 0.085 | 1.48 | 1.48 |
| K2–O1 | 3.007 | 1 | 0.075 | 1.50 | 1.50 |
| K3–O9 | 3.034 | 1 | 0.067 | 1.52 | 1.52 |
| K2–O13 | 3.038 | 1 | 0.075 | 1.49 | 1.55 |
| K4–O2 | 3.051 | 1 | 0.065 | 1.53 | 1.53 |
| K4–O1 | 3.068 | 1 | 0.066 | 1.50 | 1.56 |
| K5–O8 | 3.103 | 1 | 0.063 | 1.52 | 1.58 |
| Na2–Tl2 | 3.066 | 1 | 0.072 | 1.23 | 1.84 |
| Na7–Tl3 | 3.109 | 1 | 0.067 | 1.24 | 1.87 |
| Na3–Tl1 | 3.110 | 1 | 0.069 | 1.24 | 1.87 |
| Na6–Tl5 | 3.134 | 1 | 0.066 | 1.19 | 1.94 |
| Na3–Tl3 | 3.147 | 1 | 0.071 | 1.23 | 1.92 |
| Na4–Tl7 | 3.230 | 1 | 0.063 | 1.26 | 1.97 |
| Na4–Tl5 | 3.248 | 1 | 0.057 | 1.27 | 1.98 |
| Na7–Tl2 | 3.406 | 1 | 0.044 | 1.29 | 2.11 |
| Na5–Hg1 | 2.891 | 1 | 0.078 | 1.16 | 1.73 |
| Na5–Hg3 | 2.934 | 1 | 0.075 | 1.17 | 1.76 |
| Na2–Hg1 | 2.988 | 1 | 0.079 | 1.17 | 1.82 |
| Na4–Hg2 | 3.003 | 1 | 0.073 | 1.20 | 1.80 |
| Na7–Hg8 | 3.121 | 1 | 0.059 | 1.22 | 1.90 |
| Na6–Hg6 | 3.138 | 1 | 0.052 | 1.26 | 1.88 |
| Na4–Hg4 | 3.372 | 1 | 0.036 | 1.32 | 2.06 |
| Na7–Hg6 | 3.398 | 1 | 0.040 | 1.33 | 2.07 |
| K5–Tl3 | 3.209 | 1 | 0.079 | 1.51 | 1.70 |
| K6–Tl5 | 3.285 | 1 | 0.065 | 1.54 | 1.74 |
| K2–Tl4 | 3.286 | 1 | 0.070 | 1.51 | 1.77 |
| K4–Tl1 | 3.320 | 1 | 0.064 | 1.56 | 1.76 |
| K5–Tl2 | 3.333 | 1 | 0.062 | 1.53 | 1.80 |
| K2–Tl1 | 3.363 | 1 | 0.067 | 1.55 | 1.82 |
| K3–Tl7 | 3.400 | 1 | 0.063 | 1.56 | 1.84 |
| K4–Tl7 | 3.423 | 1 | 0.059 | 1.57 | 1.85 |
| K3–Tl5 | 3.438 | 1 | 0.058 | 1.58 | 1.86 |
| K7–Tl4 | 3.457 | 1 | 0.056 | 1.59 | 1.87 |
| K3–Tl2 | 3.642 | 1 | 0.041 | 1.68 | 1.97 |
| K7–Tl6 | 3.651 | 1 | 0.037 | 1.64 | 2.01 |
| K3–Tl6 | 3.742 | 1 | 0.035 | 1.68 | 2.06 |
| K1–Ag4 | 3.232 | 1 | 0.075 | 1.52 | 1.71 |
| K1–Ag7 | 3.382 | 1 | 0.062 | 1.59 | 1.79 |
| K2–Ag2 | 3.407 | 1 | 0.056 | 1.60 | 1.81 |
| K2–Ag7 | 3.521 | 1 | 0.048 | 1.62 | 1.90 |
| K5–Ag1 | 3.789 | 1 | 0.035 | 1.71 | 2.08 |
| Na7–Ag3 | 3.108 | 1 | 0.058 | 1.24 | 1.86 |
| Na2–Ag6 | 3.119 | 1 | 0.063 | 1.25 | 1.87 |
| Na5–Ag1 | 3.185 | 1 | 0.044 | 1.27 | 1.91 |
| Na7–Ag7 | 3.218 | 1 | 0.050 | 1.29 | 1.93 |
| K5–Hg4 | 3.287 | 1 | 0.076 | 1.51 | 1.77 |
| K4–Hg1 | 3.305 | 1 | 0.069 | 1.52 | 1.78 |
| K1–Hg6 | 3.357 | 1 | 0.071 | 1.51 | 1.85 |
| K4–Hg8 | 3.361 | 1 | 0.058 | 1.55 | 1.81 |
| K3–Hg2 | 3.468 | 1 | 0.054 | 1.60 | 1.87 |
| K2–Hg1 | 3.490 | 1 | 0.051 | 1.61 | 1.88 |
| K6–Hg5 | 3.497 | 1 | 0.046 | 1.61 | 1.89 |
| K5–Hg2 | 3.516 | 1 | 0.046 | 1.62 | 1.90 |
| K1–Hg7 | 3.582 | 1 | 0.048 | 1.61 | 1.97 |
| K7–Hg6 | 3.834 | 1 | 0.032 | 1.69 | 2.15 |
| K1–Hg5 | 4.013 | 1 | 0.023 | 1.81 | 2.21 |
| Na4–Na5 | 2.889 | 1 | 0.034 | 1.44 | 1.44 |
| Na1–Na2 | 2.986 | 1 | 0.046 | 1.49 | 1.49 |
| Na2–Na4 | 3.079 | 1 | 0.042 | 1.57 | 1.51 |
| Na5–Na6 | 3.219 | 1 | 0.043 | 1.42 | 1.80 |
| K6–Na4 | 3.016 | 1 | 0.034 | 1.69 | 1.33 |
| K7–Na3 | 3.115 | 1 | 0.036 | 1.74 | 1.37 |
| K6–Na1 | 3.164 | 1 | 0.035 | 1.77 | 1.39 |
| K3–Na3 | 3.262 | 1 | 0.026 | 1.83 | 1.44 |
| K2–Na5 | 3.264 | 1 | 0.024 | 1.83 | 1.44 |
| K3–Na7 | 3.274 | 1 | 0.032 | 1.83 | 1.44 |
| K2–Na3 | 3.301 | 1 | 0.031 | 1.82 | 1.49 |
| K6–Na5 | 3.420 | 1 | 0.035 | 1.92 | 1.50 |
| K2–Na6 | 3.509 | 1 | 0.026 | 1.89 | 1.61 |
| K4–Na2 | 3.518 | 1 | 0.019 | 1.93 | 1.58 |
| K1–K2 | 3.287 | 1 | 0.036 | 1.64 | 1.64 |
| K1–K6 | 3.412 | 1 | 0.029 | 1.71 | 1.71 |
| K4–K6 | 3.447 | 1 | 0.029 | 1.72 | 1.72 |
| K5–K7 | 3.593 | 1 | 0.020 | 1.80 | 1.80 |
| K3–K5 | 3.643 | 1 | 0.023 | 1.82 | 1.82 |
| K4–K7 | 3.850 | 1 | 0.017 | 1.93 | 1.93 |
| K1–K7 | 3.936 | 1 | 0.011 | 1.97 | 1.97 |

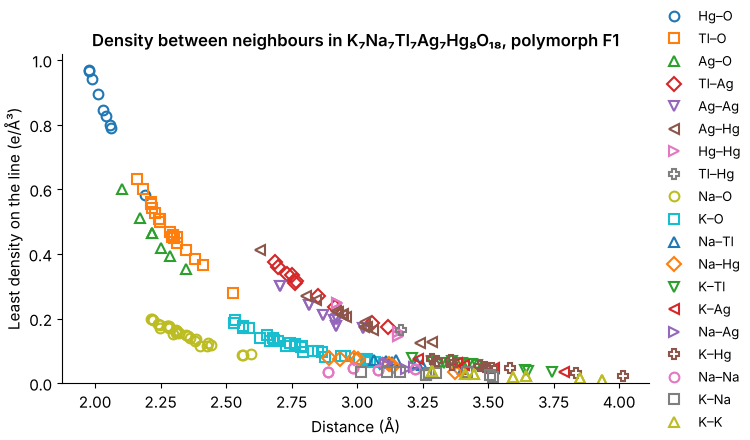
The least electron density on the straight line between each pair of neighbours, against their distance.

This is the density in e/Å³ along the densest contact of each pair of elements, against the share of the way from the first atom to the second.

| Share | Hg–O, 1.98 Å | Tl–O, 2.16 Å | Ag–O, 2.10 Å | Tl–Ag, 2.69 Å | Ag–Ag, 2.71 Å | Ag–Hg, 2.63 Å | Hg–Hg, 2.92 Å | Tl–Hg, 3.17 Å | Na–O, 2.22 Å | K–O, 2.54 Å | Na–Tl, 3.07 Å | Na–Hg, 2.99 Å | K–Tl, 3.21 Å | K–Ag, 3.23 Å | Na–Ag, 3.12 Å | K–Hg, 3.29 Å | Na–Na, 2.99 Å | K–Na, 3.12 Å | K–K, 3.29 Å |
| --- | --- | --- | --- | --- | --- | --- | --- | --- | --- | --- | --- | --- | --- | --- | --- | --- | --- | --- | --- |
| 0.15 | 84.5 | 54.9 | 26.3 | 24.9 | 16.4 | 17.2 | 18.9 | 15.7 | 12.7 | 5.39 | 4.82 | 5.28 | 3.99 | 3.95 | 4.51 | 3.88 | 5.3 | 4.13 | 3.91 |
| 0.20 | 26 | 20.6 | 15.8 | 10.9 | 8.81 | 9.69 | 8.01 | 6.02 | 5.5 | 3.71 | 1.44 | 1.63 | 2.41 | 2.37 | 1.32 | 2.27 | 1.63 | 2.6 | 2.28 |
| 0.25 | 13.3 | 10.8 | 9.62 | 4.67 | 3.85 | 4.37 | 3.32 | 2.29 | 2.3 | 2.45 | 0.451 | 0.523 | 1.17 | 1.15 | 0.407 | 1.07 | 0.519 | 1.3 | 1.07 |
| 0.30 | 7.19 | 5.46 | 5.03 | 2.08 | 1.68 | 1.93 | 1.45 | 0.973 | 0.977 | 1.4 | 0.165 | 0.19 | 0.517 | 0.509 | 0.146 | 0.465 | 0.184 | 0.591 | 0.457 |
| 0.35 | 3.81 | 2.74 | 2.53 | 1.06 | 0.812 | 0.945 | 0.712 | 0.481 | 0.447 | 0.746 | 0.0856 | 0.0951 | 0.229 | 0.226 | 0.075 | 0.204 | 0.083 | 0.26 | 0.192 |
| 0.40 | 2.12 | 1.46 | 1.33 | 0.641 | 0.466 | 0.561 | 0.403 | 0.277 | 0.249 | 0.401 | 0.072 | 0.0785 | 0.115 | 0.114 | 0.0628 | 0.104 | 0.0544 | 0.12 | 0.0859 |
| 0.45 | 1.34 | 0.887 | 0.808 | 0.457 | 0.334 | 0.43 | 0.278 | 0.19 | 0.2 | 0.242 | 0.0819 | 0.0938 | 0.0805 | 0.0779 | 0.0708 | 0.0766 | 0.047 | 0.063 | 0.0461 |
| 0.50 | 1.03 | 0.666 | 0.62 | 0.383 | 0.302 | 0.42 | 0.248 | 0.165 | 0.235 | 0.195 | 0.108 | 0.132 | 0.0864 | 0.081 | 0.091 | 0.0877 | 0.0456 | 0.0416 | 0.0364 |
| 0.55 | 0.972 | 0.638 | 0.622 | 0.389 | 0.34 | 0.502 | 0.289 | 0.189 | 0.338 | 0.224 | 0.157 | 0.203 | 0.125 | 0.114 | 0.13 | 0.132 | 0.0468 | 0.0356 | 0.0468 |
| 0.60 | 1.1 | 0.756 | 0.774 | 0.498 | 0.478 | 0.72 | 0.423 | 0.274 | 0.526 | 0.326 | 0.259 | 0.338 | 0.214 | 0.189 | 0.208 | 0.225 | 0.0539 | 0.0393 | 0.0879 |
| 0.65 | 1.42 | 1.05 | 1.1 | 0.827 | 0.828 | 1.21 | 0.737 | 0.485 | 0.86 | 0.531 | 0.488 | 0.628 | 0.409 | 0.349 | 0.382 | 0.417 | 0.0824 | 0.061 | 0.197 |
| 0.70 | 1.98 | 1.59 | 1.67 | 1.69 | 1.69 | 2.33 | 1.47 | 0.994 | 1.44 | 0.927 | 1.05 | 1.3 | 0.877 | 0.74 | 0.83 | 0.856 | 0.183 | 0.14 | 0.465 |
| 0.75 | 2.84 | 2.48 | 2.6 | 3.91 | 3.85 | 5.06 | 3.31 | 2.32 | 2.4 | 1.67 | 2.59 | 3.02 | 2.13 | 1.79 | 2.06 | 1.98 | 0.517 | 0.409 | 1.08 |
| 0.80 | 4.04 | 3.85 | 3.99 | 8.97 | 8.77 | 11.2 | 7.98 | 5.97 | 3.92 | 2.98 | 6.83 | 7.48 | 5.72 | 4.75 | 5.49 | 5.15 | 1.63 | 1.34 | 2.29 |
| 0.85 | 5.58 | 5.66 | 5.81 | 16.6 | 16.3 | 26 | 18.9 | 15.2 | 6 | 5.08 | 17.2 | 18 | 15.1 | 11.8 | 13 | 13.6 | 5.29 | 4.55 | 3.92 |

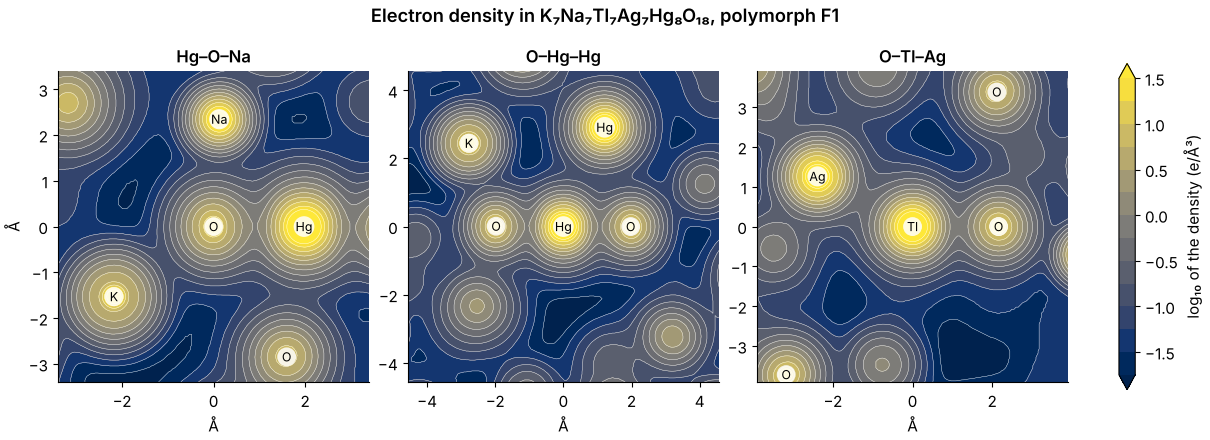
The density of all electrons in planes through Hg–O–Na, O–Hg–Hg and O–Tl–Ag, with contours a quarter of a decade apart. Atoms within 0.35 Å of a plane are labelled.

The electron localisation function, ELF, is near 1 where electrons pair, 0.5 in a uniform gas, and near 0 between closed shells. It was found from the smooth valence orbitals on a grid of 54×70×70 points, so it is only qualitative near a nucleus, and means nothing inside the cores. These are its values along the same lines.

| Share | Hg–O | Tl–O | Ag–O | Tl–Ag | Ag–Ag | Ag–Hg | Hg–Hg | Tl–Hg | Na–O | K–O | Na–Tl | Na–Hg | K–Tl | K–Ag | Na–Ag | K–Hg | Na–Na | K–Na | K–K |
| --- | --- | --- | --- | --- | --- | --- | --- | --- | --- | --- | --- | --- | --- | --- | --- | --- | --- | --- | --- |
| 0.25 | 0.56 | 0.17 | 0.61 | 0.17 | 0.54 | 0.56 | 0.52 | 0.28 | 0.30 | 0.87 | 0.24 | 0.28 | 0.85 | 0.84 | 0.24 | 0.85 | 0.28 | 0.86 | 0.86 |
| 0.30 | 0.50 | 0.14 | 0.56 | 0.29 | 0.41 | 0.43 | 0.42 | 0.39 | 0.30 | 0.84 | 0.06 | 0.08 | 0.72 | 0.72 | 0.05 | 0.71 | 0.09 | 0.78 | 0.74 |
| 0.35 | 0.41 | 0.20 | 0.44 | 0.41 | 0.28 | 0.28 | 0.33 | 0.38 | 0.15 | 0.71 | 0.01 | 0.02 | 0.35 | 0.38 | 0.02 | 0.34 | 0.02 | 0.51 | 0.44 |
| 0.40 | 0.31 | 0.27 | 0.28 | 0.42 | 0.21 | 0.20 | 0.25 | 0.29 | 0.04 | 0.37 | 0.03 | 0.03 | 0.07 | 0.09 | 0.03 | 0.06 | 0.01 | 0.17 | 0.11 |
| 0.45 | 0.25 | 0.28 | 0.16 | 0.38 | 0.19 | 0.22 | 0.18 | 0.20 | 0.04 | 0.11 | 0.06 | 0.09 | 0.03 | 0.03 | 0.07 | 0.03 | 0.02 | 0.04 | 0.02 |
| 0.50 | 0.26 | 0.25 | 0.14 | 0.31 | 0.20 | 0.28 | 0.17 | 0.15 | 0.16 | 0.06 | 0.10 | 0.17 | 0.05 | 0.06 | 0.10 | 0.09 | 0.02 | 0.02 | 0.01 |
| 0.55 | 0.36 | 0.29 | 0.26 | 0.22 | 0.21 | 0.33 | 0.22 | 0.17 | 0.48 | 0.15 | 0.14 | 0.23 | 0.14 | 0.15 | 0.12 | 0.26 | 0.02 | 0.01 | 0.02 |
| 0.60 | 0.55 | 0.47 | 0.51 | 0.18 | 0.23 | 0.35 | 0.30 | 0.24 | 0.72 | 0.44 | 0.20 | 0.27 | 0.25 | 0.24 | 0.15 | 0.36 | 0.01 | 0.01 | 0.13 |
| 0.65 | 0.70 | 0.69 | 0.72 | 0.24 | 0.30 | 0.38 | 0.36 | 0.31 | 0.82 | 0.70 | 0.29 | 0.33 | 0.34 | 0.29 | 0.21 | 0.38 | 0.02 | 0.01 | 0.47 |
| 0.70 | 0.75 | 0.79 | 0.80 | 0.38 | 0.42 | 0.44 | 0.43 | 0.39 | 0.86 | 0.82 | 0.31 | 0.42 | 0.37 | 0.36 | 0.33 | 0.41 | 0.09 | 0.07 | 0.76 |
| 0.75 | 0.72 | 0.80 | 0.81 | 0.53 | 0.54 | 0.51 | 0.52 | 0.48 | 0.86 | 0.86 | 0.22 | 0.51 | 0.27 | 0.47 | 0.49 | 0.48 | 0.28 | 0.27 | 0.86 |

| Pair | Mean ELF where the density is least |
| --- | --- |
| Hg–O | 0.30 |
| Tl–O | 0.20 |
| Ag–O | 0.14 |
| Tl–Ag | 0.22 |
| Ag–Ag | 0.14 |
| Ag–Hg | 0.14 |
| Hg–Hg | 0.13 |
| Tl–Hg | 0.15 |
| Na–O | 0.03 |
| K–O | 0.04 |
| Na–Tl | 0.02 |
| Na–Hg | 0.02 |
| K–Tl | 0.02 |
| K–Ag | 0.03 |
| Na–Ag | 0.02 |
| K–Hg | 0.02 |
| Na–Na | 0.02 |
| K–Na | 0.01 |
| K–K | 0.01 |

Its maxima above 0.6 that lie over 0.45 Å from every nucleus mark bonding pairs, lone pairs, or the closed outer shell of an anion or a cation. One this close to a heavy atom can lie inside its core. In a void with almost no density the function is unreliable. Those over 0.5 Å beyond the nearest atom's covalent radius aren't listed. This is the highest beside each site.

| Nearest site | ELF | Fractional position | Distance (Å) | Next nearest | Its distance (Å) |
| --- | --- | --- | --- | --- | --- |
| K1 | 0.88 | 0.296 0.686 0.400 | 0.69 | O16 | 2.35 |
| O2 | 0.88 | 0.185 0.286 0.743 | 0.62 | Na7 | 1.94 |
| O12 | 0.88 | 0.019 0.771 0.814 | 0.64 | Na6 | 1.59 |
| K7 | 0.88 | 0.130 0.071 0.357 | 0.67 | O8 | 2.35 |
| K3 | 0.88 | 0.315 0.171 0.600 | 0.70 | O4 | 2.48 |
| O11 | 0.88 | 0.778 0.971 0.414 | 0.60 | Hg5 | 2.21 |
| K2 | 0.88 | 0.148 0.514 0.186 | 0.67 | O13 | 2.59 |
| K5 | 0.88 | 0.667 0.129 0.529 | 0.67 | O9 | 2.54 |
| K4 | 0.88 | 0.333 0.086 0.043 | 0.66 | O15 | 2.21 |
| K6 | 0.88 | 0.593 0.929 0.071 | 0.67 | O17 | 2.27 |
| O8 | 0.88 | 0.148 0.129 0.529 | 0.67 | Na3 | 1.95 |
| O1 | 0.88 | 0.278 0.786 0.143 | 0.58 | K1 | 2.11 |
| O7 | 0.87 | 0.093 0.557 0.971 | 0.63 | Na6 | 1.77 |
| O3 | 0.87 | 0.685 0.743 0.014 | 0.63 | Na5 | 1.79 |
| O14 | 0.87 | 0.315 0.586 0.643 | 0.63 | Na7 | 1.79 |
| O17 | 0.87 | 0.833 0.900 0.029 | 0.61 | Na4 | 2.03 |
| O15 | 0.87 | 0.556 0.071 0.157 | 0.62 | Na1 | 1.74 |
| O10 | 0.87 | 0.981 0.686 0.214 | 0.59 | Na5 | 2.27 |
| O9 | 0.87 | 0.389 0.214 0.400 | 0.65 | Na3 | 1.72 |
| O18 | 0.87 | 0.833 0.129 0.786 | 0.57 | Na2 | 1.74 |
| O13 | 0.87 | 0.185 0.229 0.243 | 0.60 | Na3 | 1.96 |
| O4 | 0.87 | 0.444 0.329 0.614 | 0.59 | Na7 | 1.77 |
| O5 | 0.87 | 0.870 0.200 0.071 | 0.63 | Na1 | 1.63 |
| O16 | 0.87 | 0.259 0.529 0.371 | 0.60 | K1 | 1.99 |
| O6 | 0.86 | 0.444 0.043 0.900 | 0.58 | K4 | 2.12 |
| Tl5 | 0.63 | 0.315 0.714 0.914 | 1.58 | Na6 | 1.82 |
| Ag4 | 0.63 | 0.389 0.771 0.614 | 0.53 | O14 | 1.82 |
| Ag6 | 0.63 | 0.741 0.371 0.957 | 0.51 | O5 | 1.84 |
| Ag3 | 0.63 | 0.444 0.514 0.771 | 0.52 | O14 | 1.77 |
| Ag7 | 0.63 | 0.056 0.514 0.457 | 0.52 | O16 | 1.77 |
| Ag1 | 0.63 | 0.796 0.543 0.314 | 0.53 | O10 | 1.87 |
| Ag2 | 0.63 | 0.593 0.543 0.057 | 0.54 | O3 | 1.91 |
| Ag5 | 0.62 | 0.778 0.529 0.700 | 0.51 | Hg3 | 2.32 |
| Hg1 | 0.61 | 0.019 0.871 0.100 | 0.51 | O17 | 1.71 |
| Hg3 | 0.61 | 0.722 0.643 0.886 | 0.47 | O3 | 1.74 |
| Hg2 | 0.61 | 0.037 0.943 0.714 | 0.47 | O12 | 1.70 |
| Hg5 | 0.60 | 0.870 0.814 0.286 | 0.46 | O10 | 1.72 |
| Hg8 | 0.60 | 0.111 0.371 0.871 | 0.50 | O2 | 1.74 |
| Hg6 | 0.60 | 0.093 0.700 0.600 | 0.51 | O14 | 2.15 |

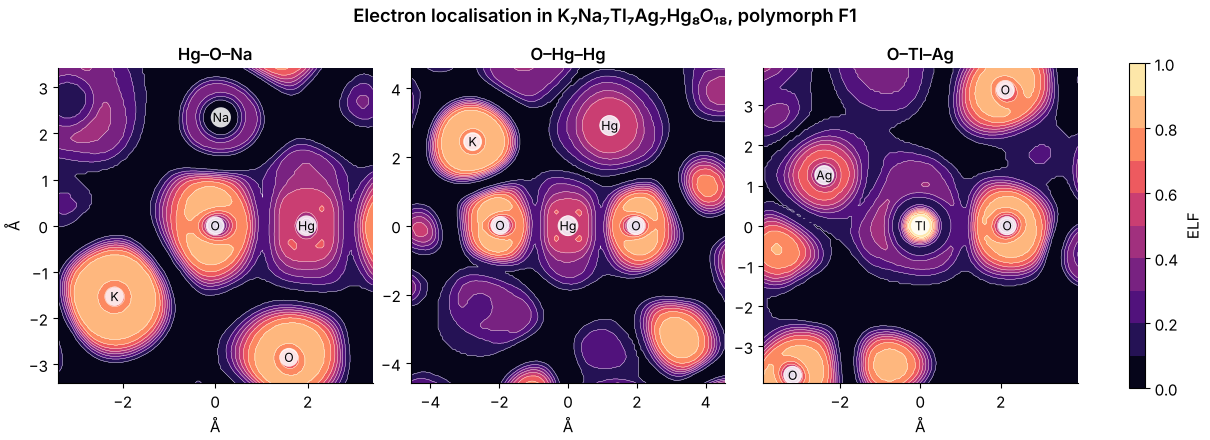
The electron localisation function of the valence electrons in planes through Hg–O–Na, O–Hg–Hg and O–Tl–Ag. Atoms within 0.35 Å of a plane are labelled, and values inside their cores mean nothing. Any specks or ragged edges where the density is low are numerical noise.

VASP averages an electron's electrostatic energy in the smooth density over a small sphere round each nucleus. Between atoms of one element, a lower energy tends to bind the core electrons more tightly. It isn't a core level, which also feels exchange and correlation, and the true shape of the atom's own shells inside its sphere. So calculated core levels can split by more or less. These are VASP's values in eV, with the atoms in order of atomic number.

```
 average (electrostatic) potential at core
       1-120.2162       2-120.0893       3-120.0698       4-119.1104       5-119.4439
       6-119.0412       7-119.9403       8-120.4730       9-119.5991      10-120.7925
      11-120.2848      12-119.9149      13-119.1106      14-119.8247      15-119.5472
      16-119.2327      17-119.9097      18-119.6836      19 -49.1509      20 -49.4434
      21 -49.2475      22 -49.1574      23 -49.9834      24 -49.4110      25 -49.2884
      26 -83.2395      27 -82.9341      28 -82.4711      29 -82.5826      30 -82.7840
      31 -82.3834      32 -83.4033      33 -96.2050      34 -96.0714      35 -95.8741
      36 -96.2602      37 -96.6776      38 -96.1187      39 -96.0529      40 -98.2421
      41 -97.8202      42 -97.4401      43 -97.2528      44 -98.1022      45 -97.4198
      46 -97.5860      47 -97.4735      48 -54.9593      49 -55.4141      50 -54.9769
      51 -54.7303      52 -54.9096      53 -55.2128      54 -54.7977
```

| Site | Energy at the core (eV) | Below the element's mean (eV) | Madelung potential of the Bader charges (V) | Of the nominal charges (V) |
| --- | --- | --- | --- | --- |
| K1 | -83.240 | +0.41 | -5.19 | -5.26 |
| K2 | -82.934 | +0.11 | -6.48 | -10.89 |
| K3 | -82.471 | -0.36 | -7.93 | -14.32 |
| K4 | -82.583 | -0.25 | -8.04 | -16.71 |
| K5 | -82.784 | -0.04 | -7.35 | -11.50 |
| K6 | -82.383 | -0.44 | -8.62 | -16.12 |
| K7 | -83.403 | +0.58 | -5.97 | -11.36 |
| Na1 | -49.151 | -0.23 | -10.29 | -19.46 |
| Na2 | -49.443 | +0.06 | -10.01 | -19.39 |
| Na3 | -49.248 | -0.14 | -10.22 | -18.05 |
| Na4 | -49.157 | -0.23 | -11.58 | -20.13 |
| Na5 | -49.983 | +0.60 | -9.96 | -16.19 |
| Na6 | -49.411 | +0.03 | -8.69 | -10.93 |
| Na7 | -49.288 | -0.09 | -9.60 | -11.40 |
| Tl1 | -54.959 | -0.04 | -8.24 | -14.05 |
| Tl2 | -55.414 | +0.41 | -8.03 | -11.41 |
| Tl3 | -54.977 | -0.02 | -8.22 | -10.08 |
| Tl4 | -54.730 | -0.27 | -8.10 | -13.87 |
| Tl5 | -54.910 | -0.09 | -6.33 | -12.03 |
| Tl6 | -55.213 | +0.21 | -7.94 | -12.63 |
| Tl7 | -54.798 | -0.20 | -9.10 | -13.66 |
| Ag1 | -96.205 | +0.03 | 0.00 | -1.79 |
| Ag2 | -96.071 | -0.11 | -0.89 | -3.35 |
| Ag3 | -95.874 | -0.31 | -1.72 | +1.22 |
| Ag4 | -96.260 | +0.08 | -1.08 | +0.28 |
| Ag5 | -96.678 | +0.50 | +1.21 | +6.92 |
| Ag6 | -96.119 | -0.06 | -0.89 | -2.69 |
| Ag7 | -96.053 | -0.13 | -2.69 | -2.53 |
| Hg1 | -98.242 | +0.58 | -8.04 | -19.17 |
| Hg2 | -97.820 | +0.15 | -8.85 | -15.46 |
| Hg3 | -97.440 | -0.23 | -3.81 | -1.67 |
| Hg4 | -97.253 | -0.41 | +0.56 | +0.83 |
| Hg5 | -98.102 | +0.44 | -7.47 | -10.43 |
| Hg6 | -97.420 | -0.25 | +0.71 | +1.28 |
| Hg7 | -97.586 | -0.08 | +1.80 | +5.68 |
| Hg8 | -97.474 | -0.19 | -9.17 | -13.95 |
| O1 | -120.216 | +0.42 | +10.13 | +12.88 |
| O2 | -120.089 | +0.30 | +10.54 | +13.72 |
| O3 | -120.070 | +0.28 | +9.26 | +17.50 |
| O4 | -119.110 | -0.68 | +10.16 | +15.80 |
| O5 | -119.444 | -0.35 | +10.31 | +13.81 |
| O6 | -119.041 | -0.75 | +9.48 | +10.23 |
| O7 | -119.940 | +0.15 | +10.08 | +15.46 |
| O8 | -120.473 | +0.68 | +10.96 | +13.95 |
| O9 | -119.599 | -0.19 | +9.89 | +12.03 |
| O10 | -120.793 | +1.00 | +9.82 | +18.97 |
| O11 | -120.285 | +0.49 | +10.15 | +16.36 |
| O12 | -119.915 | +0.12 | +9.73 | +15.94 |
| O13 | -119.111 | -0.68 | +10.23 | +10.84 |
| O14 | -119.825 | +0.03 | +10.40 | +25.09 |
| O15 | -119.547 | -0.25 | +9.96 | +10.65 |
| O16 | -119.233 | -0.56 | +11.92 | +18.25 |
| O17 | -119.910 | +0.12 | +10.55 | +10.18 |
| O18 | -119.684 | -0.11 | +10.27 | +12.06 |

The Madelung potentials are Ewald sums over point charges at the other nuclei. A higher one binds electrons more tightly, but it leaves out the atom's own charge and the shapes of its neighbours, so it need not follow small shifts. Their energy, E = ½ Σ qV, is -3.56 eV per atom with the Bader charges and -8.07 with the nominal ones.

## Elastic constants of K7Na7Tl7Ag7Hg8O18, polymorph F1

The elastic tensor says how hard the crystal is to deform in each way, and so whether it is mechanically stable, how stiff a polycrystal or a film of it would be, and how fast sound travels in it. It is found here by straining the cell a little, relaxing the atoms and reading the stress.

The values are for this polymorph's structure F1-1.

### The set-up

The calculations are in VASP, with the projector augmented-wave method, plane waves up to 600 eV and r²SCAN+rVV10. The cell has 54 atoms, and its k-mesh is 2×2×2, centred on Γ. There is no spin polarisation or spin–orbit coupling. Every distorted cell keeps that mesh and the same Fourier grids, of which the finer is 240×288×288, so that the errors of the grids cancel between cells. VASP calculates one fixed geometry at a time, which is called a point, and a quasi-Newton optimiser outside it moves the atoms between points, with a first guess at the curvatures that it corrects as it goes. The first point of a run starts from rough orbitals in PBE.

These settings move the minimum a little, so the cell was relaxed again, from where an earlier relaxation had ended, and then the atoms alone. The points' volumes were 1024.69, 1005.14, 1024.67, 1024.68, 1024.44, 1024.44, 1024.44, 1024.44, 1024.44, 1024.44, 1024.44, 1024.44, 1024.44, 1024.44 and 1024.44 Å³. The second is a deliberate change, which tests the stress against the energy. A soft crystal's stress depends strongly on where its atoms sit, so the limit on forces is 3 meV/Å, or 6 after eight points. VASP's input for the last of these points was:

```
ENCUT = 600
PREC = Normal
LASPH = True
GGA_COMPAT = False
LMAXMIX = 6
LREAL = False
ISIF = 2
ALGO = Normal
EDIFF = 2.7e-06
NELM = 100
NELMIN = 14
NBANDS = 358
ISMEAR = 0
SIGMA = 0.03
NGXF = 240
NGYF = 288
NGZF = 288
NGX = 60
NGY = 72
NGZ = 72
AMIX = 0.4
AMIX_MAG = 0.6
BMIX_MAG = 0.3
AMIN = 0.1
METAGGA = R2SCAN
LUSE_VDW = True
IVDW_NL = 2
BPARAM = 11.95
CPARAM = 0.0093
```

At the first point the electrons settled in these cycles, whose columns are the step, the energy in eV, its change, the change of the band energy, the number of evaluations, and the residuals of the orbitals and of the density:

```
DAV:   1    -0.111765520892E+04   -0.11177E+04   -0.11615E+01  7776   0.173E+01    0.427E+00
DAV:   2    -0.111751926908E+04    0.13594E+00   -0.11849E+00 10032   0.640E+00    0.213E+00
DAV:   3    -0.111750979373E+04    0.94753E-02   -0.17856E-01  9968   0.217E+00    0.116E+00
DAV:   4    -0.111750751477E+04    0.22790E-02   -0.30786E-02  9368   0.107E+00    0.428E-01
DAV:   5    -0.111750623107E+04    0.12837E-02   -0.47416E-03  9576   0.435E-01    0.182E-01
DAV:   6    -0.111750623419E+04   -0.31227E-05   -0.14298E-03  9736   0.155E-01    0.143E-01
DAV:   7    -0.111750615243E+04    0.81759E-04   -0.23576E-04 10576   0.777E-02    0.609E-02
DAV:   8    -0.111750608676E+04    0.65671E-04   -0.47710E-05  8272   0.372E-02    0.119E-02
DAV:   9    -0.111750608095E+04    0.58127E-05   -0.97105E-06  4992   0.190E-02    0.711E-03
DAV:  10    -0.111750608135E+04   -0.40104E-06   -0.23607E-06  3704   0.954E-03
```

For each point the next listing has VASP's last cycle, its energy in eV and its stress, and then the largest force. The stress is in kbar, in the order xx, yy, zz, xy, yz, zx, and is positive in compression. Below, stresses are multiplied by −0.1, to be in GPa and positive in tension, and are put in the order xx, yy, zz, yz, xz, xy.

```
point 1
DAV:  10    -0.111750608135E+04   -0.40104E-06   -0.23607E-06  3704   0.954E-03
   1 F= -.11175061E+04 E0= -.11175061E+04  d E =-.201279E-56
  in kB      -2.13900    -2.10054    -2.13714     0.03110     0.00324    -0.04740
  largest force 22.6 meV/Å
point 2
DAV:  13    -0.111745964222E+04    0.99855E-06   -0.15915E-06  3496   0.856E-03
   1 F= -.11174596E+04 E0= -.11174596E+04  d E =-.240979E-41
  in kB       5.34643     5.44933     5.27402    -0.02701     0.06299    -0.04414
  largest force 29.0 meV/Å
point 3
DAV:  12    -0.111750610637E+04    0.25273E-05   -0.55248E-06  4280   0.146E-02
   1 F= -.11175061E+04 E0= -.11175061E+04  d E =-.847557E-26
  in kB      -2.41363    -2.40719    -2.43246     0.02473    -0.01585     0.02267
  largest force 21.0 meV/Å
point 4
DAV:  11    -0.111750688618E+04    0.10478E-05   -0.11116E-05  4920   0.163E-02
   1 F= -.11175069E+04 E0= -.11175069E+04  d E =-.526656E-25
  in kB      -2.21126    -2.21451    -2.19681    -0.01403    -0.00497     0.00407
  largest force 16.0 meV/Å
point 5
DAV:  10    -0.111750674092E+04   -0.24829E-05   -0.13894E-05  5312   0.195E-02
   1 F= -.11175067E+04 E0= -.11175067E+04  d E =-.408791E-25
  in kB      -2.14505    -2.15378    -2.15507    -0.01366     0.00212    -0.00073
  largest force 14.4 meV/Å
point 6
DAV:   5    -0.111750674148E+04   -0.47148E-07   -0.58703E-07  3216   0.441E-03
   1 F= -.11175067E+04 E0= -.11175067E+04  d E =-.455101E-25
  in kB      -2.15923    -2.17002    -2.17148    -0.01005     0.00158    -0.00411
  largest force 14.9 meV/Å
point 7
DAV:  11    -0.111750674221E+04    0.19701E-05   -0.25552E-05  5872   0.211E-02
   1 F= -.11175067E+04 E0= -.11175067E+04  d E =-.301985E-25
  in kB      -2.06844    -2.24906    -2.18070     0.02721    -0.00614    -0.07627
  largest force 17.8 meV/Å
point 8
DAV:  10    -0.111750687189E+04    0.58720E-06   -0.46517E-06  3672   0.123E-02
   1 F= -.11175069E+04 E0= -.11175069E+04  d E =-.358064E-25
  in kB      -2.15105    -2.26315    -2.26528     0.02344    -0.02880    -0.04765
  largest force 14.1 meV/Å
point 9
DAV:  14    -0.111750097978E+04    0.80778E-06   -0.12450E-05  5152   0.206E-02
   1 F= -.11175010E+04 E0= -.11175010E+04  d E =-.165758E-25
  in kB      -2.59941    -2.34863    -2.71398    -0.03375    -0.09053     0.16301
  largest force 52.5 meV/Å
point 10
DAV:  14    -0.111750624759E+04    0.63985E-06   -0.21473E-06  3432   0.759E-03
   1 F= -.11175062E+04 E0= -.11175062E+04  d E =-.242862E-25
  in kB      -2.24977    -2.18065    -2.36506     0.02673    -0.05972     0.06528
  largest force 14.8 meV/Å
point 11
DAV:  14    -0.111750684477E+04   -0.85172E-07   -0.73738E-07  3264   0.507E-03
   1 F= -.11175068E+04 E0= -.11175068E+04  d E =-.430315E-25
  in kB      -2.17672    -2.24054    -2.27947    -0.00114    -0.02905    -0.01904
  largest force 14.7 meV/Å
point 12
DAV:  14    -0.111750675874E+04    0.11714E-07   -0.36340E-07  3104   0.335E-03
   1 F= -.11175068E+04 E0= -.11175068E+04  d E =-.430923E-25
  in kB      -2.17523    -2.16095    -2.21134    -0.00180    -0.01742    -0.00315
  largest force 12.4 meV/Å
point 13
DAV:  14    -0.111750688952E+04   -0.22163E-07   -0.35752E-07  3072   0.351E-03
   1 F= -.11175069E+04 E0= -.11175069E+04  d E =-.391768E-25
  in kB      -2.17028    -2.22899    -2.26971     0.01292    -0.03240    -0.02598
  largest force 4.4 meV/Å
point 14
DAV:  14    -0.111750691075E+04   -0.43685E-07   -0.35238E-07  3096   0.332E-03
   1 F= -.11175069E+04 E0= -.11175069E+04  d E =-.531373E-25
  in kB      -2.15012    -2.20766    -2.22300     0.01201    -0.01048    -0.01410
  largest force 5.5 meV/Å
point 15
DAV:  14    -0.111750691090E+04    0.81491E-09   -0.11196E-08  3048   0.550E-04
   1 F= -.11175069E+04 E0= -.11175069E+04  d E =-.538073E-25
  in kB      -2.15099    -2.20839    -2.22408     0.01167    -0.01004    -0.01437
  largest force 5.6 meV/Å
```

The last point's cell, and its atoms' positions in Å and forces in eV/Å, follow. The atoms are in the order 18 O, 7 Na, 7 K, 7 Ag, 8 Hg and 7 Tl.

```
  volume of cell :     1024.44
      direct lattice vectors                 reciprocal lattice vectors
     8.857948881 -0.001852680 -0.001443326     0.112888115 -0.014349494 -0.011269023
     1.368306466 10.764957912 -0.000546532     0.000014403  0.092890603 -0.030841693
     1.525746136  3.566580017 10.742722302     0.000015168  0.000002798  0.093083192

 POSITION                                       TOTAL-FORCE (eV/Angst)
 -----------------------------------------------------------------------------------
      3.79376      9.35926      1.10786        -0.000583     -0.000417     -0.000763
      2.67161      5.70237      8.34979        -0.000019     -0.000002      0.000202
      8.14269     11.30078     10.64864        -0.000303     -0.001058      0.000043
      5.85950      5.55227      6.42408        -0.000823     -0.000120      0.000123
      8.30594      2.87825      0.41722        -0.000376     -0.000298     -0.000069
      5.74179      3.46473      9.26402         0.000204      0.000183      0.000466
      2.52320      9.16287     10.55885        -0.001145      0.000070      0.000065
      1.65265      3.33490      5.79352        -0.000528     -0.000659     -0.000079
      4.95341      3.64056      4.07281         0.000557      0.000095     -0.000426
      9.61042      8.12093      2.76990        -0.000297      0.000119     -0.000459
      8.68388     11.89674      3.86928        -0.000109     -0.000655     -0.000244
     10.82634     11.61786      8.77061         0.000442      0.000270      0.000915
      2.33498      3.60715      2.08458        -0.000281      0.000730     -0.000144
      4.56598      9.07282      7.31850        -0.000737     -0.000066      0.000259
      4.73060      1.56093      1.91068        -0.000596     -0.000105     -0.000036
      3.46357      6.56973      4.36832         0.000351      0.000151     -0.000404
      8.87526     10.32767      0.47115        -0.000058     -0.000309     -0.000309
      8.54910      4.11779      7.89989        -0.000180      0.000016     -0.000057
      6.98613      1.56448      1.61497         0.001201      0.000018      0.000752
      9.80812      4.74696      9.69696         0.000320      0.000223      0.000527
      2.77713      4.40999      4.17255         0.000213     -0.000287      0.000361
      9.17933     13.20811      9.29092        -0.000080     -0.000061     -0.000346
      8.85199      7.73647      0.36871        -0.000500     -0.000043     -0.000704
      3.70359     10.24913      8.98819         0.000123      0.000177      0.001380
      4.01262      6.91799      6.70819         0.000650     -0.000234      0.000358
      4.09313      8.90887      3.61551         0.000032     -0.000045     -0.000334
      2.74630      6.59857      1.70252        -0.000463     -0.000060      0.000092
      4.19338      3.65855      7.01346        -0.000230     -0.000207      0.000661
      2.74240      1.46878      0.11023        -0.000183      0.000112     -0.000119
      7.42581      3.50391      5.34367        -0.000218     -0.000469      0.000357
      6.36347      9.89542      1.26450        -0.000313      0.000213     -0.000494
      1.21094      1.76831      3.63824        -0.000040      0.000019     -0.000986
      7.99154      6.55950      3.18846         0.001016     -0.001136      0.002100
      6.05078      5.98957      1.14754        -0.000862      0.000385      0.001097
      6.33167      8.25939      8.28579         0.002873      0.000900     -0.004688
      5.35749     10.57740      6.07818         0.000740      0.000380      0.000993
      9.08739      7.92146      7.36630         0.001953      0.001005     -0.003453
      8.06100      7.29221     10.12701        -0.001770      0.000651     -0.000813
     10.25193      7.30462      4.87497         0.001965      0.001374     -0.001242
      1.91142      9.86306      0.78249        -0.000105      0.000868      0.002455
      2.50049     12.80398      7.26706        -0.000244      0.000123     -0.000067
      8.77511      9.85764      9.12160        -0.001226      0.000586     -0.000098
      8.13272     11.33886      6.68497        -0.000798      0.000916      0.000170
      9.08610      9.97402      3.44788         0.000535     -0.000237      0.001026
      2.21575      9.76919      6.26344        -0.000053     -0.000844      0.001282
      7.17249      8.34756      5.36303        -0.000845      0.000009     -0.000345
      2.49944      7.47918      9.37918         0.000411     -0.000065     -0.000684
      4.54641      3.75576      1.70092         0.000203     -0.000635      0.000520
      9.85070      5.35298      6.69522        -0.000029     -0.000036      0.000136
      5.56224      5.86879      4.22359         0.000251      0.000120      0.000697
      9.09091      4.47794      1.73223        -0.000269     -0.000565      0.000370
      6.10676     12.18566      9.56280         0.000124     -0.000682     -0.000423
      4.81346      1.41599      4.08610        -0.000146     -0.000347      0.000108
      6.72394      5.37746      8.49181         0.000246     -0.000071      0.000270
 -----------------------------------------------------------------------------------
    total drift:                                0.003484      0.013729     -0.018440
```

This is the unstrained structure of polymorph F1. Reduced by its symmetry, with the conventional cell in Å and degrees and one atom of each site, it is:

```
P1; a 8.858, b 10.852, c 11.422, α 70.9, β 82.3, γ 82.8
K 0.293 0.716 0.337
K 0.196 0.560 0.159
K 0.342 0.124 0.653
K 0.287 0.133 0.010
K 0.728 0.161 0.498
K 0.562 0.880 0.118
K 0.070 0.052 0.339
Na 0.748 0.096 0.150
Na 0.930 0.142 0.903
Na 0.203 0.281 0.388
Na 0.742 0.940 0.865
Na 0.884 0.707 0.034
Na 0.170 0.675 0.837
Na 0.278 0.436 0.624
Tl 0.440 0.296 0.158
Tl 0.960 0.291 0.623
Tl 0.496 0.415 0.393
Tl 0.942 0.363 0.161
Tl 0.407 0.837 0.890
Tl 0.477 0.006 0.380
Tl 0.586 0.238 0.791
Ag 0.772 0.511 0.297
Ag 0.584 0.521 0.107
Ag 0.503 0.512 0.771
Ag 0.385 0.795 0.566
Ag 0.829 0.509 0.686
Ag 0.691 0.365 0.943
Ag 0.998 0.528 0.454
Hg 0.065 0.892 0.073
Hg 0.017 0.965 0.677
Hg 0.746 0.634 0.849
Hg 0.680 0.847 0.622
Hg 0.844 0.820 0.321
Hg 0.039 0.714 0.583
Hg 0.629 0.610 0.499
Hg 0.069 0.406 0.873
O 0.281 0.835 0.103
O 0.126 0.272 0.777
O 0.637 0.721 0.991
O 0.509 0.318 0.598
O 0.892 0.255 0.039
O 0.494 0.036 0.862
O 0.034 0.526 0.983
O 0.073 0.131 0.539
O 0.461 0.213 0.379
O 0.937 0.669 0.258
O 0.766 0.986 0.360
O 0.957 0.809 0.817
O 0.188 0.271 0.194
O 0.303 0.617 0.681
O 0.490 0.086 0.178
O 0.247 0.476 0.407
O 0.848 0.945 0.044
O 0.817 0.139 0.735
K has 2 to 5 O at 2.53–3.12 Å; Na has 3 to 5 O at 2.21–2.59 Å; Tl has 3 O at 2.16–2.53 Å; Ag has 0 to 2 O at 2.10–2.35 Å; Hg has 0 to 2 O at 1.98–3.42 Å; Tl–Ag contacts of 2.69–2.75 Å; Ag–Ag contacts of 2.70 Å.
```

Tensors and directions refer to the frame that has x along a and y in the plane of a and b. In it the conventional cell's vectors, in Å, are:

```
a = 8.8579 -0.0019 -0.0014
b = 1.3683 10.7650 -0.0005
c = 1.5257 3.5666 10.7427
```

### The strained cells

Hooke's law in Voigt's notation is σ = C ε, where the indices 1 to 6 stand for xx, yy, zz, yz, xz and xy, and a shear is the engineering strain, twice the tensor's entry. The symmetry of this cell leaves 21 independent constants. Each strain gives six stresses, and 6 strains fix them all. Each is taken with both signs, and half the difference of the two stresses is used, which cancels the stress at rest and the term of second order. In each run the first point has the atoms carried along by the strain, and the later ones relax them at a fixed cell. The last geometry is calculated again, from its own orbitals, since the stress settles later than the energy. The forces' change between such repeats is their noise, and can take them a little over the limit.

Strain 1 is ε₁ = 1%.

```
point 1
DAV:  10    -0.111747515699E+04    0.61121E-06   -0.25979E-06  3720   0.974E-03
   1 F= -.11174752E+04 E0= -.11174752E+04  d E =-.128708E-34
  in kB     -11.94777    -6.11431    -6.06041     0.50310     0.18018    -0.10358
  largest force 292.1 meV/Å
point 2
DAV:  12    -0.111748816457E+04   -0.91782E-06   -0.24651E-05  5992   0.231E-02
   1 F= -.11174882E+04 E0= -.11174882E+04  d E =-.483488E-21
  in kB      -7.50385    -4.97002    -5.04410    -0.00357    -0.08405    -0.00947
  largest force 26.0 meV/Å
point 3
DAV:  12    -0.111748796945E+04   -0.38993E-06   -0.12576E-05  5088   0.190E-02
   1 F= -.11174880E+04 E0= -.11174880E+04  d E =-.146162E-19
  in kB      -7.46150    -5.05686    -5.15260    -0.13642    -0.11624     0.05625
  largest force 33.7 meV/Å
point 4
DAV:  11    -0.111748900863E+04   -0.66429E-06   -0.17359E-05  6592   0.174E-02
   1 F= -.11174890E+04 E0= -.11174890E+04  d E =-.530247E-19
  in kB      -7.68927    -5.06020    -5.06599    -0.04583    -0.07591     0.05685
  largest force 10.8 meV/Å
point 5
DAV:  14    -0.111748819358E+04    0.26815E-06   -0.75782E-07  3264   0.731E-03
   1 F= -.11174882E+04 E0= -.11174882E+04  d E =-.201198E-18
  in kB      -7.80886    -5.16428    -5.18822    -0.10310    -0.08707     0.05549
  largest force 22.5 meV/Å
point 6
DAV:  14    -0.111748903381E+04   -0.44078E-07   -0.93434E-07  3264   0.568E-03
   1 F= -.11174890E+04 E0= -.11174890E+04  d E =-.962632E-19
  in kB      -7.72529    -5.09662    -5.12680    -0.06032    -0.08230     0.05038
  largest force 4.4 meV/Å
point 7
DAV:  14    -0.111748895467E+04   -0.26877E-07   -0.44169E-07  3072   0.343E-03
   1 F= -.11174890E+04 E0= -.11174890E+04  d E =-.134650E-18
  in kB      -7.75000    -5.13565    -5.14027    -0.07681    -0.08508     0.02612
  largest force 8.8 meV/Å
point 8
DAV:  14    -0.111748903994E+04   -0.34343E-07   -0.31899E-07  3072   0.298E-03
   1 F= -.11174890E+04 E0= -.11174890E+04  d E =-.125119E-18
  in kB      -7.74185    -5.12620    -5.14040    -0.06631    -0.08339     0.03894
  largest force 6.4 meV/Å
point 9
DAV:  14    -0.111748904321E+04   -0.60900E-07   -0.49688E-07  3088   0.404E-03
   1 F= -.11174890E+04 E0= -.11174890E+04  d E =-.109457E-18
  in kB      -7.72801    -5.13672    -5.08512    -0.06339    -0.07225     0.03843
  largest force 11.5 meV/Å
point 10
DAV:  14    -0.111748904612E+04   -0.11147E-07   -0.47716E-07  3072   0.409E-03
   1 F= -.11174890E+04 E0= -.11174890E+04  d E =-.136664E-18
  in kB      -7.73763    -5.13331    -5.13573    -0.05870    -0.08330     0.03915
  largest force 11.3 meV/Å
point 11
DAV:  14    -0.111748906020E+04   -0.29191E-07   -0.27003E-07  3072   0.272E-03
   1 F= -.11174891E+04 E0= -.11174891E+04  d E =-.145678E-18
  in kB      -7.72901    -5.12415    -5.10587    -0.06536    -0.07994     0.02598
  largest force 5.5 meV/Å
point 12
DAV:  14    -0.111748906026E+04   -0.25757E-08   -0.11374E-08  3072   0.548E-04
   1 F= -.11174891E+04 E0= -.11174891E+04  d E =-.148496E-18
  in kB      -7.72966    -5.12431    -5.10658    -0.06541    -0.07979     0.02581
  largest force 3.7 meV/Å
```

The last point's cell, positions and forces are:

```
  volume of cell :     1034.68
      direct lattice vectors                 reciprocal lattice vectors
     8.946528400 -0.001852700 -0.001443300     0.111770410 -0.014349494 -0.011269023
     1.381989600 10.764957900 -0.000546500     0.000014261  0.092890604 -0.030841693
     1.541003600  3.566580000 10.742722300     0.000015017  0.000002798  0.093083192

 POSITION                                       TOTAL-FORCE (eV/Angst)
 -----------------------------------------------------------------------------------
      3.81915      9.38651      1.10349        -0.000211     -0.000185      0.000083
      2.68531      5.70236      8.35198        -0.000298      0.000295      0.000072
      8.22925     11.29700     10.65178         0.001069     -0.000362      0.000773
      5.90567      5.55334      6.43025        -0.000303     -0.000237      0.000118
      8.37172      2.88938      0.41569        -0.000630      0.000230     -0.000663
      5.81469      3.46146      9.26154         0.000188     -0.000137      0.000452
      2.54333      9.16109     10.56097         0.000985      0.000078      0.000308
      1.67478      3.34053      5.80297        -0.000338      0.000172     -0.000207
      4.99484      3.63901      4.07906        -0.000345     -0.000258      0.000020
      9.69115      8.10627      2.77394        -0.000068     -0.000226     -0.000273
      8.76807     11.88624      3.86832         0.000403     -0.000220      0.000372
     10.93828     11.62075      8.77119        -0.000812     -0.000856     -0.000819
      2.36044      3.60534      2.08465         0.000071     -0.000775      0.000293
      4.63065      9.07793      7.32543        -0.000455      0.000267     -0.000752
      4.79222      1.56690      1.90729         0.000858      0.000385     -0.000641
      3.50576      6.57015      4.36762        -0.000287      0.000530     -0.000628
      8.97280     10.31993      0.47613         0.000125     -0.000011     -0.000330
      8.63290      4.12882      7.89679         0.000715      0.001223      0.000323
      7.05440      1.56906      1.61585        -0.000907     -0.000346      0.000877
      9.90128      4.74885      9.69888         0.000052      0.000109     -0.000403
      2.81390      4.40531      4.17733         0.000115      0.000188      0.000026
      9.27469     13.20863      9.28578         0.000058     -0.000101     -0.000360
      8.93464      7.73629      0.36914         0.001632      0.000035     -0.003335
      3.73179     10.24666      8.98645         0.000485      0.000983     -0.001436
      4.05453      6.92364      6.71421         0.000551     -0.000710      0.000391
      4.14274      8.90899      3.61079         0.000249      0.000287     -0.000406
      2.76015      6.59421      1.70406        -0.000141     -0.000126     -0.000233
      4.22739      3.66928      7.02330         0.002135     -0.002354      0.001232
      2.78387      1.46171      0.11135        -0.000318     -0.000173     -0.000111
      7.48408      3.50762      5.35727        -0.000083     -0.000258     -0.000017
      6.42617      9.90289      1.25181        -0.000128      0.000314     -0.000202
      1.21044      1.77414      3.64790        -0.000302      0.000184      0.000546
      8.05756      6.54788      3.19309         0.002289     -0.001185      0.000953
      6.09993      5.98851      1.14589        -0.000181      0.001156      0.003061
      6.40993      8.26151      8.27198        -0.001051     -0.001765     -0.000965
      5.43194     10.56757      6.07685        -0.001256      0.000163     -0.000388
      9.18365      7.93354      7.34999         0.000698      0.000394      0.000363
      8.14483      7.29426     10.11714        -0.001612      0.000030      0.000998
     10.36740      7.29455      4.86258         0.001205      0.001396      0.000448
      1.92726      9.86652      0.78206        -0.000294      0.000196      0.000756
      2.52742     12.81098      7.27389        -0.000511      0.000151      0.000109
      8.85863      9.85726      9.12066         0.000602      0.000341     -0.000575
      8.21922     11.32817      6.67521        -0.001852      0.002195     -0.000591
      9.17009      9.96447      3.44076        -0.000737     -0.000588      0.000096
      2.24907      9.76306      6.26216         0.000206     -0.000464      0.001168
      7.24545      8.33502      5.36137         0.000442     -0.000543      0.000316
      2.51163      7.47689      9.38327        -0.000643      0.000175     -0.000248
      4.58195      3.76058      1.70374        -0.000250     -0.000002      0.000097
      9.95002      5.35723      6.69662        -0.000294      0.000039      0.000018
      5.60978      5.86656      4.22594         0.000559      0.000370      0.000081
      9.18996      4.47517      1.73585        -0.000405      0.000578     -0.000102
      6.18166     12.18425      9.56476        -0.001016      0.000420     -0.000037
      4.86845      1.41291      4.08327         0.000131     -0.000836     -0.000378
      6.79690      5.37818      8.48862        -0.000097     -0.000162     -0.000252
 -----------------------------------------------------------------------------------
    total drift:                               -0.001705      0.007944     -0.032784
```

Strain 1 reversed is ε₁ = −1%.

```
point 1
DAV:  10    -0.111747280083E+04   -0.88742E-06   -0.22354E-06  3688   0.917E-03
   1 F= -.11174728E+04 E0= -.11174728E+04  d E =-.310707E-56
  in kB       8.49364     1.92241     1.82796    -0.57789    -0.23654     0.10518
  largest force 326.3 meV/Å
point 2
DAV:  12    -0.111748681337E+04   -0.21728E-05   -0.16559E-05  5104   0.159E-02
   1 F= -.11174868E+04 E0= -.11174868E+04  d E =-.555492E-46
  in kB       3.75409     0.78206     0.81263    -0.01136     0.00923    -0.05950
  largest force 32.6 meV/Å
point 3
DAV:  12    -0.111748680203E+04    0.31161E-06   -0.17388E-05  5088   0.254E-02
   1 F= -.11174868E+04 E0= -.11174868E+04  d E =-.714391E-40
  in kB       3.63639     1.04533     1.17348     0.23143     0.10288    -0.06449
  largest force 21.0 meV/Å
point 4
DAV:  10    -0.111748704752E+04    0.10125E-05   -0.46460E-06  3880   0.138E-02
   1 F= -.11174870E+04 E0= -.11174870E+04  d E =-.640317E-37
  in kB       3.82495     0.99033     1.05451     0.12426     0.10719    -0.11032
  largest force 14.9 meV/Å
point 5
DAV:  14    -0.111748485731E+04   -0.55836E-07   -0.78098E-07  3264   0.487E-03
   1 F= -.11174849E+04 E0= -.11174849E+04  d E =-.516898E-36
  in kB       4.19692     0.89649     0.64801    -0.14508     0.07686    -0.14683
  largest force 34.0 meV/Å
point 6
DAV:  14    -0.111748722896E+04   -0.79366E-07   -0.73586E-07  3264   0.582E-03
   1 F= -.11174872E+04 E0= -.11174872E+04  d E =-.175600E-34
  in kB       3.87496     0.98605     0.98242     0.06959     0.10115    -0.09336
  largest force 10.4 meV/Å
point 7
DAV:  14    -0.111748738526E+04    0.25975E-07   -0.54946E-07  3176   0.434E-03
   1 F= -.11174874E+04 E0= -.11174874E+04  d E =-.106288E-33
  in kB       3.86848     0.95303     0.92953     0.01479     0.07066    -0.09733
  largest force 16.9 meV/Å
point 8
DAV:  14    -0.111748746363E+04   -0.41648E-07   -0.33395E-07  3072   0.431E-03
   1 F= -.11174875E+04 E0= -.11174875E+04  d E =-.185049E-33
  in kB       3.78826     0.97485     0.96856     0.08530     0.07022    -0.08708
  largest force 5.0 meV/Å
point 9
DAV:  14    -0.111748746414E+04    0.20242E-07   -0.44412E-07  3432   0.421E-03
   1 F= -.11174875E+04 E0= -.11174875E+04  d E =-.329365E-49
  in kB       3.78623     0.97397     0.96617     0.08468     0.07048    -0.08760
  largest force 4.2 meV/Å
point 10
DAV:  14    -0.111748750038E+04   -0.29147E-07   -0.63063E-07  3240   0.425E-03
   1 F= -.11174875E+04 E0= -.11174875E+04  d E =-.126283E-38
  in kB       3.71194     0.91923     0.96575     0.08474     0.06343    -0.09720
  largest force 5.4 meV/Å
point 11
DAV:  14    -0.111748750043E+04    0.47294E-08   -0.12804E-08  3072   0.582E-04
   1 F= -.11174875E+04 E0= -.11174875E+04  d E =-.378883E-35
  in kB       3.70991     0.91593     0.96365     0.08459     0.06301    -0.09728
  largest force 2.9 meV/Å
```

The last point's cell, positions and forces are:

```
  volume of cell :     1014.19
      direct lattice vectors                 reciprocal lattice vectors
     8.769369400 -0.001852700 -0.001443300     0.114028399 -0.014349494 -0.011269022
     1.354623400 10.764957900 -0.000546500     0.000014549  0.092890604 -0.030841693
     1.510488600  3.566580000 10.742722300     0.000015321  0.000002798  0.093083192

 POSITION                                       TOTAL-FORCE (eV/Angst)
 -----------------------------------------------------------------------------------
      3.76584      9.32321      1.11058         0.000459      0.000303      0.000307
      2.65917      5.70160      8.34782        -0.000339     -0.000013     -0.000731
      8.05610     11.30390     10.64523        -0.000543     -0.000624     -0.000038
      5.81571      5.54878      6.41929        -0.000425     -0.000041     -0.000304
      8.24105      2.86446      0.41871        -0.000201      0.000596     -0.000071
      5.66559      3.46992      9.26974         0.000017      0.000062     -0.000533
      2.49748      9.16413     10.55537        -0.000412      0.000234      0.000655
      1.62945      3.32836      5.78513        -0.000291     -0.000075      0.000087
      4.91307      3.64200      4.06638        -0.001890     -0.000477      0.000894
      9.52850      8.13406      2.76576        -0.000538     -0.000047     -0.000378
      8.59923     11.90677      3.86874        -0.000236     -0.000135      0.000031
     10.71394     11.61819      8.77508        -0.000310     -0.000278      0.000027
      2.30907      3.61453      2.08463        -0.001284      0.000402      0.000432
      4.50308      9.06769      7.31324        -0.000106      0.000029     -0.000176
      4.66383      1.55390      1.91679        -0.000095      0.000875      0.000061
      3.42269      6.56819      4.37171         0.002021     -0.000362     -0.002076
      8.77761     10.33656      0.46866        -0.000037      0.000375      0.000561
      8.46507      4.10713      7.90448         0.000494      0.000039     -0.000327
      6.91386      1.56069      1.61353        -0.000393      0.000229      0.000834
      9.71745      4.74149      9.69570         0.000707     -0.000115     -0.000495
      2.74026      4.41342      4.16944        -0.000990      0.001597     -0.000905
      9.07858     13.20989      9.29858        -0.000106     -0.000148      0.000287
      8.77004      7.73620      0.36904        -0.000239     -0.000091     -0.000111
      3.67173     10.24911      8.98910        -0.000566     -0.000130     -0.000344
      3.97824      6.91257      6.70614        -0.000004     -0.000768     -0.000999
      4.04616      8.90634      3.61805        -0.000015     -0.000269      0.000633
      2.72987      6.59855      1.70170         0.000138     -0.000408      0.000389
      4.15722      3.65009      7.00646         0.000165     -0.000087     -0.000304
      2.69798      1.47800      0.11041         0.000249      0.000464     -0.000191
      7.36746      3.49999      5.33211        -0.000232      0.000163      0.000003
      6.29918      9.88777      1.27747         0.000438     -0.000350      0.000322
      1.21044      1.76443      3.62499         0.000140     -0.000144      0.000229
      7.92234      6.57180      3.18111         0.001949      0.001103      0.001452
      5.99836      5.98876      1.14304         0.000868      0.001072      0.001516
      6.26364      8.26636      8.29381         0.000652     -0.000440     -0.001234
      5.28407     10.58784      6.08162         0.001021     -0.000090      0.000212
      8.99686      7.91509      7.37584        -0.000509     -0.000671      0.000936
      7.98150      7.29037     10.13204         0.000107      0.000130     -0.000286
     10.13859      7.31307      4.88540         0.001148      0.000009      0.000378
      1.89499      9.85804      0.78468        -0.000136     -0.000668     -0.001091
      2.47221     12.79748      7.26260         0.000378      0.001278     -0.000096
      8.69701      9.85977      9.12136         0.000070     -0.000764     -0.000750
      8.04830     11.35060      6.69460        -0.000571     -0.000340     -0.000408
      9.00204      9.98284      3.45471        -0.000173      0.001133     -0.000048
      2.18655      9.77654      6.25957        -0.000483      0.000730      0.001089
      7.09972      8.36121      5.36139         0.000598     -0.001115      0.001259
      2.48612      7.48049      9.37444        -0.000402     -0.000357      0.000432
      4.51119      3.75025      1.69910        -0.000087     -0.000994      0.000586
      9.75072      5.34955      6.69491        -0.001128      0.000102      0.000230
      5.51542      5.87003      4.22289        -0.000827     -0.001148      0.001184
      8.98813      4.47998      1.72820         0.000595     -0.000829     -0.001767
      6.03154     12.18557      9.55889         0.000890      0.000338     -0.000146
      4.75913      1.41932      4.09162         0.000397      0.001081     -0.000977
      6.65041      5.37848      8.49699         0.000066     -0.000367     -0.000239
 -----------------------------------------------------------------------------------
    total drift:                               -0.003776      0.010155     -0.010725
```

Strain 2 is ε₂ = 1%.

```
point 1
DAV:  10    -0.111746760436E+04    0.15231E-05   -0.23554E-06  3736   0.965E-03
   1 F= -.11174676E+04 E0= -.11174676E+04  d E =-.104302E-41
  in kB      -6.05841   -14.12536    -7.21129    -0.28316    -0.15405     0.40936
  largest force 246.4 meV/Å
point 2
DAV:  13    -0.111748442511E+04    0.19638E-05   -0.87955E-06  4696   0.169E-02
   1 F= -.11174844E+04 E0= -.11174844E+04  d E =-.124865E-20
  in kB      -4.88315    -8.46620    -5.32669     0.23518    -0.34130    -0.12885
  largest force 29.1 meV/Å
point 3
DAV:  12    -0.111748508747E+04   -0.44536E-06   -0.21802E-06  3464   0.921E-03
   1 F= -.11174851E+04 E0= -.11174851E+04  d E =-.131770E-20
  in kB      -4.95783    -8.39713    -5.17608     0.15103    -0.28632    -0.12125
  largest force 16.3 meV/Å
point 4
DAV:  12    -0.111748545423E+04   -0.52844E-06   -0.39621E-06  3728   0.966E-03
   1 F= -.11174855E+04 E0= -.11174855E+04  d E =-.284130E-19
  in kB      -4.97936    -8.48149    -5.29664     0.16298    -0.31893    -0.11224
  largest force 21.5 meV/Å
point 5
DAV:  14    -0.111748548681E+04    0.65891E-07   -0.49185E-07  3112   0.431E-03
   1 F= -.11174855E+04 E0= -.11174855E+04  d E =-.142292E-18
  in kB      -5.01976    -8.57626    -5.30953     0.18988    -0.33564    -0.12697
  largest force 6.1 meV/Å
point 6
DAV:  14    -0.111748556972E+04   -0.43990E-07   -0.40985E-07  3072   0.324E-03
   1 F= -.11174856E+04 E0= -.11174856E+04  d E =-.769986E-18
  in kB      -5.02694    -8.51195    -5.33460     0.17982    -0.33038    -0.14297
  largest force 7.5 meV/Å
point 7
DAV:  14    -0.111748549747E+04   -0.55210E-07   -0.42553E-07  3072   0.342E-03
   1 F= -.11174855E+04 E0= -.11174855E+04  d E =-.275769E-17
  in kB      -5.00052    -8.43432    -5.33094     0.17536    -0.31498    -0.13833
  largest force 13.1 meV/Å
point 8
DAV:  14    -0.111748556718E+04   -0.32916E-07   -0.32478E-07  3072   0.291E-03
   1 F= -.11174856E+04 E0= -.11174856E+04  d E =-.730586E-17
  in kB      -5.00473    -8.49248    -5.29283     0.18173    -0.32799    -0.15077
  largest force 7.9 meV/Å
point 9
DAV:  14    -0.111748555064E+04   -0.31752E-07   -0.55133E-07  3128   0.383E-03
   1 F= -.11174856E+04 E0= -.11174856E+04  d E =-.108779E-16
  in kB      -5.04640    -8.52832    -5.38006     0.20565    -0.34147    -0.11666
  largest force 6.9 meV/Å
point 10
DAV:  14    -0.111748559021E+04   -0.86933E-07   -0.30005E-07  3072   0.400E-03
   1 F= -.11174856E+04 E0= -.11174856E+04  d E =-.221530E-16
  in kB      -5.02961    -8.49697    -5.36814     0.18114    -0.32931    -0.13832
  largest force 4.3 meV/Å
point 11
DAV:  14    -0.111748559035E+04    0.27518E-07   -0.11985E-08  3072   0.578E-04
   1 F= -.11174856E+04 E0= -.11174856E+04  d E =-.315461E-16
  in kB      -5.02954    -8.49700    -5.36830     0.18126    -0.32902    -0.13836
  largest force 2.8 meV/Å
```

The last point's cell, positions and forces are:

```
  volume of cell :     1034.68
      direct lattice vectors                 reciprocal lattice vectors
     8.857948900 -0.001871200 -0.001443300     0.112888115 -0.014207420 -0.011269023
     1.368306500 10.872607500 -0.000546500     0.000014403  0.091970894 -0.030841693
     1.525746100  3.602245800 10.742722300     0.000015167  0.000002770  0.093083192

 POSITION                                       TOTAL-FORCE (eV/Angst)
 -----------------------------------------------------------------------------------
      3.78810      9.43356      1.10435         0.000101      0.000086     -0.000008
      2.66184      5.77609      8.35394         0.000024      0.000085      0.000134
      8.13062     11.40460     10.65805         0.000547      0.000215      0.000423
      5.85121      5.59846      6.43348         0.000268      0.000253      0.000193
      8.29908      2.91594      0.42222         0.000118     -0.000233     -0.000056
      5.74312      3.50154      9.27356         0.000161     -0.000085     -0.000020
      2.52470      9.24704     10.54189         0.000490      0.000033      0.000129
      1.64425      3.39664      5.79694         0.000196      0.000019      0.000189
      4.95724      3.67153      4.07948        -0.000123      0.000326      0.000122
      9.60795      8.20885      2.78055        -0.000041     -0.000233     -0.000281
      8.69443     11.99712      3.86858        -0.000150      0.000042      0.000195
     10.86174     11.76104      8.76174         0.000190     -0.000475     -0.000347
      2.33152      3.64866      2.08722         0.000302      0.000043      0.000063
      4.58144      9.15445      7.29201        -0.000073      0.000176     -0.000001
      4.73113      1.58688      1.91389         0.000105      0.000094      0.000012
      3.46788      6.62671      4.36464        -0.000155      0.000362      0.000212
      8.87783     10.44226      0.46868        -0.000012     -0.000666     -0.000652
      8.54596      4.17470      7.90745         0.000101      0.000176      0.000134
      6.99259      1.57768      1.61897         0.000147      0.000125     -0.000189
      9.80775      4.80464      9.70466        -0.000181     -0.000117     -0.000013
      2.78004      4.46171      4.17394        -0.000455      0.000962     -0.000340
      9.18728     13.34501      9.28116         0.000037     -0.001229     -0.000184
      8.85143      7.80242      0.33233         0.001118     -0.001235     -0.002247
      3.70340     10.33671      8.96229         0.000063      0.000454      0.000248
      4.01132      6.98179      6.70611        -0.000486      0.000144      0.000605
      4.09814      8.97496      3.61739         0.000152      0.000316      0.000145
      2.74291      6.66329      1.69954         0.000219      0.000308      0.000198
      4.18499      3.71041      7.02183         0.000521     -0.000213      0.000192
      2.73581      1.49179      0.11864         0.000144      0.000216      0.000054
      7.41769      3.53114      5.36394        -0.000161     -0.000069      0.000279
      6.36076     10.01466      1.24458         0.000206     -0.000044      0.000005
      1.20753      1.80710      3.64660         0.000031      0.000503      0.000006
      8.00638      6.62176      3.18917        -0.001929      0.000663     -0.001866
      6.05890      6.03947      1.16802        -0.000985      0.000270     -0.000486
      6.32058      8.30034      8.27072        -0.000053     -0.000683      0.000757
      5.37809     10.67638      6.07010         0.001055      0.000162      0.000301
      9.08965      8.00757      7.37378         0.000296     -0.000274      0.000238
      8.04767      7.35669     10.13517         0.000074     -0.000428      0.000368
     10.26035      7.37416      4.88013        -0.001000     -0.000695     -0.000733
      1.90888      9.95344      0.77822         0.000127      0.000487      0.000989
      2.51895     12.96197      7.26945        -0.000577      0.000275      0.000236
      8.69795      9.94038      9.13105        -0.000589      0.000137     -0.000177
      8.16699     11.43435      6.67480        -0.000232      0.000680      0.000123
      9.08913     10.07078      3.44405         0.000181     -0.000329     -0.000178
      2.21389      9.85962      6.26820         0.000566     -0.000270      0.000051
      7.18148      8.43288      5.35038         0.000340     -0.000386      0.000214
      2.49536      7.55593      9.37677        -0.000141      0.000079      0.000346
      4.54776      3.79023      1.70967        -0.000138     -0.000236      0.000125
      9.83582      5.41967      6.69895        -0.000006      0.000094      0.000213
      5.57121      5.91391      4.23293         0.000355      0.000046      0.000375
      9.09130      4.52919      1.72325        -0.000407      0.000311      0.000231
      6.10170     12.32145      9.55978        -0.000315      0.000112     -0.000020
      4.81643      1.43989      4.08988         0.000000     -0.000326     -0.000099
      6.71862      5.42285      8.50380        -0.000024     -0.000030     -0.000210
 -----------------------------------------------------------------------------------
    total drift:                               -0.000119     -0.002442     -0.037429
```

Strain 2 reversed is ε₂ = −1%.

```
point 1
DAV:  10    -0.111746532580E+04   -0.64512E-06   -0.21767E-06  3696   0.907E-03
   1 F= -.11174653E+04 E0= -.11174653E+04  d E =-.128545E-65
  in kB       1.98772    10.68294     3.09806     0.33764     0.19717    -0.51280
  largest force 275.1 meV/Å
point 2
DAV:  13    -0.111748295948E+04    0.10645E-05   -0.17967E-05  6176   0.173E-02
   1 F= -.11174830E+04 E0= -.11174830E+04  d E =-.818414E-47
  in kB       0.85509     4.59776     1.07461    -0.14015     0.36815     0.00863
  largest force 33.1 meV/Å
point 3
DAV:  12    -0.111748365249E+04    0.29875E-07   -0.65717E-06  4072   0.132E-02
   1 F= -.11174837E+04 E0= -.11174837E+04  d E =-.728486E-42
  in kB       0.90525     4.35772     1.12914     0.01338     0.28759     0.09796
  largest force 17.7 meV/Å
point 4
DAV:  11    -0.111748418283E+04    0.26364E-06   -0.59837E-06  4208   0.129E-02
   1 F= -.11174842E+04 E0= -.11174842E+04  d E =-.297518E-41
  in kB       0.99024     4.60994     1.17478    -0.03556     0.28140     0.06064
  largest force 13.3 meV/Å
point 5
DAV:  14    -0.111748399739E+04    0.38985E-07   -0.58829E-07  3192   0.513E-03
   1 F= -.11174840E+04 E0= -.11174840E+04  d E =-.338668E-40
  in kB       1.07764     4.81413     1.22462    -0.00029     0.29896     0.06947
  largest force 8.8 meV/Å
point 6
DAV:  14    -0.111748419428E+04   -0.28886E-07   -0.59912E-07  3136   0.452E-03
   1 F= -.11174842E+04 E0= -.11174842E+04  d E =-.254549E-40
  in kB       0.99148     4.62153     1.17237    -0.02751     0.29162     0.05876
  largest force 4.0 meV/Å
point 7
DAV:  14    -0.111748417983E+04   -0.34284E-07   -0.34709E-07  3072   0.380E-03
   1 F= -.11174842E+04 E0= -.11174842E+04  d E =-.389778E-40
  in kB       0.99784     4.65740     1.15847    -0.02753     0.30317     0.06473
  largest force 9.1 meV/Å
point 8
DAV:  14    -0.111748419993E+04   -0.27416E-07   -0.31976E-07  3072   0.331E-03
   1 F= -.11174842E+04 E0= -.11174842E+04  d E =-.621588E-40
  in kB       1.00406     4.65236     1.17965    -0.03069     0.30065     0.05596
  largest force 8.0 meV/Å
point 9
DAV:  14    -0.111748419907E+04   -0.25306E-07   -0.32971E-07  3096   0.322E-03
   1 F= -.11174842E+04 E0= -.11174842E+04  d E =-.825710E-40
  in kB       0.98680     4.62984     1.16632    -0.01348     0.28348     0.06699
  largest force 8.2 meV/Å
point 10
DAV:  14    -0.111748419473E+04   -0.73924E-08   -0.41164E-07  3408   0.383E-03
   1 F= -.11174842E+04 E0= -.11174842E+04  d E =-.821891E-63
  in kB       0.99411     4.62439     1.17532    -0.02782     0.29189     0.05851
  largest force 3.6 meV/Å
point 11
DAV:  14    -0.111748419445E+04    0.11496E-08   -0.15641E-08  3192   0.724E-04
   1 F= -.11174842E+04 E0= -.11174842E+04  d E =-.211925E-49
  in kB       0.99430     4.62378     1.17545    -0.02745     0.29163     0.05867
  largest force 4.4 meV/Å
```

The last point's cell, positions and forces are:

```
  volume of cell :     1014.19
      direct lattice vectors                 reciprocal lattice vectors
     8.857948900 -0.001834200 -0.001443300     0.112888115 -0.014494438 -0.011269023
     1.368306500 10.657308300 -0.000546500     0.000014404  0.093828893 -0.030841693
     1.525746100  3.530914200 10.742722300     0.000015167  0.000002826  0.093083192

 POSITION                                       TOTAL-FORCE (eV/Angst)
 -----------------------------------------------------------------------------------
      3.79579      9.27967      1.10545         0.000095      0.000266     -0.000004
      2.67878      5.62513      8.34350         0.000051      0.000299     -0.000151
      8.15082     11.19372     10.64142        -0.000992     -0.001145      0.000359
      5.86796      5.50726      6.41238         0.000049      0.000290     -0.000341
      8.31043      2.83607      0.40970        -0.000399     -0.000025     -0.000194
      5.73654      3.42955      9.25314         0.000014      0.000231      0.000050
      2.51635      9.07499     10.57182        -0.000665      0.000198      0.000190
      1.65825      3.27789      5.78775        -0.000204     -0.000074     -0.000210
      4.95179      3.60948      4.06649        -0.000221     -0.000195      0.000085
      9.62027      8.03451      2.76164        -0.000298     -0.000106     -0.000488
      8.67422     11.79669      3.87024         0.000201     -0.000476      0.000126
     10.80718     11.49001      8.78961        -0.000307      0.000276      0.000588
      2.33777      3.57054      2.08174        -0.000238     -0.000345     -0.000228
      4.54767      8.98883      7.34295        -0.000060      0.000260     -0.000271
      4.72439      1.53026      1.91274         0.000328      0.000016     -0.000058
      3.46381      6.51435      4.36937        -0.000149     -0.000269     -0.000184
      8.86803     10.21305      0.47912         0.000063      0.000083     -0.000262
      8.54892      4.06436      7.89137        -0.000185     -0.000527     -0.000645
      6.97561      1.54965      1.61226         0.000571     -0.000888     -0.000032
      9.80712      4.67907      9.68892         0.000081     -0.000025     -0.000943
      2.77746      4.35982      4.17202        -0.001257      0.000129     -0.000869
      9.16669     13.07591      9.30396         0.000035     -0.000408     -0.000053
      8.84999      7.66704      0.39680        -0.000524      0.001900      0.002374
      3.70565     10.15702      9.01647         0.000037      0.000165      0.000148
      4.01456      6.84929      6.70983        -0.000659     -0.000039     -0.001338
      4.08483      8.84506      3.60925         0.000960      0.000108      0.000447
      2.74940      6.53002      1.70254        -0.000313      0.000188     -0.000137
      4.20111      3.60814      7.00464        -0.000322      0.000605     -0.001050
      2.74659      1.44617      0.10218        -0.000001      0.000118     -0.000256
      7.43548      3.47773      5.32700        -0.000220     -0.000070     -0.000051
      6.36303      9.77053      1.29103        -0.000014      0.000471     -0.000547
      1.21537      1.73401      3.62803         0.000227     -0.000112      0.001238
      7.98772      6.49485      3.19283         0.000976      0.000941      0.000448
      6.04937      5.93713      1.14077         0.001887     -0.000180     -0.001971
      6.34792      8.22087      8.28740         0.002324      0.000071      0.000760
      5.34025     10.47831      6.08983        -0.001097     -0.000515     -0.001447
      9.08682      7.84590      7.35062        -0.001659     -0.004064      0.000093
      8.06963      7.22528     10.11841         0.000464      0.003092      0.000830
     10.25141      7.23696      4.86998         0.000146     -0.002166      0.001170
      1.90981      9.76985      0.78633        -0.000399      0.000493      0.001386
      2.48811     12.65409      7.26786         0.000769      0.001237      0.000309
      8.83463      9.77041      9.11581        -0.000975      0.000001      0.002230
      8.10721     11.24411      6.69807         0.001089      0.000340      0.000214
      9.08653      9.87808      3.45302         0.000292      0.000044      0.000555
      2.22485      9.67842      6.26077         0.000801      0.000449     -0.000236
      7.16252      8.26599      5.36788         0.000410     -0.000099     -0.000319
      2.49855      7.39896      9.37807         0.000250     -0.000175     -0.000234
      4.54554      3.71757      1.69325        -0.000448      0.000700      0.000015
      9.86214      5.29072      6.69155         0.000145      0.000794     -0.000136
      5.55723      5.82444      4.21255        -0.000386     -0.000324     -0.001261
      9.08733      4.42405      1.73733         0.000025     -0.000542     -0.000362
      6.10967     12.05030      9.56363        -0.000556     -0.000107      0.000299
      4.81386      1.39215      4.08763         0.000754      0.000060     -0.000008
      6.72581      5.33412      8.47994        -0.000495     -0.000948      0.000371
 -----------------------------------------------------------------------------------
    total drift:                               -0.012125     -0.013915      0.014966
```

Strain 3 is ε₃ = 1%.

```
point 1
DAV:  10    -0.111747529376E+04    0.54848E-06   -0.24584E-06  3720   0.949E-03
   1 F= -.11174753E+04 E0= -.11174753E+04  d E =-.590978E-47
  in kB      -5.98337    -7.20120   -11.62297    -0.14960     0.25136     0.52310
  largest force 161.1 meV/Å
point 2
DAV:  13    -0.111749091852E+04    0.43288E-06   -0.39605E-06  3904   0.121E-02
   1 F= -.11174909E+04 E0= -.11174909E+04  d E =-.911516E-30
  in kB      -5.04536    -5.33939    -6.22126     0.19578     0.29198     0.38722
  largest force 17.6 meV/Å
point 3
DAV:  12    -0.111749168707E+04    0.38440E-06   -0.33398E-06  3728   0.118E-02
   1 F= -.11174917E+04 E0= -.11174917E+04  d E =-.298668E-22
  in kB      -4.99927    -5.35392    -6.31240     0.06824     0.31625     0.27970
  largest force 12.3 meV/Å
point 4
DAV:  10    -0.111749186634E+04    0.30476E-06   -0.28313E-06  3544   0.104E-02
   1 F= -.11174919E+04 E0= -.11174919E+04  d E =-.513425E-20
  in kB      -5.00306    -5.43228    -6.52518     0.10994     0.30749     0.30899
  largest force 17.1 meV/Å
point 5
DAV:  14    -0.111745535169E+04   -0.69641E-06   -0.39724E-06  3784   0.107E-02
   1 F= -.11174554E+04 E0= -.11174554E+04  d E =-.693631E-19
  in kB      -5.27851    -6.33447    -9.14940     0.52357     0.17625     0.75775
  largest force 126.9 meV/Å
point 6
DAV:  14    -0.111749160913E+04   -0.86555E-07   -0.38740E-06  3728   0.118E-02
   1 F= -.11174916E+04 E0= -.11174916E+04  d E =-.308007E-19
  in kB      -5.04250    -5.48550    -6.70658     0.15300     0.28296     0.36809
  largest force 22.4 meV/Å
point 7
DAV:  14    -0.111749187449E+04   -0.94733E-07   -0.71418E-07  3144   0.450E-03
   1 F= -.11174919E+04 E0= -.11174919E+04  d E =-.103819E-18
  in kB      -5.01681    -5.45876    -6.57988     0.10328     0.30645     0.31950
  largest force 9.4 meV/Å
point 8
DAV:  14    -0.111749188276E+04   -0.34750E-07   -0.31656E-07  3072   0.319E-03
   1 F= -.11174919E+04 E0= -.11174919E+04  d E =-.237298E-18
  in kB      -5.04516    -5.48557    -6.63811     0.11049     0.32087     0.34152
  largest force 10.3 meV/Å
point 9
DAV:  14    -0.111749191167E+04   -0.13082E-07   -0.24290E-07  3072   0.249E-03
   1 F= -.11174919E+04 E0= -.11174919E+04  d E =-.614397E-18
  in kB      -5.02684    -5.44452    -6.58827     0.11031     0.30693     0.32763
  largest force 11.0 meV/Å
point 10
DAV:  14    -0.111749192586E+04   -0.36380E-07   -0.27872E-07  3072   0.336E-03
   1 F= -.11174919E+04 E0= -.11174919E+04  d E =-.982194E-18
  in kB      -5.01770    -5.40446    -6.56597     0.11019     0.29290     0.32088
  largest force 6.6 meV/Å
point 11
DAV:  14    -0.111749194045E+04   -0.24826E-07   -0.20384E-07  3072   0.268E-03
   1 F= -.11174919E+04 E0= -.11174919E+04  d E =-.169717E-17
  in kB      -5.03175    -5.42799    -6.57409     0.10346     0.31135     0.33119
  largest force 7.3 meV/Å
point 12
DAV:  14    -0.111749194957E+04   -0.21377E-07   -0.25332E-07  3072   0.294E-03
   1 F= -.11174919E+04 E0= -.11174919E+04  d E =-.216370E-17
  in kB      -5.02687    -5.44168    -6.57734     0.09993     0.32025     0.32986
  largest force 5.3 meV/Å
point 13
DAV:  14    -0.111749194961E+04   -0.29831E-08   -0.91173E-09  3048   0.462E-04
   1 F= -.11174919E+04 E0= -.11174919E+04  d E =-.268992E-17
  in kB      -5.02661    -5.44166    -6.57729     0.10006     0.32016     0.32983
  largest force 2.1 meV/Å
```

The last point's cell, positions and forces are:

```
  volume of cell :     1034.68
      direct lattice vectors                 reciprocal lattice vectors
     8.857948900 -0.001852700 -0.001457700     0.112888115 -0.014349494 -0.011157448
     1.368306500 10.764957900 -0.000552000     0.000014404  0.092890603 -0.030536330
     1.525746100  3.566580000 10.850149500     0.000015167  0.000002798  0.092161576

 POSITION                                       TOTAL-FORCE (eV/Angst)
 -----------------------------------------------------------------------------------
      3.79645      9.35815      1.12283        -0.000336      0.000169      0.000133
      2.66044      5.71338      8.43081        -0.000027      0.000220      0.000409
      8.14593     11.29206     10.75511         0.000157     -0.000275      0.000207
      5.84223      5.52966      6.50209         0.000611      0.000345      0.000458
      8.29793      2.88297      0.40208         0.000048      0.000155      0.000084
      5.73829      3.47139      9.37071         0.000006      0.000382     -0.000019
      2.52993      9.16163     10.66011         0.000036     -0.000243      0.000263
      1.63804      3.33864      5.86888        -0.000468     -0.000693      0.000440
      4.95370      3.63423      4.11872         0.000065      0.000118     -0.000265
      9.59708      8.10826      2.80597         0.000663      0.000227      0.000787
      8.69213     11.89181      3.89051        -0.000053      0.000153      0.000031
     10.81918     11.62396      8.85588        -0.000207      0.000841     -0.000867
      2.32882      3.62028      2.13169        -0.000124      0.000164      0.000346
      4.57416      9.08610      7.38705         0.000078     -0.000076     -0.000024
      4.73942      1.56781      1.93933        -0.000229      0.000056      0.000406
      3.46299      6.57042      4.42096        -0.000395      0.000274      0.000759
      8.88105     10.32745      0.47064         0.000174      0.000315      0.000679
      8.54408      4.12911      7.98753         0.000052     -0.000537     -0.000109
      6.99896      1.56832      1.62982         0.000041     -0.000053     -0.000171
      9.80692      4.74590      9.79100        -0.000211      0.000030      0.000062
      2.77685      4.40667      4.23527         0.000395      0.000145     -0.000239
      9.18014     13.21647      9.38631        -0.000095     -0.000046      0.000006
      8.85489      7.73658      0.36629        -0.000294      0.000081      0.000095
      3.69869     10.24752      9.07042         0.000391     -0.000256      0.000146
      4.01052      6.92213      6.77871         0.000215     -0.000040      0.000098
      4.10170      8.89710      3.63180         0.000082     -0.000007     -0.000397
      2.73375      6.58716      1.73630         0.000100     -0.000238      0.000123
      4.17976      3.64658      7.10804         0.000253      0.000015      0.000016
      2.75294      1.48656      0.12644        -0.000031     -0.000031      0.000062
      7.41949      3.49543      5.41715        -0.000077      0.000095      0.000082
      6.36839      9.90526      1.25832        -0.000265     -0.000109      0.000124
      1.20995      1.78107      3.69730        -0.000083      0.000463     -0.000735
      7.97077      6.54781      3.20319        -0.000289      0.000867     -0.000373
      6.04077      5.97610      1.12336         0.001557     -0.001126     -0.000145
      6.35023      8.26772      8.33845         0.001068      0.000822     -0.001623
      5.36849     10.56026      6.11106         0.000171     -0.001177     -0.001542
      9.10927      7.95676      7.42237         0.000080     -0.000216     -0.000248
      8.06034      7.28998     10.20039        -0.000851      0.000553      0.000428
     10.24450      7.29775      4.92054        -0.001462     -0.000569     -0.000023
      1.91547      9.86548      0.79539         0.000692     -0.000062     -0.000863
      2.48515     12.80707      7.34467        -0.000104     -0.000010      0.000220
      8.78828      9.86370      9.21157        -0.001690     -0.000362      0.000356
      8.12918     11.32272      6.75625         0.000071     -0.000152      0.000211
      9.08740      9.96736      3.47399         0.000736     -0.000225     -0.000027
      2.24879      9.76751      6.30594        -0.000619     -0.001235      0.001226
      7.19269      8.32969      5.40918         0.000567      0.000426     -0.000424
      2.49324      7.48345      9.47132        -0.000685      0.000507     -0.000498
      4.54918      3.76293      1.75025         0.000197      0.000075      0.000174
      9.84053      5.36488      6.77496         0.000218      0.000379      0.000504
      5.56316      5.86237      4.29462         0.000358      0.000028      0.000108
      9.08186      4.47765      1.72853         0.000289     -0.000019     -0.000083
      6.10554     12.18731      9.67640         0.000284      0.000050      0.000278
      4.82943      1.40461      4.11722        -0.000754     -0.000159     -0.000005
      6.70968      5.38215      8.57019        -0.000304     -0.000034     -0.000637
 -----------------------------------------------------------------------------------
    total drift:                                0.013358      0.006481      0.008466
```

Strain 3 reversed is ε₃ = −1%.

```
point 1
DAV:  10    -0.111747498811E+04   -0.12638E-05   -0.21818E-06  3696   0.917E-03
   1 F= -.11174750E+04 E0= -.11174750E+04  d E =-.838662E-84
  in kB       1.91791     3.10656     7.87338     0.19856    -0.33392    -0.57906
  largest force 172.4 meV/Å
point 2
DAV:  13    -0.111748999409E+04    0.63020E-06   -0.18778E-05  6032   0.195E-02
   1 F= -.11174900E+04 E0= -.11174900E+04  d E =-.478558E-53
  in kB       0.79136     0.99470     2.07605    -0.20283    -0.43316    -0.59836
  largest force 21.3 meV/Å
point 3
DAV:  12    -0.111749045953E+04    0.52221E-06   -0.10334E-05  5184   0.192E-02
   1 F= -.11174905E+04 E0= -.11174905E+04  d E =-.371817E-43
  in kB       1.00990     1.01427     1.97774     0.04009    -0.46518    -0.48684
  largest force 26.8 meV/Å
point 4
DAV:  11    -0.111749125787E+04    0.16833E-05   -0.24304E-05  6384   0.226E-02
   1 F= -.11174913E+04 E0= -.11174913E+04  d E =-.176561E-36
  in kB       1.11413     1.31117     2.41470     0.05256    -0.45594    -0.45617
  largest force 18.8 meV/Å
point 5
DAV:  14    -0.111749107501E+04   -0.20547E-07   -0.61306E-07  3256   0.459E-03
   1 F= -.11174911E+04 E0= -.11174911E+04  d E =-.453660E-34
  in kB       1.01495     1.26819     2.51094    -0.06552    -0.51566    -0.53031
  largest force 20.3 meV/Å
point 6
DAV:  14    -0.111749150427E+04    0.91968E-08   -0.53914E-07  3240   0.447E-03
   1 F= -.11174915E+04 E0= -.11174915E+04  d E =-.495562E-33
  in kB       1.04576     1.25294     2.41137     0.02283    -0.48264    -0.47164
  largest force 10.5 meV/Å
point 7
DAV:  14    -0.111749164140E+04   -0.41327E-07   -0.38437E-07  3072   0.400E-03
   1 F= -.11174916E+04 E0= -.11174916E+04  d E =-.928394E-33
  in kB       1.03231     1.22572     2.44373     0.00009    -0.47866    -0.51499
  largest force 6.4 meV/Å
point 8
DAV:  14    -0.111749156224E+04   -0.46814E-07   -0.49042E-07  3128   0.376E-03
   1 F= -.11174916E+04 E0= -.11174916E+04  d E =-.758573E-33
  in kB       1.02248     1.18735     2.37221    -0.02458    -0.44406    -0.51295
  largest force 11.5 meV/Å
point 9
DAV:  14    -0.111749167330E+04   -0.12573E-07   -0.33783E-07  3072   0.325E-03
   1 F= -.11174917E+04 E0= -.11174917E+04  d E =-.113532E-32
  in kB       1.03769     1.19410     2.38050    -0.01746    -0.45088    -0.51825
  largest force 6.7 meV/Å
point 10
DAV:  14    -0.111749169811E+04   -0.31767E-07   -0.30663E-07  3072   0.310E-03
   1 F= -.11174917E+04 E0= -.11174917E+04  d E =-.145041E-32
  in kB       1.04096     1.22030     2.45139    -0.02317    -0.45009    -0.52171
  largest force 4.2 meV/Å
point 11
DAV:  14    -0.111749169829E+04   -0.36234E-08   -0.93753E-09  3064   0.476E-04
   1 F= -.11174917E+04 E0= -.11174917E+04  d E =-.152068E-32
  in kB       1.03912     1.21824     2.44865    -0.02357    -0.45024    -0.52214
  largest force 2.9 meV/Å
```

The last point's cell, positions and forces are:

```
  volume of cell :     1014.19
      direct lattice vectors                 reciprocal lattice vectors
     8.857948900 -0.001852700 -0.001428900     0.112888115 -0.014349494 -0.011382851
     1.368306500 10.764957900 -0.000541000     0.000014403  0.092890604 -0.031153225
     1.525746100  3.566580000 10.635295100     0.000015168  0.000002797  0.094023426

 POSITION                                       TOTAL-FORCE (eV/Angst)
 -----------------------------------------------------------------------------------
      3.78984      9.35903      1.09072        -0.000310     -0.000104     -0.000252
      2.67839      5.69121      8.26793        -0.000151      0.000055     -0.000318
      8.13839     11.30858     10.53811         0.000238      0.001197     -0.000105
      5.87167      5.56881      6.35359         0.000164      0.000421      0.000653
      8.31408      2.86991      0.43465         0.000163     -0.000158      0.000125
      5.74511      3.45670      9.16121        -0.000159      0.000077      0.000233
      2.50764      9.16360     10.45642         0.000593     -0.000211      0.000366
      1.66447      3.33156      5.71594         0.001176     -0.000100      0.000420
      4.95574      3.64709      4.02716         0.001013      0.001001     -0.000023
      9.62463      8.13129      2.73370        -0.000840     -0.000176     -0.000152
      8.67375     11.89855      3.84714        -0.000106      0.000352      0.000477
     10.83849     11.60822      8.68255        -0.000441     -0.000277      0.000502
      2.34156      3.60383      2.03933         0.000175     -0.000840      0.000040
      4.55985      9.05999      7.25185         0.000029      0.001028     -0.000320
      4.71825      1.55621      1.88252         0.000652     -0.000306     -0.000297
      3.47083      6.57173      4.31587        -0.001154     -0.000247      0.001147
      8.86758     10.32445      0.46954         0.000130      0.000043      0.000104
      8.55336      4.10506      7.81128        -0.000010     -0.000371     -0.000273
      6.97092      1.55884      1.60129        -0.000242     -0.000342     -0.000662
      9.80766      4.74432      9.60392        -0.000124     -0.000400     -0.000264
      2.78305      4.41612      4.11551        -0.000276      0.000235      0.000217
      9.17743     13.19351      9.18824        -0.000123      0.000512     -0.000205
      8.84666      7.73502      0.37122         0.000706      0.000461      0.000476
      3.71396     10.24677      8.91375        -0.000622     -0.000243     -0.000003
      4.01652      6.91307      6.64396         0.000391      0.000875      0.001222
      4.09154      8.92131      3.59567        -0.000335     -0.000011      0.000458
      2.75647      6.60729      1.67137        -0.000086      0.000061      0.000475
      4.20127      3.67054      6.92767         0.000053      0.000703     -0.000227
      2.72974      1.45460      0.09542        -0.000040     -0.000062      0.000339
      7.42980      3.50772      5.27324         0.000112      0.000110      0.000043
      6.35729      9.88967      1.26264        -0.000233      0.000163      0.000172
      1.20939      1.75970      3.57375        -0.000034     -0.000314      0.000085
      8.01503      6.56895      3.18136        -0.002225     -0.001348     -0.001251
      6.06176      6.00376      1.16760        -0.000961     -0.000827     -0.001652
      6.32037      8.25224      8.22644         0.001458      0.000317      0.000035
      5.34084     10.60134      6.04962         0.002037     -0.001779     -0.000569
      9.06889      7.89294      7.29865         0.001408      0.000698      0.000130
      8.06713      7.29410     10.04797         0.000092     -0.000863      0.000142
     10.27039      7.31434      4.82994        -0.001925      0.000288      0.000150
      1.90581      9.85870      0.76857         0.000230     -0.000195      0.000228
      2.51744     12.79981      7.18715        -0.000403      0.000021      0.000201
      8.76295      9.85100      9.02791         0.001482     -0.000078     -0.000123
      8.13257     11.35402      6.61216         0.001214     -0.001016     -0.000072
      9.08521      9.97804      3.42121        -0.000828     -0.000039     -0.000344
      2.19224      9.77264      6.22183        -0.001167     -0.001157      0.000586
      7.15001      8.37495      5.31280        -0.000469      0.000549     -0.000123
      2.49961      7.47415      9.28625        -0.000638      0.000430      0.000187
      4.54492      3.75234      1.65425        -0.000191      0.000766     -0.000782
      9.85600      5.34225      6.61342         0.000043     -0.000157     -0.000550
      5.56672      5.87490      4.16214         0.000408      0.000644     -0.000514
      9.09633      4.47866      1.73658        -0.000125      0.000558      0.000451
      6.10663     12.18280      9.44858         0.000479     -0.000564     -0.001148
      4.79420      1.42835      4.05469        -0.000791      0.000211      0.000861
      6.73837      5.37075      8.41763         0.000566      0.000410     -0.000295
 -----------------------------------------------------------------------------------
    total drift:                                0.010401      0.007778     -0.010240
```

Strain 4 is ε₄ = 1.5%.

```
point 1
DAV:  10    -0.111747862289E+04    0.18238E-06   -0.22736E-06  3712   0.941E-03
   1 F= -.11174786E+04 E0= -.11174786E+04  d E =-.471808E-55
  in kB      -1.80030    -2.28520    -1.64185     0.52579    -5.73011    -0.36321
  largest force 210.2 meV/Å
point 2
DAV:  13    -0.111749166886E+04   -0.30588E-07   -0.43818E-06  3888   0.139E-02
   1 F= -.11174917E+04 E0= -.11174917E+04  d E =-.264337E-31
  in kB      -2.19841    -2.55516    -1.46388    -0.06449    -2.88631    -0.07723
  largest force 21.3 meV/Å
point 3
DAV:  11    -0.111749206076E+04   -0.55312E-07   -0.17240E-05  5256   0.166E-02
   1 F= -.11174921E+04 E0= -.11174921E+04  d E =-.727676E-31
  in kB      -2.23578    -2.54711    -1.58579    -0.04131    -2.82582    -0.09103
  largest force 17.8 meV/Å
point 4
DAV:  10    -0.111749219284E+04    0.54113E-06   -0.42328E-06  3984   0.127E-02
   1 F= -.11174922E+04 E0= -.11174922E+04  d E =-.936587E-31
  in kB      -2.19748    -2.53174    -1.60607    -0.07252    -2.93793    -0.10566
  largest force 12.3 meV/Å
point 5
DAV:  14    -0.111749129241E+04    0.34462E-06   -0.12630E-06  3264   0.839E-03
   1 F= -.11174913E+04 E0= -.11174913E+04  d E =-.547013E-31
  in kB      -2.21352    -2.56065    -1.74138    -0.11319    -3.10348    -0.14535
  largest force 10.9 meV/Å
point 6
DAV:  14    -0.111749215849E+04    0.57757E-07   -0.79585E-07  3264   0.536E-03
   1 F= -.11174922E+04 E0= -.11174922E+04  d E =-.710216E-30
  in kB      -2.21492    -2.50894    -1.62245    -0.07685    -2.99277    -0.10110
  largest force 6.6 meV/Å
point 7
DAV:  14    -0.111749208080E+04   -0.48181E-07   -0.46258E-07  3112   0.411E-03
   1 F= -.11174921E+04 E0= -.11174921E+04  d E =-.129285E-29
  in kB      -2.24964    -2.57701    -1.66718    -0.09704    -2.97299    -0.12963
  largest force 11.1 meV/Å
point 8
DAV:  14    -0.111749223266E+04   -0.62035E-07   -0.59089E-07  3096   0.385E-03
   1 F= -.11174922E+04 E0= -.11174922E+04  d E =-.552855E-29
  in kB      -2.22540    -2.55414    -1.64832    -0.08603    -2.94901    -0.12046
  largest force 4.1 meV/Å
point 9
DAV:  14    -0.111749222309E+04   -0.42928E-07   -0.55648E-07  3072   0.427E-03
   1 F= -.11174922E+04 E0= -.11174922E+04  d E =-.264192E-28
  in kB      -2.21919    -2.50604    -1.59413    -0.08650    -2.94453    -0.11872
  largest force 14.7 meV/Å
point 10
DAV:  14    -0.111749226085E+04   -0.54992E-07   -0.39376E-07  3072   0.363E-03
   1 F= -.11174923E+04 E0= -.11174923E+04  d E =-.449510E-28
  in kB      -2.23651    -2.52623    -1.61525    -0.08284    -2.95317    -0.11371
  largest force 10.5 meV/Å
point 11
DAV:  14    -0.111749227846E+04   -0.46843E-07   -0.53116E-07  3112   0.363E-03
   1 F= -.11174923E+04 E0= -.11174923E+04  d E =-.139737E-27
  in kB      -2.22036    -2.56933    -1.60465    -0.09968    -2.91865    -0.11723
  largest force 5.6 meV/Å
point 12
DAV:  14    -0.111749227858E+04   -0.12369E-08   -0.14652E-08  3072   0.617E-04
   1 F= -.11174923E+04 E0= -.11174923E+04  d E =-.270414E-27
  in kB      -2.21970    -2.56861    -1.60417    -0.10001    -2.91881    -0.11771
  largest force 4.2 meV/Å
```

The last point's cell, positions and forces are:

```
  volume of cell :     1024.38
      direct lattice vectors                 reciprocal lattice vectors
     8.857948900 -0.001863500 -0.001457200     0.112888115 -0.014265779 -0.011162029
     1.368306500 10.764953800  0.080190700     0.000014403  0.093127155 -0.031540147
     1.525746100  3.647150400 10.769471600     0.000015167 -0.000695366  0.093088408

 POSITION                                       TOTAL-FORCE (eV/Angst)
 -----------------------------------------------------------------------------------
      3.79067      9.35368      1.16767        -0.000338     -0.000511     -0.000233
      2.67752      5.77517      8.39930         0.000117      0.000327      0.000467
      8.14976     11.38323     10.72419         0.001204      0.001082     -0.000424
      5.87555      5.60719      6.44575         0.000257      0.000404      0.000439
      8.30945      2.87860      0.44344         0.000268     -0.000056      0.000358
      5.74105      3.54085      9.29285        -0.000168     -0.000351      0.000108
      2.52229      9.23492     10.62112         0.000158      0.000003      0.000092
      1.64194      3.39428      5.82616         0.001696      0.000603     -0.000088
      4.95156      3.66404      4.09829        -0.000131      0.000209      0.000719
      9.60269      8.14375      2.82549         0.000430     -0.000413      0.000585
      8.68213     11.91418      3.96158        -0.001833     -0.001367     -0.001010
     10.81877     11.68405      8.88301        -0.002957     -0.002390     -0.000144
      2.32995      3.62242      2.12274        -0.000402      0.000285     -0.000183
      4.54252      9.11380      7.40802        -0.000443     -0.000035     -0.000713
      4.72261      1.56832      1.92603        -0.000555     -0.000456     -0.000651
      3.45845      6.59996      4.41703        -0.000177      0.000267     -0.000623
      8.87027     10.33539      0.55587        -0.000429     -0.000690     -0.000509
      8.55255      4.18777      7.94146         0.000056     -0.001006     -0.000188
      6.97656      1.57271      1.62777        -0.000631      0.000039     -0.000592
      9.80572      4.83243      9.73816        -0.000226      0.000024     -0.000909
      2.77457      4.43756      4.20495         0.001279      0.002494     -0.000351
      9.17680     13.28137      9.40086        -0.001729      0.000190      0.001556
      8.85310      7.73763      0.43247         0.001289      0.001054     -0.003892
      3.70928     10.32350      9.06657         0.000051     -0.002367      0.001502
      4.02579      6.96287      6.75807        -0.000108     -0.000389      0.000323
      4.09752      8.94432      3.67470         0.000475      0.000175     -0.000712
      2.74111      6.61426      1.75467        -0.000364     -0.000016     -0.000590
      4.19901      3.71569      7.03614        -0.000557      0.000231     -0.000222
      2.74353      1.46496      0.11683        -0.000370      0.000211      0.000079
      7.43482      3.55716      5.36961        -0.000235     -0.000546     -0.000016
      6.36113      9.90039      1.33100        -0.000276      0.000343     -0.000275
      1.20182      1.79659      3.67787        -0.000683      0.000672     -0.000227
      7.99544      6.56804      3.22576         0.001934     -0.000883      0.001466
      6.04961      5.98881      1.18015         0.001737     -0.001521      0.002353
      6.34542      8.34455      8.34312         0.000822      0.000325     -0.000029
      5.36451     10.59114      6.15832        -0.000745     -0.000023      0.002113
      9.09517      7.99820      7.42701         0.000518      0.003027     -0.000503
      8.06637      7.37267     10.17669         0.000572     -0.001043      0.000268
     10.25006      7.35814      4.92592         0.001728      0.002116     -0.000132
      1.90740      9.86606      0.85651         0.000135      0.000113      0.000108
      2.48974     12.86475      7.37676         0.001343      0.001993      0.000485
      8.80748      9.93737      9.19503        -0.001358     -0.001765     -0.000158
      8.12877     11.39434      6.76472         0.000401     -0.000480     -0.000741
      9.07857      9.99266      3.52415         0.000999      0.000715     -0.000266
      2.23229      9.81992      6.32572        -0.000886     -0.001451      0.001042
      7.16331      8.33390      5.42527        -0.000504      0.000515     -0.000200
      2.50498      7.55422      9.43086        -0.000997     -0.000177     -0.000729
      4.53388      3.76478      1.72030        -0.000205      0.000305      0.000797
      9.85615      5.41885      6.74224         0.000214      0.000188      0.000532
      5.55072      5.89615      4.24143         0.000078      0.000193      0.000537
      9.08275      4.48305      1.75869        -0.000462     -0.000649      0.000007
      6.11059     12.25654      9.65713        -0.000501      0.000162     -0.000306
      4.81820      1.43746      4.10236        -0.000179      0.000119      0.000154
      6.72684      5.45199      8.52379         0.000687      0.000203     -0.000473
 -----------------------------------------------------------------------------------
    total drift:                                0.005167     -0.015238     -0.022320
```

Strain 4 reversed is ε₄ = −1.5%.

```
point 1
DAV:  10    -0.111747959912E+04    0.54044E-06   -0.21810E-06  3712   0.959E-03
   1 F= -.11174796E+04 E0= -.11174796E+04  d E =-.719670E-44
  in kB      -2.42055    -1.76922    -2.52163    -0.45804     5.70177     0.28057
  largest force 189.5 meV/Å
point 2
DAV:  12    -0.111749243414E+04    0.18638E-05   -0.24761E-05  5848   0.321E-02
   1 F= -.11174924E+04 E0= -.11174924E+04  d E =-.531129E-28
  in kB      -1.99021    -1.65437    -2.69195     0.17268     2.87093    -0.02786
  largest force 17.6 meV/Å
point 3
DAV:  12    -0.111749223133E+04   -0.48020E-06   -0.46783E-06  3952   0.997E-03
   1 F= -.11174922E+04 E0= -.11174922E+04  d E =-.316828E-26
  in kB      -1.97750    -1.68174    -2.88501     0.28220     2.52812    -0.02666
  largest force 18.3 meV/Å
point 4
DAV:  12    -0.111749274993E+04    0.59600E-06   -0.20094E-05  5600   0.200E-02
   1 F= -.11174927E+04 E0= -.11174927E+04  d E =-.424172E-25
  in kB      -1.95905    -1.73372    -2.75525     0.16895     2.77392    -0.00785
  largest force 14.9 meV/Å
point 5
DAV:  14    -0.111749267572E+04   -0.95708E-07   -0.55616E-07  3080   0.446E-03
   1 F= -.11174927E+04 E0= -.11174927E+04  d E =-.915311E-25
  in kB      -1.96630    -1.79865    -2.81686     0.15854     2.74508     0.04181
  largest force 19.6 meV/Å
point 6
DAV:  14    -0.111749285440E+04   -0.90586E-07   -0.47504E-07  3176   0.449E-03
   1 F= -.11174929E+04 E0= -.11174929E+04  d E =-.148025E-24
  in kB      -1.96465    -1.76781    -2.74957     0.19298     2.79989     0.04135
  largest force 4.4 meV/Å
point 7
DAV:  14    -0.111749284663E+04   -0.41851E-07   -0.47188E-07  3096   0.411E-03
   1 F= -.11174928E+04 E0= -.11174928E+04  d E =-.105479E-24
  in kB      -1.98633    -1.76466    -2.80175     0.20560     2.80687     0.02828
  largest force 9.1 meV/Å
point 8
DAV:  14    -0.111749286807E+04   -0.26630E-07   -0.20274E-07  3072   0.276E-03
   1 F= -.11174929E+04 E0= -.11174929E+04  d E =-.149017E-24
  in kB      -1.98033    -1.74685    -2.77663     0.20214     2.81130     0.02456
  largest force 4.4 meV/Å
point 9
DAV:  14    -0.111749287427E+04   -0.42390E-07   -0.35363E-07  3104   0.307E-03
   1 F= -.11174929E+04 E0= -.11174929E+04  d E =-.348719E-24
  in kB      -1.95173    -1.74408    -2.72775     0.18087     2.83228     0.05113
  largest force 4.5 meV/Å
point 10
DAV:  14    -0.111749287440E+04   -0.24447E-08   -0.15695E-08  3072   0.588E-04
   1 F= -.11174929E+04 E0= -.11174929E+04  d E =-.399739E-24
  in kB      -1.95185    -1.74385    -2.72797     0.18033     2.83238     0.05095
  largest force 4.4 meV/Å
```

The last point's cell, positions and forces are:

```
  volume of cell :     1024.38
      direct lattice vectors                 reciprocal lattice vectors
     8.857948900 -0.001841900 -0.001429400     0.112888115 -0.014434824 -0.011377284
     1.368306500 10.764962000 -0.081283700     0.000014404  0.092664503 -0.030146709
     1.525746100  3.486009600 10.715973000     0.000015167  0.000700961  0.093088449

 POSITION                                       TOTAL-FORCE (eV/Angst)
 -----------------------------------------------------------------------------------
      3.79504      9.36581      1.04867         0.000568     -0.000857     -0.000007
      2.66601      5.62525      8.30163        -0.000157      0.001140      0.000704
      8.13471     11.21658     10.57558         0.001485     -0.000362     -0.001021
      5.84650      5.49905      6.40213        -0.000722     -0.001129      0.001157
      8.29857      2.87753      0.38893         0.000021      0.000694      0.000924
      5.74185      3.38692      9.23527         0.000210     -0.000430      0.000435
      2.51833      9.08843     10.49513        -0.000084     -0.000482     -0.002545
      1.66106      3.27630      5.76024        -0.000160     -0.001555     -0.001130
      4.95481      3.61769      4.04821         0.001041      0.002371     -0.000799
      9.61618      8.09811      2.71361         0.001370      0.001408      0.001542
      8.68561     11.88049      3.77635        -0.001323     -0.001293      0.001079
     10.84246     11.55503      8.66269        -0.001407     -0.000464      0.001681
      2.33735      3.59637      2.04677         0.001007     -0.000349     -0.000543
      4.59068      9.02840      7.22347        -0.002312      0.002106     -0.002206
      4.73349      1.55395      1.89728        -0.000549     -0.001612     -0.001203
      3.47090      6.53910      4.31847        -0.000515      0.001167     -0.000585
      8.87771     10.32097      0.39112        -0.000731     -0.000412     -0.000816
      8.54531      4.04789      7.85956         0.000156     -0.000409      0.000268
      6.99053      1.56073      1.60399         0.000242     -0.000062      0.000236
      9.80938      4.65600      9.65724         0.000246      0.000644     -0.001029
      2.77920      4.38307      4.14120         0.003362     -0.001879     -0.000440
      9.18189     13.13411      9.18501         0.000960     -0.000032     -0.000791
      8.85045      7.73492      0.30767        -0.001621     -0.000144     -0.000644
      3.69754     10.16346      8.90674        -0.000256      0.000126      0.004367
      4.00293      6.86911      6.65890        -0.000910      0.000588      0.001816
      4.09259      8.87345      3.55657         0.000552     -0.000197     -0.000539
      2.74864      6.58179      1.64994        -0.000366      0.000582     -0.000234
      4.18929      3.60116      6.99037        -0.000076     -0.000220     -0.000279
      2.74026      1.47006      0.10216        -0.000247      0.000224      0.000030
      7.41962      3.45364      5.31918        -0.000120     -0.000092     -0.000113
      6.36403      9.89096      1.19857        -0.000099     -0.000316      0.000045
      1.22135      1.74014      3.59616        -0.000421      0.001000     -0.000896
      7.98835      6.55151      3.15316        -0.000750     -0.002931     -0.002889
      6.04981      5.99039      1.11681        -0.000154     -0.000818     -0.000601
      6.32705      8.17670      8.21114         0.002183      0.000752      0.003193
      5.35322     10.56437      5.99876        -0.000219     -0.003235      0.000184
      9.08535      7.85082      7.29904         0.001210      0.002097      0.002076
      8.05205      7.21448     10.07490         0.001975      0.000032     -0.000365
     10.25869      7.25046      4.82266        -0.002179      0.002107     -0.001285
      1.91321      9.86065      0.71181        -0.000717      0.001142      0.000739
      2.51348     12.74461      7.15860         0.000323      0.002229     -0.000171
      8.74395      9.77807      9.04913        -0.000245     -0.000778     -0.000625
      8.13730     11.29081      6.60995        -0.000378     -0.000146      0.000025
      9.09190      9.95573      3.37240         0.002189      0.000041     -0.001017
      2.20213      9.72194      6.19746        -0.000686     -0.002753      0.000886
      7.18403      8.35882      5.29861        -0.002039      0.000626     -0.000602
      2.49086      7.39999      9.32810         0.000267     -0.000560     -0.000678
      4.55578      3.74729      1.68133        -0.000270     -0.000244      0.000279
      9.84524      5.28807      6.65037         0.000865      0.000902      0.000733
      5.57467      5.84038      4.20484         0.002992      0.001037      0.000071
      9.09455      4.47214      1.70532        -0.001474     -0.000061      0.001671
      6.10117     12.11287      9.46923        -0.001006     -0.000295      0.000501
      4.81107      1.39562      4.07168        -0.001447      0.000528      0.000530
      6.72062      5.30189      8.46207         0.000416      0.000576     -0.001118
 -----------------------------------------------------------------------------------
    total drift:                                0.002759      0.008112     -0.008460
```

Strain 5 is ε₅ = 1.5%.

```
point 1
DAV:  10    -0.111748525400E+04    0.45095E-06   -0.25360E-06  3712   0.962E-03
   1 F= -.11174853E+04 E0= -.11174853E+04  d E =-.115784E-55
  in kB      -2.20762    -1.47284    -1.29745     0.31312    -0.34976    -4.55271
  largest force 97.5 meV/Å
point 2
DAV:  13    -0.111749419750E+04    0.48312E-07   -0.98599E-06  4928   0.155E-02
   1 F= -.11174942E+04 E0= -.11174942E+04  d E =-.112313E-36
  in kB      -2.01302    -2.19317    -1.36814     0.07564    -0.00306    -2.27424
  largest force 18.8 meV/Å
point 3
DAV:  11    -0.111749453836E+04   -0.19737E-05   -0.23831E-05  6592   0.194E-02
   1 F= -.11174945E+04 E0= -.11174945E+04  d E =-.834183E-32
  in kB      -2.05018    -2.42922    -1.61627     0.05039    -0.10042    -2.24419
  largest force 23.1 meV/Å
point 4
DAV:  12    -0.111749496701E+04    0.12749E-06   -0.97062E-06  5120   0.149E-02
   1 F= -.11174950E+04 E0= -.11174950E+04  d E =-.999049E-29
  in kB      -1.96076    -2.41929    -1.48946     0.01694    -0.12242    -2.45087
  largest force 20.0 meV/Å
point 5
DAV:  14    -0.111749474478E+04   -0.13009E-07   -0.85353E-07  3264   0.579E-03
   1 F= -.11174947E+04 E0= -.11174947E+04  d E =-.915566E-26
  in kB      -1.96808    -2.29591    -1.52052     0.08077    -0.10076    -2.46324
  largest force 15.2 meV/Å
point 6
DAV:  14    -0.111749508106E+04    0.31214E-07   -0.81635E-07  3264   0.560E-03
   1 F= -.11174951E+04 E0= -.11174951E+04  d E =-.177943E-25
  in kB      -1.99359    -2.41108    -1.49905     0.04046    -0.11810    -2.44402
  largest force 8.8 meV/Å
point 7
DAV:  14    -0.111749497501E+04   -0.86919E-07   -0.77079E-07  3168   0.405E-03
   1 F= -.11174950E+04 E0= -.11174950E+04  d E =-.112471E-24
  in kB      -2.04139    -2.40243    -1.53174     0.08148    -0.12174    -2.44531
  largest force 10.6 meV/Å
point 8
DAV:  14    -0.111749511951E+04   -0.43496E-07   -0.39895E-07  3072   0.348E-03
   1 F= -.11174951E+04 E0= -.11174951E+04  d E =-.138845E-24
  in kB      -1.97924    -2.38448    -1.49343     0.07473    -0.13684    -2.45281
  largest force 4.9 meV/Å
point 9
DAV:  14    -0.111749508480E+04   -0.41196E-07   -0.38602E-07  3072   0.297E-03
   1 F= -.11174951E+04 E0= -.11174951E+04  d E =-.116240E-24
  in kB      -1.99650    -2.41274    -1.52337     0.05868    -0.15184    -2.44999
  largest force 11.3 meV/Å
point 10
DAV:  14    -0.111749510526E+04   -0.29380E-07   -0.30759E-07  3072   0.284E-03
   1 F= -.11174951E+04 E0= -.11174951E+04  d E =-.247080E-24
  in kB      -1.99290    -2.39563    -1.49844     0.06242    -0.14114    -2.45694
  largest force 5.9 meV/Å
point 11
DAV:  14    -0.111749510534E+04    0.56607E-08   -0.10087E-08  3048   0.526E-04
   1 F= -.11174951E+04 E0= -.11174951E+04  d E =-.352793E-24
  in kB      -1.99263    -2.39528    -1.49879     0.06213    -0.14096    -2.45728
  largest force 3.0 meV/Å
```

The last point's cell, positions and forces are:

```
  volume of cell :     1024.38
      direct lattice vectors                 reciprocal lattice vectors
     8.857938100 -0.001852700  0.064991300     0.112978987 -0.014349494 -0.012116365
     1.368302400 10.764957900  0.009715800     0.000245730  0.092890604 -0.030843536
     1.606316500  3.566580000 10.754165400    -0.000682995  0.000002798  0.093088314

 POSITION                                       TOTAL-FORCE (eV/Angst)
 -----------------------------------------------------------------------------------
      3.79185      9.39076      1.14991        -0.000209      0.000191      0.000155
      2.72874      5.70268      8.34942        -0.000198      0.000137     -0.000049
      8.21387     11.31097     10.71148         0.000303      0.000194      0.000072
      5.92451      5.55424      6.45705        -0.000123      0.000166     -0.000029
      8.30909      2.87179      0.47237        -0.000032      0.000201      0.000026
      5.80123      3.47039      9.30680         0.000003      0.000155     -0.000085
      2.59779      9.15933     10.57353        -0.000071      0.000291      0.000131
      1.70065      3.33227      5.79462         0.000772      0.000461      0.000491
      4.98486      3.64055      4.10957         0.000144      0.000013     -0.000307
      9.64012      8.12393      2.84210         0.000137     -0.000088     -0.000097
      8.71301     11.90035      3.93396        -0.001063     -0.000420     -0.000491
     10.87747     11.60365      8.83547        -0.000581     -0.000281     -0.000299
      2.35576      3.62065      2.09792        -0.000413      0.000396      0.000012
      4.63316      9.05572      7.36935        -0.000324      0.000174     -0.000314
      4.73719      1.55729      1.96017        -0.000070      0.000193     -0.000060
      3.50495      6.56989      4.39224        -0.000331      0.000360     -0.000242
      8.87051     10.31473      0.53072        -0.000314      0.000042     -0.000206
      8.60688      4.11599      7.96700         0.000076      0.000088     -0.000194
      6.99646      1.55640      1.67143         0.000399      0.000088     -0.000392
      9.87810      4.73540      9.76272        -0.000373      0.000140     -0.000267
      2.81048      4.41535      4.18650         0.002275     -0.000845      0.001706
      9.23784     13.20671      9.36045        -0.000179     -0.000311     -0.000371
      8.84820      7.73927      0.42517         0.000074      0.000373      0.000001
      3.76914     10.25641      9.01240         0.000064     -0.000954      0.000051
      4.07338      6.91789      6.73357        -0.000273     -0.000185      0.000170
      4.14405      8.90234      3.63844        -0.000130      0.000206     -0.000263
      2.75737      6.59129      1.71396        -0.000040      0.000111     -0.000328
      4.24126      3.66884      7.05282         0.000029     -0.000497      0.000294
      2.73625      1.48512      0.14648        -0.000380      0.000434      0.000043
      7.47394      3.50649      5.39755        -0.000038     -0.000099     -0.000151
      6.36294      9.90281      1.31285        -0.000118      0.000064      0.000096
      1.25569      1.76138      3.63961         0.000011      0.000481     -0.000121
      8.03043      6.56699      3.24758         0.001987     -0.001327      0.001134
      6.07691      5.99704      1.21455         0.000542     -0.000504      0.001000
      6.39126      8.25299      8.35966         0.000276     -0.000547     -0.000773
      5.39875     10.56337      6.12182        -0.001020     -0.000417     -0.001440
      9.13969      7.92080      7.43821         0.001478      0.000898      0.000022
      8.14174      7.29381     10.19166        -0.000284     -0.000233     -0.000106
     10.29252      7.31495      4.94774         0.000224      0.000869     -0.000156
      1.90779      9.86981      0.80011        -0.000192      0.000259      0.001227
      2.54961     12.79812      7.27166         0.000759      0.000155      0.000301
      8.83959      9.86521      9.18551         0.000512      0.000057     -0.000532
      8.16382     11.33891      6.75080         0.000136      0.000914     -0.000170
      9.11013      9.97462      3.52448        -0.001861     -0.000208      0.000475
      2.26916      9.76942      6.28225        -0.000030     -0.000726      0.000341
      7.21141      8.32136      5.43982        -0.000298     -0.001755      0.000186
      2.56440      7.48069      9.38223         0.000365      0.000457     -0.000145
      4.57054      3.75054      1.73217        -0.000258      0.000096     -0.000463
      9.90639      5.35438      6.76316        -0.000323      0.000087      0.000154
      5.60004      5.86009      4.25395         0.000084      0.000214      0.000142
      9.09776      4.46650      1.79740        -0.000127     -0.000179     -0.000169
      6.17267     12.19310      9.62425        -0.000413      0.000133      0.000012
      4.84474      1.42036      4.13743        -0.000551      0.000165     -0.000091
      6.78390      5.38143      8.53607        -0.000036      0.000315      0.000070
 -----------------------------------------------------------------------------------
    total drift:                               -0.011343     -0.019453      0.010239
```

Strain 5 reversed is ε₅ = −1.5%.

```
point 1
DAV:   9    -0.111748498086E+04    0.26687E-05   -0.85400E-06  4872   0.184E-02
   1 F= -.11174850E+04 E0= -.11174850E+04  d E =-.127691E-50
  in kB      -1.91083    -2.87045    -2.95965    -0.27833     0.29765     4.55477
  largest force 99.2 meV/Å
point 2
DAV:  13    -0.111749490609E+04    0.76892E-06   -0.47993E-06  4184   0.123E-02
   1 F= -.11174949E+04 E0= -.11174949E+04  d E =-.464785E-41
  in kB      -2.09994    -2.05020    -2.81885    -0.03106    -0.00497     2.28720
  largest force 12.6 meV/Å
point 3
DAV:  12    -0.111749497792E+04   -0.32176E-06   -0.46730E-06  4000   0.102E-02
   1 F= -.11174950E+04 E0= -.11174950E+04  d E =-.342352E-35
  in kB      -2.09582    -1.95945    -2.54337     0.03202     0.02355     2.16434
  largest force 15.1 meV/Å
point 4
DAV:  10    -0.111749538771E+04   -0.16691E-05   -0.10560E-05  4880   0.118E-02
   1 F= -.11174954E+04 E0= -.11174954E+04  d E =-.329221E-34
  in kB      -2.17431    -1.95407    -2.69495     0.01681     0.00629     2.32880
  largest force 19.6 meV/Å
point 5
DAV:  16    -0.111747568990E+04   -0.26787E-06   -0.80147E-06  4648   0.123E-02
   1 F= -.11174757E+04 E0= -.11174757E+04  d E =-.944871E-36
  in kB      -2.77774    -1.98360    -4.00820    -0.04976     0.07557     3.54897
  largest force 83.0 meV/Å
point 6
DAV:  16    -0.111749482584E+04    0.34508E-06   -0.38629E-06  3576   0.111E-02
   1 F= -.11174948E+04 E0= -.11174948E+04  d E =-.808125E-33
  in kB      -2.26987    -1.95696    -3.02123    -0.01493     0.01670     2.53655
  largest force 11.1 meV/Å
point 7
DAV:  14    -0.111749541357E+04    0.15211E-06   -0.73434E-07  3256   0.516E-03
   1 F= -.11174954E+04 E0= -.11174954E+04  d E =-.354769E-31
  in kB      -2.19979    -1.98243    -2.79102    -0.00404     0.03499     2.40583
  largest force 3.5 meV/Å
point 8
DAV:  14    -0.111749542087E+04    0.81491E-09   -0.42912E-07  3072   0.407E-03
   1 F= -.11174954E+04 E0= -.11174954E+04  d E =-.181300E-30
  in kB      -2.17655    -1.92923    -2.82440     0.01613     0.02140     2.41084
  largest force 4.7 meV/Å
point 9
DAV:  14    -0.111749545234E+04   -0.33804E-07   -0.33172E-07  3072   0.290E-03
   1 F= -.11174955E+04 E0= -.11174955E+04  d E =-.655333E-30
  in kB      -2.19290    -1.95944    -2.82349     0.00806     0.02389     2.39981
  largest force 5.5 meV/Å
point 10
DAV:  14    -0.111749545241E+04   -0.10623E-08   -0.11500E-08  3064   0.571E-04
   1 F= -.11174955E+04 E0= -.11174955E+04  d E =-.191081E-29
  in kB      -2.19278    -1.95921    -2.82327     0.00831     0.02356     2.39968
  largest force 2.8 meV/Å
```

The last point's cell, positions and forces are:

```
  volume of cell :     1024.38
      direct lattice vectors                 reciprocal lattice vectors
     8.857959700 -0.001852700 -0.067877900     0.112809943 -0.014349494 -0.010422948
     1.368310600 10.764957900 -0.010808800    -0.000216921  0.092890604 -0.030843320
     1.445175700  3.566580000 10.731279200     0.000713331  0.000002798  0.093088542

 POSITION                                       TOTAL-FORCE (eV/Angst)
 -----------------------------------------------------------------------------------
      3.79325      9.32928      1.06368         0.000490     -0.000230      0.000263
      2.61094      5.69920      8.34992         0.000147      0.000162      0.000421
      8.06848     11.28917     10.58521         0.000031     -0.000551      0.000101
      5.79438      5.54886      6.39225         0.000206      0.000206      0.000192
      8.30264      2.87923      0.36329        -0.000144     -0.000102     -0.000115
      5.67913      3.45864      9.22169        -0.000051     -0.000198     -0.000309
      2.43836      9.16408     10.54233         0.000149     -0.000169      0.000454
      1.60211      3.33741      5.79137         0.000390     -0.000173      0.000605
      4.92425      3.64183      4.03678        -0.000495     -0.000178      0.000195
      9.58466      8.11871      2.69895        -0.000431      0.000032      0.000178
      8.65572     11.89373      3.80490         0.000220     -0.000191      0.000105
     10.78118     11.63395      8.70919         0.000023     -0.000565     -0.000620
      2.31502      3.60357      2.07329        -0.000411      0.000306      0.000428
      4.50279      9.08877      7.26718        -0.000021      0.000143     -0.000074
      4.71908      1.56451      1.86465         0.000042      0.000471      0.000406
      3.42710      6.57205      4.34518         0.000501      0.000099     -0.000238
      8.87638     10.33697      0.41292         0.000107     -0.000571     -0.000527
      8.48923      4.11909      7.83153         0.000298      0.000033      0.000517
      6.97177      1.56993      1.55969        -0.000298     -0.000175      0.000815
      9.73453      4.74969      9.63179         0.000440     -0.000197     -0.000744
      2.74715      4.40753      4.16422        -0.000447      0.000641      0.000085
      9.11527     13.20777      9.21870        -0.000220     -0.000238     -0.000406
      8.85314      7.73393      0.31081         0.000582      0.000321     -0.001250
      3.63763     10.23231      8.96504         0.000351      0.000479      0.000025
      3.95745      6.91756      6.68699         0.000070     -0.000086      0.000371
      4.04410      8.91648      3.58933        -0.000153     -0.000218      0.000308
      2.73318      6.60177      1.69048        -0.000243      0.000184      0.000262
      4.14597      3.64688      6.97418         0.000149     -0.000183      0.000276
      2.74642      1.45304      0.07285        -0.000016     -0.000061      0.000151
      7.38125      3.49987      5.28798         0.000249      0.000067      0.000172
      6.36081      9.88941      1.21264         0.000149      0.000374     -0.000001
      1.16945      1.77787      3.63140        -0.000047      0.000267      0.000426
      7.95629      6.55318      3.13219        -0.000978     -0.000124     -0.000406
      6.02678      5.98210      1.08355        -0.001712      0.000668     -0.002101
      6.28153      8.26954      8.20457         0.001057      0.000160     -0.001690
      5.31651     10.59432      6.03710         0.001312      0.000248      0.000895
      9.03811      7.92741      7.28726         0.002480      0.001158     -0.000645
      7.98065      7.28991     10.06288         0.000797     -0.000029     -0.000788
     10.21795      7.29490      4.80209        -0.000567     -0.000595     -0.000336
      1.91230      9.85531      0.76457        -0.000387     -0.000022     -0.000402
      2.45298     12.81063      7.26367         0.000257     -0.000462      0.000778
      8.70805      9.84894      9.05788        -0.000914     -0.000682     -0.000073
      8.10330     11.34114      6.62023        -0.000083     -0.000112      0.000112
      9.06497      9.97430      3.37232        -0.000066     -0.000138      0.000044
      2.16670      9.77116      6.24349        -0.000113      0.000190      0.000743
      7.13460      8.38076      5.28084        -0.000065      0.000155     -0.000285
      2.42692      7.47403      9.37592        -0.000007      0.000385     -0.000235
      4.52300      3.76165      1.67167        -0.000678      0.000123     -0.000087
      9.79294      5.35251      6.62705        -0.000430      0.000196      0.000568
      5.52858      5.87870      4.19576        -0.001106     -0.000516      0.001168
      9.07971      4.48818      1.66734        -0.000618     -0.000551      0.000191
      6.03722     12.17695      9.50046        -0.000772      0.000407      0.000210
      4.78244      1.41345      4.03771         0.000885     -0.000167     -0.000298
      6.66317      5.37315      8.44872         0.000090      0.000009      0.000168
 -----------------------------------------------------------------------------------
    total drift:                                0.011136      0.003425     -0.027639
```

Strain 6 is ε₆ = 1.5%.

```
point 1
DAV:  10    -0.111748363950E+04    0.18466E-06   -0.25129E-06  3712   0.983E-03
   1 F= -.11174836E+04 E0= -.11174836E+04  d E =-.581510E-45
  in kB      -1.23904    -2.56868    -2.44351    -4.83495     0.46705     0.27083
  largest force 148.1 meV/Å
point 2
DAV:  13    -0.111749593599E+04    0.13171E-05   -0.13897E-05  4624   0.172E-02
   1 F= -.11174959E+04 E0= -.11174959E+04  d E =-.444579E-30
  in kB      -2.08270    -1.90069    -1.93115    -1.82041    -0.22530    -0.00316
  largest force 23.1 meV/Å
point 3
DAV:  12    -0.111749639950E+04    0.20066E-06   -0.14074E-05  5456   0.188E-02
   1 F= -.11174964E+04 E0= -.11174964E+04  d E =-.934835E-29
  in kB      -2.33095    -1.92438    -2.09696    -1.68792    -0.34872    -0.02442
  largest force 26.6 meV/Å
point 4
DAV:  10    -0.111749682571E+04   -0.18717E-05   -0.16283E-05  5912   0.173E-02
   1 F= -.11174968E+04 E0= -.11174968E+04  d E =-.621667E-28
  in kB      -2.26353    -1.95676    -2.00083    -1.92673    -0.28548    -0.01086
  largest force 35.8 meV/Å
point 5
DAV:  15    -0.111748333720E+04    0.24255E-06   -0.35204E-06  3848   0.871E-03
   1 F= -.11174833E+04 E0= -.11174833E+04  d E =-.308257E-26
  in kB      -2.02997    -2.20900    -1.72031    -2.78725    -0.10065    -0.06867
  largest force 71.0 meV/Å
point 6
DAV:  16    -0.111749577145E+04   -0.15864E-05   -0.41530E-06  3912   0.947E-03
   1 F= -.11174958E+04 E0= -.11174958E+04  d E =-.385960E-27
  in kB      -2.09904    -1.96172    -1.92181    -2.13237    -0.23158    -0.02894
  largest force 10.7 meV/Å
point 7
DAV:  14    -0.111749680184E+04    0.37500E-07   -0.93137E-07  3264   0.540E-03
   1 F= -.11174968E+04 E0= -.11174968E+04  d E =-.259055E-27
  in kB      -2.22047    -1.93365    -2.00899    -1.97696    -0.29138    -0.02179
  largest force 18.2 meV/Å
point 8
DAV:  14    -0.111749687476E+04   -0.50655E-07   -0.60144E-07  3120   0.388E-03
   1 F= -.11174969E+04 E0= -.11174969E+04  d E =-.220157E-27
  in kB      -2.18639    -1.93016    -2.04174    -1.98593    -0.27563     0.02566
  largest force 11.6 meV/Å
point 9
DAV:  14    -0.111749692666E+04   -0.47075E-07   -0.58406E-07  3088   0.496E-03
   1 F= -.11174969E+04 E0= -.11174969E+04  d E =-.339184E-27
  in kB      -2.21983    -1.98518    -1.95913    -1.96657    -0.23085     0.01851
  largest force 6.1 meV/Å
point 10
DAV:  14    -0.111749690488E+04   -0.24389E-07   -0.29773E-07  3072   0.276E-03
   1 F= -.11174969E+04 E0= -.11174969E+04  d E =-.344698E-27
  in kB      -2.19966    -1.97611    -1.91716    -1.94687    -0.24776    -0.01418
  largest force 11.0 meV/Å
point 11
DAV:  14    -0.111749695421E+04   -0.35303E-07   -0.34876E-07  3072   0.298E-03
   1 F= -.11174970E+04 E0= -.11174970E+04  d E =-.384639E-27
  in kB      -2.21869    -1.96726    -1.97820    -1.95108    -0.27014    -0.00259
  largest force 5.5 meV/Å
point 12
DAV:  14    -0.111749695427E+04    0.70140E-08   -0.10090E-08  3048   0.507E-04
   1 F= -.11174970E+04 E0= -.11174970E+04  d E =-.439449E-27
  in kB      -2.21933    -1.96810    -1.97909    -1.95103    -0.27016    -0.00250
  largest force 6.3 meV/Å
```

The last point's cell, positions and forces are:

```
  volume of cell :     1024.38
      direct lattice vectors                 reciprocal lattice vectors
     8.857935000  0.064581900 -0.001443300     0.113002092 -0.015197010 -0.011269022
     1.449043700 10.775220200 -0.000546500    -0.000682314  0.092895721 -0.030841693
     1.552495400  3.578023100 10.742722300     0.000015147  0.000002684  0.093083192

 POSITION                                       TOTAL-FORCE (eV/Angst)
 -----------------------------------------------------------------------------------
      3.87372      9.42885      1.13992        -0.000873      0.000233     -0.000456
      2.70037      5.71775      8.33076        -0.000391      0.000830     -0.000946
      8.22639     11.35960     10.66551        -0.000905     -0.000756     -0.001587
      5.89532      5.58657      6.42947        -0.001595     -0.000971     -0.000409
      8.34632      2.92325      0.41547        -0.000310     -0.000055     -0.000660
      5.76416      3.51015      9.27077         0.000063      0.000009     -0.000008
      2.58636      9.17212     10.54433        -0.000364     -0.000429     -0.000349
      1.68762      3.34777      5.78412         0.000894      0.000260      0.000405
      4.99503      3.68611      4.06838         0.000220     -0.000350     -0.000089
      9.65065      8.18306      2.75744        -0.000802      0.000413      0.000072
      8.79066     11.96597      3.87500         0.002030      0.000698     -0.000881
     10.92870     11.68592      8.73700         0.001123     -0.000037      0.000267
      2.36971      3.63731      2.09075        -0.000066      0.000263      0.000042
      4.63559      9.11445      7.28362         0.000886     -0.000773      0.001233
      4.76043      1.60206      1.91130        -0.000047      0.000281      0.000324
      3.50663      6.60011      4.36797        -0.000050     -0.000303     -0.001717
      8.94644     10.38449      0.45033         0.000723      0.000455     -0.000588
      8.58142      4.17850      7.89462        -0.000157      0.000411     -0.000345
      7.01267      1.61273      1.61203         0.000001      0.000615     -0.001244
      9.85174      4.80595      9.68228         0.000319      0.000125     -0.000381
      2.81615      4.43848      4.17618        -0.000456     -0.000286      0.001120
      9.28069     13.27376      9.27678         0.000135      0.000406     -0.000148
      8.91642      7.80849      0.33621        -0.001519     -0.000888      0.002175
      3.80313     10.25392      8.99261        -0.000042      0.000005      0.000322
      4.05308      6.94968      6.70662        -0.000639     -0.000217     -0.001773
      4.15579      8.94109      3.63991        -0.000321     -0.000030     -0.000422
      2.77935      6.61601      1.71541        -0.000189      0.000030      0.000206
      4.22192      3.69823      7.02073        -0.000354     -0.000398      0.000039
      2.74762      1.49516      0.13731        -0.000139      0.000110     -0.000184
      7.45513      3.54131      5.35234         0.000075      0.000168     -0.000123
      6.45026      9.94099      1.28267        -0.000042      0.000347     -0.000299
      1.23694      1.78334      3.62844        -0.000142      0.000285      0.000198
      8.03607      6.62326      3.18891         0.003789      0.002072      0.001339
      6.09995      6.02812      1.16706         0.002249      0.000469      0.005860
      6.39056      8.29086      8.26373        -0.001936     -0.001896     -0.000838
      5.43592     10.63926      6.07082        -0.002004      0.000579      0.000573
      9.14107      8.00221      7.36166        -0.002160     -0.001319      0.000573
      8.11027      7.33513     10.12861        -0.002026     -0.001461      0.002273
     10.29949      7.39598      4.87945         0.003920      0.000444      0.001807
      1.98331      9.88502      0.79312         0.000076     -0.000142      0.000047
      2.61951     12.82065      7.25336        -0.000677     -0.000283      0.000018
      8.80827      9.90376      9.14564         0.002110      0.002899     -0.001812
      8.20795     11.39753      6.70541         0.000340      0.000022     -0.000656
      9.16889     10.04035      3.45252        -0.001280      0.000018      0.000118
      2.27072      9.78403      6.29505        -0.000956     -0.000209     -0.001031
      7.23369      8.41119      5.34588         0.001471     -0.001782      0.001131
      2.54176      7.48980      9.36526         0.001388      0.000190      0.000744
      4.57996      3.79476      1.69837        -0.000172     -0.000303     -0.000740
      9.86692      5.42637      6.68174        -0.000766     -0.000522     -0.001152
      5.60976      5.90929      4.23075        -0.000917      0.000093     -0.001018
      9.11997      4.54694      1.71723        -0.000250      0.000054      0.000255
      6.19251     12.25206      9.58905         0.000009      0.000511     -0.000708
      4.83719      1.46480      4.08779         0.000721     -0.000296     -0.000601
      6.75131      5.42205      8.50122         0.000007      0.000414      0.000021
 -----------------------------------------------------------------------------------
    total drift:                               -0.002000     -0.016701     -0.029425
```

Strain 6 reversed is ε₆ = −1.5%.

```
point 1
DAV:  10    -0.111748275164E+04    0.63577E-07   -0.25037E-06  3704   0.985E-03
   1 F= -.11174828E+04 E0= -.11174828E+04  d E =-.140059E-77
  in kB      -2.85416    -1.62730    -1.92239     4.88796    -0.51359    -0.31660
  largest force 145.7 meV/Å
point 2
DAV:  12    -0.111749414710E+04    0.26605E-06   -0.24213E-05  6512   0.317E-02
   1 F= -.11174941E+04 E0= -.11174941E+04  d E =-.289636E-54
  in kB      -2.18743    -2.50076    -2.47444     1.94161     0.10944    -0.12975
  largest force 26.5 meV/Å
point 3
DAV:  12    -0.111749450871E+04   -0.56904E-06   -0.88879E-06  4536   0.140E-02
   1 F= -.11174945E+04 E0= -.11174945E+04  d E =-.578475E-32
  in kB      -1.80711    -2.44060    -2.22166     1.84696     0.22819    -0.13723
  largest force 24.4 meV/Å
point 4
DAV:  12    -0.111749471322E+04    0.13977E-05   -0.43005E-06  3912   0.129E-02
   1 F= -.11174947E+04 E0= -.11174947E+04  d E =-.867873E-27
  in kB      -1.79942    -2.21070    -2.32537     2.18686     0.15921    -0.09163
  largest force 25.9 meV/Å
point 5
DAV:  14    -0.111749521055E+04    0.48807E-07   -0.74658E-07  3240   0.550E-03
   1 F= -.11174952E+04 E0= -.11174952E+04  d E =-.294739E-26
  in kB      -2.05126    -2.26667    -2.34923     2.28472     0.07275    -0.17109
  largest force 7.5 meV/Å
point 6
DAV:  14    -0.111749527996E+04   -0.16124E-07   -0.44772E-07  3232   0.350E-03
   1 F= -.11174953E+04 E0= -.11174953E+04  d E =-.967655E-26
  in kB      -1.98330    -2.27446    -2.24094     2.24478     0.08023    -0.13013
  largest force 9.8 meV/Å
point 7
DAV:  14    -0.111749536410E+04    0.10477E-07   -0.39108E-07  3144   0.397E-03
   1 F= -.11174954E+04 E0= -.11174954E+04  d E =-.502558E-25
  in kB      -1.92477    -2.24114    -2.25695     2.19677     0.10290    -0.11549
  largest force 8.1 meV/Å
point 8
DAV:  14    -0.111749539685E+04   -0.12631E-07   -0.51288E-07  3096   0.434E-03
   1 F= -.11174954E+04 E0= -.11174954E+04  d E =-.529254E-25
  in kB      -1.98341    -2.26096    -2.31256     2.22071     0.09351    -0.12470
  largest force 9.0 meV/Å
point 9
DAV:  14    -0.111749538659E+04   -0.62922E-07   -0.60684E-07  3072   0.402E-03
   1 F= -.11174954E+04 E0= -.11174954E+04  d E =-.134213E-24
  in kB      -1.96412    -2.23126    -2.29631     2.24520     0.08900    -0.12429
  largest force 12.0 meV/Å
point 10
DAV:  14    -0.111749539760E+04   -0.44791E-07   -0.42753E-07  3072   0.366E-03
   1 F= -.11174954E+04 E0= -.11174954E+04  d E =-.185294E-24
  in kB      -1.94804    -2.25860    -2.28408     2.22564     0.09601    -0.10583
  largest force 7.0 meV/Å
point 11
DAV:  14    -0.111749538295E+04   -0.38373E-07   -0.42799E-07  3096   0.359E-03
   1 F= -.11174954E+04 E0= -.11174954E+04  d E =-.276740E-24
  in kB      -1.96949    -2.24771    -2.29226     2.23061     0.08004    -0.11717
  largest force 9.6 meV/Å
point 12
DAV:  14    -0.111749541430E+04   -0.74142E-07   -0.46393E-07  3072   0.356E-03
   1 F= -.11174954E+04 E0= -.11174954E+04  d E =-.283140E-24
  in kB      -1.96922    -2.23886    -2.30699     2.24242     0.08717    -0.11668
  largest force 8.6 meV/Å
point 13
DAV:  14    -0.111749540393E+04   -0.10987E-07   -0.45390E-07  3072   0.409E-03
   1 F= -.11174954E+04 E0= -.11174954E+04  d E =-.379920E-24
  in kB      -1.97408    -2.26537    -2.33098     2.23823     0.08001    -0.11491
  largest force 9.0 meV/Å
point 14
DAV:  14    -0.111749541158E+04   -0.27037E-07   -0.28937E-07  3072   0.304E-03
   1 F= -.11174954E+04 E0= -.11174954E+04  d E =-.428731E-24
  in kB      -1.96534    -2.23642    -2.29171     2.23604     0.08391    -0.11215
  largest force 7.8 meV/Å
point 15
DAV:  14    -0.111749541867E+04    0.11991E-07   -0.36399E-07  3072   0.405E-03
   1 F= -.11174954E+04 E0= -.11174954E+04  d E =-.413818E-24
  in kB      -1.97551    -2.25209    -2.31471     2.23604     0.09055    -0.10369
  largest force 5.7 meV/Å
point 16
DAV:  14    -0.111749541866E+04   -0.30559E-09   -0.92692E-09  3000   0.521E-04
   1 F= -.11174954E+04 E0= -.11174954E+04  d E =-.441269E-24
  in kB      -1.97420    -2.25222    -2.31442     2.23590     0.09036    -0.10381
  largest force 2.3 meV/Å
```

The last point's cell, positions and forces are:

```
  volume of cell :     1024.38
      direct lattice vectors                 reciprocal lattice vectors
     8.857962800 -0.068287300 -0.001443300     0.112786838 -0.013503593 -0.011269022
     1.287569300 10.754695600 -0.000546500     0.000711123  0.092895937 -0.030841693
     1.498996700  3.555136900 10.742722300     0.000015189  0.000002912  0.093083192

 POSITION                                       TOTAL-FORCE (eV/Angst)
 -----------------------------------------------------------------------------------
      3.71475      9.29986      1.08490        -0.000121      0.000135      0.000000
      2.64195      5.68270      8.36818         0.000040     -0.000062     -0.000018
      8.05457     11.24328     10.63148         0.000089     -0.000086     -0.000125
      5.82577      5.51712      6.41946        -0.000104      0.000077     -0.000006
      8.26707      2.82540      0.41661        -0.000388      0.000350      0.000019
      5.71681      3.41917      9.25951        -0.000038     -0.000002     -0.000155
      2.45495      9.15007     10.56874         0.000081      0.000047      0.000009
      1.61581      3.32706      5.80025         0.000155      0.000053      0.000080
      4.91364      3.59755      4.07697        -0.000046      0.000184     -0.000120
      9.57000      8.05925      2.78353         0.000271      0.000055      0.000029
      8.57846     11.82788      3.86495        -0.000015     -0.000013      0.000051
     10.73153     11.54764      8.79685        -0.000118      0.000046     -0.000011
      2.30041      3.58441      2.07866        -0.000231     -0.000135      0.000034
      4.49994      9.02909      7.34864        -0.000307      0.000051     -0.000477
      4.69937      1.51926      1.91318        -0.000005      0.000153     -0.000077
      3.42236      6.54106      4.37139        -0.000098      0.000113     -0.000075
      8.80294     10.26253      0.49386        -0.000237      0.000099     -0.000080
      8.51677      4.05568      7.90665        -0.000003     -0.000170     -0.000123
      6.95805      1.51325      1.61760         0.001372     -0.000531      0.001207
      9.77020      4.67146      9.71369        -0.000155      0.000194     -0.000342
      2.74009      4.38454      4.17034        -0.000125     -0.000164     -0.000363
      9.07267     13.14044      9.30364        -0.000020     -0.000023     -0.000093
      8.78863      7.66552      0.37764        -0.000162     -0.000594      0.000499
      3.61000     10.23399      8.98314        -0.000251     -0.000308     -0.000594
      3.97532      6.88331      6.71225         0.000254      0.000056      0.000081
      4.02729      8.88004      3.59893        -0.000076      0.000067     -0.000086
      2.70905      6.57727      1.69246        -0.000130     -0.000148     -0.000036
      4.16574      3.61853      7.00576        -0.000572      0.000484     -0.000162
      2.73766      1.44247      0.08626        -0.000366      0.000236     -0.000107
      7.39956      3.46970      5.33347        -0.000111      0.000009     -0.000075
      6.27800      9.84647      1.25365        -0.000114     -0.000007     -0.000032
      1.18728      1.75694      3.64361        -0.000270     -0.000124      0.000051
      7.94687      6.49660      3.18298         0.001021      0.000352      0.000233
      5.99793      5.95002      1.12623         0.000871     -0.000250      0.002123
      6.27973      8.22666      8.29791         0.000702      0.000107     -0.001505
      5.28232     10.51996      6.08902        -0.000804     -0.000187     -0.000533
      9.03748      7.84724      7.36469         0.000042      0.000279      0.000246
      8.01322      7.24430     10.12311        -0.000318      0.000560      0.000468
     10.20550      7.21485      4.87036         0.001356     -0.000613      0.000587
      1.83885      9.84077      0.78167         0.000194     -0.000195      0.000122
      2.38487     12.79051      7.27754         0.000246     -0.000207     -0.000159
      8.72112      9.80865      9.09710        -0.000055     -0.000069     -0.000268
      8.05812     11.28927      6.66698         0.000128     -0.000590     -0.000074
      9.00464      9.90747      3.44692         0.000040      0.000286      0.000180
      2.16120      9.75733      6.24096        -0.000381     -0.000066      0.000066
      7.11216      8.29038      5.37422        -0.000082      0.000174     -0.000027
      2.45353      7.46393      9.39133        -0.000140      0.000022     -0.000094
      4.51386      3.71642      1.70457        -0.000499      0.000132     -0.000258
      9.83178      5.28259      6.71104         0.000152     -0.000032     -0.000119
      5.51679      5.83120      4.21777        -0.000061      0.000177      0.000097
      9.05788      4.40699      1.74319        -0.000232      0.000202     -0.000054
      6.01399     12.12450      9.54310        -0.000089     -0.000161      0.000113
      4.79116      1.37025      4.08742        -0.000061      0.000023      0.000144
      6.69640      5.33124      8.48457        -0.000232      0.000014     -0.000188
 -----------------------------------------------------------------------------------
    total drift:                                0.012098      0.002702     -0.020215
```

### From the stresses to their changes

With a finite basis, VASP's normal stresses carry an offset, which its energies don't, and which falls as one over the volume. It can be read from any strain that changes the volume, provided that both its cells settled and stayed in the same state. Between the two signs, Simpson's rule gives the work per volume as (σ₊ + 4σ₀ + σ₋)·ε/3, and the excess of that over the rise in energy per volume, divided by the change in relative volume, is the offset.

| strain | work (MPa) | rise in energy (MPa) | change in relative volume | offset (GPa) |
| --- | --- | --- | --- | --- |
| 1 | 4.21 | -0.24 | 0.020 | 0.223 |
| 2 | 4.24 | -0.22 | 0.020 | 0.223 |
| 3 | 4.34 | -0.04 | 0.020 | 0.219 |

Their median, 0.223 GPa, times the unstrained volume over the cell's own, is taken off every normal stress from here on. The values span 0.004 GPa. That leaves the unstrained cell with a stress of -0.007 -0.002 0.000 0.001 0.001 -0.001 GPa.

Strain 1. Less the offset, the relaxed stress is 0.553 0.292 0.290 0.008 -0.003 0.007 GPa, and the opposite strain's -0.596 -0.316 -0.321 -0.006 0.010 -0.008. Half their difference is 0.574 0.304 0.306 0.007 -0.006 0.007 GPa. From the first points, with the atoms clamped, it is 1.024 0.404 0.397 -0.021 0.010 -0.054 GPa. The atoms relaxed away from where the strain put them. Taking half the difference between the two signs, the root mean square and the largest shift of each element are, in mÅ: O 15.6 and 33.8; Na 7.6 and 10.7; K 15.6 and 20.7; Ag 16.2 and 22.9; Hg 11.5 and 15.4; Tl 9.8 and 14.3.

Strain 2. Less the offset, the relaxed stress is 0.283 0.629 0.316 0.033 0.014 -0.018 GPa, and the opposite strain's -0.324 -0.687 -0.342 -0.029 -0.006 0.003. Half their difference is 0.303 0.658 0.329 0.031 0.010 -0.010 GPa. From the first points, with the atoms clamped, it is 0.405 1.243 0.518 0.018 -0.046 0.031 GPa. The atoms relaxed away from where the strain put them. Taking half the difference between the two signs, the root mean square and the largest shift of each element are, in mÅ: O 18.7 and 36.2; Na 19.7 and 33.7; K 21.4 and 32.8; Ag 22.1 and 45.7; Hg 30.7 and 70.1; Tl 14.1 and 18.6.

Strain 3. Less the offset, the relaxed stress is 0.282 0.324 0.437 -0.032 -0.033 -0.010 GPa, and the opposite strain's -0.329 -0.347 -0.470 0.045 0.052 0.002. Half their difference is 0.306 0.335 0.454 -0.039 -0.043 -0.006 GPa. From the first points, with the atoms clamped, it is 0.397 0.518 0.977 -0.029 -0.055 0.017 GPa. The atoms relaxed away from where the strain put them. Taking half the difference between the two signs, the root mean square and the largest shift of each element are, in mÅ: O 16.8 and 27.4; Na 12.2 and 19.0; K 23.0 and 27.6; Ag 32.6 and 39.6; Hg 20.0 and 35.1; Tl 23.0 and 31.5.

Strain 4. Less the offset, the relaxed stress is -0.001 0.034 -0.062 0.292 0.012 0.010 GPa, and the opposite strain's -0.027 -0.048 0.050 -0.283 -0.005 -0.018. Half their difference is 0.013 0.041 -0.056 0.288 0.008 0.014 GPa. From the first points, with the atoms clamped, it is -0.031 0.026 -0.044 0.572 0.032 -0.049 GPa. The atoms relaxed away from where the strain put them. Taking half the difference between the two signs, the root mean square and the largest shift of each element are, in mÅ: O 16.3 and 36.3; Na 11.0 and 16.3; K 14.2 and 29.3; Ag 21.1 and 32.7; Hg 25.0 and 53.7; Tl 16.3 and 28.6.

Strain 5. Less the offset, the relaxed stress is -0.023 0.017 -0.073 0.014 0.246 -0.006 GPa, and the opposite strain's -0.003 -0.027 0.060 -0.002 -0.240 -0.001. Half their difference is -0.010 0.022 -0.066 0.008 0.243 -0.003 GPa. From the first points, with the atoms clamped, it is 0.015 -0.070 -0.083 0.032 0.455 -0.030 GPa. The atoms relaxed away from where the strain put them. Taking half the difference between the two signs, the root mean square and the largest shift of each element are, in mÅ: O 16.4 and 35.2; Na 10.3 and 12.8; K 16.9 and 24.7; Ag 18.9 and 32.0; Hg 18.8 and 39.3; Tl 13.4 and 18.4.

Strain 6. Less the offset, the relaxed stress is -0.001 -0.026 -0.025 0.027 0.000 0.195 GPa, and the opposite strain's -0.025 0.003 0.009 -0.009 0.010 -0.224. Half their difference is 0.012 -0.014 -0.017 0.018 -0.005 0.209 GPa. From the first points, with the atoms clamped, it is -0.081 0.047 0.026 -0.049 -0.029 0.486 GPa. The atoms relaxed away from where the strain put them. Taking half the difference between the two signs, the root mean square and the largest shift of each element are, in mÅ: O 22.2 and 46.3; Na 17.9 and 27.0; K 19.5 and 26.9; Ag 18.0 and 23.9; Hg 24.5 and 42.9; Tl 18.6 and 29.3.

### Checks

The energies give a second estimate of each strain's stiffness, ε·Cε/|ε|², which owes nothing to the stresses. It can be much noisier, since the number of plane waves changes in steps with the cell, and so is only a check against gross errors. The sag is the work done on a cell, by the trapezoid rule, less its rise in energy, as a mean over the two signs. It is near zero if the response is linear, and large if the atoms or electrons fell into another state.

| strain | stiffness from the stresses (GPa) | from the energies (GPa) | mean sag (meV/atom) | largest shift of an atom (mÅ) | largest stress that the fit misses (GPa) |
| --- | --- | --- | --- | --- | --- |
| 1 | 57.4 | 58.3 | -0.005 | 37.5 | 0.001 |
| 2 | 65.8 | 68.9 | -0.018 | 79.3 | 0.003 |
| 3 | 45.4 | 47.2 | -0.011 | 45.1 | 0.003 |
| 4 | 19.2 | 19.9 | -0.010 | 54.7 | 0.002 |
| 5 | 16.2 | 16.2 | 0.000 | 43.7 | 0.002 |
| 6 | 14.0 | 14.9 | -0.013 | 53.1 | 0.002 |

To test the k-mesh, strain 1's relaxed cells were calculated again on a 3×3×3 mesh, without relaxing further. Less the offset, the stress came out, in GPa, as:

```
strain 1          0.5582 0.3004 0.2847 0.0134 0.0009 0.0074
strain 1 reversed -0.5896 -0.3058 -0.3278 -0.0007 0.0137 -0.0080
```

Divided by the strain's smallest component, 1%, the change in half their difference moves a constant by at most 0.11 GPa.

To test the strain's size, strain 6 was repeated at half of it.

For ε₆ = 0.75%, the points were:

```
point 1
DAV:  10    -0.111750084833E+04    0.33206E-06   -0.22452E-06  3712   0.923E-03
   1 F= -.11175008E+04 E0= -.11175008E+04  d E =-.997486E-85
  in kB      -1.73012    -2.42416    -2.35187    -2.41153     0.22930     0.12840
  largest force 72.9 meV/Å
point 2
DAV:  12    -0.111750381662E+04    0.27849E-06   -0.74432E-06  4392   0.204E-02
   1 F= -.11175038E+04 E0= -.11175038E+04  d E =-.170896E-51
  in kB      -2.08487    -2.06068    -2.04346    -0.91637    -0.10690    -0.04465
  largest force 13.3 meV/Å
point 3
DAV:  12    -0.111750368561E+04   -0.53112E-06   -0.46546E-06  3776   0.868E-03
   1 F= -.11175037E+04 E0= -.11175037E+04  d E =-.418974E-42
  in kB      -2.26741    -2.09446    -2.15023    -0.81467    -0.14341    -0.04798
  largest force 18.1 meV/Å
point 4
DAV:  10    -0.111750407492E+04    0.98164E-06   -0.78454E-06  4600   0.143E-02
   1 F= -.11175041E+04 E0= -.11175041E+04  d E =-.165307E-37
  in kB      -2.21856    -2.18299    -2.16515    -0.99291    -0.11274    -0.06495
  largest force 36.2 meV/Å
point 5
DAV:  17    -0.111749060463E+04    0.13751E-05   -0.17124E-05  6328   0.153E-02
   1 F= -.11174906E+04 E0= -.11174906E+04  d E =-.256803E-33
  in kB      -2.11224    -2.64983    -2.15405    -1.81952    -0.03118    -0.17590
  largest force 80.3 meV/Å
point 6
DAV:  16    -0.111750310611E+04    0.65741E-06   -0.47679E-06  3984   0.949E-03
   1 F= -.11175031E+04 E0= -.11175031E+04  d E =-.786407E-31
  in kB      -2.12986    -2.17155    -2.04610    -1.16626    -0.09209    -0.04148
  largest force 31.6 meV/Å
point 7
DAV:  14    -0.111750407674E+04   -0.39596E-07   -0.90304E-07  3256   0.514E-03
   1 F= -.11175041E+04 E0= -.11175041E+04  d E =-.319896E-30
  in kB      -2.19628    -2.17740    -2.15135    -1.05053    -0.11580    -0.05524
  largest force 13.4 meV/Å
point 8
DAV:  14    -0.111750411119E+04   -0.19034E-07   -0.37389E-07  3072   0.325E-03
   1 F= -.11175041E+04 E0= -.11175041E+04  d E =-.136763E-29
  in kB      -2.16862    -2.14581    -2.11750    -1.04314    -0.10254    -0.02105
  largest force 7.9 meV/Å
point 9
DAV:  14    -0.111750413126E+04   -0.57931E-07   -0.42761E-07  3072   0.320E-03
   1 F= -.11175041E+04 E0= -.11175041E+04  d E =-.182205E-29
  in kB      -2.18403    -2.18830    -2.10310    -1.03115    -0.08604    -0.03348
  largest force 7.9 meV/Å
point 10
DAV:  14    -0.111750411170E+04   -0.74215E-08   -0.43424E-07  3456   0.402E-03
   1 F= -.11175041E+04 E0= -.11175041E+04  d E =-.814327E-44
  in kB      -2.17089    -2.14612    -2.11886    -1.04373    -0.10218    -0.02120
  largest force 6.8 meV/Å
point 11
DAV:  14    -0.111750411283E+04   -0.59226E-07   -0.32278E-07  3240   0.384E-03
   1 F= -.11175041E+04 E0= -.11175041E+04  d E =-.153867E-30
  in kB      -2.19714    -2.17696    -2.14055    -1.04894    -0.07502    -0.02394
  largest force 9.8 meV/Å
point 12
DAV:  14    -0.111750418152E+04   -0.12442E-07   -0.40392E-07  3072   0.337E-03
   1 F= -.11175042E+04 E0= -.11175042E+04  d E =-.108902E-27
  in kB      -2.17604    -2.16078    -2.12438    -1.01331    -0.08934    -0.01948
  largest force 4.0 meV/Å
point 13
DAV:  14    -0.111750418158E+04    0.18917E-09   -0.96605E-09  3072   0.579E-04
   1 F= -.11175042E+04 E0= -.11175042E+04  d E =-.134630E-26
  in kB      -2.17645    -2.16139    -2.12448    -1.01336    -0.08954    -0.01910
  largest force 1.6 meV/Å
```

For ε₆ = −0.75%, the points were:

```
point 1
DAV:  10    -0.111750079924E+04   -0.57426E-06   -0.20654E-06  3720   0.896E-03
   1 F= -.11175008E+04 E0= -.11175008E+04  d E =-.469278E-51
  in kB      -2.53739    -1.95750    -2.09528     2.44814    -0.26052    -0.15926
  largest force 73.8 meV/Å
point 2
DAV:  12    -0.111750355979E+04   -0.23405E-06   -0.53958E-06  4056   0.156E-02
   1 F= -.11175036E+04 E0= -.11175036E+04  d E =-.260315E-31
  in kB      -2.12510    -2.35819    -2.31266     0.99527     0.04970    -0.06318
  largest force 15.9 meV/Å
point 3
DAV:  11    -0.111750384343E+04   -0.27847E-06   -0.64272E-06  4144   0.113E-02
   1 F= -.11175038E+04 E0= -.11175038E+04  d E =-.434328E-29
  in kB      -1.96351    -2.30591    -2.25528     0.98263     0.07426    -0.04947
  largest force 13.4 meV/Å
point 4
DAV:  11    -0.111750374808E+04    0.40517E-06   -0.16413E-05  5400   0.171E-02
   1 F= -.11175037E+04 E0= -.11175037E+04  d E =-.205872E-28
  in kB      -1.97028    -2.16010    -2.22527     1.17220     0.01105    -0.04145
  largest force 18.3 meV/Å
point 5
DAV:  14    -0.111750396867E+04   -0.27736E-07   -0.44023E-07  3240   0.399E-03
   1 F= -.11175040E+04 E0= -.11175040E+04  d E =-.392128E-28
  in kB      -2.07280    -2.22086    -2.25840     1.18388     0.00358    -0.08907
  largest force 7.9 meV/Å
point 6
DAV:  14    -0.111750401939E+04    0.55530E-07   -0.45693E-07  3072   0.446E-03
   1 F= -.11175040E+04 E0= -.11175040E+04  d E =-.273898E-27
  in kB      -2.04073    -2.19151    -2.26142     1.15416     0.01239    -0.05540
  largest force 6.2 meV/Å
point 7
DAV:  14    -0.111750400373E+04   -0.39407E-07   -0.37010E-07  3072   0.309E-03
   1 F= -.11175040E+04 E0= -.11175040E+04  d E =-.669403E-27
  in kB      -2.03899    -2.21762    -2.30027     1.13552     0.02615    -0.05556
  largest force 10.5 meV/Å
point 8
DAV:  14    -0.111750402575E+04   -0.23618E-07   -0.34801E-07  3072   0.330E-03
   1 F= -.11175040E+04 E0= -.11175040E+04  d E =-.201229E-26
  in kB      -2.04612    -2.24496    -2.27554     1.12962     0.03217    -0.06538
  largest force 6.7 meV/Å
point 9
DAV:  14    -0.111750400970E+04    0.16866E-07   -0.30261E-07  3088   0.399E-03
   1 F= -.11175040E+04 E0= -.11175040E+04  d E =-.798473E-26
  in kB      -2.04562    -2.19908    -2.25963     1.16444     0.01627    -0.05314
  largest force 7.1 meV/Å
point 10
DAV:  14    -0.111750405171E+04   -0.96334E-08   -0.32128E-07  3072   0.320E-03
   1 F= -.11175041E+04 E0= -.11175041E+04  d E =-.125483E-25
  in kB      -2.05617    -2.22752    -2.27968     1.14739     0.01315    -0.07044
  largest force 5.6 meV/Å
point 11
DAV:  14    -0.111750405179E+04    0.98953E-09   -0.12313E-08  3048   0.579E-04
   1 F= -.11175041E+04 E0= -.11175041E+04  d E =-.233522E-25
  in kB      -2.05629    -2.22768    -2.27934     1.14785     0.01296    -0.07030
  largest force 1.4 meV/Å
```

Less the offset, the relaxed stress is -0.005 -0.006 -0.010 0.009 0.002 0.101 GPa, and the opposite strain's -0.017 0.000 0.005 -0.001 0.007 -0.115. Half their difference is 0.006 -0.003 -0.008 0.005 -0.003 0.108 GPa. Doubled, that is 0.012 -0.007 -0.015 0.010 -0.005 0.216 GPa, against the whole strain's 0.012 -0.014 -0.017 0.018 -0.005 0.209. The difference has a part of 0.0029 GPa that is common to the three normal stresses, and at most 0.0078 GPa besides. The first is read as noise in the pressure, which any strain would have, and over a normal strain of 1% it is 0.29 GPa in a constant. The second holds noise as well as any curvature, and over the whole strain's smallest component, 1.5%, it is 0.52 GPa.

### The tensor

A least-squares fit of a tensor with the crystal's symmetry to all these stresses has 15 to spare. It leaves at most 0.35 GPa unexplained in a constant, and a standard deviation of 0.20 GPa. With the atoms relaxed it is, in GPa:

```
    57.4     30.4     30.6      0.8     -0.7      0.8
    30.4     65.8     33.2      2.9      1.3     -1.0
    30.6     33.2     45.4     -3.8     -4.4     -1.0
     0.8      2.9     -3.8     19.2      0.6      1.1
    -0.7      1.3     -4.4      0.6     16.2     -0.3
     0.8     -1.0     -1.0      1.1     -0.3     14.0
```

With the atoms clamped it is:

```
   102.4     40.4     39.7     -2.1      1.0     -5.4
    40.4    124.3     51.8      1.7     -4.6      3.1
    39.7     51.8     97.7     -2.9     -5.5      1.7
    -2.1      1.7     -2.9     38.1      2.2     -3.3
     1.0     -4.6     -5.5      2.2     30.4     -2.0
    -5.4      3.1      1.7     -3.3     -2.0     32.4
```

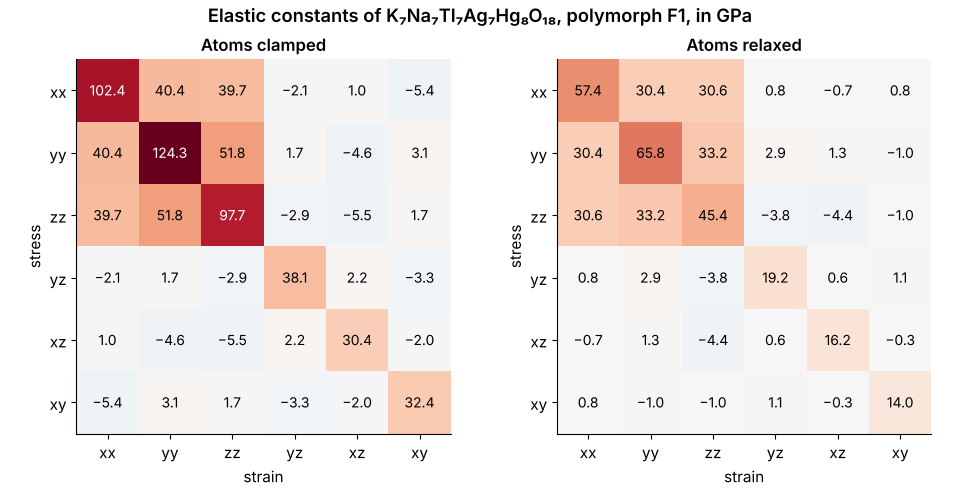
The elastic constants of polymorph F1 in GPa, with the atoms carried along by the strain (left) and after they relax (right). The atoms' own relaxation lowers the six diagonal constants by 44 to 57%.

The error bar of a constant is taken as the root of the summed squares of the fit's scatter, the change with the mesh and the change with the size of the strain, which is √(0.20² + 0.11² + 0.52²) = 0.57 GPa. A constant with an index of 1, 2 or 3 also has the noise in the pressure, which makes √(0.57² + 0.29²) = 0.64 GPa. It covers those alone, as far as the runs here test them. It leaves out the cutoff, the Fourier grids, the limit on forces, the stress left in the unstrained cell, the functional's error and the effect of temperature.

A crystal is mechanically stable if every strain costs energy, which needs all six eigenvalues to be positive in Kelvin's form, where each shear's row and column is multiplied by √2. They are 14.5, 26.5, 30.5, 34.0, 42.0 and 119.8 GPa. It is mechanically stable, since the tensor's least eigenvalue is 14.5 GPa, for a strain in the proportions ε₁ = −0.4, ε₂ = −0.45, ε₃ = 1, ε₄ = 0.42, ε₅ = 0.5, ε₆ = 0.08. This tests uniform strains only. The atoms relax within each strained cell's own size and symmetry, so an unstable vibration need not show.

### A polycrystal's moduli

The compliance is the tensor's inverse. In 1/TPa it is:

```
   28.81    -4.77   -16.55    -3.56    -2.84    -2.90
   -4.77    26.75   -17.61    -7.13    -6.84     1.35
  -16.55   -17.61    48.48    12.38    13.45     2.36
   -3.56    -7.13    12.38    55.98     1.79    -3.69
   -2.84    -6.84    13.45     1.79    65.80     1.69
   -2.90     1.35     2.36    -3.69     1.69    72.39
```

Voigt's bound gives every grain the same strain. With A = C₁₁ + C₂₂ + C₃₃ = 168.6, B = C₁₂ + C₁₃ + C₂₃ = 94.2 and D = C₄₄ + C₅₅ + C₆₆ = 49.3 GPa, the bulk modulus is (A + 2B)/9 = 39.7 GPa and the shear modulus (A − B + 3D)/15 = 14.8 GPa. Reuss's bound gives every grain the same stress. The same sums of the compliance are A′ = 104.04, B′ = -38.93 and D′ = 194.16 per TPa, so the bulk modulus is 1/(A′ + 2B′) = 38.2 GPa and the shear modulus 15/(4A′ − 4B′ + 3D′) = 13.0 GPa.

Hill's means of the two bounds are K = 38.9 GPa and G = 13.9 GPa. Young's modulus is then 9KG/(3K + G) = 37.3 GPa, and Poisson's ratio (3K − 2G)/(6K + 2G) = 0.340. The universal index of anisotropy comes from the ratios of the bounds, as 5 × 14.825/12.994 + 39.661/38.198 − 6 = 0.74, where an isotropic solid has 0.

Pugh's ratio K/G is 2.80. The larger it is, the more easily the crystal shears for its resistance to compression.

### How it depends on direction

Written with four indices, C_ijkl is the entry of Voigt's matrix, and S_ijkl is that of the compliance above, halved for each of its two pairs of indices that is a shear. Along a unit vector n, Young's modulus is 1/(S_ijkl n_i n_j n_k n_l), and the linear compressibility, by which a pressure shortens that direction, is S_ijkk n_i n_j. The shear modulus and Poisson's ratio also depend on a second direction at right angles, so the table has their ranges. The squares of the three sound speeds are the eigenvalues of C_ijkl n_j n_l over the density. The directions are those of the conventional cell.

| direction | Young's modulus (GPa) | linear compressibility (1/TPa) | shear modulus (GPa) | Poisson's ratio | sound speeds (km/s) |
| --- | --- | --- | --- | --- | --- |
| [1 0 0] | 34.7 | 7.49 | 13.7 to 15.3 | 0.16 to 0.58 | 1.38, 1.49, 2.80 |
| [0 1 0] | 36.7 | 4.52 | 14.2 to 17.8 | 0.18 to 0.66 | 1.40, 1.62, 2.99 |
| [0 0 1] | 20.1 | 14.24 | 15.2 to 18.6 | 0.36 | 1.44, 1.61, 2.53 |
| [1 1 0] | 34.6 | 6.25 | 14.5 to 17.2 | 0.23 to 0.56 | 1.44, 1.60, 2.87 |
| [1 −1 0] | 34.4 | 5.01 | 14.5 to 17.5 | 0.16 to 0.67 | 1.41, 1.56, 2.92 |
| [1 0 1] | 30.0 | 12.85 | 9.0 to 16.9 | 0.15 to 0.46 | 1.15, 1.54, 2.71 |
| [1 0 −1] | 37.3 | 10.22 | 8.4 to 18.2 | 0.15 to 0.47 | 1.10, 1.60, 2.84 |
| [0 1 1] | 44.9 | 9.19 | 8.3 to 14.6 | 0.07 to 0.52 | 1.10, 1.42, 3.03 |
| [0 1 −1] | 41.1 | 10.49 | 8.3 to 16.2 | 0.06 to 0.51 | 1.09, 1.50, 2.92 |
| [1 1 1] | 43.0 | 9.71 | 8.3 to 15.7 | 0.05 to 0.53 | 1.10, 1.47, 2.95 |
| [1 1 −1] | 45.7 | 8.29 | 9.4 to 15.8 | 0.21 to 0.41 | 1.23, 1.48, 2.95 |
| [1 −1 1] | 39.3 | 10.74 | 8.3 to 16.0 | 0.14 to 0.44 | 1.10, 1.49, 2.84 |
| [1 −1 −1] | 44.6 | 7.76 | 8.6 to 16.0 | 0.20 to 0.45 | 1.16, 1.50, 3.00 |

Over all directions, given as Cartesian unit vectors, Young's modulus runs from 19.0 GPa along (0.17, 0.14, 0.98) to 50.6 GPa along (0.06, 0.89, 0.44), and the linear compressibility runs from 4.28 per TPa along (-0.09, 0.99, -0.07) to 14.89 per TPa along (0.25, 0.09, 0.96). The shear modulus runs from 8.2 to 21.0 GPa, and Poisson's ratio from 0.04 to 0.73.

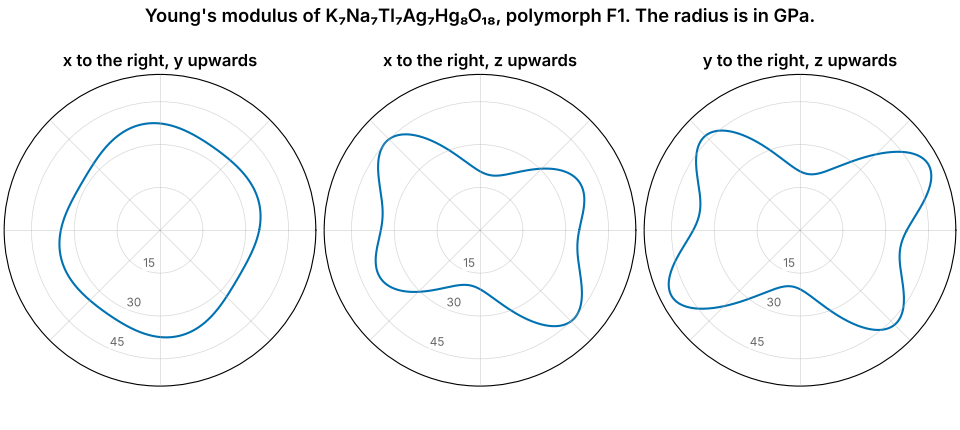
Young's modulus of polymorph F1 along each direction in the three Cartesian planes. An isotropic solid would give three equal circles. Over all directions, in these planes or not, it runs from 19.0 to 50.6 GPa.

### Sound and the Debye temperature

With the standard atomic masses, the cell's 4513.07 u in 1024.44 Å³ make a density ρ of 7.315 g/cm³. In a polycrystal the longitudinal speed is √((K + 4G/3)/ρ) = 2.803 km/s and the transverse √(G/ρ) = 1.379 km/s. With these as v_l and v_t, Debye's mean speed is v = [(2/v_t³ + 1/v_l³)/3]^(−1/3) = 1.548 km/s. Averaging the single crystal's own 1/v³ over directions gives 1.536 km/s instead. With 54 atoms in the cell, Debye's wave number is k_D = (6π² N/V)^(1/3) = 1.4615 per Å, and the Debye temperature is ħ k_D v/k_B = 173 K. It governs the lattice's heat capacity at low temperatures, and ignores the optical branches.

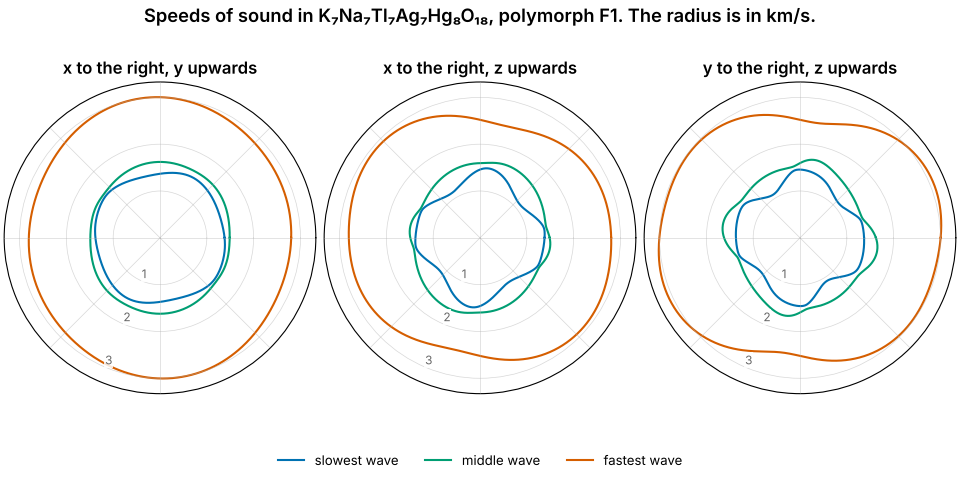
The phase speeds of the three sound waves of polymorph F1 along each direction in the three Cartesian planes. In these planes the slowest falls to 1.09 km/s, and the fastest reaches 3.08 km/s.

For error bars, the working above was repeated on 1,000 tensors. In each, every independent constant was shifted by a Gaussian draw with a standard deviation of 0.57 GPa. The noise in the pressure, 0.29 GPa, was drawn once for all the constants whose indices are both at most 3, and separately for each that has one such index. Half the range that holds the middle 68% of the results gives K = 38.9 ± 0.4 GPa, G = 13.9 ± 0.3 GPa, a Young's modulus of 37.3 ± 0.6 GPa, a Poisson's ratio of 0.340 ± 0.003, a longitudinal speed of 2.80 ± 0.01 km/s, a transverse speed of 1.38 ± 0.01 km/s and a Debye temperature of 173 ± 2 K. These leave out the uncertainty of Hill's mean itself, which the bounds put within ±0.7 GPa for K and ±0.9 GPa for G.

### Films

A film that is held to a substrate has an equal strain e in its plane and no stress on its faces. Its energy per volume is M e², where M is the plane's biaxial modulus, and its strain along the normal is proportional to e. The tensor gives these for the low-index planes:

| plane | biaxial modulus (GPa) | normal strain over e | energy at a misfit of 2% (meV/atom) |
| --- | --- | --- | --- |
| (1 0 0) | 53.8 | -1.08 | 2.5 |
| (0 1 0) | 50.1 | -1.00 | 2.4 |
| (0 0 1) | 43.6 | -1.49 | 2.1 |
| (1 1 0) | 52.6 | -1.06 | 2.5 |
| (1 0 1) | 64.6 | -1.03 | 3.1 |
| (1 0 −1) | 64.6 | -0.91 | 3.1 |
| (1 −1 0) | 49.5 | -1.07 | 2.3 |
| (0 1 1) | 66.3 | -0.80 | 3.1 |
| (0 1 −1) | 70.1 | -0.84 | 3.3 |
| (1 1 1) | 63.4 | -0.93 | 3.0 |
| (1 1 −1) | 66.6 | -0.86 | 3.2 |
| (1 −1 1) | 64.8 | -0.91 | 3.1 |
| (1 −1 −1) | 52.4 | -1.02 | 2.5 |

### How far to trust it

These are the constants of a perfect crystal at 0 K without vibrations. Warming usually softens a crystal, and pores soften a polycrystal much more. No error bar here covers the functional's own error. The cell has no centre of inversion, so a strain may polarise it. These constants are at zero electric field, and the sound speeds leave out the stiffening that such a polarisation would bring.

## Ideal strength of K7Na7Tl7Ag7Hg8O18, polymorph F1

The ideal strength is the highest stress that a perfect crystal bears before it gives way. A real one fails at its flaws far sooner, but the ideal strength sets the limit, and shows which bonds go first and whether shear or tension is the easier way to fail.

The values are for this polymorph's structure F1-1.

The settings and the unstrained structure are those of the elastic constants: VASP with plane waves up to 600 eV and r²SCAN+rVV10, in a cell of 54 atoms with a 2×2×2 k-mesh. There is no spin polarisation or spin–orbit coupling. A load is applied in steps, each to the last one's relaxed cell. One strain is imposed, and the other five and the atoms relax until those stresses match the unstrained cell's, to forces under 10 meV/Å, or 20 after eight points. A relaxation starts from a guess in the open learned potential PET-OMat, where that stays near the start. That guess could break a bond too soon, so where the stress falls by over 3% straight after its highest, the step is done again without it. A load ends once its stress has fallen by about 2% from its highest, or after twelve steps, or at a step that doesn't settle. So only the first peak is found, which may be a slip or a change of structure rather than a fracture. The first pull is across the most widely spaced planes. The shear slides the most widely spaced planes along their shortest repeat, in one sense only. The cell keeps whatever symmetry the load leaves it, so a weaker way of failing that breaks that symmetry, or needs a larger cell, would be missed. The numbers of k-points and of points in the Fourier grids stay as they were, so along a stretch the k-mesh gets finer and the grids coarser.

For each point the listings have VASP's last cycle, its energy in eV and its stress, and then the largest force. The stress is in kbar, in the order xx, yy, zz, xy, yz, zx, and is positive in compression. In the tables it is multiplied by −0.1 and resolved on the load. It is the true stress, and the strain is the engineering one. Normal stresses first have the finite basis's offset taken off, which is 0.223 GPa, with tension positive, times the unstrained volume over the cell's own. The unstrained cell keeps a stress of -0.007 -0.002 0.000 0.001 0.001 -0.001 GPa, with tension positive and in the order xx, yy, zz, yz, xz, xy. Indices are the conventional cell's, and Cartesian directions refer to the frame that has x along a and y in the plane of a and b. The unstrained cell's last point was:

```
DAV:  14    -0.111750691090E+04    0.81491E-09   -0.11196E-08  3048   0.550E-04
   1 F= -.11175069E+04 E0= -.11175069E+04  d E =-.538073E-25
  in kB      -2.15099    -2.20839    -2.22408     0.01167    -0.01004    -0.01437
```

Gaps are followed on the k-mesh alone, whose points are in the calculated cell's reciprocal vectors, so the true one may be smaller.

The levels, in eV, are:

```
on the mesh  k = 0.5000 0.5000 0.5000  highest filled 3.2696  lowest empty 4.4481
on the mesh  k = 0.5000 0.0000 0.0000  highest filled 3.1385  lowest empty 4.1471
```

The gap is 4.1471 − 3.2696 = 0.8775 eV.

### The pull across (0 0 1)

In Cartesian axes the pull is along (0.00, 0.00, 1.00). Each step adds a strain of 4% to the last cell.

Step 1:

```
point 1
DAV:  10    -0.111738869268E+04    0.25206E-05   -0.21212E-06  3680   0.935E-03
   1 F= -.11173887E+04 E0= -.11173887E+04  d E =-.578089E-50
  in kB      -1.06520    -1.32618    -8.22659    -0.10011    -0.44821    -0.55075
  largest force 58.5 meV/Å
point 2
DAV:  14    -0.111739946119E+04    0.11415E-05   -0.38906E-06  3840   0.102E-02
   1 F= -.11173995E+04 E0= -.11173995E+04  d E =-.181157E-26
  in kB      -2.49691    -2.28204   -10.89443     0.16927    -0.01256     0.01470
  largest force 38.9 meV/Å
point 3
DAV:  13    -0.111740301157E+04   -0.19619E-06   -0.79676E-06  4616   0.105E-02
   1 F= -.11174030E+04 E0= -.11174030E+04  d E =-.291031E-17
  in kB      -2.12869    -2.22889   -10.42529    -0.00738    -0.00053    -0.05523
  largest force 24.4 meV/Å
point 4
DAV:  10    -0.111740346667E+04    0.12000E-05   -0.12644E-05  4752   0.206E-02
   1 F= -.11174035E+04 E0= -.11174035E+04  d E =-.182431E-15
  in kB      -2.10061    -2.18911   -10.22813     0.00351    -0.02024    -0.03879
  largest force 10.9 meV/Å
point 5
DAV:  14    -0.111739598397E+04    0.26556E-05   -0.11280E-05  4600   0.139E-02
   1 F= -.11173960E+04 E0= -.11173960E+04  d E =-.678789E-16
  in kB      -2.01038    -2.09964    -9.58228     0.06542    -0.02290     0.05024
  largest force 80.4 meV/Å
point 6
DAV:  13    -0.111740340473E+04    0.18933E-05   -0.36846E-06  3848   0.124E-02
   1 F= -.11174034E+04 E0= -.11174034E+04  d E =-.354383E-39
  in kB      -2.09881    -2.15079   -10.13803     0.02662    -0.01531    -0.01157
  largest force 10.8 meV/Å
point 7
DAV:   9    -0.111740339722E+04   -0.21337E-06   -0.65088E-06  4088   0.143E-02
   1 F= -.11174034E+04 E0= -.11174034E+04  d E =-.211198E-38
  in kB      -2.13083    -2.19791   -10.16163     0.03377    -0.01157    -0.00817
  largest force 7.3 meV/Å
```

The last point's cell, positions and forces are:

```
  volume of cell :     1038.11
      direct lattice vectors                 reciprocal lattice vectors
     8.745764377  0.014298568  0.032485151     0.114406810 -0.014714289 -0.011223857
     1.370555590 10.626785851  0.038783260    -0.000042777  0.094216665 -0.029953482
     1.555322783  3.557995532 11.189214661    -0.000332004 -0.000283848  0.089508186

 POSITION                                       TOTAL-FORCE (eV/Angst)
 -----------------------------------------------------------------------------------
      3.79287      9.24511      1.24216        -0.002085      0.002583      0.002533
      2.66273      5.68146      8.66893        -0.000252      0.001012      0.000360
      8.11761     11.19054     11.12585        -0.001089     -0.001105      0.001006
      5.79246      5.43288      6.74613         0.000095      0.001542     -0.002127
      8.22436      2.83715      0.38556        -0.000323     -0.000184      0.000976
      5.66237      3.49690      9.72085        -0.002433     -0.000490      0.000192
      2.60237      9.07230     10.99677        -0.000649     -0.000774     -0.001561
      1.60027      3.29909      6.08405        -0.000837     -0.001156      0.000073
      4.91182      3.60411      4.26742         0.000028     -0.000967     -0.000789
      9.49438      8.00669      2.96537        -0.001758      0.001779     -0.000618
      8.64573     11.79716      4.01731         0.000163     -0.000400      0.000481
     10.68522     11.51551      9.20512        -0.000967     -0.001045     -0.000389
      2.29134      3.63042      2.29278        -0.001831     -0.001809      0.000448
      4.55358      9.02356      7.65459        -0.001416     -0.002010     -0.000870
      4.68779      1.54815      2.06616         0.001075      0.001989     -0.001313
      3.43077      6.52257      4.62917         0.002360     -0.000292     -0.001273
      8.78402     10.19886      0.52748        -0.000593      0.002277      0.003145
      8.46546      4.11685      8.29971         0.000649      0.000920     -0.001088
      6.93882      1.56598      1.67365        -0.000494      0.003189     -0.000886
      9.75600      4.69861     10.09577         0.000455      0.000131     -0.001586
      2.73710      4.36893      4.43119         0.000741     -0.001204      0.002529
      9.09921     13.12276      9.78832         0.001684     -0.003544     -0.000739
      8.78357      7.64768      0.40600        -0.001450      0.000016     -0.000821
      3.71543     10.16444      9.36906         0.002422      0.000125     -0.001453
      3.99314      6.86492      7.01751         0.001163      0.001843      0.000107
      4.07687      8.80458      3.75005        -0.000199      0.000550     -0.001045
      2.70716      6.49653      1.86331         0.001325     -0.000178     -0.000914
      4.13209      3.57958      7.40782         0.000306      0.000408     -0.000346
      2.74586      1.52202      0.21081        -0.000487     -0.000266     -0.000898
      7.36907      3.46171      5.62521        -0.000298     -0.000061      0.000668
      6.33174      9.75635      1.38117        -0.001476     -0.000111      0.000217
      1.23606      1.78128      3.85805         0.001297      0.001427     -0.000017
      7.84627      6.47087      3.28820         0.003631      0.000627      0.002867
      5.97826      5.87357      1.09201         0.004750     -0.001199      0.001694
      6.35757      8.25354      8.60081        -0.003868     -0.005453      0.002863
      5.34504     10.40722      6.28095         0.000092      0.003983      0.001201
      9.07472      7.97865      7.66755         0.000508      0.000531     -0.002419
      8.04313      7.22979     10.46686        -0.002625      0.000580      0.002024
     10.09725      7.25271      5.13664         0.000972      0.003779      0.002399
      1.92074      9.75378      0.88634         0.007104     -0.000770     -0.001707
      2.44016     12.64536      7.61464         0.002787     -0.001034      0.002379
      8.80767      9.81480      9.53517         0.001383      0.000174     -0.002438
      8.02099     11.20442      7.06623        -0.000936     -0.000497     -0.000596
      9.02163      9.86774      3.63399        -0.001372     -0.001206      0.000877
      2.32682      9.68706      6.48683        -0.000785     -0.000469      0.000571
      7.18245      8.19738      5.61651        -0.000337     -0.000023     -0.000062
      2.52878      7.42618      9.75727         0.000202     -0.000603     -0.000171
      4.51930      3.74194      1.91115        -0.000398     -0.000050     -0.001874
      9.72785      5.35627      7.05648        -0.001783     -0.000542     -0.000794
      5.52115      5.80877      4.52847        -0.002438     -0.002282     -0.000046
      8.94403      4.43567      1.74946         0.000791      0.001937     -0.001986
      6.06402     12.07422     10.10362        -0.000067     -0.000172     -0.000677
      4.82889      1.37355      4.24914        -0.001141     -0.000671     -0.000082
      6.61744      5.37403      8.83758        -0.001593     -0.000837      0.001978
 -----------------------------------------------------------------------------------
    total drift:                               -0.022732      0.008204     -0.019875
```

The levels, in eV, are:

```
on the mesh  k = 0.5000 0.5000 0.0000  highest filled 3.1556  lowest empty 4.3244
on the mesh  k = 0.5000 0.0000 0.0000  highest filled 3.0440  lowest empty 4.0014
```

The gap is 4.0014 − 3.1556 = 0.8458 eV.

Step 2:

```
point 1
DAV:  12    -0.111707072698E+04   -0.68377E-06   -0.11031E-06  3544   0.760E-03
   1 F= -.11170707E+04 E0= -.11170707E+04  d E =-.347375E-18
  in kB      -1.12959    -1.32304   -15.06399     0.21286    -0.22172    -0.30965
  largest force 106.5 meV/Å
point 2
DAV:  14    -0.111709381563E+04   -0.68545E-06   -0.14742E-05  5864   0.230E-02
   1 F= -.11170938E+04 E0= -.11170938E+04  d E =-.623667E-33
  in kB      -2.16029    -2.62538   -17.77105     0.03496    -0.20639    -0.03328
  largest force 48.5 meV/Å
point 3
DAV:  12    -0.111709666460E+04   -0.39427E-06   -0.13570E-05  4800   0.226E-02
   1 F= -.11170967E+04 E0= -.11170967E+04  d E =-.129763E-27
  in kB      -2.07658    -2.17246   -17.59472     0.03061     0.09345    -0.03888
  largest force 15.2 meV/Å
point 4
DAV:  12    -0.111709747924E+04   -0.61010E-06   -0.74594E-06  3800   0.113E-02
   1 F= -.11170975E+04 E0= -.11170975E+04  d E =-.917791E-28
  in kB      -2.02387    -2.12908   -17.34479     0.00020     0.01203     0.01949
  largest force 9.0 meV/Å
```

The last point's cell, positions and forces are:

```
  volume of cell :     1052.91
      direct lattice vectors                 reciprocal lattice vectors
     8.619208065  0.019062445  0.093260412     0.116177859 -0.014909439 -0.011547590
     1.356924052 10.517996941  0.071625459     0.000103118  0.095259327 -0.029001289
     1.613482194  3.546310601 11.654155710    -0.000930327 -0.000466146  0.086076949

 POSITION                                       TOTAL-FORCE (eV/Angst)
 -----------------------------------------------------------------------------------
      3.76391      9.19074      1.39772         0.001249     -0.001126      0.001175
      2.67701      5.65613      8.99027         0.001478      0.000437      0.000059
      8.06510     11.08909     11.62357         0.000224     -0.000677     -0.001237
      5.77367      5.32862      7.05293        -0.000801     -0.001311     -0.001797
      8.11666      2.78775      0.40130         0.000821     -0.002685     -0.000155
      5.57923      3.50373     10.14773        -0.000811      0.001039     -0.000619
      2.72856      8.97343     11.39989        -0.003139     -0.001011     -0.000341
      1.56297      3.29652      6.36274         0.000644     -0.002552     -0.000276
      4.87450      3.58496      4.44745         0.000135     -0.001984      0.001453
      9.49248      7.94516      3.33927         0.001453     -0.003984     -0.004379
      8.58606     11.74659      4.19192         0.000037      0.007861      0.004455
     10.54525     11.41289      9.60065        -0.003604      0.000007      0.001428
      2.23675      3.69616      2.48669        -0.001705     -0.001960     -0.000678
      4.57337      8.97083      7.98669        -0.000147      0.000105     -0.000104
      4.61463      1.49863      2.25031         0.002990      0.000623     -0.004119
      3.44746      6.49560      4.92399        -0.000272     -0.001042      0.001483
      8.64429     10.04969      0.59299        -0.004144     -0.001018      0.002512
      8.40435      4.10485      8.76207         0.000658     -0.000937     -0.004059
      6.85735      1.53443      1.75933        -0.000130      0.004671      0.002414
      9.73054      4.63222     10.55451        -0.000740     -0.000962     -0.001937
      2.71974      4.36977      4.68416        -0.005666     -0.001990     -0.003825
      9.00205     13.03468     10.29933         0.001408     -0.000629      0.004163
      8.70429      7.54088      0.25318        -0.000344      0.000046      0.002928
      3.74067     10.09494      9.71337         0.005214     -0.001256     -0.001005
      4.00901      6.81666      7.31424        -0.002419      0.001446     -0.000896
      3.94847      8.75270      3.93182        -0.001102     -0.002245     -0.001225
      2.69453      6.43862      1.98955         0.001083     -0.000561     -0.002817
      4.08494      3.52440      7.79840        -0.000015      0.002264      0.000528
      2.77625      1.51530      0.31784        -0.002110      0.000174     -0.000105
      7.31241      3.41285      5.88844         0.000002     -0.000155      0.000728
      6.29748      9.54216      1.61326        -0.001865      0.003918      0.001813
      1.28436      1.82999      4.03891         0.000211     -0.000115     -0.000022
      7.80080      6.42182      3.43903        -0.000418     -0.004568      0.004316
      5.99883      5.75852      1.17084        -0.000282      0.002018      0.003121
      6.30074      8.15424      9.02028        -0.001570      0.002725      0.005824
      5.32018     10.28823      6.51847        -0.002614      0.002030     -0.000931
      8.98751      7.99875      8.02483        -0.000605     -0.008995      0.000628
      8.00237      7.13290     10.90260        -0.002940      0.000578      0.003095
      9.98848      7.19802      5.51292         0.001836      0.002955     -0.001347
      1.88831      9.65346      1.00346         0.004795      0.000580     -0.002271
      2.39727     12.53400      7.93488         0.000222     -0.000481     -0.001226
      8.63465      9.74591      9.96437         0.006462      0.002087      0.002028
      7.90410     11.10996      7.46321        -0.000060      0.002216     -0.001712
      8.98127      9.81300      3.90819         0.000280     -0.003427     -0.002661
      2.38034      9.64063      6.78012         0.000909     -0.001161     -0.000578
      7.15729      8.12277      5.89491        -0.000734      0.001666     -0.003334
      2.60220      7.36008     10.13198         0.002529      0.000442      0.001475
      4.48317      3.71225      2.10973        -0.001798      0.006560     -0.004492
      9.59785      5.34988      7.46625         0.000681      0.003050     -0.001781
      5.52043      5.76947      4.81217         0.001615      0.000693     -0.002850
      8.80343      4.42364      1.75391         0.004575      0.000770     -0.000434
      5.99478     11.99481     10.67886        -0.000279      0.000020      0.001605
      4.81642      1.35269      4.44052        -0.001580     -0.005825      0.002480
      6.52026      5.33796      9.19586         0.000386      0.001677      0.003504
 -----------------------------------------------------------------------------------
    total drift:                               -0.009828      0.006756      0.026156
```

The levels, in eV, are:

```
on the mesh  k = 0.5000 0.5000 0.0000  highest filled 3.0577  lowest empty 4.2066
on the mesh  k = 0.5000 0.0000 0.0000  highest filled 2.9271  lowest empty 3.9098
```

The gap is 3.9098 − 3.0577 = 0.8521 eV.

Step 3:

```
point 1
DAV:  10    -0.111657683653E+04    0.23133E-05   -0.21591E-06  3704   0.106E-02
   1 F= -.11165768E+04 E0= -.11165768E+04  d E =-.366449E-21
  in kB      -1.28659    -0.88074   -21.53676    -0.19463     0.06730    -0.23055
  largest force 86.2 meV/Å
point 2
DAV:  12    -0.111660230775E+04    0.94456E-06   -0.18124E-05  6824   0.227E-02
   1 F= -.11166023E+04 E0= -.11166023E+04  d E =-.119535E-10
  in kB      -2.50242    -2.26995   -24.04883     0.14990     0.15796    -0.11460
  largest force 57.3 meV/Å
point 3
DAV:  12    -0.111660568447E+04    0.22298E-05   -0.38458E-06  3992   0.142E-02
   1 F= -.11166057E+04 E0= -.11166057E+04  d E =-.551285E-57
  in kB      -2.12633    -2.19595   -24.25525    -0.00091     0.00450    -0.10269
  largest force 20.1 meV/Å
point 4
DAV:  12    -0.111660619668E+04   -0.46210E-06   -0.38121E-06  3944   0.117E-02
   1 F= -.11166062E+04 E0= -.11166062E+04  d E =-.390905E-59
  in kB      -1.96242    -2.10382   -24.17900     0.00137    -0.03291    -0.00979
  largest force 12.8 meV/Å
point 5
DAV:  10    -0.111660649499E+04    0.12536E-06   -0.38192E-06  3936   0.154E-02
   1 F= -.11166065E+04 E0= -.11166065E+04  d E =-.276664E-60
  in kB      -2.01029    -2.07024   -24.11551     0.02120    -0.02503     0.02290
  largest force 7.2 meV/Å
```

The last point's cell, positions and forces are:

```
  volume of cell :     1068.01
      direct lattice vectors                 reciprocal lattice vectors
     8.523032399  0.009120933  0.166014539     0.117579901 -0.014986202 -0.012050853
     1.330439230 10.374750363  0.079231922     0.000438865  0.096544159 -0.027835112
     1.688070008  3.489772356 12.130649094    -0.001612011 -0.000425489  0.082782548

 POSITION                                       TOTAL-FORCE (eV/Angst)
 -----------------------------------------------------------------------------------
      3.71826      9.09877      1.51936        -0.002104      0.003691     -0.000691
      2.71826      5.59807      9.33633         0.000732      0.001423      0.000504
      8.02724     10.91879     12.11971        -0.000724      0.000985     -0.000123
      5.81300      5.16600      7.39438        -0.000193     -0.000217      0.002512
      8.01938      2.73082      0.42128         0.000831     -0.001624      0.000750
      5.53026      3.46405     10.59355        -0.000765      0.001983      0.000400
      2.84716      8.84314     11.82458         0.000821     -0.002210      0.000009
      1.51971      3.25460      6.65320         0.000685     -0.001851     -0.003626
      4.82012      3.51412      4.65669        -0.000777      0.000102     -0.000592
      9.52234      7.75742      3.67209        -0.000158     -0.002277     -0.003493
      7.21175      1.19739      4.24144        -0.000985      0.004577      0.001556
     10.43016     11.26170     10.03378        -0.003500     -0.002663      0.001248
      2.18319      3.73309      2.64710        -0.001262      0.000066     -0.000481
      4.63388      8.88440      8.33183         0.000591     -0.001818      0.003099
      4.56627      1.45640      2.42812        -0.000301     -0.000919     -0.001961
      3.48959      6.40770      5.37262         0.000624      0.001214      0.000091
      8.52326      9.86960      0.65766        -0.004735      0.002417      0.000857
      8.39702      4.06079      9.27087        -0.001158      0.000833      0.000438
      6.79393      1.49778      1.84680         0.004474     -0.000589      0.003813
      9.76712      4.51668     11.03635        -0.000579      0.000249      0.003010
      2.68217      4.35407      4.92193         0.000600      0.007091     -0.000747
      8.93545     12.88937     10.82695         0.001636     -0.001158      0.000004
     10.29204     10.92138     12.30483         0.004624     -0.002495     -0.000196
      3.74666      9.98308     10.04460        -0.000202     -0.000630      0.002420
      4.06642      6.72034      7.67017         0.000081      0.001171     -0.003913
      3.84570      8.53314      4.07388        -0.000082     -0.000056      0.001001
      2.65580      6.34860      1.87149        -0.001081     -0.001321      0.001492
      4.05609      3.44599      8.17904         0.000806     -0.000062      0.000176
      2.83082      1.51962      0.41020        -0.000267      0.001051      0.000933
      7.29069      3.28368      6.12176         0.000905      0.001241     -0.001252
      6.24122      9.31782      1.79323         0.000324     -0.000186      0.001319
      1.35826      1.81407      4.17565         0.000770     -0.000038      0.002985
      7.75589      6.28939      3.63892        -0.001618     -0.002771     -0.000411
      5.96534      5.64614      1.21850         0.000003      0.001083     -0.001185
      6.28262      8.04581      9.46835        -0.001984      0.000076     -0.001566
      5.30825     10.11012      6.74261        -0.001138      0.000052     -0.001212
      8.92610      7.96561      8.37979         0.000616     -0.001231     -0.001304
      8.02233      7.00458     11.33250        -0.001449      0.000033     -0.002690
      9.91223      7.09646      5.89236        -0.000771     -0.000997      0.000481
      1.84824      9.53669      1.07933         0.005434     -0.002168      0.001950
     10.85773     12.37390      8.42150         0.002334     -0.002000     -0.002319
      8.55572      9.63185     10.39462         0.000711      0.001878      0.001050
      7.78295     10.95180      7.87022        -0.001085      0.001346      0.002891
      8.96050      9.63692      4.11989         0.003780     -0.003254     -0.004648
      2.45259      9.53094      7.03126         0.000740      0.003166     -0.002392
      7.16113      8.00433      6.18165        -0.000952     -0.001361      0.003527
      2.69174      7.25410     10.53397         0.000176     -0.000947      0.000448
      4.45342      3.68716      2.33784        -0.000715     -0.000684     -0.001069
      9.51168      5.29499      7.89657         0.000442      0.002223      0.000025
      5.52911      5.66458      5.14717        -0.000018     -0.000981     -0.001853
      8.68392      4.36934      1.79497        -0.003803      0.002627     -0.001414
      5.95332     11.83467     11.21246         0.000528     -0.002952     -0.000122
      6.14849     11.65040      4.69425        -0.001096     -0.001502      0.000399
      6.47025      5.25774      9.57614         0.000233      0.000384     -0.000126
 -----------------------------------------------------------------------------------
    total drift:                                0.002046      0.002713     -0.007086
```

The levels, in eV, are:

```
on the mesh  k = 0.5000 0.5000 0.0000  highest filled 2.9734  lowest empty 4.0731
on the mesh  k = 0.5000 0.0000 0.0000  highest filled 2.8244  lowest empty 3.8067
```

The gap is 3.8067 − 2.9734 = 0.8333 eV.

Step 4:

```
point 1
DAV:  10    -0.111559734173E+04    0.91734E-06   -0.48871E-06  4320   0.123E-02
   1 F= -.11155973E+04 E0= -.11155973E+04  d E =-.215100E-63
  in kB     -14.61078   -17.58834   -53.39892    -0.30238     1.11786     1.86716
  largest force 497.4 meV/Å
point 2
DAV:  13    -0.111588139297E+04   -0.12144E-05   -0.21440E-06  3488   0.921E-03
   1 F= -.11158814E+04 E0= -.11158814E+04  d E =-.253284E-72
  in kB      -4.24478    -4.83126   -37.34508    -0.04476     0.00159     0.68935
  largest force 79.7 meV/Å
point 3
DAV:  14    -0.111592303679E+04    0.81034E-06   -0.43085E-06  3880   0.136E-02
   1 F= -.11159230E+04 E0= -.11159230E+04  d E =-.215307E-63
  in kB      -2.02629    -2.47582   -30.97791     0.03302     0.09669     0.14732
  largest force 110.0 meV/Å
point 4
DAV:  13    -0.111593065467E+04   -0.23333E-05   -0.33468E-06  3584   0.133E-02
   1 F= -.11159307E+04 E0= -.11159307E+04  d E =-.327307E-59
  in kB      -1.13445    -1.16595   -29.95228     0.01070    -0.03881    -0.30175
  largest force 90.1 meV/Å
point 5
DAV:  13    -0.111594108426E+04    0.12196E-05   -0.15332E-06  3456   0.953E-03
   1 F= -.11159411E+04 E0= -.11159411E+04  d E =-.182605E-54
  in kB      -1.48236    -1.70812   -29.78437     0.15179     0.07797    -0.13806
  largest force 60.8 meV/Å
point 6
DAV:  12    -0.111595326427E+04    0.17124E-05   -0.50233E-06  4232   0.138E-02
   1 F= -.11159533E+04 E0= -.11159533E+04  d E =-.112450E-47
  in kB      -2.59740    -2.60897   -29.54558     0.17622     0.08602    -0.16280
  largest force 76.2 meV/Å
point 7
DAV:  10    -0.111595327196E+04    0.21954E-05   -0.36799E-06  3864   0.120E-02
   1 F= -.11159533E+04 E0= -.11159533E+04  d E =-.797899E-74
  in kB      -2.62535    -2.64057   -29.58557     0.18307     0.08341    -0.15025
  largest force 74.7 meV/Å
point 8
DAV:  12    -0.111597064463E+04   -0.10388E-05   -0.25517E-06  3640   0.114E-02
   1 F= -.11159706E+04 E0= -.11159706E+04  d E =-.355980E-60
  in kB      -2.22737    -2.06016   -28.49482     0.08777     0.04528    -0.05952
  largest force 85.6 meV/Å
point 9
DAV:  12    -0.111598573531E+04   -0.16823E-05   -0.22308E-06  3576   0.945E-03
   1 F= -.11159857E+04 E0= -.11159857E+04  d E =-.191210E-57
  in kB      -1.95547    -1.68655   -27.57809     0.06353     0.01988    -0.02238
  largest force 82.6 meV/Å
point 10
DAV:  12    -0.111599881451E+04   -0.20030E-05   -0.24943E-06  3672   0.984E-03
   1 F= -.11159988E+04 E0= -.11159988E+04  d E =-.508344E-63
  in kB      -1.61763    -1.30461   -26.60207     0.06826     0.00515    -0.00393
  largest force 55.2 meV/Å
point 11
DAV:  11    -0.111600515452E+04   -0.23416E-05   -0.10379E-05  5504   0.142E-02
   1 F= -.11160052E+04 E0= -.11160052E+04  d E =-.225286E-67
  in kB      -1.27232    -0.86337   -25.61147     0.01181     0.04925    -0.02019
  largest force 81.0 meV/Å
point 12
DAV:  11    -0.111600751903E+04    0.52749E-06   -0.26039E-05  7096   0.205E-02
   1 F= -.11160075E+04 E0= -.11160075E+04  d E =-.714095E-68
  in kB      -1.09601    -1.14485   -25.97095    -0.05659    -0.15023     0.19342
  largest force 69.2 meV/Å
point 13
DAV:  17    -0.111600861140E+04   -0.10255E-05   -0.11371E-05  5000   0.134E-02
   1 F= -.11160086E+04 E0= -.11160086E+04  d E =-.163196E-65
  in kB      -1.33711    -1.45697   -26.37193    -0.18403    -0.25568     0.25044
  largest force 82.9 meV/Å
point 14
DAV:  12    -0.111601244495E+04   -0.56195E-06   -0.12950E-05  5496   0.170E-02
   1 F= -.11160124E+04 E0= -.11160124E+04  d E =-.591902E-63
  in kB      -1.73638    -1.63996   -26.30365    -0.10575    -0.17028     0.10870
  largest force 60.2 meV/Å
point 15
DAV:  17    -0.111601263912E+04   -0.18030E-05   -0.22114E-05  5528   0.169E-02
   1 F= -.11160126E+04 E0= -.11160126E+04  d E =-.216036E-66
  in kB      -1.88472    -1.61667   -25.79679     0.03594    -0.09952     0.01206
  largest force 46.4 meV/Å
point 16
DAV:  12    -0.111601286666E+04    0.26728E-06   -0.60320E-06  4368   0.161E-02
   1 F= -.11160129E+04 E0= -.11160129E+04  d E =-.321169E-67
  in kB      -1.85028    -2.01297   -25.79397     0.07528     0.03232     0.00132
  largest force 48.8 meV/Å
point 17
DAV:  14    -0.111601494951E+04   -0.17620E-05   -0.21163E-05  6200   0.236E-02
   1 F= -.11160149E+04 E0= -.11160149E+04  d E =-.725186E-67
  in kB      -1.83592    -2.13863   -26.07170    -0.00114     0.00942    -0.00286
  largest force 59.4 meV/Å
point 18
DAV:  12    -0.111601671421E+04   -0.45980E-06   -0.16305E-05  5200   0.193E-02
   1 F= -.11160167E+04 E0= -.11160167E+04  d E =-.153288E-66
  in kB      -2.04537    -2.07758   -26.32913    -0.04166    -0.07497    -0.00802
  largest force 14.8 meV/Å
```

The last point's cell, positions and forces are:

```
  volume of cell :     1082.30
      direct lattice vectors                 reciprocal lattice vectors
     8.430337297  0.049610944  0.254734170     0.119097463 -0.015799808 -0.012750318
     1.365852707 10.230015922  0.081355284     0.000228675  0.097932892 -0.026640910
     1.806999333  3.430825888 12.627343107    -0.002404053 -0.000312228  0.079622080

 POSITION                                       TOTAL-FORCE (eV/Angst)
 -----------------------------------------------------------------------------------
      3.64098      9.33574      1.86200         0.000969      0.006109      0.009690
      2.85508      5.55308      9.76008         0.001750     -0.000156      0.001170
      8.00453     10.80739     12.63962         0.000623     -0.000976     -0.005264
      5.96321      4.99431      7.76198         0.000839     -0.000001     -0.001608
      7.91160      2.71566      0.49884         0.002172      0.002258      0.000570
      5.51914      3.43238     11.03497         0.002814     -0.002447      0.001420
      2.95918      8.73288     12.29986        -0.000750     -0.001154      0.002686
      1.59507      3.27622      7.12826         0.007672      0.002672     -0.002364
      4.83034      3.44318      4.85653        -0.000548     -0.001435     -0.000947
      9.61314      7.54083      4.06916         0.005294     -0.000764      0.001209
      8.57679     11.37500      4.36537         0.005156      0.002524      0.003910
     10.36905     11.13527     10.53518        -0.003241     -0.005437      0.004923
      2.15317      3.82465      2.81139        -0.005403     -0.001104     -0.001236
      4.76991      8.83521      8.70469         0.001713     -0.000636     -0.001680
      4.45497      1.47335      2.62148        -0.013014     -0.000430      0.007089
      3.58219      6.21779      5.85649         0.001347     -0.000141      0.001430
      8.41501      9.70933      0.71352         0.001406      0.002390      0.002931
      8.45429      4.11004      9.88987         0.001090      0.002396     -0.004078
      6.66498      1.49988      1.94151        -0.005767      0.003264      0.000047
      9.87801      4.45852     11.58660        -0.002360      0.002726      0.006907
      2.66339      4.21466      5.21002         0.000627     -0.007381      0.012614
      8.96159     12.79164     11.39138         0.000005      0.003784      0.002496
     10.29314     10.81875     12.79615        -0.002843     -0.004424     -0.008024
      3.80184      9.85244     10.42544        -0.010427      0.006568     -0.004842
      4.19623      6.65161      8.07301         0.001726      0.001461     -0.004797
      3.89826      8.17906      4.28218        -0.001215     -0.003039     -0.000770
      2.56833      6.28752      1.81443         0.003676     -0.000507      0.001109
      4.09897      3.39712      8.51219         0.003016     -0.004886     -0.002334
      2.95292      1.60983      0.35298        -0.005805     -0.006104      0.006615
      7.54789      3.09145      6.18158         0.000549      0.005068     -0.002221
      6.17255      9.16602      1.95592        -0.000632     -0.000091     -0.002186
      1.72267      1.43479      3.50212        -0.000115     -0.008401     -0.007817
      7.79309      6.16821      3.99553        -0.007617     -0.000856      0.002507
      5.79998      5.58607      1.18861        -0.003946      0.001003     -0.004429
      6.34529      7.98391      9.93228         0.002506      0.004778      0.002262
      5.39848      9.96401      7.01064         0.001557     -0.000332      0.002131
      8.93133      8.01349      8.73634        -0.000240     -0.001579      0.011405
      8.10342      6.92601     11.79851         0.000612     -0.001002      0.000104
      9.94498      7.02610      6.34268        -0.002219      0.002807      0.000449
      1.80867      9.50552      1.18001         0.004185      0.002391     -0.001154
     10.81040     12.27509      8.93949         0.000704     -0.001124     -0.003685
      8.54202      9.57421     10.84351         0.005914     -0.003039     -0.003590
      7.77525     10.88588      8.26469         0.006572      0.001410      0.000682
      9.01087      9.43718      4.33400        -0.001485     -0.004914     -0.004274
      2.57837      9.48624      7.26214         0.000020     -0.002411      0.002222
      7.22413      7.88187      6.49708        -0.002829      0.001678     -0.000100
      2.81838      7.16323     10.99832         0.000103     -0.001745     -0.002042
      4.41938      3.72171      2.57842         0.011982      0.006999     -0.005074
      9.50732      5.32069      8.43223        -0.002863     -0.002423     -0.002692
      5.60936      5.49502      5.54629        -0.002120      0.001693     -0.008508
      8.51590      4.38241      1.89274         0.000756      0.004968     -0.004321
      5.96255     11.73545     11.73190        -0.011509      0.003076      0.006631
      6.22418     11.44835      4.89401         0.007295     -0.000474     -0.004967
      6.47557      5.21408      9.96101         0.002299     -0.002611     -0.000205
 -----------------------------------------------------------------------------------
    total drift:                                0.014048     -0.017945     -0.027564
```

The levels, in eV, are:

```
on the mesh  k = 0.5000 0.5000 0.0000  highest filled 2.9502  lowest empty 3.9426
on the mesh  k = 0.5000 0.0000 0.0000  highest filled 2.7887  lowest empty 3.7472
```

The gap is 3.7472 − 2.9502 = 0.7970 eV.

Step 5:

```
point 1
DAV:   9    -0.111494238651E+04    0.16109E-05   -0.19762E-05  6736   0.236E-02
   1 F= -.11149424E+04 E0= -.11149424E+04  d E =-.385728E-57
  in kB     -14.49470   -16.75843   -54.70633    -0.46342     0.90323     1.57858
  largest force 478.2 meV/Å
point 2
DAV:  13    -0.111521050657E+04   -0.31378E-06   -0.24873E-06  3512   0.924E-03
   1 F= -.11152105E+04 E0= -.11152105E+04  d E =-.602730E-45
  in kB      -4.45326    -5.20649   -40.41075     0.04616     0.10608     0.67433
  largest force 78.6 meV/Å
point 3
DAV:  13    -0.111526544307E+04   -0.13563E-05   -0.23012E-05  6224   0.247E-02
   1 F= -.11152654E+04 E0= -.11152654E+04  d E =-.125097E-49
  in kB      -2.23168    -2.30860   -33.65647     0.06747     0.28814    -0.09210
  largest force 81.1 meV/Å
point 4
DAV:  14    -0.111526793451E+04   -0.33483E-06   -0.58592E-06  4328   0.152E-02
   1 F= -.11152679E+04 E0= -.11152679E+04  d E =-.288765E-58
  in kB      -1.26847    -1.18839   -32.27155     0.02941    -0.26732    -0.06185
  largest force 76.3 meV/Å
point 5
DAV:  12    -0.111527323104E+04   -0.18751E-05   -0.14264E-05  6248   0.219E-02
   1 F= -.11152732E+04 E0= -.11152732E+04  d E =-.350838E-50
  in kB      -1.98007    -1.97756   -33.02453     0.05567    -0.03719    -0.20127
  largest force 33.7 meV/Å
point 6
DAV:  12    -0.111527328760E+04    0.17288E-05   -0.23778E-05  5376   0.287E-02
   1 F= -.11152733E+04 E0= -.11152733E+04  d E =-.177481E-46
  in kB      -2.10019    -2.48483   -33.11802     0.01266     0.08196    -0.02641
  largest force 44.1 meV/Å
point 7
DAV:  12    -0.111527470412E+04    0.14031E-05   -0.36812E-06  4072   0.125E-02
   1 F= -.11152747E+04 E0= -.11152747E+04  d E =-.483339E-49
  in kB      -1.99170    -2.10315   -32.85711    -0.01508     0.01164    -0.13538
  largest force 20.8 meV/Å
point 8
DAV:  11    -0.111527500186E+04   -0.35044E-06   -0.75528E-06  4704   0.128E-02
   1 F= -.11152750E+04 E0= -.11152750E+04  d E =-.834562E-50
  in kB      -1.99796    -2.14182   -32.80811    -0.00193     0.00024    -0.12837
  largest force 16.3 meV/Å
point 9
DAV:   9    -0.111527493818E+04   -0.17101E-05   -0.14083E-05  5704   0.265E-02
   1 F= -.11152749E+04 E0= -.11152749E+04  d E =-.109522E-48
  in kB      -1.99373    -2.07617   -32.75101     0.02395    -0.01461    -0.11498
  largest force 10.5 meV/Å
point 10
DAV:  13    -0.111526792296E+04    0.74539E-06   -0.34236E-06  3752   0.147E-02
   1 F= -.11152679E+04 E0= -.11152679E+04  d E =-.327540E-45
  in kB      -1.84721    -1.67065   -32.35810     0.06755    -0.01097    -0.20330
  largest force 60.2 meV/Å
point 11
DAV:   9    -0.111527494818E+04    0.32535E-06   -0.14843E-05  6016   0.206E-02
   1 F= -.11152749E+04 E0= -.11152749E+04  d E =-.117924E-70
  in kB      -1.99247    -2.07079   -32.76916     0.01137    -0.00319    -0.13740
  largest force 7.9 meV/Å
```

The last point's cell, positions and forces are:

```
  volume of cell :     1097.64
      direct lattice vectors                 reciprocal lattice vectors
     8.356765600  0.062279600  0.336734500     0.120321081 -0.016274501 -0.013308715
     1.371057000 10.069580200  0.081876600     0.000285305  0.099477331 -0.025478936
     1.908326000  3.360814700 13.142987400    -0.003084506 -0.000202745  0.076585909

 POSITION                                       TOTAL-FORCE (eV/Angst)
 -----------------------------------------------------------------------------------
      3.57741      9.20912      2.05951         0.004106      0.002641      0.004651
      2.93671      5.48217     10.14686         0.000178      0.000621      0.002563
      8.01328     10.61724     13.13726        -0.000080      0.000959      0.001701
      6.01520      4.82888      8.15435         0.000618      0.001023      0.002294
      7.78088      2.70126      0.50099        -0.000104      0.000372      0.000467
      5.52425      3.40700     11.56874        -0.000127     -0.001599      0.002226
      3.07620      8.57915     12.77035        -0.000445      0.001722      0.000513
      1.59122      3.24092      7.49512        -0.000155     -0.000546      0.000242
      4.82256      3.37050      5.05269        -0.000573     -0.000107     -0.004715
      9.70079      7.31804      4.44016        -0.000394      0.003334     -0.002657
      8.58446     11.14063      4.47829        -0.001492     -0.002814      0.002134
     10.34895     10.99193     11.03547        -0.000794     -0.001070      0.005404
      2.13863      3.83474      3.00483         0.002556      0.000461      0.000377
      4.88366      8.77068      9.03390        -0.000302      0.000645      0.002311
      4.44187      1.45600      2.77575        -0.000451      0.002746     -0.004704
      3.70198      6.10657      6.22543         0.002357      0.000194      0.004692
      8.37155      9.55401      0.75590        -0.001629      0.000809     -0.000651
      8.46909      4.11158     10.42965        -0.001354     -0.000576      0.001753
      6.61943      1.49551      2.03951         0.000429      0.000028      0.001966
      9.94800      4.36029     12.11140         0.000181      0.000188     -0.000147
      2.69491      4.15195      5.50621        -0.000295     -0.000247      0.001590
      8.98364     12.64762     11.95487         0.001835      0.000131     -0.002312
     10.32031     10.64743     13.28650         0.000756     -0.001649     -0.002101
      3.84975      9.68815     10.79124         0.000411      0.000393     -0.002702
      4.28142      6.57364      8.43273         0.002335      0.000614     -0.004988
      3.97966      7.92361      4.45559        -0.000016      0.001487     -0.000462
      2.50410      6.21289      1.87912        -0.000968      0.002005      0.000077
      4.07415      3.34097      8.89511        -0.000482     -0.000255      0.000538
      2.99761      1.65974      0.44706         0.000074     -0.001966     -0.000164
      7.59662      2.86675      6.48875        -0.002830      0.000185     -0.000784
      6.11358      8.99318      2.01149         0.000697      0.000749     -0.000066
      1.74373      1.40721      3.59273         0.000127     -0.003290     -0.003622
      7.91687      5.93660      4.38219         0.005242     -0.001251      0.003924
      5.63800      5.47266      1.14179        -0.001550      0.002009     -0.005235
      6.39116      7.89219     10.34020        -0.001585     -0.000100     -0.001145
      5.47298      9.81910      7.25005        -0.001704      0.001521      0.000446
      8.94154      8.00858      9.08751        -0.003973     -0.005054     -0.004657
      8.12329      6.79825     12.25274         0.001455     -0.001699     -0.005733
      1.65195      6.88342      6.43026        -0.000367     -0.001497      0.002263
      1.80318      9.36875      1.23929        -0.003950      0.000192     -0.003342
     10.73978     12.11262      9.41027         0.001456      0.001771     -0.003832
      8.56782      9.43345     11.29948         0.000975      0.000361      0.000926
      7.67178     10.75196      8.75547        -0.000925     -0.001613     -0.000866
      9.04808      9.20950      4.54004         0.000007      0.001188     -0.000363
      2.69022      9.40268      7.52150         0.002552     -0.000149      0.001700
      7.29441      7.75199      6.80906        -0.001890     -0.002454      0.003779
      2.92290      7.03315     11.44906        -0.001127     -0.000359     -0.000559
      4.38725      3.72696      2.79985         0.000848     -0.002713      0.006939
      9.47248      5.29875      8.91174        -0.000827      0.000000      0.001708
      5.70400      5.32384      5.91858         0.000235      0.000925      0.001060
      8.37337      4.35868      1.93941        -0.001654      0.001125     -0.000192
      5.98701     11.53109     12.19380         0.001717      0.000721      0.000089
      6.23951     11.21581      5.03348         0.001886      0.001187      0.003020
      6.43577      5.13343     10.38125        -0.000988     -0.001303     -0.005354
 -----------------------------------------------------------------------------------
    total drift:                               -0.009735     -0.009574      0.008001
```

The levels, in eV, are:

```
on the mesh  k = 0.5000 0.5000 0.0000  highest filled 2.8459  lowest empty 3.8027
on the mesh  k = 0.5000 0.0000 0.0000  highest filled 2.6726  lowest empty 3.6597
```

The gap is 3.6597 − 2.8459 = 0.8138 eV.

Step 6:

```
point 1
DAV:  19    -0.111401921118E+04    0.40399E-06   -0.59721E-06  5016   0.590E-03
   1 F= -.11140192E+04 E0= -.11140192E+04  d E =-.594539E-27
  in kB     -14.16536   -16.00681   -60.32959    -0.39966     0.81980     1.15306
  largest force 490.9 meV/Å
point 2
DAV:  12    -0.111428892046E+04   -0.59190E-06   -0.37256E-06  3856   0.130E-02
   1 F= -.11142889E+04 E0= -.11142889E+04  d E =-.600095E-25
  in kB      -3.96862    -4.61462   -45.95824     0.03110     0.08335     0.52526
  largest force 67.3 meV/Å
point 3
DAV:  13    -0.111433521064E+04    0.26492E-05   -0.79179E-06  4864   0.161E-02
   1 F= -.11143352E+04 E0= -.11143352E+04  d E =-.172070E-32
  in kB      -1.84994    -1.92288   -41.10451     0.19665     0.05104     0.09671
  largest force 58.4 meV/Å
point 4
DAV:  12    -0.111437250572E+04    0.20346E-05   -0.26543E-05  6160   0.241E-02
   1 F= -.11143725E+04 E0= -.11143725E+04  d E =-.258089E-33
  in kB      -1.25613    -1.59521   -38.17255     0.19476     0.07933     0.13111
  largest force 200.6 meV/Å
point 5
DAV:  13    -0.111441723621E+04    0.14275E-05   -0.48924E-06  3968   0.119E-02
   1 F= -.11144172E+04 E0= -.11144172E+04  d E =-.471552E-31
  in kB      -1.38544    -1.73280   -36.17609     0.10635     0.07840     0.47563
  largest force 151.3 meV/Å
point 6
DAV:  19    -0.111441723924E+04   -0.25684E-07   -0.45050E-06  4184   0.930E-03
   1 F= -.11144172E+04 E0= -.11144172E+04  d E =-.131709E-43
  in kB      -1.39733    -1.74109   -36.18603     0.10986     0.07905     0.47906
  largest force 152.3 meV/Å
point 7
DAV:  12    -0.111447426461E+04   -0.99139E-06   -0.65888E-06  4856   0.132E-02
   1 F= -.11144743E+04 E0= -.11144743E+04  d E =-.302607E-37
  in kB      -2.34175    -1.79542   -35.45101     0.20251    -0.11683     0.74169
  largest force 148.6 meV/Å
point 8
DAV:  12    -0.111453740535E+04   -0.15333E-05   -0.36295E-06  4032   0.123E-02
   1 F= -.11145374E+04 E0= -.11145374E+04  d E =-.604841E-37
  in kB      -3.13609    -1.68226   -34.77670     0.27968    -0.15720     0.91037
  largest force 245.3 meV/Å
point 9
DAV:  12    -0.111461625169E+04   -0.22962E-05   -0.70720E-06  4656   0.142E-02
   1 F= -.11146163E+04 E0= -.11146163E+04  d E =-.251082E-38
  in kB      -3.43399    -1.41140   -33.76618     0.22117    -0.17576     0.96879
  largest force 248.1 meV/Å
point 10
DAV:  12    -0.111468425858E+04    0.13822E-05   -0.13698E-05  5448   0.171E-02
   1 F= -.11146843E+04 E0= -.11146843E+04  d E =-.149697E-37
  in kB      -2.80497    -1.26145   -32.10675    -0.11958    -0.17528     0.82853
  largest force 170.8 meV/Å
point 11
DAV:  14    -0.111470043343E+04   -0.19383E-05   -0.22259E-06  3672   0.808E-03
   1 F= -.11147004E+04 E0= -.11147004E+04  d E =-.365521E-42
  in kB      -1.91963    -2.55010   -28.74239     0.09611    -0.47071     0.68208
  largest force 342.1 meV/Å
point 12
DAV:  13    -0.111473933788E+04   -0.18149E-05   -0.39123E-06  3880   0.107E-02
   1 F= -.11147393E+04 E0= -.11147393E+04  d E =-.625365E-56
  in kB      -1.15927    -1.09734   -27.30136    -0.66460     0.38781    -0.98205
  largest force 572.2 meV/Å
point 13
DAV:  14    -0.111476042275E+04   -0.10084E-05   -0.31588E-06  3784   0.129E-02
   1 F= -.11147604E+04 E0= -.11147604E+04  d E =-.168305E-61
  in kB      -3.34549    -1.80943   -28.30274     0.15047     0.51226    -0.94906
  largest force 311.9 meV/Å
point 14
DAV:  11    -0.111476042318E+04    0.12321E-05   -0.20515E-06  3616   0.789E-03
   1 F= -.11147604E+04 E0= -.11147604E+04  d E =-.962813E-69
  in kB      -3.36084    -1.82460   -28.32085     0.15187     0.51259    -0.95483
  largest force 312.7 meV/Å
point 15
DAV:  12    -0.111481357444E+04   -0.22666E-05   -0.16763E-05  5864   0.188E-02
   1 F= -.11148136E+04 E0= -.11148136E+04  d E =-.100680E-72
  in kB      -2.16372    -1.63193   -25.68112    -0.12688     0.28563    -0.04235
  largest force 65.3 meV/Å
point 16
DAV:  14    -0.111483882049E+04   -0.15442E-05   -0.32642E-06  3696   0.105E-02
   1 F= -.11148388E+04 E0= -.11148388E+04  d E =-.369717E-67
  in kB      -2.19538    -2.05081   -22.72422    -0.17039     0.16966     0.09103
  largest force 141.8 meV/Å
point 17
DAV:  12    -0.111484805033E+04    0.12363E-05   -0.51144E-06  4376   0.149E-02
   1 F= -.11148481E+04 E0= -.11148481E+04  d E =-.309407E-65
  in kB      -2.52221    -2.18385   -22.48761    -0.10493    -0.03471    -0.16970
  largest force 78.4 meV/Å
point 18
DAV:  14    -0.111486426023E+04   -0.50227E-06   -0.26984E-06  3608   0.925E-03
   1 F= -.11148643E+04 E0= -.11148643E+04  d E =-.134042E-75
  in kB      -2.96623    -2.63865   -21.17920    -0.05120    -0.14075    -0.12376
  largest force 187.3 meV/Å
point 19
DAV:  13    -0.111489634125E+04    0.22401E-05   -0.27182E-06  3712   0.906E-03
   1 F= -.11148963E+04 E0= -.11148963E+04  d E =-.387379E-77
  in kB      -2.49238    -2.91963   -19.65087     0.36011     0.00675     0.42244
  largest force 317.0 meV/Å
point 20
DAV:  10    -0.111489633747E+04   -0.47682E-06   -0.35817E-06  4328   0.109E-02
   1 F= -.11148963E+04 E0= -.11148963E+04  d E =-.896011E-64
  in kB      -2.51806    -2.95233   -19.68531     0.35753     0.00509     0.42861
  largest force 316.6 meV/Å
point 21
DAV:  12    -0.111498347008E+04   -0.12541E-05   -0.54290E-06  4416   0.144E-02
   1 F= -.11149835E+04 E0= -.11149835E+04  d E =-.133434E-84
  in kB      -2.04896    -2.46825   -18.96868     0.35254     0.15448     0.33742
  largest force 230.6 meV/Å
```

The last point's cell, positions and forces are:

```
  volume of cell :     1101.27
      direct lattice vectors                 reciprocal lattice vectors
     8.000344208  0.099671656  0.482902204     0.126080237 -0.016506549 -0.014578646
     1.351517065 10.164889840  0.179189791     0.000291582  0.098783663 -0.025219781
     2.044432072  3.497058964 13.721309285    -0.004441025 -0.000709114  0.073721769

 POSITION                                       TOTAL-FORCE (eV/Angst)
 -----------------------------------------------------------------------------------
      3.28699      9.30628      2.73810         0.015352     -0.004884     -0.024773
      3.09400      5.52504     10.37935         0.154779      0.000860      0.104235
      7.76576     10.85607     13.77032        -0.001331      0.007419     -0.006881
      6.27685      4.95747      8.81202         0.017078     -0.035097     -0.052346
      9.33500      6.15823     14.11596         0.009914     -0.005032     -0.006398
      5.43178      3.72947     12.71173         0.006363     -0.003669      0.012164
      3.10783      8.65592     12.92591         0.013474      0.022233      0.015504
      1.48647      3.20849      7.79070        -0.031654     -0.013763     -0.008086
      4.97281      3.40938      5.46651        -0.007037      0.002881     -0.018180
      1.55419      7.37607      4.76488         0.008414     -0.021214      0.005420
      8.27194     11.18983      4.60598        -0.003016     -0.016289     -0.023984
     10.00774     11.21186     11.67383        -0.006407     -0.005971      0.005913
      2.12959      4.21615      3.93414         0.004513      0.022051      0.019194
      4.84342      8.94837      9.39863         0.009025      0.004094      0.000101
      4.21020      1.85512      2.91068        -0.005746     -0.013624     -0.014680
      3.95890      6.07126      6.72921         0.014611     -0.021463      0.026084
      8.18094      9.61152      0.82430         0.011664      0.003316     -0.006589
      8.20229      4.24957     11.06013        -0.028829      0.022802     -0.014080
      6.34408      1.55693      2.12915         0.005546     -0.005166     -0.005549
      9.85519      4.46095     12.61851         0.003724      0.005069     -0.010713
      2.87828      4.13163      6.10016        -0.011931     -0.013114     -0.004740
      8.84627     12.91068     12.70351        -0.001798      0.004716      0.011470
     10.17168     10.87299     13.89694        -0.004294      0.007838     -0.001617
      3.87980      9.91332     11.15143         0.007229      0.002876      0.015401
      4.41149      6.73018      8.82907         0.005209      0.015570      0.009939
      4.15235      7.92573      4.84790        -0.008144      0.001858      0.005313
      2.14271      6.38338      2.49639         0.009550      0.012929     -0.018879
      4.01872      3.62591      8.87337        -0.027399      0.048685      0.008263
      2.94821      2.36979      0.52883        -0.013732     -0.010489      0.028281
      7.32925      2.45136      6.77780         0.000145     -0.001482      0.005630
      5.62134      9.50184      1.77157         0.012633     -0.006777      0.022166
      1.57732      1.70235      3.65192        -0.010940     -0.004163     -0.012838
      8.42665      5.30926      5.32161         0.007812     -0.011073      0.003355
      5.20995      5.79772      1.41243        -0.000288      0.001779     -0.006044
      6.23918      8.04126     10.80619         0.010415     -0.008306     -0.007659
      5.33744     10.01257      7.50049        -0.010244      0.010437     -0.004579
      8.89364      7.96009      9.88804         0.037516     -0.079467      0.024490
      7.96874      6.91338     12.62068         0.014114      0.015033      0.009361
      1.89731      6.88685      6.95889        -0.010482     -0.019116      0.044268
      1.80337      9.45421      1.46332         0.007088     -0.003699     -0.011844
     10.35605     12.28706     10.02411        -0.009627      0.024253     -0.023865
      8.32106      9.61237     11.95597         0.013923      0.003583     -0.016339
      7.15540     10.82850      9.50433        -0.023582      0.026889      0.000398
      8.84721      9.30865      4.96819         0.003962     -0.013145     -0.002386
      2.63430      9.52768      7.95374        -0.018997      0.005662     -0.001680
      7.28345      8.05941      7.41606         0.010335      0.024382     -0.002382
      3.03199      7.10923     11.59479         0.053836      0.011199      0.047967
      4.35763      4.09694      3.38155         0.004718     -0.011351     -0.014780
      8.71508      5.26323      9.20990        -0.194308     -0.005643     -0.124121
      5.98715      5.39268      6.45502        -0.016564      0.005300     -0.075318
      7.82428      4.47294      1.54357        -0.008836      0.008030      0.009172
      5.85949     11.90066     12.63847         0.002147      0.012684     -0.003556
      5.99672     11.37928      5.20581        -0.003875     -0.006954     -0.004921
      6.12701      5.25539     11.11919        -0.016030      0.006526      0.095718
 -----------------------------------------------------------------------------------
    total drift:                                0.006847      0.009387      0.008763
```

The levels, in eV, are:

```
on the mesh  k = 0.5000 0.5000 0.0000  highest filled 2.7270  lowest empty 3.8714
on the mesh  k = 0.0000 0.0000 0.0000  highest filled 2.6163  lowest empty 3.5925
```

The gap is 3.5925 − 2.7270 = 0.8655 eV.

The table follows the longest of each kind of bond that the unstrained crystal has, which are the contacts within 1.2 times an atom's nearest distance and under 1 Å longer than the sum of the covalent radii, or else under 1.1 times that sum, counting only a cation's distances to anions, and leaving out any over 1.4 times the shortest of its kind. Together, the steps are:

| strain (%) | stress (GPa) | energy (meV/atom) | volume (Å³/atom) | space group | gap on the mesh (eV) | longest Ag–O (Å) | longest Hg–O (Å) | longest K–O (Å) | longest Na–O (Å) | longest Tl–O (Å) |
| --- | --- | --- | --- | --- | --- | --- | --- | --- | --- | --- |
| 0.00 | 0.000 | 0.00 | 18.971 | P1 | 0.877 | 2.347 | 2.669 | 3.122 | 2.593 | 2.530 |
| 4.00 | 0.797 | 1.92 | 19.224 | P1 | 0.846 | 2.376 | 2.600 | 3.241 | 2.680 | 2.542 |
| 8.15 | 1.518 | 7.58 | 19.498 | P1 | 0.852 | 2.351 | 2.591 | 3.490 | 3.211 | 2.562 |
| 12.49 | 2.198 | 16.67 | 19.778 | P1 | 0.833 | 2.349 | 2.621 | 3.723 | 3.631 | 2.609 |
| 17.00 | 2.422 | 27.60 | 20.043 | P1 | 0.797 | 2.355 | 2.703 | 4.168 | 4.063 | 2.989 |
| 21.71 | 3.069 | 41.33 | 20.327 | P1 | 0.814 | 2.376 | 2.738 | 4.510 | 4.486 | 3.222 |
| 26.63 | 1.690 | 46.73 | 20.394 | P1 | 0.866 | 2.444 | 2.703 | 4.726 | 5.270 | 3.961 |

At step 6 the atoms were still moving when the relaxation stopped, with a force of 231 meV/Å, so that row is no relaxed state. In the relaxed steps the other five stresses stay within 0.012 GPa of the unstrained cell's. The first step's rise in stress over its strain is 19.9 GPa, where the elastic tensor, calculated separately, gives 20.6 for a very small one. The work of a step is the mean of stress times volume at its two ends, times its logarithmic strain, summed over the components. Up to step 5 that comes to 41.2 meV per atom, against a rise in energy of 41.3.

The stress was at its highest in the last relaxed step, and the next step did not settle, so that stress, 3.07 GPa at a strain of 21.7%, is only a lower bound on this path's strength. By the last relaxed step a new bond has formed, K–O, from 3.93 Å at rest to 2.82, so the structure is rearranging and not only stretching. A contact that was no bond at rest counts as a new one once it comes from beyond 1.25 to within 1.15 times its atom's nearest distance at rest, or from beyond 1.5 to within 1.2, if it is then under 1 Å longer than the sum of the covalent radii.

### The shear on (0 0 −1) along [1 0 0]

In Cartesian axes the plane's normal is (0.00, 0.00, -1.00), and the side that it faces slides along (1.00, 0.00, 0.00). Each step adds a strain of 5.3% to the last cell.

Step 1:

```
point 1
DAV:  10    -0.111722617294E+04    0.18356E-05   -0.19543E-06  3672   0.901E-03
   1 F= -.11172262E+04 E0= -.11172262E+04  d E =-.185908E-64
  in kB      -0.99927    -4.22692    -3.59673    -1.04837     0.96941    16.56111
  largest force 365.9 meV/Å
point 2
DAV:  13    -0.111735872960E+04    0.16010E-05   -0.21360E-05  6360   0.212E-02
   1 F= -.11173587E+04 E0= -.11173587E+04  d E =-.973907E-52
  in kB      -1.60385    -1.90134    -2.49593     0.19037     0.15093     9.30298
  largest force 80.0 meV/Å
point 3
DAV:  13    -0.111736572203E+04    0.20231E-05   -0.90885E-06  4504   0.153E-02
   1 F= -.11173657E+04 E0= -.11173657E+04  d E =-.946942E-42
  in kB      -2.23904    -1.75319    -2.11884    -0.14816     0.17485     8.03979
  largest force 45.6 meV/Å
point 4
DAV:  12    -0.111736850207E+04    0.13479E-05   -0.22541E-05  6416   0.267E-02
   1 F= -.11173685E+04 E0= -.11173685E+04  d E =-.352924E-43
  in kB      -2.37566    -2.16548    -2.33176     0.08974     0.03344     7.81928
  largest force 26.9 meV/Å
point 5
DAV:  11    -0.111736976903E+04   -0.18051E-05   -0.23309E-05  7024   0.202E-02
   1 F= -.11173698E+04 E0= -.11173698E+04  d E =-.106046E-39
  in kB      -2.16784    -2.28106    -2.33300     0.11106    -0.09026     7.88391
  largest force 18.2 meV/Å
point 6
DAV:  12    -0.111737108008E+04   -0.85100E-07   -0.20440E-06  3440   0.113E-02
   1 F= -.11173711E+04 E0= -.11173711E+04  d E =-.223787E-37
  in kB      -2.08961    -2.24766    -2.25307     0.03857    -0.02149     7.92290
  largest force 18.2 meV/Å
point 7
DAV:  11    -0.111737160227E+04   -0.14962E-05   -0.15048E-05  6304   0.163E-02
   1 F= -.11173716E+04 E0= -.11173716E+04  d E =-.548346E-36
  in kB      -2.13237    -2.23310    -2.28852     0.01779     0.04091     7.78743
  largest force 17.5 meV/Å
point 8
DAV:  12    -0.111737183494E+04   -0.30243E-06   -0.35972E-06  3808   0.996E-03
   1 F= -.11173718E+04 E0= -.11173718E+04  d E =-.214478E-35
  in kB      -2.10010    -2.20666    -2.15981     0.00003     0.03079     7.64220
  largest force 10.6 meV/Å
point 9
DAV:  11    -0.111737245561E+04    0.29698E-06   -0.15895E-05  6168   0.204E-02
   1 F= -.11173725E+04 E0= -.11173725E+04  d E =-.664764E-34
  in kB      -2.10558    -2.21518    -2.14656    -0.02011    -0.04100     7.56766
  largest force 14.4 meV/Å
```

The last point's cell, positions and forces are:

```
  volume of cell :     1022.28
      direct lattice vectors                 reciprocal lattice vectors
     8.884819783  0.002249308 -0.001447802     0.112554269 -0.014286458 -0.005343234
     1.377459266 10.858721037 -0.017544188    -0.000028374  0.092045194 -0.031121220
     0.957296713  3.581031652 10.590510034     0.000015340  0.000150529  0.094371873

 POSITION                                       TOTAL-FORCE (eV/Angst)
 -----------------------------------------------------------------------------------
      3.76130      9.31954      0.98624        -0.001124      0.000608      0.005035
      2.22941      5.72855      8.31071         0.001228     -0.000154     -0.001375
      7.60243     11.33358     10.49334         0.000153      0.000964      0.002334
      5.47716      5.63120      6.37871         0.000212      0.001513      0.003328
      8.28968      2.92340      0.47949         0.000833     -0.002464     -0.001206
      5.30858      3.43980      9.11714        -0.002234      0.001028      0.000800
      1.93312      9.22728     10.39929         0.002902      0.002011     -0.003548
      1.33956      3.38820      5.72179         0.000552     -0.001459     -0.000640
      4.74985      3.67291      4.03090         0.003498      0.000381     -0.001515
      9.48197      8.19648      2.71804         0.001599     -0.000224     -0.001427
      8.51722     11.97671      3.82132        -0.000254     -0.000797     -0.002046
     10.59957     11.85802      8.76910         0.002944     -0.004123      0.013490
      2.21287      3.61822      2.03499         0.001541     -0.002965      0.000050
      4.16719      9.17599      7.12600         0.000681     -0.001338      0.002114
      4.63380      1.58315      1.85078         0.000298     -0.001000      0.001404
      3.23194      6.62679      4.29011        -0.002288      0.000722     -0.000579
      8.88826     10.46988      0.49218        -0.009622      0.008285      0.004701
      8.15871      4.15649      7.76754         0.001576      0.000280     -0.000696
      6.88708      1.59732      1.58974        -0.001538     -0.000242     -0.001472
      9.31036      4.81151      9.61506        -0.001961     -0.001726     -0.002710
      2.56756      4.45336      4.12220        -0.001200     -0.007719      0.002433
      8.76747     13.29754      9.11490         0.002717      0.003143      0.004202
      8.86853      7.76593      0.36266        -0.008210      0.003089      0.000909
      3.25240     10.25860      8.86672         0.001861     -0.003119     -0.000804
      3.62246      6.95700      6.64007         0.001825      0.002001     -0.001599
      3.83082      9.00166      3.57482         0.003504      0.001376      0.002619
      2.67165      6.67726      1.66288         0.000198      0.001425      0.001079
      3.88149      3.66602      6.84347         0.000170      0.000783     -0.001859
      2.75042      1.38941      0.03693         0.002406     -0.001114     -0.001412
      7.16789      3.51176      5.24638         0.000444      0.001107     -0.001501
      6.33314      9.96426      1.20946        -0.002735     -0.000180      0.001174
      0.97402      1.81307      3.55589         0.000103     -0.003288      0.002509
      7.81692      6.61157      3.16281        -0.005027     -0.000094     -0.003275
      5.94856      6.01786      1.11001        -0.004606     -0.000638     -0.004419
      5.91678      8.27502      8.03736         0.002317      0.000780     -0.002866
      5.09867     10.72831      6.01941        -0.000487     -0.001062      0.004586
      8.72695      7.97849      7.22354        -0.003703     -0.001231      0.001907
      7.50730      7.32699     10.00462         0.007606      0.004231     -0.000448
      1.15896      7.32214      4.80691        -0.006761     -0.004544     -0.006007
      1.88744      9.90241      0.70712         0.007151     -0.004050     -0.006884
      2.23281     12.97848      7.22514        -0.000201      0.005518     -0.013145
      8.19224      9.86605      8.99217         0.001918      0.000168     -0.000126
      7.96392     11.43171      6.54730        -0.000229     -0.005268      0.001636
      8.95410     10.06532      3.35129         0.002134      0.003185      0.003567
      1.86452      9.83854      6.17413        -0.001229     -0.001405     -0.002049
      6.91110      8.55782      5.16202        -0.005389      0.000480      0.002093
      1.99493      7.50678      9.30418        -0.001146      0.001129     -0.003804
      4.41889      3.79306      1.66496         0.002350     -0.000740     -0.000260
      9.49535      5.39294      6.60469         0.001732     -0.002895      0.001571
      5.34655      5.94529      4.19266         0.001923      0.004197     -0.002323
      9.03819      4.57044      1.73742        -0.000821      0.005285      0.006012
      5.63026     12.25310      9.31211         0.000739     -0.000212     -0.001148
      4.59990      1.43244      4.01414        -0.000088      0.001676      0.000937
      6.31542      5.36949      8.42468         0.001737     -0.001314      0.000654
 -----------------------------------------------------------------------------------
    total drift:                                0.017337      0.012594     -0.011328
```

The levels, in eV, are:

```
on the mesh  k = 0.5000 0.5000 0.5000  highest filled 3.2481  lowest empty 4.4113
on the mesh  k = 0.5000 0.0000 0.0000  highest filled 3.0764  lowest empty 4.1956
```

The gap is 4.1956 − 3.2481 = 0.9475 eV.

Step 2:

```
point 1
DAV:  12    -0.111682767414E+04    0.70359E-07   -0.85806E-07  3480   0.654E-03
   1 F= -.11168277E+04 E0= -.11168277E+04  d E =-.249157E-72
  in kB      -1.30332    -4.12630    -2.52118    -0.83961     0.81737    24.49378
  largest force 332.8 meV/Å
point 2
DAV:  14    -0.111697243242E+04   -0.32414E-06   -0.33798E-06  3688   0.114E-02
   1 F= -.11169724E+04 E0= -.11169724E+04  d E =-.144828E-51
  in kB      -1.57752    -1.72587    -2.26093     0.04489     0.11156    16.57031
  largest force 75.7 meV/Å
point 3
DAV:  14    -0.111699389008E+04    0.45821E-06   -0.21618E-06  3504   0.983E-03
   1 F= -.11169939E+04 E0= -.11169939E+04  d E =-.581507E-39
  in kB      -1.77889    -1.90134    -2.56393    -0.26221    -0.02961    14.77300
  largest force 92.0 meV/Å
point 4
DAV:  14    -0.111701958757E+04   -0.13386E-05   -0.11786E-05  5408   0.149E-02
   1 F= -.11170196E+04 E0= -.11170196E+04  d E =-.145582E-26
  in kB      -2.18541    -2.18412    -2.84816    -0.26214    -0.07750    13.17212
  largest force 115.2 meV/Å
point 5
DAV:  14    -0.111704650063E+04   -0.79836E-06   -0.43840E-06  4000   0.103E-02
   1 F= -.11170465E+04 E0= -.11170465E+04  d E =-.705958E-21
  in kB      -2.58664    -2.09136    -2.87098    -0.20248    -0.28212    12.31919
  largest force 111.4 meV/Å
point 6
DAV:  14    -0.111705665756E+04    0.57626E-06   -0.10189E-05  5224   0.180E-02
   1 F= -.11170567E+04 E0= -.11170567E+04  d E =-.317760E-24
  in kB      -2.55280    -2.05524    -2.54982     0.24148     0.05849    12.07116
  largest force 225.5 meV/Å
point 7
DAV:  14    -0.111704429052E+04    0.29104E-07   -0.51972E-06  4016   0.874E-03
   1 F= -.11170443E+04 E0= -.11170443E+04  d E =-.448366E-29
  in kB      -2.01107    -3.00908    -2.37440     0.38786    -0.13379    13.19977
  largest force 232.2 meV/Å
point 8
DAV:  13    -0.111707650367E+04    0.22935E-05   -0.60924E-06  4384   0.188E-02
   1 F= -.11170765E+04 E0= -.11170765E+04  d E =-.344071E-25
  in kB      -2.04480    -2.08375    -2.55238     0.18437     0.01545    11.70340
  largest force 72.6 meV/Å
point 9
DAV:  13    -0.111708018059E+04    0.26033E-05   -0.29292E-06  3680   0.140E-02
   1 F= -.11170802E+04 E0= -.11170802E+04  d E =-.234877E-28
  in kB      -1.80037    -2.02012    -2.54153     0.07840     0.00624    12.05777
  largest force 141.8 meV/Å
point 10
DAV:  10    -0.111708018329E+04    0.18742E-05   -0.20704E-06  3664   0.943E-03
   1 F= -.11170802E+04 E0= -.11170802E+04  d E =-.107775E-44
  in kB      -1.82038    -2.03988    -2.56123     0.07568     0.00507    12.06059
  largest force 140.3 meV/Å
point 11
DAV:  13    -0.111709104295E+04    0.12721E-05   -0.11350E-05  5112   0.140E-02
   1 F= -.11170910E+04 E0= -.11170910E+04  d E =-.238586E-39
  in kB      -1.84798    -2.17794    -2.71417     0.09052    -0.02753    11.65878
  largest force 44.6 meV/Å
point 12
DAV:  14    -0.111709430443E+04   -0.14174E-06   -0.40690E-06  3984   0.127E-02
   1 F= -.11170943E+04 E0= -.11170943E+04  d E =-.838896E-43
  in kB      -1.96896    -2.64788    -2.42582    -0.13797    -0.07877    10.89876
  largest force 133.7 meV/Å
point 13
DAV:  12    -0.111710010868E+04   -0.32299E-06   -0.15270E-05  5448   0.174E-02
   1 F= -.11171001E+04 E0= -.11171001E+04  d E =-.144536E-36
  in kB      -2.16150    -2.28069    -2.31762     0.06737     0.07309    11.02781
  largest force 44.2 meV/Å
point 14
DAV:  12    -0.111710149832E+04   -0.12599E-05   -0.10824E-05  4664   0.147E-02
   1 F= -.11171015E+04 E0= -.11171015E+04  d E =-.903988E-33
  in kB      -2.27965    -2.27507    -2.33441     0.03262    -0.04088    10.80346
  largest force 26.4 meV/Å
point 15
DAV:  12    -0.111710202476E+04    0.75629E-06   -0.80093E-06  4088   0.158E-02
   1 F= -.11171020E+04 E0= -.11171020E+04  d E =-.987045E-31
  in kB      -2.25447    -2.30296    -2.21025     0.01805     0.03119    10.67988
  largest force 18.5 meV/Å
```

The last point's cell, positions and forces are:

```
  volume of cell :     1015.75
      direct lattice vectors                 reciprocal lattice vectors
     9.044570812  0.033151542 -0.001506690     0.110616260 -0.014348883  0.000603113
     1.441077190 11.105889589 -0.081998518    -0.000334665  0.089849269 -0.032027643
     0.411755771  3.598367400 10.090435885     0.000013797  0.000728005  0.098843568

 POSITION                                       TOTAL-FORCE (eV/Angst)
 -----------------------------------------------------------------------------------
      3.82035      9.44978      0.81535         0.000997      0.000603     -0.006535
      1.76258      5.76763      7.97180         0.001353     -0.001230     -0.001155
      7.13341     11.48833      9.93987         0.004335      0.001906     -0.000393
      5.12712      6.12461      6.38464        -0.000639     -0.004356      0.002359
      8.39264      3.05109      0.60308         0.000676     -0.000101      0.002869
      4.94387      3.35903      8.72603         0.001222     -0.000291     -0.000173
      1.38953      9.36673      9.80415         0.000218      0.001885     -0.001430
      1.08764      3.42923      5.38616        -0.002413     -0.002182     -0.000478
      4.63215      3.81205      3.98529         0.002513      0.004466     -0.000058
      9.51876      8.32809      2.46291        -0.002042      0.007439      0.001588
      8.85862     12.16010      3.63900        -0.004222     -0.005054     -0.002301
      1.56808     12.20177      8.44052         0.003012      0.002553     -0.000646
      2.21426      3.73104      1.80073         0.000891     -0.000116     -0.002641
      3.77023      9.38825      6.53780         0.005840      0.009270      0.000219
      4.63894      1.66497      1.85078         0.002971      0.000778     -0.000177
      3.08412      6.73819      4.07372        -0.001607      0.000600      0.001147
      9.10284     10.78566      0.41185         0.000294     -0.000369     -0.000903
      7.88265      4.16485      7.30924        -0.001733     -0.000928      0.000887
      6.88810      1.63058      1.53651        -0.006120      0.002552     -0.002725
      8.96932      4.94669      9.21968        -0.000296     -0.000481      0.003413
      2.42880      4.55685      3.89618         0.002776     -0.002403      0.002837
      8.54682     13.52359      8.55711        -0.001213     -0.001427     -0.001023
      8.97879      7.81640      0.19396         0.008340     -0.001092     -0.000663
      2.91044     10.39218      8.41027         0.000348      0.002139     -0.000133
      3.12815      7.12337      6.38822        -0.002340      0.001288     -0.002259
      3.65381      9.21750      3.57812        -0.000796     -0.000863     -0.000786
      2.69682      6.88215      1.49826        -0.000324     -0.001866     -0.000838
      3.59908      3.95061      6.55213         0.000289     -0.002207     -0.001224
      2.81670      1.31865      0.03917         0.001359      0.001481     -0.001587
      7.16906      3.45779      4.71888        -0.001908     -0.000589     -0.000209
      6.44570     10.16916      1.15106        -0.000966      0.000707     -0.000100
      0.83172      1.86930      3.10231         0.006576      0.001318      0.001019
      7.72080      6.75240      3.09612        -0.001984      0.001585      0.000833
      5.95567      6.16324      1.04189        -0.004114     -0.002739     -0.001515
      5.64280      8.24334      7.14487         0.000071      0.003587     -0.000550
      5.00428     11.11316      6.03094        -0.012432     -0.013117     -0.003795
      8.39794      8.02261      6.77416        -0.002163      0.000559     -0.000832
      7.10792      7.51584      9.52994         0.000421     -0.001564      0.005504
      0.95656      7.33068      4.48562        -0.002526     -0.001474     -0.001347
      1.93113     10.05265      0.51222        -0.001806     -0.003261     -0.000847
      2.06420     13.28768      6.85115        -0.001712     -0.002231     -0.000631
      7.40135     10.01146      8.34261        -0.001346     -0.000132      0.000388
      8.07405     11.68716      6.06129        -0.000066      0.001372     -0.001717
      9.17013     10.25045      3.06761        -0.002507     -0.003410      0.000743
      1.42936      9.78450      5.99317         0.001483      0.001726     -0.001168
      6.82248      9.10385      4.60488         0.004380      0.000582      0.006004
      1.50105      7.56908      8.89435        -0.001426      0.000670      0.000053
      4.43489      3.89999      1.57135         0.005671     -0.000239      0.000638
      9.23119      5.43213      6.20709         0.000248      0.002233     -0.001698
      5.22792      6.12559      4.15705         0.001970     -0.001636     -0.001230
      9.17716      4.81061      1.68512         0.000624      0.001501      0.003756
      5.25467     12.50638      8.71261        -0.000601      0.004833      0.010010
      4.28921      1.57628      3.97725        -0.000176     -0.000744      0.001248
      6.08662      5.29774      8.29477         0.000601     -0.001532     -0.001748
 -----------------------------------------------------------------------------------
    total drift:                                0.008474      0.013310     -0.024477
```

The levels, in eV, are:

```
on the mesh  k = 0.5000 0.5000 0.5000  highest filled 3.3377  lowest empty 4.5233
on the mesh  k = 0.0000 0.5000 0.5000  highest filled 3.3241  lowest empty 4.3006
```

The gap is 4.3006 − 3.3377 = 0.9629 eV.

Step 3:

```
point 1
DAV:  11    -0.111646823655E+04    0.24786E-05   -0.15178E-06  3592   0.737E-03
   1 F= -.11164682E+04 E0= -.11164682E+04  d E =-.864703E-56
  in kB      -1.86348    -4.09337    -3.42674    -0.25670     1.47176    26.86219
  largest force 293.5 meV/Å
point 2
DAV:  14    -0.111660645770E+04    0.16479E-05   -0.13445E-05  5352   0.218E-02
   1 F= -.11166065E+04 E0= -.11166065E+04  d E =-.477373E-59
  in kB      -1.23444    -2.30003    -2.04945     0.21710    -0.10181    17.45301
  largest force 79.6 meV/Å
point 3
DAV:  13    -0.111661590570E+04    0.20737E-05   -0.24331E-05  6432   0.193E-02
   1 F= -.11166159E+04 E0= -.11166159E+04  d E =-.600827E-45
  in kB      -2.09573    -1.67365    -1.99550     0.09633    -0.00360    17.80760
  largest force 35.2 meV/Å
point 4
DAV:  13    -0.111662057463E+04   -0.68363E-06   -0.69707E-06  4296   0.108E-02
   1 F= -.11166206E+04 E0= -.11166206E+04  d E =-.564005E-41
  in kB      -2.09853    -2.10129    -2.22288     0.09149    -0.01624    17.73958
  largest force 42.8 meV/Å
point 5
DAV:  14    -0.111662780948E+04    0.19615E-06   -0.57070E-06  4296   0.103E-02
   1 F= -.11166278E+04 E0= -.11166278E+04  d E =-.538501E-44
  in kB      -2.04593    -2.50364    -2.47665     0.20629    -0.11831    17.08436
  largest force 65.1 meV/Å
point 6
DAV:  13    -0.111664115356E+04    0.54539E-06   -0.72243E-06  4432   0.165E-02
   1 F= -.11166412E+04 E0= -.11166412E+04  d E =-.162353E-50
  in kB      -1.85933    -2.81670    -2.78582     0.29453    -0.27808    16.17700
  largest force 119.4 meV/Å
point 7
DAV:  13    -0.111664669289E+04    0.83480E-06   -0.28346E-06  3760   0.100E-02
   1 F= -.11166467E+04 E0= -.11166467E+04  d E =-.489236E-58
  in kB      -1.65023    -2.81787    -2.97136     0.10819    -0.48651    15.11831
  largest force 181.5 meV/Å
point 8
DAV:  12    -0.111665079113E+04   -0.21496E-05   -0.20852E-05  5496   0.191E-02
   1 F= -.11166508E+04 E0= -.11166508E+04  d E =-.152564E-54
  in kB      -1.92945    -2.33141    -2.54434    -0.05310    -0.26714    15.58613
  largest force 87.4 meV/Å
point 9
DAV:  14    -0.111662379173E+04    0.13583E-05   -0.74099E-06  4480   0.163E-02
   1 F= -.11166238E+04 E0= -.11166238E+04  d E =-.760447E-53
  in kB      -2.42673    -3.82532    -2.22559     0.69267    -0.04432    15.43526
  largest force 392.8 meV/Å
point 10
DAV:  11    -0.111665079113E+04    0.20903E-05   -0.16998E-06  3592   0.764E-03
   1 F= -.11166508E+04 E0= -.11166508E+04  d E =-.116404E-64
  in kB      -1.93611    -2.33724    -2.55657    -0.05449    -0.26842    15.58637
  largest force 81.4 meV/Å
point 11
DAV:  13    -0.111666177321E+04    0.82538E-06   -0.43639E-06  4176   0.150E-02
   1 F= -.11166618E+04 E0= -.11166618E+04  d E =-.171016E-54
  in kB      -2.00572    -2.49665    -2.34189     0.05594    -0.14540    15.44073
  largest force 98.8 meV/Å
point 12
DAV:  12    -0.111666395166E+04   -0.36534E-06   -0.91332E-06  4560   0.130E-02
   1 F= -.11166640E+04 E0= -.11166640E+04  d E =-.456066E-52
  in kB      -2.17925    -2.09903    -2.18146    -0.02111     0.05188    15.47981
  largest force 47.7 meV/Å
point 13
DAV:  12    -0.111666472039E+04    0.25477E-06   -0.77576E-06  4824   0.140E-02
   1 F= -.11166647E+04 E0= -.11166647E+04  d E =-.514401E-51
  in kB      -2.17973    -2.23632    -2.17596    -0.08596    -0.02461    15.32685
  largest force 18.6 meV/Å
```

The last point's cell, positions and forces are:

```
  volume of cell :     1018.89
      direct lattice vectors                 reciprocal lattice vectors
     9.110665688  0.021797401 -0.001551711     0.109796234 -0.014065374  0.006570240
     1.441648627 11.207950989 -0.097951600    -0.000218366  0.088967769 -0.032346703
    -0.132019286  3.617189208  9.949764633     0.000014973  0.000873660  0.100187474

 POSITION                                       TOTAL-FORCE (eV/Angst)
 -----------------------------------------------------------------------------------
      3.88413      9.52347      0.72690        -0.000884      0.000436      0.000148
      1.28336      5.87973      7.89256         0.001515     -0.000672      0.001591
      6.65559     11.52189      9.83043         0.004290      0.002437      0.000704
      4.66743      6.18665      6.47776         0.001725      0.000460     -0.002712
      8.39287      3.10947      0.70377         0.000161      0.001913      0.000138
      4.54981      3.33056      8.61455         0.001200      0.001933     -0.001215
      0.83951      9.50606      9.65865         0.004451      0.001292      0.004132
      0.72876      3.49357      5.30249        -0.000260     -0.001349      0.001097
      4.36667      3.78475      4.01416         0.001782     -0.002334      0.000529
      9.90040      8.56549      2.39081         0.015257     -0.009285     -0.004410
      8.72206     12.22150      3.59587        -0.002498      0.005455      0.001770
      1.09427     12.34174      8.29063        -0.000277      0.000560      0.000785
      2.10069      3.81715      1.72002        -0.000530     -0.001613     -0.002214
      3.40010      9.47571      6.41659        -0.002423      0.001965     -0.005387
      4.57844      1.72847      1.83421         0.001572      0.000345     -0.000219
      2.83776      6.71445      4.06827        -0.001406      0.000784     -0.002090
      9.23345     10.93278      0.39527         0.001662      0.001997      0.000342
      7.52938      4.22911      7.17586         0.000877     -0.000325      0.000301
      6.81692      1.64913      1.48791         0.004949     -0.003973     -0.000641
      8.56137      5.03685      9.13085        -0.002681      0.003041     -0.003999
      2.19295      4.55430      3.85468         0.006539     -0.006780     -0.001523
      8.17345     13.66634      8.37840        -0.000450      0.000034      0.005697
      9.05824      7.93699      0.25180         0.001118     -0.000801     -0.003127
      2.43660     10.52759      8.26950         0.002495     -0.001684     -0.000421
      2.70516      7.18802      6.35691         0.002287     -0.005360     -0.000421
      3.40043      9.22367      3.54185         0.002554      0.012265      0.001122
      2.73281      6.95169      1.45907        -0.000423      0.000015     -0.000577
      3.21397      3.96890      6.48772         0.000604      0.001482     -0.000606
      2.74833      4.89934      9.92622        -0.000450     -0.000083     -0.001209
      6.91543      3.37560      4.61657         0.001324      0.000844     -0.001192
      6.46860     10.27551      1.13332         0.004666     -0.000181     -0.005668
      0.59888      1.94862      2.93697        -0.000361      0.001342      0.000848
      7.43027      6.43494      3.24785         0.004297      0.006699     -0.002567
      5.92379      6.14737      0.91730        -0.000625      0.005899      0.004923
      5.29155      8.33101      6.95549        -0.012259     -0.004128      0.013393
      4.70625     11.16733      5.93995         0.001397     -0.001170      0.002686
      8.06726      8.09115      6.63777        -0.008809     -0.008494      0.006157
      6.76266      7.59943      9.28554        -0.009750     -0.002159      0.007902
      9.77270      7.32356      4.25484        -0.002834     -0.003547      0.001576
      1.99501     10.16569      0.45248        -0.000629     -0.000858     -0.005835
      1.65519     13.44986      6.73398        -0.000243      0.000279     -0.000936
      7.00350     10.12011      8.16195        -0.005738      0.004162     -0.003810
      7.80695     11.69645      5.89602         0.000273      0.001056     -0.001541
      9.23327     10.37592      2.99164        -0.006944      0.008635      0.000125
      1.06574      9.76615      5.89339        -0.000900     -0.002792      0.000986
      6.68768      9.08872      4.34720         0.000803     -0.001910     -0.003273
      1.02630      7.67777      8.81635        -0.003116     -0.000581     -0.003687
      4.35247      3.96147      1.59305         0.001642      0.004444     -0.000364
      8.87797      5.48864      6.06772         0.000982     -0.001257     -0.003198
      4.93903      6.10310      4.27804         0.002274      0.001265      0.000696
      9.16936      4.94975      1.65457         0.000449      0.001287      0.003645
      4.83200     12.58652      8.56135         0.000856     -0.001030     -0.000086
      4.01553      1.55174      3.91196        -0.010496     -0.012466      0.002889
      5.70550      5.29180      8.27036         0.000983      0.002504     -0.001257
 -----------------------------------------------------------------------------------
    total drift:                               -0.029506     -0.010936      0.016783
```

The levels, in eV, are:

```
on the mesh  k = 0.5000 0.5000 0.5000  highest filled 3.2848  lowest empty 4.4365
on the mesh  k = 0.0000 0.5000 0.5000  highest filled 3.2621  lowest empty 4.1943
```

The gap is 4.1943 − 3.2848 = 0.9095 eV.

Step 4:

```
point 1
DAV:  10    -0.111587458204E+04    0.20345E-05   -0.26104E-06  3664   0.115E-02
   1 F= -.11158746E+04 E0= -.11158746E+04  d E =-.134068E-80
  in kB      -2.26355    -4.20746    -2.93448    -0.46053     0.79222    31.27139
  largest force 300.7 meV/Å
point 2
DAV:  14    -0.111602789335E+04    0.12406E-05   -0.19798E-05  5512   0.223E-02
   1 F= -.11160279E+04 E0= -.11160279E+04  d E =-.160225E-51
  in kB      -1.41879    -1.69136    -2.03402    -0.04600    -0.00079    22.04744
  largest force 93.6 meV/Å
point 3
DAV:  13    -0.111603645961E+04    0.75954E-06   -0.17756E-05  5368   0.170E-02
   1 F= -.11160365E+04 E0= -.11160365E+04  d E =-.100793E-33
  in kB      -1.87328    -1.76423    -2.07279    -0.29699    -0.15115    20.95709
  largest force 92.1 meV/Å
point 4
DAV:  13    -0.111604227032E+04    0.18481E-05   -0.16381E-05  4976   0.182E-02
   1 F= -.11160423E+04 E0= -.11160423E+04  d E =-.238257E-29
  in kB      -2.45512    -2.35677    -2.25794    -0.01349    -0.12188    20.43738
  largest force 64.2 meV/Å
point 5
DAV:  13    -0.111604670791E+04    0.30707E-06   -0.25693E-06  3768   0.965E-03
   1 F= -.11160467E+04 E0= -.11160467E+04  d E =-.314554E-29
  in kB      -2.23797    -2.29719    -2.47013     0.03441    -0.07695    20.73818
  largest force 33.1 meV/Å
point 6
DAV:  13    -0.111604969867E+04   -0.19234E-05   -0.20461E-05  5528   0.198E-02
   1 F= -.11160497E+04 E0= -.11160497E+04  d E =-.964922E-31
  in kB      -1.96380    -2.48536    -2.42491    -0.08787    -0.13547    20.30676
  largest force 50.8 meV/Å
point 7
DAV:  14    -0.111605549789E+04   -0.22636E-06   -0.25776E-06  3544   0.116E-02
   1 F= -.11160555E+04 E0= -.11160555E+04  d E =-.383466E-32
  in kB      -2.14610    -2.37121    -2.46232    -0.17045    -0.18090    19.18356
  largest force 131.8 meV/Å
point 8
DAV:  16    -0.111606494357E+04   -0.12801E-06   -0.63335E-06  4192   0.990E-03
   1 F= -.11160649E+04 E0= -.11160649E+04  d E =-.139197E-31
  in kB      -2.25178    -2.32387    -2.09643    -0.10750    -0.21701    18.88921
  largest force 72.0 meV/Å
point 9
DAV:  14    -0.111607538627E+04   -0.15745E-07   -0.32741E-06  3720   0.142E-02
   1 F= -.11160754E+04 E0= -.11160754E+04  d E =-.272966E-34
  in kB      -2.24482    -1.94758    -2.27487     0.06495    -0.30808    18.75453
  largest force 143.0 meV/Å
point 10
DAV:  13    -0.111608450367E+04    0.12081E-06   -0.15771E-05  6688   0.202E-02
   1 F= -.11160845E+04 E0= -.11160845E+04  d E =-.100986E-37
  in kB      -2.74367    -2.35647    -2.41454    -0.05645     0.05380    18.15548
  largest force 148.8 meV/Å
point 11
DAV:  13    -0.111608480050E+04    0.15996E-05   -0.40942E-06  4104   0.150E-02
   1 F= -.11160848E+04 E0= -.11160848E+04  d E =-.747099E-41
  in kB      -1.28137    -1.89661    -2.53786     0.07124     0.82293    18.85006
  largest force 241.1 meV/Å
point 12
DAV:  13    -0.111611102413E+04    0.17609E-05   -0.22865E-05  6376   0.239E-02
   1 F= -.11161110E+04 E0= -.11161110E+04  d E =-.710738E-39
  in kB      -0.84478    -1.99407    -2.02693    -0.08100    -0.01133    17.97286
  largest force 145.8 meV/Å
point 13
DAV:  14    -0.111609613136E+04    0.47672E-06   -0.28671E-06  3496   0.104E-02
   1 F= -.11160961E+04 E0= -.11160961E+04  d E =-.849376E-35
  in kB      -3.23196    -2.10009    -1.84924    -0.22382    -0.09645    17.24501
  largest force 337.2 meV/Å
point 14
DAV:  14    -0.111612703971E+04    0.20886E-05   -0.13094E-05  5040   0.181E-02
   1 F= -.11161270E+04 E0= -.11161270E+04  d E =-.275183E-34
  in kB      -1.69054    -2.13591    -2.39320    -0.17665    -0.11666    17.78761
  largest force 71.4 meV/Å
point 15
DAV:  12    -0.111613409113E+04    0.10080E-05   -0.18983E-05  5736   0.215E-02
   1 F= -.11161341E+04 E0= -.11161341E+04  d E =-.535306E-33
  in kB      -2.00069    -2.10346    -2.42561    -0.15492    -0.11818    17.70518
  largest force 76.7 meV/Å
point 16
DAV:  13    -0.111614306497E+04    0.23859E-05   -0.53613E-06  4496   0.163E-02
   1 F= -.11161431E+04 E0= -.11161431E+04  d E =-.173978E-31
  in kB      -2.34447    -2.34482    -2.45018    -0.13301    -0.03814    17.39941
  largest force 90.5 meV/Å
point 17
DAV:  10    -0.111614306707E+04    0.15303E-05   -0.22962E-06  3672   0.104E-02
   1 F= -.11161431E+04 E0= -.11161431E+04  d E =-.250857E-47
  in kB      -2.38390    -2.37341    -2.47015    -0.13450    -0.03925    17.39941
  largest force 78.4 meV/Å
point 18
DAV:  14    -0.111615610183E+04   -0.10306E-05   -0.94370E-06  4744   0.111E-02
   1 F= -.11161561E+04 E0= -.11161561E+04  d E =-.515706E-55
  in kB      -2.07354    -2.03799    -2.68323    -0.10283     0.04681    16.86864
  largest force 30.6 meV/Å
point 19
DAV:  13    -0.111615857928E+04    0.12686E-06   -0.11689E-05  4920   0.186E-02
   1 F= -.11161586E+04 E0= -.11161586E+04  d E =-.727547E-37
  in kB      -1.84619    -1.85533    -2.49983     0.00355    -0.05265    15.82316
  largest force 72.8 meV/Å
```

The last point's cell, positions and forces are:

```
  volume of cell :     1014.16
      direct lattice vectors                 reciprocal lattice vectors
     9.340059017 -0.079674477 -0.001592575     0.106959574 -0.012702717  0.013069727
     1.358020856 11.383602403 -0.049783550     0.000741486  0.087607405 -0.034251935
    -0.719962777  3.725267575  9.512664864     0.000021787  0.000456358  0.104945948

 POSITION                                       TOTAL-FORCE (eV/Angst)
 -----------------------------------------------------------------------------------
      3.95745      9.58621      0.65372        -0.012037      0.009856      0.007311
      0.83262      6.03835      7.53460         0.006483      0.003307      0.004177
      6.91475      7.96754      0.06468        -0.010134     -0.012076     -0.017939
      4.25013      6.30399      6.22032        -0.002811     -0.002230     -0.012275
      8.41442      3.15501      0.80806         0.004220      0.025160      0.001983
      4.31113      3.37415      8.27099         0.003232      0.012569      0.001931
      0.14907      9.72852      9.18792        -0.010604      0.004834      0.021486
      0.44033      3.68440      4.95352         0.015763     -0.017109     -0.006649
      4.20421      3.78557      3.87451        -0.002279      0.001880     -0.007569
      0.79641      8.78910      2.19299         0.002691      0.012707     -0.003645
      8.97920     12.29146      3.63326         0.003046     -0.008413      0.006586
      9.78823     12.61153      7.85437        -0.000880      0.004420     -0.007192
      2.27003      3.62762      1.30128        -0.011441      0.002785      0.015344
      2.77487      9.54867      6.09999        -0.002133     -0.005337     -0.004401
      4.77327      1.59464      1.92848        -0.015668      0.012973      0.026822
      2.60745      6.63157      3.70473         0.008571      0.003224     -0.006259
      9.65333     11.20547      0.46154         0.004273     -0.010909      0.001217
      7.29757      4.35083      6.75900        -0.006434      0.005150      0.000881
      6.97787      1.48517      1.48848         0.008953      0.007009     -0.016697
      8.29235      5.25733      8.75374        -0.002564     -0.003957     -0.008735
      2.04726      4.47192      3.42205        -0.004728     -0.004364     -0.011169
      7.88632     14.03181      8.08380         0.008238     -0.016599      0.002651
      9.25055      8.01464      0.18833        -0.006310      0.009143     -0.000435
      1.55423     10.76809      7.61436         0.002009      0.000023      0.005538
      2.24930      7.20147      5.96522        -0.005694      0.010921      0.013340
      3.16687      9.19880      3.43302         0.004580      0.004030     -0.005398
      2.84240      6.99835      1.12854         0.014362      0.013179     -0.003747
      2.86110      4.05255      6.19945        -0.001316      0.002965     -0.000609
      2.40376      4.96656      9.44667         0.005359     -0.022416     -0.009238
      6.84436      3.35312      4.13366         0.001350     -0.009228      0.004820
      6.48824     10.29192      1.30545        -0.002842      0.016502     -0.007383
      0.52202      2.00235      2.64510        -0.002232     -0.002030     -0.001170
      7.16328      7.19219      3.82187         0.008157     -0.063335     -0.035070
      6.15198      6.28132      1.37000        -0.008156      0.026459      0.020608
      4.61259      8.52786      6.80392        -0.000359      0.001613     -0.010847
      3.98149     11.34541      5.77317         0.004243      0.003681     -0.000629
      7.28285      7.83151      6.71744        -0.010588     -0.001096      0.036796
      5.92772      7.74064      9.22124         0.023670     -0.004808     -0.012198
      0.45894      7.07208      3.55523        -0.012193     -0.005761      0.001306
      2.11144     10.36799      0.41969         0.003057      0.005113      0.006946
      1.17457     13.82055      6.37612        -0.007005     -0.012563      0.000296
      6.49290     10.21076      7.94727         0.006545      0.015590      0.019644
      7.90106     11.82456      5.86884        -0.000478      0.001758     -0.000756
      9.45921     10.47469      2.92613         0.008021     -0.004918     -0.007047
      9.49784      9.22623      5.59084         0.006151      0.014278      0.003610
      6.27074      9.71336      4.61490        -0.009842      0.032445     -0.005727
      0.56986      7.83971      8.51337        -0.012272     -0.008231     -0.009468
      4.43670      3.84418      1.46788         0.009411     -0.015413      0.024462
      8.74517      5.56319      5.67695         0.010964     -0.031180      0.006634
      4.70092      6.07733      4.07028         0.023861      0.011633      0.010890
      9.01636      5.11665      1.54249        -0.022186      0.008616     -0.014597
      4.48964     12.78300      8.19100        -0.010097     -0.002564     -0.005519
      3.83334      1.51684      3.86081        -0.008128     -0.001583     -0.011438
      5.44869      5.36236      7.86470         0.004200     -0.017702     -0.001473
 -----------------------------------------------------------------------------------
    total drift:                               -0.026650      0.018467      0.021921
```

The levels, in eV, are:

```
on the mesh  k = 0.5000 0.5000 0.5000  highest filled 3.3139  lowest empty 4.4365
on the mesh  k = 0.0000 0.5000 0.5000  highest filled 3.2510  lowest empty 3.9449
```

The gap is 3.9449 − 3.3139 = 0.6310 eV.

The table follows the longest of each kind of bond that the unstrained crystal has, which are the contacts within 1.2 times an atom's nearest distance and under 1 Å longer than the sum of the covalent radii, or else under 1.1 times that sum, counting only a cation's distances to anions, and leaving out any over 1.4 times the shortest of its kind. Together, the steps are:

| strain (%) | stress (GPa) | energy (meV/atom) | volume (Å³/atom) | space group | gap on the mesh (eV) | longest Ag–O (Å) | longest Hg–O (Å) | longest K–O (Å) | longest Na–O (Å) | longest Tl–O (Å) |
| --- | --- | --- | --- | --- | --- | --- | --- | --- | --- | --- |
| 0.00 | -0.001 | 0.00 | 18.971 | P1 | 0.877 | 2.347 | 2.669 | 3.122 | 2.593 | 2.530 |
| 5.35 | 0.757 | 2.49 | 18.931 | P1 | 0.948 | 2.341 | 2.578 | 3.116 | 2.707 | 2.565 |
| 10.80 | 1.068 | 7.50 | 18.810 | P1 | 0.963 | 2.473 | 2.436 | 3.749 | 2.980 | 3.182 |
| 15.94 | 1.533 | 15.60 | 18.868 | P1 | 0.909 | 3.373 | 2.410 | 4.052 | 3.004 | 3.316 |
| 21.41 | 1.582 | 24.97 | 18.781 | P1 | 0.631 | 3.715 | 2.677 | 4.449 | 3.250 | 3.841 |

At step 4 the atoms were still moving when the relaxation stopped, with a force of 73 meV/Å, so that row is no relaxed state. In the relaxed steps the other five stresses stay within 0.010 GPa of the unstrained cell's. The first step's rise in stress over its strain is 14.2 GPa, where the elastic tensor, calculated separately, gives 15.2 for a very small one. The work of a step is the mean of stress times volume at its two ends, times its logarithmic strain, summed over the components. Up to step 3 that comes to 16.6 meV per atom, against a rise in energy of 15.6.

The stress was at its highest in the last relaxed step, and the next step did not settle, so that stress, 1.53 GPa at a strain of 15.9%, is only a lower bound on this path's strength. By the last relaxed step a new bond has formed, Ag–O, from 3.32 Å at rest to 2.28, so the structure is rearranging and not only stretching. A contact that was no bond at rest counts as a new one once it comes from beyond 1.25 to within 1.15 times its atom's nearest distance at rest, or from beyond 1.5 to within 1.2, if it is then under 1 Å longer than the sum of the covalent radii.

### All the loads

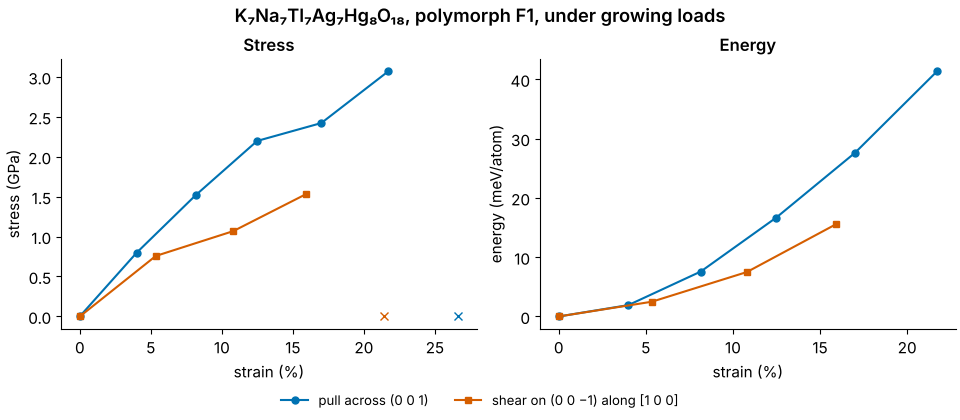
The stress (left) and the energy (right) of polymorph F1 along each load, with the other strains and the atoms relaxed at every step. A curve that ends without a peak gives only a lower bound on its strength. A cross at zero stress marks the strain of a further step, which isn't drawn since its atoms didn't settle.

In the pull across (0 0 1), the atoms were still moving when the last step stopped, with a force of 231 meV/Å. By then one Ag–O contact had come from 4.49 Å at rest to a bond's 2.17, so the structure may have been changing into another. In the shear on (0 0 −1) along [1 0 0], the atoms were still moving when the last step stopped, with a force of 73 meV/Å. By then one K–O contact had come from 3.84 Å at rest to a bond's 2.64, so the structure may have been changing into another. These strengths are for a perfect crystal at 0 K, with its symmetry kept, and along these loads alone. The weakest direction may be another, and vibrations and flaws would lower them all. Their ranges come from the steps' size alone, and leave out the k-mesh and the functional's error.

## Vibrations at the zone centre, in DFT: polymorph F1 of K7Na7Tl7Ag7Hg8O18

The state of this polymorph that was run is F1-1.

### The relaxed cell

Frequencies are curvatures of the energy at its minimum, and a low one moves a lot with a small error in the structure. So the cell and the atoms were relaxed again with the settings that give the forces: r²SCAN+rVV10 in our DFT code, with projector-augmented waves up to 500 eV and a mesh of 4×3×3 k-points through Γ. All the runs here are without spin polarisation or spin–orbit coupling. Our DFT code's steps follow, between which the energy can also shift slightly as the basis follows the cell. The aim was forces under 0.004 eV/Å and stresses under 0.01 GPa.

| Step | Energy above the lowest (meV/atom) | Largest force component (eV/Å) | Pressure (GPa) |
| --- | --- | --- | --- |
| 1 | 0.043 | 0.0332 | -0.048 |
| 2 | 0.006 | 0.0184 | -0.005 |
| 3 | 0.003 | 0.0085 | -0.001 |
| 4 | 0.000 | 0.0018 | -0.001 |

The volume went from 18.976 to 18.967 Å³ per atom. The total energy at rest is -5100.6479 eV per atom, which compares only with runs of the same build and settings. The space group is P1 and the point group 1. The gap on this mesh is 0.88 eV. The primitive cell that it returned, averaged over that symmetry, has these vectors, as rows in Å. They fix the Cartesian axes x, y and z of every tensor below:

```
 8.8506  -0.0002   0.0000
 1.3692  10.7586   0.0006
 1.5269   3.5655  10.7563
```

| Atom | Fractional coordinates in the primitive cell |
| --- | --- |
| O1 | 0.28198 0.83545 0.10286 |
| O2 | 0.12516 0.27239 0.77675 |
| O3 | 0.63639 0.72098 0.99160 |
| O4 | 0.50967 0.31715 0.59815 |
| O5 | 0.89229 0.25431 0.03858 |
| O6 | 0.49361 0.03655 0.86254 |
| O7 | 0.03360 0.52549 0.98246 |
| O8 | 0.07209 0.13142 0.53936 |
| O9 | 0.46122 0.21247 0.37933 |
| O10 | 0.93778 0.66891 0.25861 |
| O11 | 0.76569 0.98608 0.36021 |
| O12 | 0.95610 0.80857 0.81603 |
| O13 | 0.18816 0.27273 0.19386 |
| O14 | 0.30279 0.61684 0.68157 |
| O15 | 0.48919 0.08582 0.17882 |
| O16 | 0.24820 0.47565 0.40650 |
| O17 | 0.84841 0.94429 0.04443 |
| O18 | 0.81655 0.13931 0.73559 |
| Na1 | 0.74770 0.09598 0.15041 |
| Na2 | 0.93005 0.14119 0.90277 |
| Na3 | 0.20282 0.28126 0.38872 |
| Na4 | 0.74132 0.94057 0.86495 |
| Na5 | 0.88366 0.70756 0.03465 |
| Na6 | 0.16993 0.67479 0.83678 |
| Na7 | 0.27862 0.43554 0.62471 |
| K1 | 0.29367 0.71634 0.33599 |
| K2 | 0.19642 0.55984 0.15847 |
| K3 | 0.34149 0.12300 0.65307 |
| K4 | 0.28708 0.13383 0.01034 |
| K5 | 0.72825 0.16021 0.49771 |
| K6 | 0.56225 0.88009 0.11825 |
| K7 | 0.07077 0.05269 0.33817 |
| Ag1 | 0.77293 0.51032 0.29751 |
| Ag2 | 0.58545 0.52004 0.10774 |
| Ag3 | 0.50411 0.51245 0.77055 |
| Ag4 | 0.38424 0.79478 0.56549 |
| Ag5 | 0.82943 0.50994 0.68517 |
| Ag6 | 0.69118 0.36520 0.94241 |
| Ag7 | 0.99817 0.52842 0.45445 |
| Hg1 | 0.06560 0.89181 0.07326 |
| Hg2 | 0.01577 0.96529 0.67620 |
| Hg3 | 0.74643 0.63429 0.84956 |
| Hg4 | 0.67947 0.84648 0.62277 |
| Hg5 | 0.84396 0.82030 0.32134 |
| Hg6 | 0.03994 0.71529 0.58246 |
| Hg7 | 0.63000 0.61071 0.49855 |
| Hg8 | 0.06822 0.40568 0.87250 |
| Tl1 | 0.44062 0.29613 0.15915 |
| Tl2 | 0.95918 0.29119 0.62362 |
| Tl3 | 0.49663 0.41450 0.39382 |
| Tl4 | 0.94208 0.36302 0.16043 |
| Tl5 | 0.40676 0.83725 0.89072 |
| Tl6 | 0.47752 0.00533 0.38092 |
| Tl7 | 0.58577 0.23797 0.79023 |

### Displaced cells and force constants

Each atom that symmetry doesn't relate to an earlier one was moved by 0.015 Å, in as many directions as its site's symmetry needs, and in both senses unless symmetry turns one into the other. That takes 324 cells, where there would be 324 without symmetry. Our DFT code returned these energies in eV (at zero smearing) and forces along x, y and z in eV/Å, with the shifts in Å:

```
at rest; energy -275434.987627
O1 0.00054 0.00024 0.00035
O2 -0.00006 -0.00005 0.00000
O3 -0.00012 0.00059 0.00139
O4 0.00027 -0.00076 0.00120
O5 -0.00081 -0.00100 -0.00159
O6 0.00029 0.00065 0.00013
O7 0.00057 -0.00071 -0.00018
O8 0.00078 0.00065 -0.00052
O9 0.00022 -0.00052 -0.00011
O10 -0.00063 0.00120 -0.00075
O11 -0.00019 0.00052 0.00064
O12 -0.00129 -0.00085 0.00092
O13 0.00179 -0.00068 0.00040
O14 0.00006 -0.00005 0.00078
O15 0.00024 -0.00037 -0.00007
O16 -0.00039 -0.00115 0.00038
O17 -0.00114 0.00041 -0.00013
O18 -0.00040 -0.00055 0.00072
Na1 0.00067 -0.00038 -0.00017
Na2 0.00074 0.00002 0.00076
Na3 -0.00027 0.00029 -0.00005
Na4 -0.00009 -0.00027 0.00048
Na5 -0.00026 0.00016 -0.00147
Na6 -0.00041 0.00058 0.00031
Na7 -0.00001 0.00009 -0.00015
K1 0.00021 0.00006 0.00035
K2 0.00005 -0.00003 0.00010
K3 -0.00018 0.00021 0.00032
K4 -0.00066 0.00012 -0.00029
K5 -0.00019 0.00051 0.00002
K6 -0.00012 -0.00029 -0.00010
K7 0.00060 0.00015 -0.00062
Ag1 0.00049 -0.00071 -0.00107
Ag2 0.00058 0.00073 -0.00146
Ag3 0.00040 0.00075 -0.00040
Ag4 0.00033 -0.00004 0.00023
Ag5 0.00081 -0.00024 -0.00007
Ag6 0.00001 0.00035 0.00031
Ag7 -0.00007 -0.00028 0.00103
Hg1 0.00014 -0.00005 -0.00030
Hg2 0.00016 0.00000 -0.00017
Hg3 0.00129 -0.00132 -0.00012
Hg4 0.00120 -0.00072 -0.00004
Hg5 0.00026 -0.00102 -0.00019
Hg6 -0.00047 0.00017 0.00014
Hg7 -0.00060 0.00006 -0.00090
Hg8 -0.00087 0.00108 -0.00045
Tl1 -0.00153 0.00089 -0.00018
Tl2 -0.00044 0.00039 0.00019
Tl3 -0.00030 0.00182 -0.00052
Tl4 0.00000 0.00143 0.00107
Tl5 -0.00029 -0.00075 -0.00011
Tl6 -0.00105 -0.00022 0.00091
Tl7 0.00009 -0.00108 -0.00096

O1 moved by 0.01500 0.00000 0.00000; energy -275434.985527
O1 -0.27769 0.05744 -0.04241
O2 -0.00058 -0.00054 0.00062
O3 0.00434 -0.00254 -0.00288
O4 0.00050 -0.00035 0.00128
O5 -0.00026 -0.00411 -0.00084
O6 0.00402 0.00445 -0.00457
O7 0.00067 -0.00037 0.00051
O8 0.00046 0.00037 -0.00064
O9 0.00032 -0.00002 -0.00010
O10 0.00370 0.00547 -0.00782
O11 0.00109 -0.00083 -0.00159
O12 -0.00062 0.00061 0.00381
O13 0.00080 -0.00034 0.00050
O14 -0.00030 -0.00084 0.00054
O15 0.00228 0.00319 0.00067
O16 -0.00142 -0.00215 0.00042
O17 0.00783 -0.00197 -0.00113
O18 0.00083 -0.00118 0.00221
Na1 -0.00132 0.00208 0.00159
Na2 0.00084 0.00325 -0.00254
Na3 -0.00002 0.00021 0.00009
Na4 -0.00312 -0.00152 -0.00180
Na5 -0.00252 -0.00344 -0.00207
Na6 0.00049 0.00057 -0.00046
Na7 0.00015 0.00014 -0.00029
K1 0.00140 0.00068 0.00343
K2 0.00281 -0.00024 0.00018
K3 0.00029 -0.00037 0.00074
K4 0.00217 -0.00205 0.00044
K5 -0.00044 0.00059 0.00029
K6 0.01333 0.00169 0.00264
K7 0.00152 0.00061 0.00009
Ag1 -0.00073 -0.00197 -0.00073
Ag2 0.00005 0.00179 -0.00205
Ag3 0.00029 0.00090 -0.00044
Ag4 0.00041 0.00034 0.00049
Ag5 0.00077 -0.00009 0.00005
Ag6 -0.00077 0.00068 -0.00016
Ag7 0.00085 -0.00065 0.00222
Hg1 0.24149 -0.06353 0.04028
Hg2 0.00078 0.00032 -0.00115
Hg3 0.00045 -0.00053 0.00088
Hg4 0.00138 -0.00068 0.00040
Hg5 0.00043 0.00061 0.00375
Hg6 -0.00037 -0.00003 -0.00010
Hg7 -0.00056 0.00005 -0.00078
Hg8 -0.00064 0.00146 -0.00090
Tl1 -0.00075 0.00003 -0.00002
Tl2 -0.00040 0.00040 -0.00023
Tl3 -0.00044 0.00185 -0.00059
Tl4 0.00081 0.00194 0.00122
Tl5 -0.00067 0.00190 0.00728
Tl6 -0.00227 -0.00074 0.00021
Tl7 -0.00167 -0.00256 -0.00054

O1 moved by -0.01500 0.00000 0.00000; energy -275434.985424
O1 0.29613 -0.06317 0.04707
O2 0.00048 0.00044 -0.00063
O3 -0.00456 0.00362 0.00555
O4 0.00005 -0.00118 0.00112
O5 -0.00136 0.00217 -0.00234
O6 -0.00351 -0.00319 0.00477
O7 0.00049 -0.00105 -0.00086
O8 0.00110 0.00093 -0.00041
O9 0.00011 -0.00102 -0.00012
O10 -0.00497 -0.00317 0.00640
O11 -0.00149 0.00188 0.00292
O12 -0.00198 -0.00235 -0.00203
O13 0.00279 -0.00102 0.00030
O14 0.00043 0.00074 0.00103
O15 -0.00186 -0.00389 -0.00078
O16 0.00065 -0.00011 0.00032
O17 -0.01083 0.00309 0.00073
O18 -0.00163 0.00009 -0.00081
Na1 0.00267 -0.00291 -0.00196
Na2 0.00063 -0.00327 0.00410
Na3 -0.00053 0.00037 -0.00018
Na4 0.00299 0.00100 0.00283
Na5 0.00200 0.00382 -0.00087
Na6 -0.00134 0.00060 0.00108
Na7 -0.00018 0.00003 -0.00001
K1 -0.00104 -0.00056 -0.00284
K2 -0.00273 0.00010 0.00005
K3 -0.00065 0.00080 -0.00011
K4 -0.00349 0.00236 -0.00104
K5 0.00006 0.00043 -0.00025
K6 -0.01201 -0.00197 -0.00275
K7 -0.00034 -0.00030 -0.00133
Ag1 0.00172 0.00057 -0.00140
Ag2 0.00111 -0.00031 -0.00087
Ag3 0.00051 0.00061 -0.00035
Ag4 0.00025 -0.00043 -0.00004
Ag5 0.00086 -0.00040 -0.00019
Ag6 0.00081 0.00001 0.00077
Ag7 -0.00102 0.00010 -0.00017
Hg1 -0.25938 0.06908 -0.04452
Hg2 -0.00046 -0.00033 0.00083
Hg3 0.00214 -0.00211 -0.00109
Hg4 0.00101 -0.00075 -0.00049
Hg5 0.00006 -0.00264 -0.00421
Hg6 -0.00058 0.00038 0.00039
Hg7 -0.00063 0.00008 -0.00102
Hg8 -0.00110 0.00069 0.00000
Tl1 -0.00229 0.00174 -0.00034
Tl2 -0.00050 0.00037 0.00062
Tl3 -0.00014 0.00178 -0.00044
Tl4 -0.00082 0.00092 0.00090
Tl5 0.00029 -0.00339 -0.00755
Tl6 0.00017 0.00029 0.00160
Tl7 0.00188 0.00041 -0.00139

O1 moved by 0.00189 0.01488 0.00000; energy -275434.987429
O1 0.02346 -0.02971 0.00864
O2 -0.00056 0.00065 -0.00093
O3 -0.00173 0.00040 0.00155
O4 -0.00002 -0.00056 0.00061
O5 -0.00122 0.00034 -0.00163
O6 0.00140 -0.00303 -0.00555
O7 0.00145 0.00039 0.00047
O8 0.00084 0.00082 -0.00018
O9 0.00029 0.00066 0.00012
O10 0.00117 -0.00053 -0.00032
O11 -0.00015 0.00036 0.00183
O12 -0.00131 -0.00147 0.00005
O13 0.00155 0.00218 0.00088
O14 0.00036 0.00054 0.00087
O15 0.00321 0.00406 0.00209
O16 -0.00090 -0.00070 -0.00134
O17 -0.00527 -0.00965 -0.00032
O18 -0.00013 -0.00037 0.00008
Na1 0.00061 -0.00125 -0.00042
Na2 0.00118 -0.00079 0.00154
Na3 -0.00030 -0.00022 0.00013
Na4 0.00045 0.00035 0.00171
Na5 -0.00054 0.00177 -0.00145
Na6 -0.00103 0.00025 -0.00017
Na7 -0.00005 -0.00003 0.00007
K1 0.00016 0.00274 -0.00429
K2 -0.00095 -0.00053 0.00033
K3 -0.00024 0.00079 0.00027
K4 -0.00033 -0.00286 0.00170
K5 -0.00018 0.00045 -0.00001
K6 0.00274 0.00251 0.00058
K7 0.00157 -0.00133 -0.00240
Ag1 0.00056 -0.00076 -0.00106
Ag2 0.00070 0.00032 -0.00140
Ag3 0.00050 0.00045 -0.00038
Ag4 0.00030 -0.00022 -0.00005
Ag5 0.00086 -0.00031 -0.00011
Ag6 0.00024 0.00011 0.00033
Ag7 -0.00061 -0.00023 0.00124
Hg1 -0.02621 0.02976 -0.00659
Hg2 -0.00007 0.00021 -0.00005
Hg3 0.00154 -0.00166 -0.00037
Hg4 0.00090 -0.00054 -0.00023
Hg5 0.00001 -0.00027 -0.00132
Hg6 -0.00061 0.00025 0.00032
Hg7 -0.00057 0.00005 -0.00097
Hg8 -0.00076 0.00003 -0.00059
Tl1 -0.00155 -0.00155 0.00001
Tl2 -0.00038 0.00021 0.00065
Tl3 0.00026 0.00116 -0.00024
Tl4 -0.00016 0.00056 0.00090
Tl5 0.00121 0.00906 0.00739
Tl6 -0.00151 -0.00075 -0.00132
Tl7 -0.00017 -0.00207 -0.00068

O1 moved by -0.00189 -0.01488 0.00000; energy -275434.987417
O1 -0.02361 0.03095 -0.00809
O2 0.00043 -0.00075 0.00091
O3 0.00148 0.00082 0.00122
O4 0.00057 -0.00096 0.00179
O5 -0.00041 -0.00236 -0.00155
O6 -0.00078 0.00432 0.00579
O7 -0.00033 -0.00183 -0.00085
O8 0.00071 0.00048 -0.00086
O9 0.00015 -0.00170 -0.00034
O10 -0.00245 0.00296 -0.00118
O11 -0.00022 0.00066 -0.00055
O12 -0.00127 -0.00023 0.00180
O13 0.00203 -0.00354 -0.00007
O14 -0.00023 -0.00064 0.00070
O15 -0.00268 -0.00480 -0.00220
O16 0.00013 -0.00158 0.00213
O17 0.00279 0.01044 0.00000
O18 -0.00066 -0.00075 0.00136
Na1 0.00073 0.00051 0.00010
Na2 0.00032 0.00085 -0.00005
Na3 -0.00025 0.00080 -0.00024
Na4 -0.00063 -0.00090 -0.00078
Na5 0.00004 -0.00148 -0.00148
Na6 0.00020 0.00092 0.00081
Na7 0.00003 0.00020 -0.00037
K1 0.00025 -0.00255 0.00491
K2 0.00093 0.00018 -0.00007
K3 -0.00012 -0.00036 0.00037
K4 -0.00099 0.00331 -0.00233
K5 -0.00020 0.00057 0.00005
K6 -0.00296 -0.00312 -0.00078
K7 -0.00034 0.00161 0.00112
Ag1 0.00041 -0.00066 -0.00108
Ag2 0.00046 0.00114 -0.00151
Ag3 0.00030 0.00106 -0.00041
Ag4 0.00036 0.00015 0.00050
Ag5 0.00076 -0.00018 -0.00002
Ag6 -0.00021 0.00058 0.00028
Ag7 0.00047 -0.00033 0.00081
Hg1 0.02792 -0.03063 0.00634
Hg2 0.00040 -0.00021 -0.00029
Hg3 0.00105 -0.00100 0.00013
Hg4 0.00149 -0.00088 0.00015
Hg5 0.00052 -0.00177 0.00095
Hg6 -0.00033 0.00010 -0.00003
Hg7 -0.00062 0.00008 -0.00083
Hg8 -0.00097 0.00213 -0.00030
Tl1 -0.00152 0.00332 -0.00038
Tl2 -0.00050 0.00057 -0.00027
Tl3 -0.00086 0.00248 -0.00080
Tl4 0.00020 0.00231 0.00124
Tl5 -0.00173 -0.01052 -0.00765
Tl6 -0.00061 0.00031 0.00313
Tl7 0.00034 -0.00007 -0.00125

O1 moved by 0.00200 0.00468 0.01411; energy -275434.987073
O1 -0.06178 0.01003 -0.07363
O2 0.00003 -0.00025 -0.00016
O3 -0.00226 0.00169 -0.00229
O4 0.00047 -0.00135 0.00299
O5 -0.00117 -0.00105 -0.00223
O6 -0.00355 -0.00752 0.00006
O7 0.00051 -0.00036 -0.00102
O8 0.00073 0.00066 0.00045
O9 0.00034 0.00024 -0.00007
O10 -0.00322 0.00094 0.00002
O11 -0.00004 0.00032 0.00232
O12 -0.00125 -0.00097 0.00089
O13 0.00180 0.00022 0.00014
O14 0.00070 0.00143 0.00200
O15 0.00284 0.00326 0.00079
O16 -0.00097 -0.00576 0.00200
O17 -0.00148 -0.00319 -0.01141
O18 -0.00119 -0.00122 0.00107
Na1 0.00046 -0.00033 0.00014
Na2 0.00095 -0.00002 0.00087
Na3 -0.00015 0.00038 -0.00032
Na4 0.00082 -0.00001 0.00108
Na5 -0.00010 0.00045 -0.00099
Na6 -0.00176 -0.00010 0.00052
Na7 -0.00010 0.00019 -0.00088
K1 0.00456 -0.00080 0.02459
K2 0.00098 0.00242 0.00217
K3 -0.00060 0.00128 -0.00081
K4 -0.00073 -0.00106 0.00353
K5 -0.00021 0.00072 -0.00042
K6 0.00118 0.00085 0.00272
K7 0.00198 -0.00220 -0.00239
Ag1 0.00062 -0.00026 -0.00088
Ag2 0.00026 0.00005 -0.00105
Ag3 0.00055 0.00074 -0.00056
Ag4 0.00036 -0.00051 -0.00031
Ag5 0.00092 -0.00038 -0.00045
Ag6 0.00007 0.00040 0.00068
Ag7 0.00080 -0.00037 0.00018
Hg1 0.06051 -0.00914 0.03207
Hg2 0.00007 0.00044 -0.00052
Hg3 0.00173 -0.00228 0.00008
Hg4 0.00052 -0.00048 -0.00039
Hg5 0.00079 -0.00236 -0.00100
Hg6 -0.00082 0.00009 0.00064
Hg7 -0.00044 -0.00018 -0.00110
Hg8 -0.00090 0.00079 -0.00020
Tl1 -0.00163 -0.00046 0.00033
Tl2 -0.00010 0.00095 -0.00020
Tl3 -0.00169 0.00291 -0.00119
Tl4 0.00032 0.00128 0.00156
Tl5 0.00112 0.00954 0.02382
Tl6 -0.00201 -0.00074 -0.00085
Tl7 0.00112 0.00109 -0.00240

O1 moved by -0.00200 -0.00468 -0.01411; energy -275434.987062
O1 0.06128 -0.00877 0.07365
O2 -0.00015 0.00013 0.00017
O3 0.00200 -0.00046 0.00514
O4 0.00009 -0.00018 -0.00059
O5 -0.00044 -0.00098 -0.00093
O6 0.00414 0.00886 0.00025
O7 0.00064 -0.00105 0.00067
O8 0.00082 0.00064 -0.00149
O9 0.00009 -0.00127 -0.00017
O10 0.00199 0.00148 -0.00161
O11 -0.00034 0.00070 -0.00107
O12 -0.00132 -0.00072 0.00100
O13 0.00178 -0.00157 0.00065
O14 -0.00058 -0.00156 -0.00042
O15 -0.00234 -0.00401 -0.00096
O16 0.00017 0.00340 -0.00124
O17 -0.00091 0.00407 0.01121
O18 0.00039 0.00010 0.00039
Na1 0.00087 -0.00041 -0.00044
Na2 0.00053 0.00010 0.00061
Na3 -0.00040 0.00020 0.00024
Na4 -0.00102 -0.00056 -0.00016
Na5 -0.00044 -0.00018 -0.00196
Na6 0.00093 0.00126 0.00008
Na7 0.00008 0.00000 0.00057
K1 -0.00389 0.00055 -0.02230
K2 -0.00088 -0.00252 -0.00193
K3 0.00024 -0.00086 0.00144
K4 -0.00059 0.00134 -0.00410
K5 -0.00017 0.00030 0.00046
K6 -0.00134 -0.00141 -0.00291
K7 -0.00075 0.00246 0.00114
Ag1 0.00034 -0.00116 -0.00125
Ag2 0.00091 0.00141 -0.00186
Ag3 0.00024 0.00078 -0.00023
Ag4 0.00030 0.00044 0.00077
Ag5 0.00071 -0.00010 0.00032
Ag6 -0.00005 0.00030 -0.00008
Ag7 -0.00092 -0.00018 0.00189
Hg1 -0.05944 0.00908 -0.03195
Hg2 0.00026 -0.00044 0.00017
Hg3 0.00084 -0.00037 -0.00034
Hg4 0.00187 -0.00096 0.00032
Hg5 -0.00025 0.00035 0.00066
Hg6 -0.00012 0.00024 -0.00037
Hg7 -0.00075 0.00032 -0.00069
Hg8 -0.00083 0.00138 -0.00071
Tl1 -0.00141 0.00223 -0.00069
Tl2 -0.00078 -0.00017 0.00057
Tl3 0.00108 0.00074 0.00015
Tl4 -0.00031 0.00159 0.00058
Tl5 -0.00111 -0.01159 -0.02578
Tl6 -0.00011 0.00028 0.00270
Tl7 -0.00094 -0.00322 0.00047

O2 moved by 0.01500 0.00000 0.00000; energy -275434.987117
O1 0.00001 -0.00019 0.00067
O2 -0.06770 0.00756 -0.00001
O3 0.00049 -0.00020 0.00137
O4 0.00640 -0.00077 -0.00210
O5 -0.00088 -0.00261 -0.00386
O6 0.00416 -0.00133 0.00034
O7 -0.00732 0.00554 0.00584
O8 -0.00183 0.00340 -0.00165
O9 0.00047 -0.00068 -0.00061
O10 -0.00097 0.00062 0.00007
O11 0.00004 0.00042 0.00065
O12 -0.00091 -0.00004 -0.00002
O13 0.00183 -0.00014 0.00138
O14 0.00123 0.00254 -0.00062
O15 0.00119 -0.00021 0.00116
O16 -0.00204 -0.00072 -0.00077
O17 -0.00123 0.00113 -0.00094
O18 0.00772 0.00107 0.00066
Na1 0.00035 -0.00038 -0.00001
Na2 0.01136 0.00380 -0.00410
Na3 0.00072 0.00017 0.00000
Na4 -0.00069 -0.00071 0.00097
Na5 -0.00003 -0.00024 -0.00158
Na6 -0.00050 -0.00005 0.00066
Na7 0.00416 -0.00014 -0.00044
K1 0.00018 -0.00003 0.00028
K2 -0.00003 -0.00019 -0.00032
K3 0.00055 0.00287 0.00222
K4 -0.00086 0.00067 -0.00376
K5 -0.00162 -0.00024 -0.00047
K6 -0.00056 0.00003 -0.00041
K7 0.00081 0.00008 -0.00110
Ag1 0.00013 -0.00059 -0.00154
Ag2 0.00041 0.00083 -0.00159
Ag3 0.00004 0.00064 -0.00083
Ag4 -0.00006 -0.00063 0.00084
Ag5 0.00264 -0.00187 0.00172
Ag6 -0.00026 0.00010 -0.00032
Ag7 0.00210 0.00097 -0.00008
Hg1 0.00145 -0.00028 -0.00021
Hg2 0.00019 -0.00132 0.00035
Hg3 0.00190 -0.00126 0.00035
Hg4 0.00130 -0.00085 0.00003
Hg5 0.00020 -0.00049 -0.00020
Hg6 -0.00011 -0.00024 0.00046
Hg7 -0.00050 -0.00038 -0.00028
Hg8 0.02045 -0.01836 -0.01288
Tl1 -0.00202 0.00037 -0.00044
Tl2 0.02513 -0.00267 0.02030
Tl3 -0.00073 0.00154 0.00129
Tl4 0.00165 0.00222 0.00003
Tl5 -0.00041 0.00064 -0.00056
Tl6 -0.00105 0.00003 0.00037
Tl7 -0.00696 0.00059 -0.00030

O2 moved by -0.01500 0.00000 0.00000; energy -275434.987113
O1 0.00106 0.00067 0.00004
O2 0.06875 -0.00631 0.00177
O3 -0.00074 0.00138 0.00141
O4 -0.00582 -0.00075 0.00445
O5 -0.00064 0.00064 0.00065
O6 -0.00356 0.00261 -0.00008
O7 0.00853 -0.00679 -0.00605
O8 0.00340 -0.00216 0.00060
O9 -0.00004 -0.00036 0.00038
O10 -0.00030 0.00177 -0.00157
O11 -0.00041 0.00061 0.00062
O12 -0.00168 -0.00169 0.00188
O13 0.00173 -0.00121 -0.00058
O14 -0.00112 -0.00265 0.00219
O15 -0.00070 -0.00054 -0.00129
O16 0.00127 -0.00157 0.00154
O17 -0.00104 -0.00031 0.00069
O18 -0.00861 -0.00226 0.00073
Na1 0.00099 -0.00039 -0.00033
Na2 -0.01046 -0.00415 0.00614
Na3 -0.00127 0.00041 -0.00008
Na4 0.00052 0.00017 -0.00002
Na5 -0.00050 0.00057 -0.00136
Na6 -0.00032 0.00124 -0.00005
Na7 -0.00397 0.00055 -0.00015
K1 0.00024 0.00015 0.00043
K2 0.00015 0.00013 0.00054
K3 -0.00085 -0.00253 -0.00163
K4 -0.00040 -0.00045 0.00324
K5 0.00124 0.00127 0.00052
K6 0.00031 -0.00062 0.00020
K7 0.00040 0.00022 -0.00013
Ag1 0.00084 -0.00082 -0.00059
Ag2 0.00076 0.00064 -0.00132
Ag3 0.00075 0.00085 0.00004
Ag4 0.00072 0.00054 -0.00039
Ag5 -0.00103 0.00142 -0.00186
Ag6 0.00027 0.00060 0.00092
Ag7 -0.00225 -0.00153 0.00213
Hg1 -0.00118 0.00017 -0.00038
Hg2 0.00014 0.00133 -0.00070
Hg3 0.00069 -0.00138 -0.00059
Hg4 0.00110 -0.00058 -0.00011
Hg5 0.00032 -0.00156 -0.00019
Hg6 -0.00083 0.00059 -0.00017
Hg7 -0.00069 0.00050 -0.00151
Hg8 -0.02199 0.01961 0.01142
Tl1 -0.00103 0.00140 0.00007
Tl2 -0.02716 0.00318 -0.02143
Tl3 0.00015 0.00209 -0.00231
Tl4 -0.00163 0.00065 0.00213
Tl5 -0.00016 -0.00212 0.00032
Tl6 -0.00105 -0.00047 0.00146
Tl7 0.00708 -0.00273 -0.00163

O2 moved by 0.00189 0.01488 0.00000; energy -275434.986485
O1 -0.00001 0.00095 0.00001
O2 -0.00121 -0.15467 -0.06235
O3 -0.00126 0.00268 0.00176
O4 -0.00005 -0.00339 0.00251
O5 -0.00621 -0.00587 0.00256
O6 -0.00213 0.00171 -0.00144
O7 -0.00564 -0.00780 -0.00109
O8 0.00387 0.00278 0.00305
O9 0.00003 -0.00057 0.00156
O10 -0.00033 0.00206 -0.00091
O11 -0.00021 0.00055 0.00077
O12 -0.00068 0.00141 -0.00051
O13 0.00334 -0.00178 0.00158
O14 0.00268 0.00322 -0.00190
O15 -0.00010 -0.00110 -0.00053
O16 -0.00120 -0.00143 0.00079
O17 -0.00056 0.00092 -0.00188
O18 0.00815 -0.00049 0.00299
Na1 0.00076 0.00039 0.00019
Na2 0.00302 0.00586 0.00028
Na3 -0.00022 0.00066 -0.00174
Na4 -0.00062 -0.00132 0.00099
Na5 0.00028 -0.00204 -0.00144
Na6 -0.00122 -0.00168 0.00128
Na7 0.00346 0.00707 -0.00318
K1 0.00037 -0.00021 0.00075
K2 -0.00092 -0.00100 -0.00084
K3 0.00169 0.00181 -0.00115
K4 0.00112 0.00263 0.00258
K5 -0.00062 0.00014 -0.00128
K6 0.00000 -0.00047 0.00033
K7 0.00040 0.00034 -0.00139
Ag1 0.00062 -0.00169 -0.00139
Ag2 0.00072 0.00037 -0.00142
Ag3 0.00064 0.00178 -0.00081
Ag4 0.00002 -0.00089 0.00084
Ag5 -0.00144 0.00145 -0.00023
Ag6 0.00046 0.00009 0.00144
Ag7 0.00073 0.00013 0.00000
Hg1 0.00029 -0.00075 0.00060
Hg2 -0.00044 -0.00439 0.00118
Hg3 0.00088 -0.00232 0.00002
Hg4 0.00121 -0.00069 -0.00003
Hg5 0.00023 -0.00090 0.00029
Hg6 -0.00032 -0.00040 0.00036
Hg7 -0.00067 0.00088 -0.00126
Hg8 0.00325 0.14249 0.06905
Tl1 -0.00216 0.00146 -0.00080
Tl2 -0.00761 0.00683 -0.00820
Tl3 -0.00028 0.00250 -0.00196
Tl4 0.00027 0.00295 -0.00184
Tl5 0.00036 -0.00285 0.00051
Tl6 -0.00152 -0.00043 0.00069
Tl7 -0.00123 0.00304 0.00063

O2 moved by -0.00189 -0.01488 0.00000; energy -275434.986526
O1 0.00110 -0.00047 0.00070
O2 0.00220 0.14633 0.05662
O3 0.00101 -0.00149 0.00105
O4 0.00058 0.00188 -0.00011
O5 0.00456 0.00380 -0.00570
O6 0.00273 -0.00038 0.00170
O7 0.00661 0.00658 0.00122
O8 -0.00237 -0.00153 -0.00418
O9 0.00041 -0.00047 -0.00179
O10 -0.00095 0.00033 -0.00057
O11 -0.00017 0.00048 0.00051
O12 -0.00192 -0.00313 0.00233
O13 0.00025 0.00041 -0.00076
O14 -0.00252 -0.00330 0.00342
O15 0.00058 0.00034 0.00039
O16 0.00042 -0.00087 -0.00001
O17 -0.00172 -0.00009 0.00164
O18 -0.00907 -0.00059 -0.00158
Na1 0.00058 -0.00116 -0.00052
Na2 -0.00187 -0.00595 0.00147
Na3 -0.00032 -0.00009 0.00165
Na4 0.00046 0.00077 -0.00003
Na5 -0.00078 0.00233 -0.00150
Na6 0.00037 0.00282 -0.00064
Na7 -0.00325 -0.00671 0.00258
K1 0.00005 0.00034 -0.00005
K2 0.00102 0.00093 0.00102
K3 -0.00193 -0.00160 0.00168
K4 -0.00243 -0.00242 -0.00312
K5 0.00023 0.00086 0.00132
K6 -0.00025 -0.00011 -0.00054
K7 0.00080 -0.00004 0.00015
Ag1 0.00035 0.00028 -0.00075
Ag2 0.00045 0.00110 -0.00151
Ag3 0.00017 -0.00026 0.00002
Ag4 0.00064 0.00080 -0.00038
Ag5 0.00310 -0.00194 0.00013
Ag6 -0.00046 0.00061 -0.00083
Ag7 -0.00086 -0.00067 0.00204
Hg1 -0.00001 0.00064 -0.00121
Hg2 0.00079 0.00443 -0.00151
Hg3 0.00170 -0.00031 -0.00024
Hg4 0.00119 -0.00074 -0.00005
Hg5 0.00029 -0.00114 -0.00069
Hg6 -0.00061 0.00074 -0.00008
Hg7 -0.00051 -0.00076 -0.00051
Hg8 -0.00592 -0.13189 -0.06450
Tl1 -0.00090 0.00032 0.00044
Tl2 0.00678 -0.00625 0.00865
Tl3 -0.00032 0.00113 0.00093
Tl4 -0.00020 -0.00002 0.00388
Tl5 -0.00095 0.00136 -0.00074
Tl6 -0.00058 -0.00001 0.00114
Tl7 0.00143 -0.00522 -0.00255

O2 moved by 0.00200 0.00468 0.01411; energy -275434.986576
O1 0.00090 -0.00053 0.00034
O2 -0.00660 -0.10620 -0.11331
O3 -0.00055 0.00117 0.00182
O4 -0.00131 -0.00195 0.00156
O5 -0.01115 0.00081 0.00931
O6 0.00144 0.00034 -0.00237
O7 -0.00580 0.00123 -0.00521
O8 0.00216 0.00504 0.00169
O9 0.00018 -0.00024 0.00208
O10 -0.00108 0.00048 0.00204
O11 -0.00040 0.00042 0.00143
O12 -0.00062 0.00122 -0.00186
O13 0.00347 -0.00058 0.00296
O14 0.00188 0.00170 -0.00280
O15 0.00115 -0.00045 0.00202
O16 -0.00162 -0.00146 0.00293
O17 -0.00150 -0.00061 -0.00010
O18 0.00591 0.00127 -0.00431
Na1 0.00136 0.00025 -0.00070
Na2 -0.00104 0.00125 0.00794
Na3 0.00003 0.00004 -0.00234
Na4 -0.00029 -0.00071 0.00144
Na5 0.00068 -0.00145 -0.00161
Na6 -0.00139 -0.00158 0.00186
Na7 -0.00124 0.00111 0.00567
K1 0.00020 0.00026 -0.00023
K2 -0.00099 -0.00083 -0.00142
K3 0.00067 0.00090 0.00262
K4 -0.00281 0.00185 -0.00074
K5 -0.00149 -0.00094 -0.00158
K6 -0.00033 0.00012 -0.00028
K7 0.00048 0.00021 -0.00234
Ag1 0.00062 -0.00169 -0.00234
Ag2 0.00047 0.00047 -0.00198
Ag3 0.00117 0.00132 -0.00047
Ag4 -0.00011 -0.00069 0.00095
Ag5 0.00096 0.00044 0.00170
Ag6 0.00216 -0.00095 0.00216
Ag7 0.00250 0.00142 -0.00050
Hg1 0.00025 0.00037 -0.00066
Hg2 -0.00090 -0.00401 0.00245
Hg3 0.00148 -0.00177 0.00044
Hg4 0.00147 -0.00075 0.00007
Hg5 0.00034 -0.00002 -0.00068
Hg6 -0.00047 -0.00027 0.00072
Hg7 -0.00045 0.00053 -0.00066
Hg8 0.00493 0.10329 0.07404
Tl1 -0.00290 0.00066 -0.00135
Tl2 0.01203 -0.00258 0.02323
Tl3 0.00033 0.00184 -0.00270
Tl4 -0.00037 0.00039 -0.00392
Tl5 -0.00033 -0.00091 0.00064
Tl6 -0.00118 -0.00038 -0.00074
Tl7 -0.00233 0.00117 0.00312

O2 moved by -0.00200 -0.00468 -0.01411; energy -275434.986592
O1 0.00017 0.00100 0.00036
O2 0.00897 0.09966 0.11184
O3 0.00029 0.00003 0.00097
O4 0.00183 0.00044 0.00086
O5 0.00950 -0.00282 -0.01246
O6 -0.00088 0.00099 0.00262
O7 0.00685 -0.00221 0.00499
O8 -0.00068 -0.00384 -0.00283
O9 0.00025 -0.00079 -0.00232
O10 -0.00019 0.00193 -0.00357
O11 0.00002 0.00061 -0.00015
O12 -0.00198 -0.00293 0.00371
O13 0.00010 -0.00077 -0.00216
O14 -0.00176 -0.00183 0.00437
O15 -0.00066 -0.00030 -0.00215
O16 0.00083 -0.00082 -0.00217
O17 -0.00077 0.00145 -0.00017
O18 -0.00678 -0.00238 0.00582
Na1 -0.00003 -0.00103 0.00038
Na2 0.00241 -0.00130 -0.00640
Na3 -0.00057 0.00054 0.00226
Na4 0.00012 0.00016 -0.00049
Na5 -0.00120 0.00176 -0.00133
Na6 0.00055 0.00274 -0.00124
Na7 0.00135 -0.00080 -0.00611
K1 0.00022 -0.00014 0.00093
K2 0.00110 0.00077 0.00162
K3 -0.00092 -0.00066 -0.00211
K4 0.00159 -0.00165 0.00036
K5 0.00111 0.00196 0.00163
K6 0.00008 -0.00070 0.00008
K7 0.00073 0.00009 0.00111
Ag1 0.00036 0.00028 0.00023
Ag2 0.00070 0.00099 -0.00094
Ag3 -0.00037 0.00019 -0.00032
Ag4 0.00077 0.00060 -0.00050
Ag5 0.00069 -0.00093 -0.00182
Ag6 -0.00216 0.00166 -0.00155
Ag7 -0.00266 -0.00193 0.00253
Hg1 0.00003 -0.00048 0.00007
Hg2 0.00124 0.00404 -0.00283
Hg3 0.00112 -0.00088 -0.00066
Hg4 0.00093 -0.00067 -0.00015
Hg5 0.00018 -0.00203 0.00029
Hg6 -0.00047 0.00062 -0.00044
Hg7 -0.00073 -0.00043 -0.00113
Hg8 -0.00744 -0.09463 -0.07193
Tl1 -0.00016 0.00112 0.00099
Tl2 -0.01457 0.00304 -0.02442
Tl3 -0.00093 0.00180 0.00167
Tl4 0.00042 0.00251 0.00600
Tl5 -0.00024 -0.00060 -0.00087
Tl6 -0.00093 -0.00006 0.00257
Tl7 0.00254 -0.00333 -0.00506

O3 moved by 0.01500 0.00000 0.00000; energy -275434.987028
O1 0.00496 -0.00193 -0.00181
O2 0.00055 -0.00127 -0.00013
O3 -0.08002 0.00325 0.01228
O4 -0.00029 -0.00125 0.00098
O5 -0.00119 -0.00130 -0.00191
O6 -0.00698 -0.00829 0.00129
O7 0.00239 -0.00342 -0.00141
O8 0.00098 0.00144 -0.00093
O9 0.00030 -0.00090 -0.00074
O10 0.00061 0.00186 0.00080
O11 -0.00072 0.00103 0.00090
O12 0.00591 0.00183 -0.00689
O13 0.00391 -0.00111 0.00023
O14 0.00059 0.00113 0.00103
O15 0.00044 0.00006 -0.00069
O16 -0.00013 -0.00103 0.00048
O17 0.00418 0.00451 0.00156
O18 -0.00089 -0.00041 0.00061
Na1 0.00115 -0.00044 -0.00028
Na2 0.00035 0.00017 0.00081
Na3 -0.00063 0.00042 -0.00013
Na4 0.00267 -0.00306 0.00243
Na5 0.02914 0.00091 0.00447
Na6 -0.00219 -0.00128 0.00074
Na7 -0.00017 0.00019 -0.00013
K1 -0.00003 -0.00017 0.00110
K2 -0.00156 -0.00049 0.00065
K3 -0.00016 0.00173 -0.00152
K4 -0.00091 0.00123 0.00000
K5 0.00010 0.00061 -0.00017
K6 0.00229 -0.00466 -0.00281
K7 0.00039 0.00039 -0.00047
Ag1 0.00064 -0.00054 -0.00159
Ag2 0.01021 0.01237 -0.00989
Ag3 0.00181 0.00170 -0.00007
Ag4 0.00021 -0.00083 -0.00040
Ag5 0.00024 0.00143 0.00127
Ag6 0.00019 0.00032 0.00039
Ag7 -0.00045 -0.00042 0.00063
Hg1 -0.00592 0.00054 -0.00107
Hg2 0.00069 -0.00159 0.00151
Hg3 0.00942 -0.01228 -0.00837
Hg4 0.00131 -0.00062 -0.00024
Hg5 0.00036 -0.00201 -0.00080
Hg6 -0.00107 0.00053 0.00044
Hg7 -0.00082 0.00058 -0.00144
Hg8 -0.00121 0.00238 0.00018
Tl1 -0.00323 0.00192 -0.00061
Tl2 -0.00064 0.00083 -0.00016
Tl3 -0.00023 0.00270 -0.00137
Tl4 -0.00009 0.00195 0.00147
Tl5 0.02297 0.00000 0.00978
Tl6 -0.00086 -0.00003 0.00144
Tl7 0.00141 0.00134 -0.00144

O3 moved by -0.01500 0.00000 0.00000; energy -275434.987040
O1 -0.00394 0.00244 0.00254
O2 -0.00068 0.00119 0.00013
O3 0.07808 -0.00262 -0.00911
O4 0.00085 -0.00027 0.00139
O5 -0.00043 -0.00069 -0.00127
O6 0.00766 0.00968 -0.00103
O7 -0.00121 0.00192 0.00103
O8 0.00057 -0.00011 -0.00015
O9 0.00014 -0.00012 0.00050
O10 -0.00187 0.00053 -0.00225
O11 0.00034 0.00000 0.00039
O12 -0.00845 -0.00352 0.00862
O13 -0.00032 -0.00024 0.00057
O14 -0.00048 -0.00125 0.00053
O15 0.00005 -0.00084 0.00056
O16 -0.00064 -0.00127 0.00029
O17 -0.00649 -0.00366 -0.00181
O18 0.00009 -0.00068 0.00083
Na1 0.00020 -0.00033 -0.00005
Na2 0.00114 -0.00015 0.00071
Na3 0.00008 0.00017 0.00005
Na4 -0.00277 0.00261 -0.00154
Na5 -0.02693 -0.00061 -0.00680
Na6 0.00135 0.00247 -0.00013
Na7 0.00015 -0.00002 -0.00017
K1 0.00046 0.00030 -0.00040
K2 0.00167 0.00044 -0.00045
K3 -0.00022 -0.00132 0.00218
K4 -0.00043 -0.00101 -0.00058
K5 -0.00048 0.00040 0.00022
K6 -0.00248 0.00401 0.00255
K7 0.00081 -0.00009 -0.00077
Ag1 0.00033 -0.00087 -0.00057
Ag2 -0.00875 -0.01089 0.00698
Ag3 -0.00100 -0.00018 -0.00073
Ag4 0.00045 0.00076 0.00088
Ag5 0.00134 -0.00198 -0.00146
Ag6 -0.00017 0.00038 0.00023
Ag7 0.00031 -0.00012 0.00143
Hg1 0.00622 -0.00065 0.00047
Hg2 -0.00033 0.00157 -0.00182
Hg3 -0.00692 0.00964 0.00818
Hg4 0.00108 -0.00082 0.00018
Hg5 0.00016 -0.00004 0.00041
Hg6 0.00014 -0.00019 -0.00014
Hg7 -0.00037 -0.00045 -0.00036
Hg8 -0.00050 -0.00021 -0.00106
Tl1 0.00014 -0.00020 0.00023
Tl2 -0.00024 -0.00008 0.00053
Tl3 -0.00037 0.00095 0.00036
Tl4 0.00009 0.00094 0.00064
Tl5 -0.02496 -0.00094 -0.01082
Tl6 -0.00124 -0.00042 0.00038
Tl7 -0.00123 -0.00352 -0.00048

O3 moved by 0.00189 0.01488 0.00000; energy -275434.986689
O1 -0.00196 0.00013 0.00157
O2 -0.00076 0.00198 -0.00003
O3 -0.00713 -0.12532 -0.02401
O4 0.00007 -0.00028 -0.00137
O5 -0.00084 0.00052 -0.00124
O6 -0.00163 0.01256 -0.00659
O7 -0.00004 -0.00220 -0.00065
O8 0.00081 0.00156 -0.00153
O9 0.00062 0.00148 -0.00253
O10 -0.00084 -0.00014 0.00212
O11 -0.00028 0.00087 0.00126
O12 -0.00007 -0.00342 -0.00382
O13 0.00222 0.00059 0.00039
O14 -0.00054 -0.00077 -0.00015
O15 -0.00005 0.00743 0.00143
O16 0.00000 -0.00184 0.00024
O17 0.00542 0.00505 0.00197
O18 0.00065 0.00132 -0.00129
Na1 0.00061 -0.00247 -0.00091
Na2 0.00049 -0.00148 0.00149
Na3 -0.00045 0.00030 0.00053
Na4 -0.00243 -0.00198 0.00539
Na5 -0.00047 0.00456 -0.00207
Na6 0.00087 0.00263 0.00057
Na7 0.00013 0.00000 -0.00008
K1 0.00078 0.00085 -0.00145
K2 -0.00056 0.00163 -0.00044
K3 -0.00010 -0.00053 0.00191
K4 -0.00019 -0.00223 -0.00061
K5 0.00000 0.00026 0.00066
K6 -0.00139 0.01419 0.01046
K7 0.00050 -0.00035 -0.00089
Ag1 0.00069 0.00059 -0.00202
Ag2 0.02030 0.04555 -0.03246
Ag3 0.00030 0.00098 0.00027
Ag4 0.00029 0.00024 0.00098
Ag5 -0.00057 -0.00388 -0.00218
Ag6 -0.00033 0.00213 0.00009
Ag7 -0.00007 0.00039 0.00118
Hg1 -0.00058 0.00145 -0.00072
Hg2 -0.00036 -0.00149 0.00150
Hg3 -0.01477 0.04855 0.04800
Hg4 0.00121 -0.00111 0.00026
Hg5 -0.00010 -0.00148 -0.00227
Hg6 0.00027 -0.00003 0.00122
Hg7 -0.00072 0.00000 -0.00049
Hg8 0.00009 0.00009 0.00010
Tl1 -0.00320 -0.00315 -0.00112
Tl2 -0.00068 -0.00128 0.00080
Tl3 -0.00070 0.00283 0.00179
Tl4 -0.00074 0.00158 -0.00089
Tl5 0.00823 0.00012 0.00441
Tl6 -0.00044 -0.00163 -0.00020
Tl7 -0.00158 -0.00539 0.00139

O3 moved by -0.00189 -0.01488 0.00000; energy -275434.986657
O1 0.00302 0.00033 -0.00089
O2 0.00066 -0.00208 0.00003
O3 0.00702 0.12930 0.02605
O4 0.00048 -0.00124 0.00377
O5 -0.00078 -0.00251 -0.00195
O6 0.00214 -0.01114 0.00675
O7 0.00120 0.00078 0.00028
O8 0.00074 -0.00027 0.00049
O9 -0.00018 -0.00252 0.00233
O10 -0.00043 0.00252 -0.00363
O11 -0.00010 0.00016 0.00003
O12 -0.00251 0.00170 0.00570
O13 0.00135 -0.00196 0.00041
O14 0.00067 0.00066 0.00173
O15 0.00053 -0.00816 -0.00155
O16 -0.00077 -0.00045 0.00054
O17 -0.00762 -0.00422 -0.00221
O18 -0.00146 -0.00242 0.00273
Na1 0.00072 0.00169 0.00058
Na2 0.00099 0.00151 0.00002
Na3 -0.00010 0.00028 -0.00063
Na4 0.00244 0.00180 -0.00468
Na5 -0.00019 -0.00429 -0.00091
Na6 -0.00171 -0.00147 0.00004
Na7 -0.00016 0.00018 -0.00023
K1 -0.00034 -0.00071 0.00215
K2 0.00066 -0.00170 0.00066
K3 -0.00025 0.00096 -0.00130
K4 -0.00113 0.00246 0.00005
K5 -0.00038 0.00076 -0.00062
K6 0.00096 -0.01377 -0.00982
K7 0.00071 0.00065 -0.00036
Ag1 0.00028 -0.00201 -0.00012
Ag2 -0.02012 -0.04686 0.03198
Ag3 0.00047 0.00051 -0.00109
Ag4 0.00037 -0.00032 -0.00054
Ag5 0.00223 0.00337 0.00197
Ag6 0.00035 -0.00150 0.00054
Ag7 -0.00008 -0.00095 0.00086
Hg1 0.00083 -0.00154 0.00012
Hg2 0.00069 0.00149 -0.00185
Hg3 0.01835 -0.05258 -0.05047
Hg4 0.00119 -0.00033 -0.00033
Hg5 0.00062 -0.00055 0.00188
Hg6 -0.00122 0.00038 -0.00093
Hg7 -0.00047 0.00013 -0.00130
Hg8 -0.00183 0.00207 -0.00101
Tl1 0.00010 0.00486 0.00082
Tl2 -0.00021 0.00205 -0.00043
Tl3 0.00009 0.00079 -0.00284
Tl4 0.00077 0.00127 0.00306
Tl5 -0.00869 -0.00150 -0.00457
Tl6 -0.00167 0.00118 0.00201
Tl7 0.00176 0.00322 -0.00333

O3 moved by 0.00200 0.00468 0.01411; energy -275434.986840
O1 -0.00380 0.00067 -0.00284
O2 -0.00024 0.00080 0.00030
O3 -0.00039 -0.06295 -0.09149
O4 0.00049 -0.00177 0.00588
O5 -0.00085 -0.00047 -0.00354
O6 -0.00149 0.00067 -0.00200
O7 0.00068 -0.00217 -0.00323
O8 0.00080 0.00003 0.00030
O9 -0.00033 -0.00137 0.00067
O10 0.00042 0.00204 0.00226
O11 -0.00033 0.00049 0.00228
O12 -0.00282 -0.00231 0.00207
O13 0.00301 -0.00109 -0.00003
O14 -0.00063 0.00091 0.00059
O15 -0.00044 0.00412 0.00167
O16 -0.00163 -0.00116 0.00076
O17 0.00324 0.00355 -0.00060
O18 -0.00040 -0.00117 0.00063
Na1 0.00023 -0.00132 -0.00037
Na2 0.00053 -0.00034 0.00148
Na3 -0.00013 0.00045 -0.00049
Na4 -0.00033 -0.00072 0.00529
Na5 0.00589 0.00162 0.00281
Na6 -0.00046 -0.00002 0.00068
Na7 0.00026 -0.00019 -0.00054
K1 0.00120 -0.00009 -0.00165
K2 0.00068 0.00041 0.00015
K3 0.00023 0.00085 -0.00041
K4 -0.00022 -0.00046 0.00073
K5 -0.00046 0.00108 -0.00046
K6 -0.00117 0.01318 0.01166
K7 0.00060 0.00033 -0.00128
Ag1 0.00055 -0.00051 -0.00108
Ag2 -0.00323 -0.00223 -0.00104
Ag3 0.00055 0.00080 0.00038
Ag4 0.00023 -0.00056 -0.00009
Ag5 -0.00087 -0.00421 -0.00420
Ag6 -0.00012 0.00104 0.00104
Ag7 0.00047 0.00014 0.00105
Hg1 -0.00137 0.00100 -0.00014
Hg2 -0.00057 0.00118 -0.00115
Hg3 -0.01504 0.05133 0.05705
Hg4 0.00132 -0.00088 0.00144
Hg5 0.00019 -0.00286 -0.00240
Hg6 -0.00006 -0.00020 0.00084
Hg7 -0.00041 -0.00114 -0.00117
Hg8 -0.00005 0.00038 0.00115
Tl1 0.00015 0.00185 0.00084
Tl2 -0.00042 0.00046 0.00018
Tl3 0.00162 0.00191 0.00053
Tl4 -0.00105 0.00210 0.00311
Tl5 0.01690 -0.00299 0.01628
Tl6 -0.00086 0.00041 -0.00068
Tl7 -0.00012 -0.00065 -0.00323

O3 moved by -0.00200 -0.00468 -0.01411; energy -275434.986777
O1 0.00487 -0.00019 0.00353
O2 0.00014 -0.00093 -0.00030
O3 -0.00131 0.06665 0.09765
O4 0.00007 0.00024 -0.00345
O5 -0.00078 -0.00152 0.00037
O6 0.00207 0.00055 0.00227
O7 0.00049 0.00075 0.00290
O8 0.00076 0.00125 -0.00134
O9 0.00077 0.00036 -0.00092
O10 -0.00166 0.00035 -0.00374
O11 -0.00005 0.00055 -0.00102
O12 0.00026 0.00063 -0.00020
O13 0.00060 -0.00027 0.00083
O14 0.00077 -0.00101 0.00099
O15 0.00092 -0.00481 -0.00179
O16 0.00088 -0.00115 0.00000
O17 -0.00552 -0.00274 0.00031
O18 -0.00042 0.00007 0.00083
Na1 0.00111 0.00055 0.00004
Na2 0.00096 0.00038 0.00002
Na3 -0.00042 0.00013 0.00040
Na4 0.00020 0.00025 -0.00439
Na5 -0.00623 -0.00136 -0.00579
Na6 -0.00039 0.00117 -0.00007
Na7 -0.00028 0.00037 0.00024
K1 -0.00076 0.00021 0.00234
K2 -0.00059 -0.00046 0.00007
K3 -0.00060 -0.00041 0.00104
K4 -0.00111 0.00069 -0.00129
K5 0.00009 -0.00007 0.00050
K6 0.00077 -0.01277 -0.01137
K7 0.00060 -0.00004 0.00003
Ag1 0.00040 -0.00087 -0.00110
Ag2 0.00446 0.00371 -0.00202
Ag3 0.00022 0.00067 -0.00120
Ag4 0.00043 0.00048 0.00053
Ag5 0.00256 0.00367 0.00405
Ag6 0.00016 -0.00037 -0.00042
Ag7 -0.00064 -0.00071 0.00099
Hg1 0.00164 -0.00112 -0.00046
Hg2 0.00091 -0.00118 0.00080
Hg3 0.01935 -0.05775 -0.06058
Hg4 0.00108 -0.00053 -0.00162
Hg5 0.00032 0.00081 0.00200
Hg6 -0.00090 0.00055 -0.00055
Hg7 -0.00078 0.00127 -0.00061
Hg8 -0.00170 0.00179 -0.00207
Tl1 -0.00323 -0.00012 -0.00122
Tl2 -0.00046 0.00033 0.00017
Tl3 -0.00223 0.00175 -0.00153
Tl4 0.00105 0.00077 -0.00097
Tl5 -0.01793 0.00179 -0.01661
Tl6 -0.00124 -0.00088 0.00250
Tl7 0.00032 -0.00148 0.00127

O4 moved by 0.01500 0.00000 0.00000; energy -275434.987174
O1 0.00076 -0.00008 0.00063
O2 0.00604 -0.00113 -0.00215
O3 -0.00069 0.00046 0.00174
O4 -0.06034 0.00717 -0.02743
O5 0.00017 -0.00030 -0.00113
O6 -0.00337 -0.00259 -0.00073
O7 0.00081 -0.00099 0.00004
O8 0.00366 0.00066 -0.00077
O9 -0.00074 0.00401 0.00589
O10 0.00036 0.00049 -0.00050
O11 -0.00069 0.00000 0.00028
O12 -0.00113 -0.00113 0.00095
O13 0.00165 -0.00037 0.00076
O14 -0.00037 -0.00267 0.00017
O15 0.00014 0.00035 0.00107
O16 0.00438 -0.00467 0.00866
O17 -0.00075 0.00016 0.00020
O18 0.00683 -0.00162 0.00395
Na1 0.00063 -0.00050 -0.00054
Na2 -0.00015 -0.00021 0.00054
Na3 -0.00205 -0.00057 -0.00169
Na4 0.00006 0.00046 0.00012
Na5 -0.00033 0.00026 -0.00155
Na6 -0.00043 0.00069 0.00023
Na7 0.01561 -0.00756 -0.00135
K1 0.00029 0.00078 -0.00006
K2 -0.00013 0.00001 -0.00039
K3 0.00945 0.00900 -0.00244
K4 -0.00006 0.00006 -0.00007
K5 0.00446 -0.00097 -0.00039
K6 0.00003 -0.00008 -0.00034
K7 0.00010 0.00008 -0.00040
Ag1 0.00116 -0.00059 -0.00156
Ag2 0.00070 0.00084 -0.00230
Ag3 0.00086 0.00099 0.00108
Ag4 0.00065 0.00040 0.00010
Ag5 0.00090 -0.00034 -0.00005
Ag6 -0.00105 -0.00112 -0.00068
Ag7 -0.00232 0.00074 0.00156
Hg1 -0.00037 0.00003 -0.00035
Hg2 -0.00079 0.00055 0.00052
Hg3 0.00155 -0.00141 -0.00049
Hg4 0.00118 -0.00068 -0.00009
Hg5 0.00001 -0.00060 0.00013
Hg6 -0.00082 0.00073 -0.00022
Hg7 -0.00016 -0.00150 -0.00055
Hg8 -0.00108 0.00238 0.00073
Tl1 -0.00139 0.00149 -0.00187
Tl2 -0.00752 -0.00097 0.00018
Tl3 0.00678 0.00006 -0.00489
Tl4 -0.00037 0.00134 0.00090
Tl5 0.00019 -0.00040 0.00003
Tl6 -0.00059 -0.00193 0.00078
Tl7 0.01830 0.00081 0.02373

O4 moved by -0.01500 0.00000 0.00000; energy -275434.987159
O1 0.00031 0.00056 0.00007
O2 -0.00618 0.00105 0.00220
O3 0.00045 0.00072 0.00105
O4 0.06239 -0.00886 0.02841
O5 -0.00180 -0.00170 -0.00204
O6 0.00398 0.00392 0.00097
O7 0.00033 -0.00043 -0.00040
O8 -0.00212 0.00063 -0.00028
O9 0.00121 -0.00504 -0.00610
O10 -0.00164 0.00190 -0.00099
O11 0.00031 0.00103 0.00100
O12 -0.00146 -0.00059 0.00090
O13 0.00194 -0.00099 0.00004
O14 0.00051 0.00256 0.00140
O15 0.00035 -0.00108 -0.00121
O16 -0.00521 0.00243 -0.00803
O17 -0.00152 0.00065 -0.00045
O18 -0.00756 0.00047 -0.00242
Na1 0.00071 -0.00027 0.00021
Na2 0.00164 0.00025 0.00096
Na3 0.00152 0.00116 0.00163
Na4 -0.00022 -0.00100 0.00083
Na5 -0.00019 0.00005 -0.00139
Na6 -0.00040 0.00048 0.00038
Na7 -0.01680 0.00877 0.00124
K1 0.00013 -0.00065 0.00077
K2 0.00023 -0.00006 0.00059
K3 -0.01016 -0.00916 0.00326
K4 -0.00127 0.00018 -0.00051
K5 -0.00469 0.00178 0.00033
K6 -0.00027 -0.00050 0.00013
K7 0.00110 0.00022 -0.00084
Ag1 -0.00018 -0.00084 -0.00056
Ag2 0.00047 0.00063 -0.00064
Ag3 -0.00007 0.00053 -0.00186
Ag4 0.00001 -0.00047 0.00035
Ag5 0.00074 -0.00015 -0.00009
Ag6 0.00109 0.00182 0.00131
Ag7 0.00219 -0.00130 0.00050
Hg1 0.00064 -0.00014 -0.00025
Hg2 0.00112 -0.00053 -0.00087
Hg3 0.00103 -0.00124 0.00025
Hg4 0.00122 -0.00075 0.00000
Hg5 0.00051 -0.00144 -0.00051
Hg6 -0.00011 -0.00039 0.00050
Hg7 -0.00102 0.00164 -0.00125
Hg8 -0.00065 -0.00025 -0.00165
Tl1 -0.00167 0.00028 0.00151
Tl2 0.00661 0.00175 0.00017
Tl3 -0.00741 0.00353 0.00434
Tl4 0.00038 0.00153 0.00124
Tl5 -0.00078 -0.00110 -0.00026
Tl6 -0.00151 0.00147 0.00106
Tl7 -0.01826 -0.00306 -0.02501

O4 moved by 0.00189 0.01488 0.00000; energy -275434.987310
O1 0.00098 0.00035 -0.00034
O2 0.00072 -0.00282 -0.00067
O3 -0.00067 0.00111 0.00026
O4 0.00115 -0.04173 0.00856
O5 -0.00071 -0.00138 -0.00197
O6 -0.00132 0.00153 -0.00582
O7 0.00042 -0.00080 -0.00031
O8 0.00225 0.00060 -0.00015
O9 0.00293 0.00181 0.01120
O10 0.00012 0.00080 -0.00172
O11 -0.00046 0.00355 0.00135
O12 -0.00109 -0.00009 0.00070
O13 0.00273 -0.00106 0.00080
O14 -0.00114 0.00336 0.00075
O15 0.00032 -0.00063 0.00112
O16 -0.00209 -0.00230 -0.00072
O17 -0.00134 0.00051 -0.00083
O18 -0.00426 -0.00179 -0.00180
Na1 0.00089 -0.00052 -0.00011
Na2 0.00072 0.00019 0.00116
Na3 -0.00125 0.00105 -0.00149
Na4 0.00028 -0.00078 0.00092
Na5 -0.00025 0.00013 -0.00113
Na6 -0.00024 0.00027 0.00008
Na7 -0.00944 0.01129 0.00062
K1 0.00033 -0.00027 0.00083
K2 0.00018 0.00001 0.00044
K3 0.00924 0.01423 -0.00375
K4 -0.00085 0.00055 0.00027
K5 -0.00011 0.00278 -0.00042
K6 0.00015 -0.00065 0.00045
K7 0.00067 -0.00040 -0.00113
Ag1 0.00019 -0.00005 -0.00127
Ag2 0.00051 0.00085 0.00034
Ag3 0.00007 0.00111 -0.00155
Ag4 0.00020 -0.00132 0.00106
Ag5 0.00056 0.00006 -0.00033
Ag6 0.00044 0.00091 0.00077
Ag7 0.00009 -0.00018 0.00075
Hg1 -0.00025 -0.00016 -0.00006
Hg2 0.00011 -0.00177 0.00095
Hg3 0.00071 -0.00171 -0.00020
Hg4 0.00114 -0.00081 -0.00019
Hg5 0.00023 -0.00207 0.00061
Hg6 -0.00001 -0.00001 0.00011
Hg7 -0.00154 -0.00164 -0.00011
Hg8 -0.00076 0.00167 -0.00030
Tl1 -0.00214 0.00172 -0.00337
Tl2 0.00013 0.00353 -0.00066
Tl3 -0.00179 0.01131 -0.01667
Tl4 -0.00016 0.00130 0.00150
Tl5 -0.00072 -0.00278 0.00070
Tl6 -0.00120 -0.00335 0.00043
Tl7 0.00533 0.00455 0.01033

O4 moved by -0.00189 -0.01488 0.00000; energy -275434.987326
O1 0.00010 0.00013 0.00105
O2 -0.00080 0.00273 0.00065
O3 0.00044 0.00006 0.00251
O4 0.00076 0.04127 -0.00621
O5 -0.00090 -0.00063 -0.00122
O6 0.00195 -0.00018 0.00613
O7 0.00072 -0.00062 -0.00006
O8 -0.00072 0.00071 -0.00090
O9 -0.00251 -0.00279 -0.01150
O10 -0.00138 0.00157 0.00021
O11 0.00008 -0.00250 -0.00007
O12 -0.00150 -0.00163 0.00115
O13 0.00087 -0.00029 0.00000
O14 0.00124 -0.00343 0.00081
O15 0.00017 -0.00011 -0.00126
O16 0.00135 -0.00003 0.00151
O17 -0.00093 0.00031 0.00056
O18 0.00343 0.00073 0.00326
Na1 0.00046 -0.00025 -0.00021
Na2 0.00077 -0.00015 0.00035
Na3 0.00070 -0.00048 0.00140
Na4 -0.00046 0.00023 0.00002
Na5 -0.00027 0.00019 -0.00180
Na6 -0.00059 0.00090 0.00053
Na7 0.00893 -0.01089 -0.00086
K1 0.00010 0.00040 -0.00012
K2 -0.00008 -0.00007 -0.00024
K3 -0.01044 -0.01463 0.00472
K4 -0.00049 -0.00032 -0.00084
K5 -0.00006 -0.00201 0.00031
K6 -0.00039 0.00006 -0.00065
K7 0.00052 0.00070 -0.00011
Ag1 0.00080 -0.00136 -0.00086
Ag2 0.00066 0.00062 -0.00326
Ag3 0.00072 0.00040 0.00074
Ag4 0.00046 0.00123 -0.00060
Ag5 0.00107 -0.00054 0.00019
Ag6 -0.00039 -0.00020 -0.00014
Ag7 -0.00025 -0.00036 0.00131
Hg1 0.00052 0.00006 -0.00053
Hg2 0.00023 0.00177 -0.00130
Hg3 0.00185 -0.00094 -0.00004
Hg4 0.00126 -0.00061 0.00009
Hg5 0.00027 0.00003 -0.00097
Hg6 -0.00092 0.00036 0.00017
Hg7 0.00034 0.00179 -0.00166
Hg8 -0.00098 0.00050 -0.00059
Tl1 -0.00091 0.00006 0.00301
Tl2 -0.00100 -0.00277 0.00103
Tl3 0.00116 -0.00788 0.01588
Tl4 0.00016 0.00157 0.00065
Tl5 0.00014 0.00129 -0.00094
Tl6 -0.00089 0.00288 0.00142
Tl7 -0.00537 -0.00687 -0.01269

O4 moved by 0.00200 0.00468 0.01411; energy -275434.986642
O1 0.00077 -0.00032 0.00212
O2 -0.00231 0.00059 -0.00020
O3 -0.00054 -0.00167 0.00653
O4 -0.03262 -0.00279 -0.13501
O5 0.00213 0.00205 0.00286
O6 -0.00414 -0.00864 0.00409
O7 0.00091 -0.00088 0.00203
O8 0.00163 0.00096 -0.00266
O9 0.00462 0.01143 0.01337
O10 -0.00147 -0.00064 -0.00036
O11 -0.00075 0.00233 0.00042
O12 -0.00092 -0.00065 0.00078
O13 0.00204 -0.00010 0.00128
O14 -0.00015 0.00200 -0.00100
O15 -0.00009 0.00368 0.00205
O16 0.01107 -0.00648 0.00107
O17 -0.00014 -0.00046 0.00112
O18 0.00822 -0.00411 -0.00409
Na1 0.00057 -0.00062 -0.00213
Na2 -0.00183 0.00061 0.00010
Na3 -0.00226 -0.00065 -0.00020
Na4 -0.00054 0.00172 0.00029
Na5 0.00009 0.00031 -0.00236
Na6 -0.00010 0.00056 0.00011
Na7 -0.00331 0.00407 0.00451
K1 -0.00024 0.00216 0.00066
K2 -0.00147 0.00026 -0.00187
K3 0.00196 0.00264 0.00305
K4 0.00023 -0.00046 -0.00186
K5 -0.00011 0.00188 0.00343
K6 -0.00010 0.00114 -0.00168
K7 0.00048 -0.00042 -0.00057
Ag1 0.00435 -0.00286 0.00089
Ag2 0.00120 0.00082 -0.00967
Ag3 -0.00034 0.00034 0.00074
Ag4 -0.00008 -0.00044 0.00133
Ag5 0.00088 -0.00070 0.00127
Ag6 -0.00298 -0.00631 -0.00410
Ag7 -0.00281 0.00088 0.00186
Hg1 -0.00041 0.00012 -0.00054
Hg2 -0.00047 0.00029 0.00105
Hg3 0.00269 -0.00165 -0.00194
Hg4 0.00136 -0.00055 0.00050
Hg5 0.00029 -0.00016 0.00053
Hg6 -0.00039 0.00079 -0.00057
Hg7 -0.00127 0.00072 0.00079
Hg8 -0.00099 0.00020 -0.00138
Tl1 -0.00130 0.00220 -0.00263
Tl2 -0.00289 -0.00139 0.00395
Tl3 -0.00141 -0.00650 0.05414
Tl4 -0.00078 0.00053 -0.00180
Tl5 0.00026 0.00233 -0.00125
Tl6 -0.00108 -0.00541 0.00119
Tl7 0.02452 0.00723 0.05977

O4 moved by -0.00200 -0.00468 -0.01411; energy -275434.986613
O1 0.00030 0.00081 -0.00143
O2 0.00223 -0.00073 0.00013
O3 0.00030 0.00284 -0.00380
O4 0.03139 0.00103 0.13805
O5 -0.00372 -0.00404 -0.00603
O6 0.00468 0.00981 -0.00380
O7 0.00022 -0.00055 -0.00238
O8 -0.00005 0.00037 0.00161
O9 -0.00430 -0.01286 -0.01372
O10 0.00021 0.00308 -0.00112
O11 0.00038 -0.00130 0.00086
O12 -0.00164 -0.00104 0.00105
O13 0.00155 -0.00125 -0.00048
O14 0.00026 -0.00216 0.00254
O15 0.00058 -0.00445 -0.00218
O16 -0.01207 0.00427 -0.00024
O17 -0.00212 0.00127 -0.00137
O18 -0.00898 0.00296 0.00546
Na1 0.00077 -0.00015 0.00179
Na2 0.00329 -0.00058 0.00142
Na3 0.00172 0.00123 0.00008
Na4 0.00037 -0.00227 0.00069
Na5 -0.00062 0.00000 -0.00058
Na6 -0.00073 0.00061 0.00051
Na7 0.00329 -0.00389 -0.00486
K1 0.00066 -0.00203 0.00003
K2 0.00160 -0.00032 0.00209
K3 -0.00230 -0.00216 -0.00239
K4 -0.00156 0.00069 0.00130
K5 -0.00012 -0.00107 -0.00350
K6 -0.00014 -0.00173 0.00147
K7 0.00073 0.00071 -0.00068
Ag1 -0.00335 0.00146 -0.00310
Ag2 -0.00008 0.00068 0.00688
Ag3 0.00114 0.00128 -0.00148
Ag4 0.00074 0.00038 -0.00089
Ag5 0.00075 0.00023 -0.00138
Ag6 0.00303 0.00699 0.00477
Ag7 0.00268 -0.00143 0.00018
Hg1 0.00068 -0.00023 -0.00006
Hg2 0.00080 -0.00033 -0.00136
Hg3 -0.00012 -0.00099 0.00170
Hg4 0.00104 -0.00087 -0.00058
Hg5 0.00025 -0.00188 -0.00093
Hg6 -0.00056 -0.00045 0.00084
Hg7 0.00013 -0.00049 -0.00261
Hg8 -0.00076 0.00199 0.00049
Tl1 -0.00173 -0.00040 0.00224
Tl2 0.00203 0.00217 -0.00357
Tl3 0.00031 0.01124 -0.06070
Tl4 0.00078 0.00232 0.00394
Tl5 -0.00083 -0.00382 0.00104
Tl6 -0.00105 0.00501 0.00062
Tl7 -0.02210 -0.00995 -0.05655

O5 moved by 0.01500 0.00000 0.00000; energy -275434.986971
O1 0.00108 -0.00024 0.00004
O2 -0.00020 -0.00548 -0.00919
O3 -0.00050 0.00062 0.00140
O4 0.00126 -0.00079 0.00416
O5 -0.08618 -0.03187 -0.01552
O6 0.00122 0.00118 -0.00065
O7 0.00136 0.00833 0.00229
O8 0.00060 0.00020 -0.00024
O9 0.00085 -0.00006 -0.00107
O10 -0.00098 0.00336 0.00031
O11 -0.00112 0.00153 0.00007
O12 -0.00221 -0.00105 0.00034
O13 0.01416 0.00407 0.00388
O14 0.00316 0.00001 0.00094
O15 0.00291 -0.00011 -0.00072
O16 -0.00033 -0.00097 0.00077
O17 -0.00355 0.00301 -0.00031
O18 -0.00164 -0.00067 0.00143
Na1 0.01850 0.01486 -0.01382
Na2 0.00439 0.00029 0.00098
Na3 -0.00086 0.00041 -0.00028
Na4 0.00005 -0.00039 0.00052
Na5 0.00064 -0.00062 -0.00117
Na6 -0.00150 -0.00051 0.00097
Na7 -0.00137 0.00006 0.00092
K1 -0.00001 -0.00001 0.00018
K2 -0.00099 -0.00018 -0.00010
K3 -0.00084 0.00059 0.00067
K4 -0.00557 0.00209 0.00020
K5 0.00027 0.00068 0.00001
K6 -0.00053 -0.00073 -0.00014
K7 0.00037 0.00086 -0.00307
Ag1 0.00220 -0.00358 -0.00198
Ag2 0.00251 -0.00008 -0.00127
Ag3 -0.00039 0.00187 -0.00313
Ag4 0.00042 0.00001 0.00012
Ag5 0.00154 -0.00074 -0.00038
Ag6 0.03508 -0.01230 0.02371
Ag7 -0.00005 -0.00053 0.00090
Hg1 0.00105 0.00028 -0.00040
Hg2 0.00020 0.00041 -0.00048
Hg3 0.00262 -0.00094 0.00098
Hg4 0.00116 -0.00088 0.00001
Hg5 0.00096 -0.00230 -0.00090
Hg6 -0.00024 0.00001 0.00057
Hg7 -0.00043 0.00000 -0.00128
Hg8 0.00461 0.00284 -0.00687
Tl1 -0.00609 -0.00156 0.00137
Tl2 0.00278 0.00133 0.00146
Tl3 -0.00101 0.00270 -0.00144
Tl4 0.01142 0.01988 0.01494
Tl5 -0.00066 -0.00045 0.00021
Tl6 -0.00125 -0.00044 0.00174
Tl7 0.00114 -0.00404 -0.00166

O5 moved by -0.01500 0.00000 0.00000; energy -275434.986981
O1 -0.00002 0.00072 0.00066
O2 0.00005 0.00534 0.00915
O3 0.00026 0.00058 0.00138
O4 -0.00072 -0.00073 -0.00179
O5 0.08736 0.02818 0.01336
O6 -0.00061 0.00013 0.00090
O7 -0.00024 -0.00964 -0.00261
O8 0.00095 0.00111 -0.00081
O9 -0.00040 -0.00099 0.00087
O10 -0.00028 -0.00100 -0.00183
O11 0.00076 -0.00049 0.00118
O12 -0.00037 -0.00065 0.00150
O13 -0.01052 -0.00534 -0.00298
O14 -0.00305 -0.00011 0.00062
O15 -0.00242 -0.00065 0.00061
O16 -0.00044 -0.00133 0.00000
O17 0.00130 -0.00213 0.00005
O18 0.00085 -0.00043 0.00002
Na1 -0.01766 -0.01647 0.01426
Na2 -0.00290 -0.00009 0.00066
Na3 0.00034 0.00017 0.00020
Na4 -0.00023 -0.00016 0.00043
Na5 -0.00117 0.00093 -0.00178
Na6 0.00067 0.00168 -0.00037
Na7 0.00135 0.00012 -0.00122
K1 0.00044 0.00014 0.00053
K2 0.00112 0.00013 0.00030
K3 0.00049 -0.00017 -0.00003
K4 0.00424 -0.00184 -0.00075
K5 -0.00065 0.00034 0.00004
K6 0.00028 0.00015 -0.00006
K7 0.00086 -0.00057 0.00182
Ag1 -0.00125 0.00219 -0.00015
Ag2 -0.00135 0.00153 -0.00164
Ag3 0.00119 -0.00033 0.00230
Ag4 0.00024 -0.00009 0.00033
Ag5 0.00010 0.00025 0.00027
Ag6 -0.03759 0.01447 -0.02501
Ag7 -0.00010 -0.00002 0.00116
Hg1 -0.00073 -0.00040 -0.00019
Hg2 0.00012 -0.00042 0.00014
Hg3 -0.00005 -0.00171 -0.00123
Hg4 0.00124 -0.00055 -0.00010
Hg5 -0.00044 0.00026 0.00053
Hg6 -0.00070 0.00033 -0.00029
Hg7 -0.00076 0.00013 -0.00051
Hg8 -0.00611 -0.00044 0.00554
Tl1 0.00302 0.00337 -0.00169
Tl2 -0.00367 -0.00057 -0.00110
Tl3 0.00041 0.00091 0.00039
Tl4 -0.01144 -0.01667 -0.01247
Tl5 0.00009 -0.00105 -0.00044
Tl6 -0.00087 0.00001 0.00008
Tl7 -0.00098 0.00187 -0.00028

O5 moved by 0.00189 0.01488 0.00000; energy -275434.986537
O1 -0.00249 0.00192 0.00014
O2 -0.00167 -0.00535 0.00253
O3 -0.00047 0.00214 0.00147
O4 0.00110 -0.00123 0.00484
O5 -0.04200 -0.14018 -0.03216
O6 0.00039 0.00132 0.00093
O7 0.00379 0.00653 -0.00116
O8 0.00071 0.00012 -0.00005
O9 0.00059 -0.00157 0.00030
O10 -0.00016 0.00639 -0.00151
O11 0.00043 0.00298 -0.00309
O12 -0.00113 0.00045 0.00155
O13 0.00575 -0.00614 -0.00087
O14 0.00102 0.00043 0.00017
O15 0.00312 -0.00230 -0.00189
O16 -0.00136 -0.00057 0.00120
O17 -0.00048 0.01284 -0.00161
O18 0.00034 -0.00088 0.00396
Na1 0.01414 0.01752 -0.01286
Na2 0.00085 0.02001 0.01285
Na3 -0.00149 0.00092 -0.00122
Na4 -0.00098 -0.00130 -0.00074
Na5 -0.00010 -0.00254 -0.00109
Na6 -0.00088 -0.00019 0.00085
Na7 -0.00042 0.00038 -0.00001
K1 0.00028 -0.00074 0.00103
K2 -0.00091 -0.00164 0.00043
K3 -0.00018 0.00017 -0.00008
K4 0.00294 0.00028 -0.00082
K5 0.00000 0.00101 -0.00022
K6 -0.00104 -0.00136 0.00030
K7 0.00222 0.00102 0.00231
Ag1 0.00268 -0.00542 -0.00229
Ag2 0.00051 0.00107 -0.00074
Ag3 0.00035 0.00091 -0.00040
Ag4 0.00037 -0.00038 0.00029
Ag5 0.00090 0.00000 -0.00057
Ag6 -0.01956 0.01277 -0.01104
Ag7 0.00059 -0.00065 0.00111
Hg1 0.00602 -0.00332 0.00156
Hg2 0.00047 -0.00022 -0.00064
Hg3 0.00168 -0.00082 -0.00101
Hg4 0.00110 -0.00050 0.00029
Hg5 0.00150 -0.00378 0.00103
Hg6 -0.00057 0.00011 0.00006
Hg7 -0.00056 -0.00025 -0.00165
Hg8 0.00801 0.01205 -0.00923
Tl1 -0.00437 0.00342 -0.00009
Tl2 0.00020 0.00149 -0.00184
Tl3 -0.00029 0.00333 -0.00187
Tl4 0.02054 0.07161 0.05201
Tl5 0.00027 -0.00171 -0.00102
Tl6 -0.00206 0.00036 0.00234
Tl7 0.00027 -0.00054 -0.00175

O5 moved by -0.00189 -0.01488 0.00000; energy -275434.986576
O1 0.00360 -0.00145 0.00056
O2 0.00158 0.00528 -0.00251
O3 0.00022 -0.00098 0.00131
O4 -0.00055 -0.00029 -0.00243
O5 0.03956 0.13718 0.02653
O6 0.00020 0.00001 -0.00068
O7 -0.00245 -0.00770 0.00072
O8 0.00085 0.00118 -0.00099
O9 -0.00016 0.00054 -0.00054
O10 -0.00111 -0.00401 0.00003
O11 -0.00082 -0.00193 0.00438
O12 -0.00146 -0.00216 0.00026
O13 -0.00209 0.00475 0.00164
O14 -0.00089 -0.00056 0.00142
O15 -0.00265 0.00156 0.00177
O16 0.00060 -0.00173 -0.00043
O17 -0.00183 -0.01220 0.00137
O18 -0.00116 -0.00021 -0.00255
Na1 -0.01382 -0.01898 0.01349
Na2 0.00064 -0.02125 -0.01270
Na3 0.00093 -0.00033 0.00112
Na4 0.00082 0.00077 0.00171
Na5 -0.00041 0.00286 -0.00185
Na6 0.00005 0.00138 -0.00023
Na7 0.00040 -0.00020 -0.00030
K1 0.00014 0.00086 -0.00034
K2 0.00102 0.00159 -0.00022
K3 -0.00018 0.00024 0.00072
K4 -0.00426 -0.00008 0.00025
K5 -0.00038 0.00001 0.00026
K6 0.00081 0.00078 -0.00050
K7 -0.00102 -0.00073 -0.00354
Ag1 -0.00166 0.00401 0.00019
Ag2 0.00064 0.00042 -0.00217
Ag3 0.00043 0.00059 -0.00043
Ag4 0.00029 0.00031 0.00016
Ag5 0.00073 -0.00049 0.00043
Ag6 0.01940 -0.01229 0.01161
Ag7 -0.00074 0.00009 0.00094
Hg1 -0.00581 0.00326 -0.00217
Hg2 -0.00015 0.00022 0.00031
Hg3 0.00092 -0.00181 0.00077
Hg4 0.00130 -0.00093 -0.00038
Hg5 -0.00097 0.00174 -0.00145
Hg6 -0.00037 0.00023 0.00023
Hg7 -0.00063 0.00038 -0.00014
Hg8 -0.00954 -0.00984 0.00809
Tl1 0.00130 -0.00168 -0.00026
Tl2 -0.00111 -0.00072 0.00222
Tl3 -0.00031 0.00030 0.00083
Tl4 -0.01893 -0.06576 -0.04664
Tl5 -0.00086 0.00022 0.00081
Tl6 -0.00005 -0.00081 -0.00051
Tl7 -0.00006 -0.00165 -0.00016

O5 moved by 0.00200 0.00468 0.01411; energy -275434.986635
O1 0.00033 0.00060 -0.00045
O2 -0.00265 0.00194 0.00970
O3 -0.00057 0.00147 -0.00062
O4 0.00105 -0.00132 0.00714
O5 -0.03621 -0.07498 -0.10886
O6 0.00058 0.00209 -0.00039
O7 0.00190 -0.00517 -0.01077
O8 0.00077 0.00102 0.00126
O9 0.00057 -0.00079 0.00069
O10 -0.00026 0.00769 0.00097
O11 -0.00216 -0.00017 0.00330
O12 -0.00157 -0.00095 0.00095
O13 0.01060 -0.00271 0.00051
O14 0.00007 -0.00293 0.00411
O15 0.00026 -0.00143 -0.00015
O16 -0.00177 -0.00038 0.00224
O17 -0.00151 0.00481 -0.00320
O18 0.00039 -0.00028 0.00361
Na1 -0.00617 -0.00718 0.00952
Na2 0.00105 0.02217 0.02119
Na3 -0.00159 0.00083 -0.00204
Na4 -0.00046 -0.00098 0.00045
Na5 -0.00011 -0.00124 0.00021
Na6 -0.00033 0.00193 0.00060
Na7 0.00030 0.00007 -0.00213
K1 -0.00010 -0.00048 0.00008
K2 -0.00160 -0.00152 0.00113
K3 0.00007 -0.00028 -0.00036
K4 0.00011 0.00016 0.00181
K5 0.00001 0.00053 -0.00133
K6 -0.00014 -0.00048 0.00035
K7 -0.00075 0.00151 -0.00328
Ag1 0.00396 -0.00713 -0.00387
Ag2 0.00122 -0.00010 -0.00050
Ag3 0.00104 0.00101 -0.00190
Ag4 0.00063 0.00064 -0.00042
Ag5 0.00056 -0.00052 -0.00043
Ag6 0.01700 -0.00406 0.01573
Ag7 0.00073 -0.00063 0.00022
Hg1 0.00180 -0.00099 0.00068
Hg2 0.00041 -0.00013 -0.00064
Hg3 0.00206 -0.00058 0.00156
Hg4 0.00128 -0.00085 -0.00042
Hg5 0.00179 -0.00152 -0.00102
Hg6 -0.00078 0.00015 0.00020
Hg7 -0.00040 -0.00103 -0.00187
Hg8 -0.00155 0.00506 0.00483
Tl1 -0.00525 0.00176 0.00138
Tl2 -0.00179 0.00062 -0.00391
Tl3 -0.00027 0.00346 -0.00294
Tl4 0.01678 0.06493 0.05894
Tl5 -0.00020 -0.00123 0.00037
Tl6 -0.00003 0.00046 0.00005
Tl7 0.00087 -0.00286 -0.00225

O5 moved by -0.00200 -0.00468 -0.01411; energy -275434.986702
O1 0.00074 -0.00011 0.00115
O2 0.00263 -0.00207 -0.00976
O3 0.00032 -0.00027 0.00340
O4 -0.00050 -0.00020 -0.00475
O5 0.03289 0.07008 0.10483
O6 0.00000 -0.00078 0.00066
O7 -0.00077 0.00369 0.01033
O8 0.00078 0.00028 -0.00230
O9 -0.00013 -0.00024 -0.00092
O10 -0.00099 -0.00525 -0.00248
O11 0.00175 0.00121 -0.00202
O12 -0.00101 -0.00076 0.00090
O13 -0.00685 0.00136 0.00031
O14 0.00003 0.00282 -0.00254
O15 0.00024 0.00067 0.00000
O16 0.00101 -0.00192 -0.00147
O17 -0.00076 -0.00393 0.00296
O18 -0.00121 -0.00083 -0.00219
Na1 0.00751 0.00641 -0.00999
Na2 0.00046 -0.02413 -0.02116
Na3 0.00105 -0.00024 0.00194
Na4 0.00029 0.00044 0.00050
Na5 -0.00042 0.00154 -0.00314
Na6 -0.00049 -0.00076 0.00001
Na7 -0.00032 0.00010 0.00182
K1 0.00052 0.00060 0.00063
K2 0.00171 0.00146 -0.00092
K3 -0.00043 0.00070 0.00100
K4 -0.00140 0.00006 -0.00239
K5 -0.00039 0.00049 0.00138
K6 -0.00011 -0.00011 -0.00055
K7 0.00194 -0.00121 0.00203
Ag1 -0.00293 0.00575 0.00174
Ag2 -0.00003 0.00156 -0.00242
Ag3 -0.00027 0.00053 0.00108
Ag4 0.00002 -0.00072 0.00087
Ag5 0.00107 0.00004 0.00029
Ag6 -0.01766 0.00520 -0.01523
Ag7 -0.00088 0.00006 0.00183
Hg1 -0.00150 0.00086 -0.00126
Hg2 -0.00008 0.00013 0.00030
Hg3 0.00051 -0.00206 -0.00180
Hg4 0.00112 -0.00059 0.00033
Hg5 -0.00125 -0.00053 0.00064
Hg6 -0.00016 0.00019 0.00008
Hg7 -0.00080 0.00115 0.00007
Hg8 0.00002 -0.00274 -0.00592
Tl1 0.00217 0.00001 -0.00173
Tl2 0.00091 0.00016 0.00432
Tl3 -0.00032 0.00017 0.00190
Tl4 -0.01490 -0.05779 -0.05382
Tl5 -0.00037 -0.00027 -0.00060
Tl6 -0.00207 -0.00090 0.00179
Tl7 -0.00069 0.00068 0.00031

O6 moved by 0.01500 0.00000 0.00000; energy -275434.987046
O1 0.00431 0.00084 -0.00446
O2 0.00380 -0.00297 0.00166
O3 -0.00743 -0.00034 0.00086
O4 -0.00340 -0.00195 -0.00256
O5 0.00010 -0.00101 -0.00141
O6 -0.07807 -0.01728 0.01207
O7 0.00170 -0.00016 -0.00017
O8 0.00301 0.00001 -0.00149
O9 -0.00034 -0.00106 0.00072
O10 0.00012 0.00127 -0.00149
O11 -0.00030 0.00056 0.00047
O12 0.00138 -0.00183 0.00098
O13 0.00172 -0.00189 -0.00072
O14 0.00056 0.00200 0.00214
O15 -0.00128 0.00002 -0.00022
O16 -0.00036 -0.00108 -0.00018
O17 0.00464 -0.00049 0.00235
O18 0.01097 0.00637 -0.00631
Na1 0.00015 -0.00073 -0.00082
Na2 -0.00183 -0.00044 0.00012
Na3 -0.00054 0.00046 -0.00025
Na4 0.02274 -0.00896 0.00024
Na5 -0.00112 0.00058 -0.00190
Na6 -0.00283 -0.00036 -0.00064
Na7 0.00033 0.00057 -0.00043
K1 0.00037 -0.00009 0.00083
K2 -0.00048 -0.00067 0.00142
K3 0.00465 -0.00006 0.00262
K4 0.00596 -0.00293 -0.00291
K5 0.00001 0.00064 0.00128
K6 0.00306 0.00040 -0.00134
K7 0.00033 0.00022 0.00005
Ag1 0.00038 -0.00076 -0.00097
Ag2 0.00053 0.00054 -0.00111
Ag3 0.00055 -0.00336 -0.00016
Ag4 0.00037 -0.00030 -0.00055
Ag5 0.00065 -0.00053 0.00014
Ag6 -0.00086 -0.00011 -0.00091
Ag7 -0.00023 -0.00048 0.00159
Hg1 -0.00572 0.00093 -0.00026
Hg2 -0.00135 0.00096 0.00067
Hg3 0.00277 -0.00154 -0.00156
Hg4 0.00121 -0.00044 -0.00005
Hg5 0.00009 -0.00082 0.00008
Hg6 -0.00101 0.00061 -0.00029
Hg7 -0.00054 -0.00012 -0.00089
Hg8 -0.00109 0.00194 -0.00004
Tl1 -0.00060 0.00151 -0.00016
Tl2 -0.00474 -0.00159 0.00201
Tl3 0.00037 0.00217 0.00039
Tl4 -0.00057 0.00145 0.00121
Tl5 0.02247 0.01886 0.00116
Tl6 -0.00106 -0.00034 0.00103
Tl7 0.01641 0.01182 -0.00182

O6 moved by -0.01500 0.00000 0.00000; energy -275434.987045
O1 -0.00322 -0.00041 0.00519
O2 -0.00392 0.00291 -0.00167
O3 0.00720 0.00160 0.00193
O4 0.00396 0.00041 0.00499
O5 -0.00173 -0.00098 -0.00177
O6 0.07694 0.01938 -0.01161
O7 -0.00056 -0.00126 -0.00018
O8 -0.00145 0.00128 0.00043
O9 0.00078 0.00002 -0.00095
O10 -0.00139 0.00112 0.00000
O11 -0.00008 0.00048 0.00082
O12 -0.00395 0.00010 0.00085
O13 0.00187 0.00053 0.00152
O14 -0.00045 -0.00211 -0.00058
O15 0.00177 -0.00079 0.00007
O16 -0.00041 -0.00122 0.00095
O17 -0.00689 0.00130 -0.00258
O18 -0.01157 -0.00740 0.00760
Na1 0.00120 -0.00004 0.00048
Na2 0.00332 0.00046 0.00139
Na3 0.00000 0.00013 0.00017
Na4 -0.02106 0.00738 0.00074
Na5 0.00060 -0.00026 -0.00104
Na6 0.00199 0.00152 0.00125
Na7 -0.00036 -0.00040 0.00014
K1 0.00005 0.00021 -0.00012
K2 0.00059 0.00061 -0.00121
K3 -0.00518 0.00050 -0.00228
K4 -0.00745 0.00342 0.00258
K5 -0.00037 0.00038 -0.00124
K6 -0.00328 -0.00099 0.00117
K7 0.00088 0.00008 -0.00130
Ag1 0.00060 -0.00066 -0.00116
Ag2 0.00063 0.00092 -0.00180
Ag3 0.00025 0.00487 -0.00063
Ag4 0.00029 0.00022 0.00101
Ag5 0.00098 0.00003 -0.00027
Ag6 0.00091 0.00083 0.00154
Ag7 0.00008 -0.00007 0.00047
Hg1 0.00599 -0.00103 -0.00034
Hg2 0.00167 -0.00095 -0.00100
Hg3 -0.00019 -0.00110 0.00132
Hg4 0.00118 -0.00098 -0.00003
Hg5 0.00043 -0.00122 -0.00047
Hg6 0.00007 -0.00027 0.00058
Hg7 -0.00065 0.00025 -0.00090
Hg8 -0.00064 0.00021 -0.00087
Tl1 -0.00246 0.00026 -0.00020
Tl2 0.00384 0.00235 -0.00161
Tl3 -0.00097 0.00147 -0.00144
Tl4 0.00058 0.00142 0.00092
Tl5 -0.02323 -0.02112 -0.00125
Tl6 -0.00105 -0.00010 0.00080
Tl7 -0.01613 -0.01330 -0.00036

O6 moved by 0.00189 0.01488 0.00000; energy -275434.986852
O1 0.00481 -0.00379 -0.00804
O2 -0.00151 0.00084 -0.00029
O3 -0.00994 0.01343 -0.00162
O4 -0.00344 0.00034 -0.00903
O5 -0.00018 -0.00042 -0.00032
O6 -0.02763 -0.10122 0.01722
O7 0.00275 0.00198 0.00041
O8 0.00127 -0.00095 -0.00095
O9 0.00017 -0.00143 -0.00008
O10 0.00043 0.00190 -0.00229
O11 -0.00019 0.00002 0.00110
O12 0.00173 0.00053 0.00333
O13 0.00147 0.00039 0.00102
O14 0.00110 0.00483 0.00315
O15 0.00083 -0.00113 0.00204
O16 -0.00112 -0.00028 -0.00077
O17 0.00089 -0.00109 0.00007
O18 0.00613 -0.00364 -0.00187
Na1 0.00021 0.00041 -0.00059
Na2 0.00000 0.00137 -0.00038
Na3 -0.00018 0.00030 0.00015
Na4 -0.00542 0.00646 -0.00060
Na5 -0.00045 -0.00087 -0.00116
Na6 -0.00567 -0.00284 -0.00164
Na7 0.00070 -0.00073 0.00026
K1 0.00022 -0.00029 0.00152
K2 -0.00106 -0.00179 0.00296
K3 0.00088 0.00371 0.00012
K4 -0.00482 0.00686 0.00332
K5 -0.00016 0.00148 0.00028
K6 0.00120 0.00373 0.00189
K7 0.00071 0.00054 -0.00041
Ag1 0.00004 -0.00096 -0.00090
Ag2 0.00012 -0.00139 0.00052
Ag3 0.00064 -0.00740 0.00005
Ag4 0.00012 -0.00082 -0.00149
Ag5 -0.00017 -0.00151 0.00093
Ag6 -0.00208 -0.00203 -0.00286
Ag7 -0.00020 -0.00068 0.00168
Hg1 -0.00516 0.00089 -0.00074
Hg2 0.00019 0.00263 -0.00158
Hg3 0.00545 -0.00435 -0.00456
Hg4 0.00089 0.00068 -0.00042
Hg5 0.00031 -0.00102 0.00078
Hg6 -0.00141 0.00093 -0.00106
Hg7 -0.00036 -0.00045 -0.00087
Hg8 -0.00106 -0.00060 -0.00138
Tl1 -0.00165 0.00103 -0.00100
Tl2 -0.00241 0.00025 0.00243
Tl3 0.00105 0.00217 0.00331
Tl4 0.00003 0.00063 0.00072
Tl5 0.02664 0.04011 0.00289
Tl6 -0.00143 0.00067 0.00032
Tl7 0.01669 0.04261 -0.00560

O6 moved by -0.00189 -0.01488 0.00000; energy -275434.986829
O1 -0.00371 0.00437 0.00876
O2 0.00142 -0.00101 0.00028
O3 0.00973 -0.01229 0.00446
O4 0.00395 -0.00189 0.01130
O5 -0.00145 -0.00160 -0.00286
O6 0.02844 0.10298 -0.01635
O7 -0.00163 -0.00343 -0.00076
O8 0.00031 0.00226 -0.00010
O9 0.00026 0.00039 -0.00012
O10 -0.00169 0.00051 0.00078
O11 -0.00020 0.00102 0.00017
O12 -0.00434 -0.00220 -0.00149
O13 0.00213 -0.00177 -0.00023
O14 -0.00100 -0.00497 -0.00161
O15 -0.00035 0.00032 -0.00222
O16 0.00034 -0.00202 0.00154
O17 -0.00324 0.00192 -0.00036
O18 -0.00691 0.00240 0.00333
Na1 0.00115 -0.00116 0.00027
Na2 0.00149 -0.00132 0.00188
Na3 -0.00037 0.00029 -0.00025
Na4 0.00550 -0.00704 0.00155
Na5 -0.00006 0.00116 -0.00179
Na6 0.00486 0.00401 0.00227
Na7 -0.00072 0.00093 -0.00057
K1 0.00020 0.00041 -0.00080
K2 0.00117 0.00173 -0.00278
K3 -0.00127 -0.00328 0.00048
K4 0.00325 -0.00643 -0.00363
K5 -0.00020 -0.00046 -0.00027
K6 -0.00141 -0.00436 -0.00200
K7 0.00050 -0.00024 -0.00083
Ag1 0.00093 -0.00046 -0.00124
Ag2 0.00104 0.00287 -0.00344
Ag3 0.00018 0.00895 -0.00085
Ag4 0.00053 0.00075 0.00198
Ag5 0.00175 0.00098 -0.00103
Ag6 0.00217 0.00279 0.00347
Ag7 0.00005 0.00013 0.00038
Hg1 0.00543 -0.00101 0.00016
Hg2 0.00016 -0.00266 0.00126
Hg3 -0.00284 0.00173 0.00431
Hg4 0.00151 -0.00212 0.00034
Hg5 0.00022 -0.00102 -0.00115
Hg6 0.00047 -0.00058 0.00134
Hg7 -0.00083 0.00059 -0.00092
Hg8 -0.00067 0.00280 0.00049
Tl1 -0.00140 0.00077 0.00062
Tl2 0.00152 0.00055 -0.00208
Tl3 -0.00163 0.00149 -0.00435
Tl4 -0.00002 0.00225 0.00142
Tl5 -0.02949 -0.04597 -0.00248
Tl6 -0.00068 -0.00112 0.00153
Tl7 -0.01456 -0.04090 0.00218

O6 moved by 0.00200 0.00468 0.01411; energy -275434.987330
O1 -0.00217 -0.00581 -0.00062
O2 0.00004 -0.00155 -0.00196
O3 -0.00282 -0.00191 0.00022
O4 -0.00201 -0.00606 0.00357
O5 -0.00125 0.00004 -0.00188
O6 -0.00411 -0.01881 -0.03564
O7 0.00090 -0.00038 -0.00029
O8 0.00257 0.00109 0.00011
O9 0.00017 0.00049 0.00228
O10 -0.00091 0.00065 0.00013
O11 -0.00013 0.00063 0.00192
O12 -0.00054 -0.00041 0.00028
O13 0.00137 0.00101 0.00166
O14 -0.00003 0.00042 0.00094
O15 0.00105 0.00336 0.00595
O16 -0.00024 -0.00158 0.00090
O17 0.00197 0.00001 0.00029
O18 -0.00372 -0.00295 0.00031
Na1 -0.00038 -0.00137 -0.00106
Na2 0.00049 -0.00024 0.00170
Na3 -0.00055 0.00041 -0.00105
Na4 -0.00033 0.00132 0.00479
Na5 -0.00057 0.00081 -0.00123
Na6 -0.00122 0.00008 -0.00013
Na7 -0.00011 0.00086 0.00000
K1 0.00053 0.00064 -0.00049
K2 -0.00028 -0.00007 0.00066
K3 0.00278 0.00028 0.00732
K4 -0.00479 0.00471 0.00667
K5 0.00097 0.00066 -0.00224
K6 -0.00110 0.00259 -0.00091
K7 0.00086 -0.00010 -0.00144
Ag1 0.00073 -0.00070 -0.00102
Ag2 0.00041 0.00068 -0.00188
Ag3 0.00044 -0.00059 -0.00016
Ag4 0.00011 0.00007 0.00004
Ag5 0.00052 -0.00026 0.00024
Ag6 0.00035 0.00022 0.00028
Ag7 -0.00026 -0.00020 0.00066
Hg1 0.00026 0.00006 -0.00035
Hg2 0.00020 -0.00078 0.00060
Hg3 0.00198 -0.00124 -0.00019
Hg4 0.00112 0.00016 -0.00007
Hg5 0.00030 -0.00113 -0.00108
Hg6 -0.00058 0.00035 0.00016
Hg7 -0.00039 0.00024 -0.00088
Hg8 -0.00085 0.00096 0.00005
Tl1 -0.00203 -0.00129 -0.00081
Tl2 -0.00046 0.00175 0.00004
Tl3 -0.00045 0.00194 -0.00206
Tl4 0.00043 0.00099 0.00099
Tl5 0.01034 0.01690 0.00827
Tl6 -0.00129 -0.00088 -0.00201
Tl7 0.00268 0.00393 0.00839

O6 moved by -0.00200 -0.00468 -0.01411; energy -275434.987321
O1 0.00323 0.00627 0.00131
O2 -0.00015 0.00144 0.00196
O3 0.00256 0.00312 0.00253
O4 0.00260 0.00458 -0.00114
O5 -0.00037 -0.00204 -0.00130
O6 0.00574 0.01981 0.03556
O7 0.00025 -0.00104 -0.00008
O8 -0.00106 0.00020 -0.00115
O9 0.00027 -0.00151 -0.00253
O10 -0.00035 0.00174 -0.00163
O11 -0.00024 0.00040 -0.00063
O12 -0.00205 -0.00129 0.00157
O13 0.00221 -0.00236 -0.00085
O14 0.00016 -0.00053 0.00063
O15 -0.00056 -0.00407 -0.00601
O16 -0.00054 -0.00071 -0.00013
O17 -0.00422 0.00080 -0.00055
O18 0.00288 0.00184 0.00117
Na1 0.00171 0.00060 0.00072
Na2 0.00099 0.00028 -0.00018
Na3 0.00001 0.00017 0.00097
Na4 0.00005 -0.00180 -0.00383
Na5 0.00005 -0.00049 -0.00170
Na6 0.00037 0.00108 0.00074
Na7 0.00008 -0.00068 -0.00030
K1 -0.00010 -0.00051 0.00119
K2 0.00039 0.00000 -0.00045
K3 -0.00359 0.00022 -0.00730
K4 0.00309 -0.00411 -0.00693
K5 -0.00137 0.00035 0.00231
K6 0.00091 -0.00322 0.00097
K7 0.00035 0.00040 0.00020
Ag1 0.00025 -0.00072 -0.00112
Ag2 0.00075 0.00077 -0.00103
Ag3 0.00036 0.00213 -0.00063
Ag4 0.00056 -0.00014 0.00040
Ag5 0.00111 -0.00023 -0.00038
Ag6 -0.00031 0.00049 0.00034
Ag7 0.00011 -0.00035 0.00140
Hg1 -0.00001 -0.00016 -0.00025
Hg2 0.00014 0.00078 -0.00096
Hg3 0.00060 -0.00142 -0.00006
Hg4 0.00128 -0.00159 -0.00002
Hg5 0.00022 -0.00090 0.00069
Hg6 -0.00036 -0.00001 0.00012
Hg7 -0.00080 -0.00011 -0.00091
Hg8 -0.00088 0.00119 -0.00095
Tl1 -0.00103 0.00303 0.00045
Tl2 -0.00040 -0.00098 0.00032
Tl3 -0.00015 0.00169 0.00101
Tl4 -0.00042 0.00187 0.00115
Tl5 -0.01084 -0.01832 -0.00830
Tl6 -0.00082 0.00044 0.00382
Tl7 -0.00267 -0.00640 -0.01022

O7 moved by 0.01500 0.00000 0.00000; energy -275434.987293
O1 0.00063 0.00113 -0.00002
O2 -0.00794 -0.00532 -0.00393
O3 0.00166 -0.00025 0.00153
O4 0.00052 -0.00094 0.00159
O5 0.00003 0.00200 -0.00128
O6 0.00143 0.00273 -0.00038
O7 -0.04512 -0.02134 0.02377
O8 0.00042 0.00038 -0.00108
O9 0.00079 -0.00050 0.00044
O10 -0.00172 0.00182 -0.00016
O11 0.00015 0.00108 0.00109
O12 -0.00323 -0.00047 0.00123
O13 -0.00055 -0.00507 0.00752
O14 0.00172 0.00029 -0.00231
O15 0.00049 -0.00100 0.00034
O16 0.00081 -0.00142 0.00196
O17 -0.00159 0.00065 -0.00003
O18 -0.00104 -0.00061 0.00070
Na1 0.00016 -0.00080 -0.00025
Na2 0.00122 0.00003 0.00013
Na3 0.00030 0.00046 -0.00035
Na4 0.00001 -0.00001 0.00042
Na5 0.00486 -0.00340 -0.00239
Na6 0.01078 0.00850 -0.01083
Na7 -0.00033 0.00029 0.00031
K1 -0.00013 -0.00037 -0.00002
K2 0.00286 -0.00019 -0.00072
K3 -0.00053 0.00038 0.00050
K4 -0.00094 0.00099 -0.00038
K5 -0.00046 0.00059 0.00066
K6 -0.00037 -0.00008 -0.00005
K7 0.00136 -0.00053 -0.00044
Ag1 0.00039 0.00042 -0.00149
Ag2 0.00060 0.00011 -0.00130
Ag3 -0.00144 0.00025 -0.00096
Ag4 0.00002 -0.00069 0.00072
Ag5 0.00189 -0.00064 0.00053
Ag6 -0.00013 0.00090 0.00004
Ag7 0.00010 -0.00026 0.00087
Hg1 0.00122 -0.00060 -0.00022
Hg2 0.00001 -0.00040 0.00002
Hg3 0.00068 0.00036 -0.00140
Hg4 0.00117 -0.00126 -0.00042
Hg5 0.00025 -0.00177 -0.00026
Hg6 0.00037 -0.00003 0.00047
Hg7 -0.00052 -0.00003 -0.00054
Hg8 0.01839 0.01247 0.00323
Tl1 -0.00367 0.00212 -0.00082
Tl2 0.00121 0.00042 0.00162
Tl3 -0.00128 0.00177 -0.00014
Tl4 0.01702 0.01002 -0.01642
Tl5 -0.00163 -0.00081 -0.00056
Tl6 -0.00125 0.00007 0.00052
Tl7 0.00034 -0.00145 -0.00105

O7 moved by -0.01500 0.00000 0.00000; energy -275434.987277
O1 0.00044 -0.00065 0.00073
O2 0.00791 0.00501 0.00385
O3 -0.00194 0.00146 0.00126
O4 0.00003 -0.00058 0.00080
O5 -0.00158 -0.00409 -0.00188
O6 -0.00083 -0.00140 0.00062
O7 0.04597 0.01865 -0.02458
O8 0.00113 0.00092 0.00003
O9 -0.00036 -0.00054 -0.00066
O10 0.00045 0.00056 -0.00133
O11 -0.00052 -0.00004 0.00017
O12 0.00065 -0.00128 0.00065
O13 0.00409 0.00369 -0.00671
O14 -0.00161 -0.00041 0.00385
O15 0.00000 0.00025 -0.00047
O16 -0.00157 -0.00088 -0.00118
O17 -0.00068 0.00018 -0.00023
O18 0.00026 -0.00049 0.00074
Na1 0.00118 0.00003 -0.00008
Na2 0.00026 0.00001 0.00139
Na3 -0.00084 0.00012 0.00026
Na4 -0.00019 -0.00054 0.00054
Na5 -0.00541 0.00390 -0.00049
Na6 -0.01135 -0.00690 0.01080
Na7 0.00031 -0.00011 -0.00062
K1 0.00056 0.00049 0.00072
K2 -0.00261 0.00024 0.00111
K3 0.00018 0.00004 0.00013
K4 -0.00038 -0.00076 -0.00019
K5 0.00007 0.00042 -0.00060
K6 0.00012 -0.00051 -0.00016
K7 -0.00015 0.00081 -0.00080
Ag1 0.00058 -0.00180 -0.00064
Ag2 0.00055 0.00136 -0.00163
Ag3 0.00224 0.00128 0.00018
Ag4 0.00063 0.00061 -0.00027
Ag5 -0.00026 0.00015 -0.00066
Ag6 0.00014 -0.00021 0.00056
Ag7 -0.00025 -0.00030 0.00118
Hg1 -0.00094 0.00049 -0.00037
Hg2 0.00033 0.00039 -0.00036
Hg3 0.00186 -0.00303 0.00115
Hg4 0.00123 -0.00018 0.00035
Hg5 0.00027 -0.00027 -0.00013
Hg6 -0.00131 0.00037 -0.00019
Hg7 -0.00067 0.00015 -0.00124
Hg8 -0.02028 -0.00926 -0.00347
Tl1 0.00062 -0.00032 0.00043
Tl2 -0.00212 0.00034 -0.00126
Tl3 0.00069 0.00186 -0.00090
Tl4 -0.01693 -0.00734 0.01883
Tl5 0.00105 -0.00071 0.00033
Tl6 -0.00086 -0.00051 0.00132
Tl7 -0.00016 -0.00070 -0.00087

O7 moved by 0.00189 0.01488 0.00000; energy -275434.986292
O1 0.00090 0.00142 0.00027
O2 0.00506 -0.00873 0.00290
O3 -0.00256 -0.00067 0.00063
O4 0.00003 -0.00084 0.00113
O5 0.00813 0.00526 -0.00943
O6 0.00099 0.00356 -0.00054
O7 -0.02487 -0.17444 -0.03190
O8 0.00169 0.00322 -0.00233
O9 0.00003 -0.00059 -0.00025
O10 -0.00214 0.00215 0.00245
O11 -0.00003 0.00115 0.00019
O12 -0.00322 0.00720 -0.01091
O13 -0.00059 -0.00004 -0.00342
O14 -0.00021 -0.00261 0.00020
O15 0.00019 -0.00020 -0.00010
O16 0.00102 -0.00178 0.00245
O17 -0.00144 0.00279 0.00026
O18 -0.00015 0.00140 0.00066
Na1 0.00016 -0.00118 0.00001
Na2 0.00009 -0.00178 0.00064
Na3 -0.00004 0.00074 0.00008
Na4 0.00048 -0.00111 0.00086
Na5 0.00074 0.00481 -0.00110
Na6 0.00801 0.01307 -0.01020
Na7 0.00068 0.00059 -0.00136
K1 -0.00031 -0.00036 -0.00037
K2 0.00074 0.00264 -0.00106
K3 0.00024 -0.00073 0.00016
K4 0.00025 -0.00139 0.00022
K5 -0.00028 0.00020 0.00055
K6 -0.00001 -0.00093 -0.00049
K7 0.00072 -0.00059 0.00006
Ag1 0.00042 0.00129 -0.00066
Ag2 0.00085 0.00165 -0.00225
Ag3 0.00024 0.00099 -0.00007
Ag4 0.00020 0.00007 0.00050
Ag5 0.00119 0.00020 0.00043
Ag6 -0.00139 0.00185 -0.00145
Ag7 0.00012 0.00011 0.00034
Hg1 0.00060 -0.00126 -0.00041
Hg2 -0.00182 -0.00297 0.00302
Hg3 0.00908 -0.00041 0.00401
Hg4 0.00145 -0.00104 0.00058
Hg5 0.00037 -0.00231 -0.00069
Hg6 -0.00029 0.00065 0.00114
Hg7 -0.00042 -0.00026 -0.00026
Hg8 -0.00958 0.13132 0.07632
Tl1 -0.00021 0.00129 -0.00048
Tl2 -0.00361 -0.00132 -0.00272
Tl3 -0.00091 0.00193 -0.00073
Tl4 0.01094 0.02067 -0.01742
Tl5 -0.00078 -0.00205 -0.00009
Tl6 -0.00072 -0.00067 0.00108
Tl7 -0.00007 -0.00194 -0.00044

O7 moved by -0.00189 -0.01488 0.00000; energy -275434.986278
O1 0.00020 -0.00094 0.00043
O2 -0.00517 0.00851 -0.00330
O3 0.00228 0.00184 0.00216
O4 0.00052 -0.00068 0.00126
O5 -0.00990 -0.00747 0.00633
O6 -0.00039 -0.00223 0.00079
O7 0.02629 0.17970 0.03714
O8 -0.00014 -0.00190 0.00124
O9 0.00041 -0.00044 0.00001
O10 0.00087 0.00026 -0.00390
O11 -0.00035 -0.00010 0.00110
O12 0.00061 -0.00885 0.01262
O13 0.00417 -0.00131 0.00425
O14 0.00034 0.00250 0.00138
O15 0.00029 -0.00054 -0.00003
O16 -0.00177 -0.00052 -0.00168
O17 -0.00083 -0.00196 -0.00051
O18 -0.00067 -0.00250 0.00077
Na1 0.00118 0.00039 -0.00035
Na2 0.00141 0.00181 0.00087
Na3 -0.00050 -0.00016 -0.00016
Na4 -0.00065 0.00057 0.00010
Na5 -0.00165 -0.00369 -0.00159
Na6 -0.00836 -0.01164 0.01011
Na7 -0.00071 -0.00043 0.00107
K1 0.00073 0.00048 0.00107
K2 -0.00053 -0.00263 0.00139
K3 -0.00061 0.00116 0.00049
K4 -0.00159 0.00162 -0.00080
K5 -0.00010 0.00082 -0.00049
K6 -0.00024 0.00035 0.00028
K7 0.00049 0.00086 -0.00130
Ag1 0.00057 -0.00269 -0.00150
Ag2 0.00032 -0.00018 -0.00067
Ag3 0.00055 0.00051 -0.00072
Ag4 0.00046 -0.00015 -0.00004
Ag5 0.00045 -0.00069 -0.00056
Ag6 0.00140 -0.00117 0.00207
Ag7 -0.00028 -0.00066 0.00172
Hg1 -0.00033 0.00113 -0.00020
Hg2 0.00213 0.00297 -0.00335
Hg3 -0.00649 -0.00217 -0.00423
Hg4 0.00094 -0.00039 -0.00067
Hg5 0.00015 0.00025 0.00029
Hg6 -0.00065 -0.00030 -0.00086
Hg7 -0.00077 0.00038 -0.00153
Hg8 0.00786 -0.13650 -0.08305
Tl1 -0.00283 0.00047 0.00013
Tl2 0.00280 0.00210 0.00315
Tl3 0.00031 0.00171 -0.00028
Tl4 -0.01129 -0.01808 0.02046
Tl5 0.00018 0.00055 -0.00013
Tl6 -0.00139 0.00022 0.00075
Tl7 0.00026 -0.00022 -0.00149

O7 moved by 0.00200 0.00468 0.01411; energy -275434.986478
O1 0.00130 0.00124 -0.00083
O2 0.00640 -0.00530 -0.00473
O3 -0.00185 -0.00018 -0.00163
O4 0.00043 -0.00095 0.00344
O5 0.00441 0.00016 -0.01448
O6 0.00063 0.00231 -0.00042
O7 0.01088 -0.08984 -0.13321
O8 0.00107 0.00097 0.00162
O9 0.00018 -0.00113 0.00078
O10 -0.00216 0.00370 0.00238
O11 -0.00126 -0.00058 0.00184
O12 -0.00093 -0.00306 0.00074
O13 0.00765 -0.00592 0.00239
O14 -0.00251 -0.00212 0.00454
O15 0.00066 -0.00168 0.00061
O16 -0.00086 -0.00071 0.00367
O17 -0.00151 0.00135 -0.00058
O18 -0.00011 -0.00018 0.00127
Na1 0.00145 0.00070 0.00052
Na2 -0.00015 -0.00100 0.00179
Na3 -0.00115 0.00040 -0.00173
Na4 0.00012 -0.00057 0.00103
Na5 0.00047 0.00291 0.00188
Na6 -0.00898 -0.00585 0.01560
Na7 0.00068 -0.00002 -0.00224
K1 -0.00050 -0.00078 -0.00065
K2 0.00351 0.00194 0.00413
K3 0.00048 -0.00041 -0.00050
K4 -0.00022 -0.00037 0.00145
K5 0.00034 0.00064 -0.00185
K6 0.00003 -0.00058 -0.00001
K7 -0.00009 0.00196 -0.00177
Ag1 0.00089 -0.00185 -0.00043
Ag2 0.00110 -0.00029 -0.00123
Ag3 -0.00037 -0.00036 -0.00022
Ag4 0.00072 0.00076 -0.00029
Ag5 0.00230 0.00017 0.00061
Ag6 0.00054 0.00073 0.00050
Ag7 0.00076 -0.00053 -0.00011
Hg1 0.00037 -0.00089 -0.00004
Hg2 0.00029 -0.00039 -0.00095
Hg3 0.00409 -0.00001 0.00327
Hg4 0.00135 -0.00096 -0.00050
Hg5 0.00064 -0.00213 -0.00095
Hg6 -0.00092 0.00027 -0.00028
Hg7 -0.00032 -0.00141 -0.00067
Hg8 -0.01447 0.10921 0.09020
Tl1 -0.00495 0.00252 0.00012
Tl2 -0.00324 -0.00041 -0.00322
Tl3 -0.00112 0.00262 -0.00130
Tl4 -0.00559 -0.00215 0.03189
Tl5 -0.00062 -0.00110 0.00087
Tl6 -0.00009 0.00078 -0.00033
Tl7 0.00019 -0.00159 -0.00200

O7 moved by -0.00200 -0.00468 -0.01411; energy -275434.986460
O1 -0.00022 -0.00075 0.00152
O2 -0.00651 0.00470 0.00464
O3 0.00162 0.00136 0.00443
O4 0.00013 -0.00057 -0.00105
O5 -0.00602 -0.00205 0.01139
O6 -0.00003 -0.00101 0.00068
O7 -0.00998 0.09648 0.13614
O8 0.00047 0.00030 -0.00267
O9 0.00025 0.00010 -0.00101
O10 0.00088 -0.00129 -0.00385
O11 0.00087 0.00161 -0.00055
O12 -0.00165 0.00132 0.00119
O13 -0.00408 0.00453 -0.00158
O14 0.00265 0.00204 -0.00298
O15 -0.00017 0.00093 -0.00073
O16 0.00012 -0.00159 -0.00288
O17 -0.00077 -0.00052 0.00032
O18 -0.00072 -0.00095 0.00017
Na1 -0.00011 -0.00148 -0.00084
Na2 0.00166 0.00104 -0.00031
Na3 0.00061 0.00019 0.00165
Na4 -0.00029 0.00003 -0.00008
Na5 -0.00112 -0.00232 -0.00476
Na6 0.00848 0.00736 -0.01520
Na7 -0.00072 0.00019 0.00198
K1 0.00091 0.00089 0.00134
K2 -0.00293 -0.00173 -0.00346
K3 -0.00085 0.00085 0.00115
K4 -0.00112 0.00060 -0.00205
K5 -0.00072 0.00038 0.00190
K6 -0.00028 -0.00001 -0.00019
K7 0.00129 -0.00168 0.00053
Ag1 0.00007 0.00049 -0.00167
Ag2 0.00006 0.00176 -0.00168
Ag3 0.00118 0.00188 -0.00058
Ag4 -0.00006 -0.00085 0.00075
Ag5 -0.00066 -0.00067 -0.00074
Ag6 -0.00055 -0.00003 0.00010
Ag7 -0.00092 -0.00003 0.00216
Hg1 -0.00009 0.00077 -0.00055
Hg2 0.00005 0.00042 0.00060
Hg3 -0.00159 -0.00262 -0.00357
Hg4 0.00105 -0.00048 0.00041
Hg5 -0.00012 0.00007 0.00056
Hg6 -0.00002 0.00007 0.00056
Hg7 -0.00087 0.00153 -0.00111
Hg8 0.01285 -0.11478 -0.09598
Tl1 0.00190 -0.00075 -0.00047
Tl2 0.00245 0.00121 0.00368
Tl3 0.00052 0.00101 0.00029
Tl4 0.00508 0.00421 -0.02865
Tl5 0.00004 -0.00039 -0.00109
Tl6 -0.00200 -0.00122 0.00215
Tl7 -0.00001 -0.00057 0.00006

O8 moved by 0.01500 0.00000 0.00000; energy -275434.987138
O1 0.00022 0.00035 0.00031
O2 -0.00268 0.00343 0.00073
O3 0.00009 0.00060 0.00138
O4 0.00317 0.00039 0.00131
O5 -0.00098 -0.00104 -0.00156
O6 0.00253 0.00086 0.00169
O7 0.00022 0.00026 -0.00013
O8 -0.06614 -0.02519 0.06341
O9 0.00510 0.00001 -0.00334
O10 -0.00077 0.00131 -0.00095
O11 0.00171 0.00135 0.00098
O12 -0.01029 -0.00089 0.00159
O13 0.00107 -0.00075 -0.00140
O14 -0.00012 -0.00016 0.00108
O15 0.00017 -0.00011 -0.00101
O16 -0.00018 0.00102 -0.00015
O17 -0.00126 0.00045 -0.00064
O18 0.00776 -0.00835 -0.01004
Na1 0.00044 -0.00031 -0.00007
Na2 0.00144 0.00023 0.00110
Na3 0.00918 0.00694 -0.00921
Na4 -0.00055 -0.00086 0.00091
Na5 -0.00053 0.00015 -0.00104
Na6 0.00006 0.00023 0.00026
Na7 -0.00013 -0.00108 -0.00047
K1 0.00031 0.00003 0.00040
K2 0.00021 -0.00025 0.00043
K3 0.00328 -0.00042 0.00049
K4 -0.00063 0.00009 -0.00037
K5 -0.00326 0.00109 -0.00080
K6 -0.00028 -0.00017 0.00005
K7 0.00379 0.00176 0.00074
Ag1 0.00030 -0.00059 -0.00103
Ag2 0.00050 0.00064 -0.00156
Ag3 0.00039 0.00115 -0.00064
Ag4 0.00065 -0.00021 -0.00017
Ag5 0.00004 0.00090 -0.00009
Ag6 0.00010 0.00033 0.00042
Ag7 0.00057 -0.00039 0.00062
Hg1 0.00059 -0.00011 -0.00015
Hg2 0.03572 0.03060 -0.03826
Hg3 0.00116 -0.00118 0.00024
Hg4 0.00129 -0.00085 -0.00018
Hg5 0.00033 -0.00112 -0.00010
Hg6 -0.00034 0.00016 0.00011
Hg7 -0.00047 -0.00016 -0.00083
Hg8 -0.00062 0.00023 -0.00068
Tl1 -0.00171 0.00043 0.00134
Tl2 0.01707 -0.01311 -0.00645
Tl3 -0.00204 0.00077 -0.00019
Tl4 0.00077 0.00102 0.00115
Tl5 -0.00041 -0.00031 -0.00050
Tl6 -0.00295 0.00100 0.00241
Tl7 -0.00391 -0.00014 -0.00116

O8 moved by -0.01500 0.00000 0.00000; energy -275434.987121
O1 0.00086 0.00013 0.00039
O2 0.00255 -0.00352 -0.00073
O3 -0.00032 0.00059 0.00140
O4 -0.00260 -0.00186 0.00109
O5 -0.00063 -0.00095 -0.00162
O6 -0.00192 0.00045 -0.00140
O7 0.00093 -0.00167 -0.00024
O8 0.06647 0.02582 -0.06461
O9 -0.00466 -0.00103 0.00305
O10 -0.00049 0.00107 -0.00054
O11 -0.00208 -0.00034 0.00029
O12 0.00774 -0.00098 0.00048
O13 0.00251 -0.00062 0.00219
O14 0.00024 0.00006 0.00048
O15 0.00031 -0.00063 0.00086
O16 -0.00060 -0.00330 0.00090
O17 -0.00101 0.00037 0.00038
O18 -0.00862 0.00731 0.01172
Na1 0.00090 -0.00046 -0.00026
Na2 0.00005 -0.00019 0.00042
Na3 -0.00957 -0.00601 0.00861
Na4 0.00037 0.00033 0.00005
Na5 0.00001 0.00017 -0.00189
Na6 -0.00088 0.00094 0.00036
Na7 0.00011 0.00124 0.00016
K1 0.00012 0.00010 0.00030
K2 -0.00010 0.00019 -0.00022
K3 -0.00311 0.00090 0.00042
K4 -0.00070 0.00014 -0.00021
K5 0.00267 -0.00007 0.00084
K6 0.00003 -0.00041 -0.00025
K7 -0.00256 -0.00145 -0.00196
Ag1 0.00067 -0.00082 -0.00111
Ag2 0.00067 0.00082 -0.00136
Ag3 0.00040 0.00035 -0.00015
Ag4 0.00001 0.00014 0.00062
Ag5 0.00158 -0.00135 -0.00004
Ag6 -0.00007 0.00037 0.00019
Ag7 -0.00070 -0.00016 0.00143
Hg1 -0.00032 0.00001 -0.00044
Hg2 -0.03481 -0.03045 0.03775
Hg3 0.00142 -0.00147 -0.00046
Hg4 0.00111 -0.00058 0.00008
Hg5 0.00019 -0.00091 -0.00028
Hg6 -0.00060 0.00018 0.00017
Hg7 -0.00072 0.00028 -0.00096
Hg8 -0.00112 0.00193 -0.00022
Tl1 -0.00134 0.00134 -0.00168
Tl2 -0.01778 0.01399 0.00691
Tl3 0.00144 0.00284 -0.00083
Tl4 -0.00076 0.00184 0.00099
Tl5 -0.00017 -0.00117 0.00026
Tl6 0.00083 -0.00142 -0.00056
Tl7 0.00408 -0.00204 -0.00078

O8 moved by 0.00189 0.01488 0.00000; energy -275434.986488
O1 0.00022 0.00045 0.00033
O2 0.00238 0.00222 0.00381
O3 0.00066 0.00142 0.00038
O4 0.00066 -0.00070 0.00154
O5 -0.00129 -0.00147 -0.00097
O6 -0.00006 -0.00084 0.00137
O7 0.00026 0.00200 -0.00064
O8 -0.03165 -0.14958 0.07763
O9 0.00134 -0.00221 -0.00069
O10 -0.00025 0.00225 -0.00114
O11 0.00070 0.00195 0.00069
O12 0.00089 -0.00510 -0.00138
O13 0.00119 -0.00266 -0.00004
O14 -0.00066 0.00057 0.00120
O15 0.00029 -0.00157 0.00085
O16 -0.00037 0.00065 -0.00024
O17 -0.00099 -0.00047 -0.00076
O18 -0.00206 -0.00884 0.00359
Na1 0.00046 -0.00007 -0.00047
Na2 0.00076 0.00138 -0.00020
Na3 0.01030 0.01192 -0.01420
Na4 -0.00191 0.00145 0.00076
Na5 -0.00065 -0.00036 0.00092
Na6 0.00098 -0.00128 0.00039
Na7 -0.00076 -0.00087 -0.00012
K1 0.00055 -0.00040 0.00070
K2 0.00013 -0.00043 0.00070
K3 0.00118 0.00242 0.00040
K4 -0.00071 0.00041 -0.00108
K5 -0.00135 0.00284 0.00009
K6 -0.00024 -0.00033 -0.00003
K7 0.00168 0.00707 0.00365
Ag1 0.00058 -0.00086 -0.00058
Ag2 0.00056 0.00037 -0.00081
Ag3 0.00012 0.00069 -0.00030
Ag4 0.00017 0.00051 0.00019
Ag5 0.00324 -0.00742 -0.00075
Ag6 -0.00006 -0.00012 0.00085
Ag7 -0.00120 0.00017 0.00170
Hg1 0.00059 0.00004 0.00026
Hg2 0.02681 0.09905 -0.08047
Hg3 -0.00126 -0.00398 -0.00096
Hg4 0.00075 0.00000 -0.00038
Hg5 0.00041 -0.00291 -0.00026
Hg6 0.00003 0.00203 -0.00112
Hg7 -0.00144 0.00081 -0.00191
Hg8 0.00013 -0.00173 -0.00195
Tl1 -0.00163 0.00198 0.00017
Tl2 -0.00863 0.04516 0.00997
Tl3 -0.00102 0.00205 -0.00002
Tl4 -0.00026 0.00168 0.00113
Tl5 0.00014 0.00033 -0.00035
Tl6 -0.00052 0.00160 0.00066
Tl7 0.00081 -0.00128 -0.00211

O8 moved by -0.00189 -0.01488 0.00000; energy -275434.986461
O1 0.00086 0.00002 0.00037
O2 -0.00247 -0.00227 -0.00376
O3 -0.00093 -0.00022 0.00243
O4 -0.00011 -0.00086 0.00086
O5 -0.00034 -0.00052 -0.00219
O6 0.00064 0.00215 -0.00114
O7 0.00088 -0.00343 0.00029
O8 0.03570 0.15157 -0.08489
O9 -0.00094 0.00116 0.00050
O10 -0.00103 0.00014 -0.00037
O11 -0.00108 -0.00090 0.00059
O12 -0.00364 0.00328 0.00377
O13 0.00240 0.00129 0.00088
O14 0.00078 -0.00069 0.00037
O15 0.00019 0.00082 -0.00098
O16 -0.00039 -0.00294 0.00099
O17 -0.00129 0.00130 0.00051
O18 0.00130 0.00762 -0.00224
Na1 0.00089 -0.00070 0.00014
Na2 0.00073 -0.00134 0.00171
Na3 -0.01037 -0.01105 0.01339
Na4 0.00176 -0.00201 0.00020
Na5 0.00013 0.00067 -0.00387
Na6 -0.00182 0.00247 0.00023
Na7 0.00073 0.00105 -0.00018
K1 -0.00013 0.00053 0.00000
K2 -0.00002 0.00037 -0.00050
K3 -0.00150 -0.00199 0.00027
K4 -0.00063 -0.00018 0.00050
K5 0.00093 -0.00182 -0.00006
K6 0.00000 -0.00026 -0.00017
K7 -0.00055 -0.00699 -0.00528
Ag1 0.00040 -0.00055 -0.00155
Ag2 0.00061 0.00111 -0.00211
Ag3 0.00067 0.00083 -0.00048
Ag4 0.00050 -0.00059 0.00026
Ag5 -0.00159 0.00685 0.00061
Ag6 0.00010 0.00082 -0.00024
Ag7 0.00106 -0.00061 0.00034
Hg1 -0.00032 -0.00015 -0.00086
Hg2 -0.02817 -0.10293 0.08548
Hg3 0.00387 0.00137 0.00072
Hg4 0.00165 -0.00144 0.00030
Hg5 0.00012 0.00086 -0.00013
Hg6 -0.00097 -0.00167 0.00143
Hg7 0.00026 -0.00069 0.00012
Hg8 -0.00185 0.00386 0.00104
Tl1 -0.00142 -0.00020 -0.00055
Tl2 0.00667 -0.04117 -0.00820
Tl3 0.00041 0.00161 -0.00102
Tl4 0.00025 0.00118 0.00099
Tl5 -0.00072 -0.00183 0.00013
Tl6 -0.00157 -0.00208 0.00116
Tl7 -0.00066 -0.00084 0.00020

O8 moved by 0.00200 0.00468 0.01411; energy -275434.986750
O1 0.00030 0.00065 0.00121
O2 -0.00060 0.00459 0.00251
O3 -0.00022 -0.00005 0.00224
O4 0.00043 -0.00024 -0.00092
O5 -0.00071 -0.00073 0.00021
O6 -0.00051 -0.00009 0.00152
O7 -0.00009 -0.00138 0.00244
O8 0.04493 0.02072 -0.13739
O9 -0.00191 -0.00167 0.00096
O10 -0.00069 0.00146 -0.00098
O11 0.00169 0.00338 0.00055
O12 -0.00373 -0.00626 -0.00734
O13 0.00035 -0.00316 0.00614
O14 -0.00026 0.00033 0.00032
O15 0.00009 -0.00055 0.00067
O16 -0.00046 -0.00282 -0.00025
O17 -0.00086 0.00045 0.00078
O18 -0.01244 0.00556 0.00799
Na1 0.00026 -0.00053 -0.00096
Na2 0.00054 -0.00016 -0.00051
Na3 -0.00519 -0.00377 0.01121
Na4 0.00014 0.00020 -0.00016
Na5 -0.00027 0.00016 -0.00254
Na6 -0.00091 0.00082 0.00028
Na7 -0.00019 -0.00028 0.00042
K1 0.00049 -0.00056 0.00052
K2 0.00013 0.00049 -0.00031
K3 0.00386 0.00078 0.00415
K4 -0.00040 -0.00017 -0.00175
K5 -0.00353 0.00205 0.00232
K6 -0.00011 -0.00059 -0.00059
K7 0.00128 0.00529 0.00659
Ag1 0.00073 -0.00071 -0.00043
Ag2 0.00047 0.00144 -0.00155
Ag3 0.00048 0.00031 -0.00012
Ag4 0.00019 -0.00005 0.00034
Ag5 0.00178 -0.00317 -0.00007
Ag6 -0.00029 0.00034 -0.00009
Ag7 -0.00113 -0.00055 0.00177
Hg1 -0.00008 -0.00001 -0.00054
Hg2 -0.02073 -0.04881 0.08932
Hg3 0.00255 -0.00049 -0.00117
Hg4 0.00088 -0.00065 0.00067
Hg5 0.00051 -0.00319 -0.00034
Hg6 -0.00039 0.00075 0.00016
Hg7 -0.00113 0.00070 -0.00118
Hg8 0.00034 -0.00077 -0.00174
Tl1 0.00057 0.00133 -0.00160
Tl2 -0.00843 0.02959 0.01987
Tl3 0.00050 0.00287 0.00010
Tl4 -0.00124 0.00164 -0.00114
Tl5 -0.00006 -0.00032 -0.00072
Tl6 -0.00039 -0.00088 0.00058
Tl7 0.00343 -0.00330 -0.00144

O8 moved by -0.00200 -0.00468 -0.01411; energy -275434.986756
O1 0.00078 -0.00018 -0.00052
O2 0.00048 -0.00459 -0.00246
O3 -0.00003 0.00125 0.00054
O4 0.00011 -0.00128 0.00331
O5 -0.00092 -0.00126 -0.00339
O6 0.00109 0.00139 -0.00127
O7 0.00123 -0.00002 -0.00280
O8 -0.04191 -0.01857 0.13567
O9 0.00234 0.00065 -0.00118
O10 -0.00057 0.00092 -0.00050
O11 -0.00211 -0.00237 0.00074
O12 0.00102 0.00423 0.00927
O13 0.00327 0.00184 -0.00538
O14 0.00038 -0.00043 0.00123
O15 0.00040 -0.00020 -0.00080
O16 -0.00031 0.00053 0.00103
O17 -0.00141 0.00036 -0.00104
O18 0.01140 -0.00667 -0.00644
Na1 0.00110 -0.00024 0.00064
Na2 0.00095 0.00020 0.00203
Na3 0.00498 0.00472 -0.01160
Na4 -0.00032 -0.00073 0.00112
Na5 -0.00025 0.00014 -0.00038
Na6 0.00008 0.00034 0.00034
Na7 0.00017 0.00046 -0.00071
K1 -0.00007 0.00069 0.00018
K2 -0.00003 -0.00056 0.00052
K3 -0.00399 -0.00035 -0.00344
K4 -0.00094 0.00041 0.00119
K5 0.00312 -0.00104 -0.00230
K6 -0.00014 0.00000 0.00039
K7 -0.00024 -0.00569 -0.00868
Ag1 0.00024 -0.00071 -0.00172
Ag2 0.00070 0.00002 -0.00136
Ag3 0.00032 0.00120 -0.00066
Ag4 0.00046 -0.00002 0.00012
Ag5 -0.00016 0.00268 -0.00007
Ag6 0.00032 0.00035 0.00070
Ag7 0.00099 0.00000 0.00028
Hg1 0.00036 -0.00010 -0.00005
Hg2 0.02014 0.04696 -0.08862
Hg3 0.00004 -0.00215 0.00094
Hg4 0.00152 -0.00078 -0.00076
Hg5 0.00001 0.00118 -0.00004
Hg6 -0.00055 -0.00040 0.00012
Hg7 -0.00006 -0.00058 -0.00061
Hg8 -0.00205 0.00291 0.00084
Tl1 -0.00365 0.00044 0.00123
Tl2 0.00697 -0.02728 -0.01903
Tl3 -0.00109 0.00077 -0.00113
Tl4 0.00126 0.00121 0.00330
Tl5 -0.00051 -0.00116 0.00049
Tl6 -0.00173 0.00044 0.00124
Tl7 -0.00324 0.00113 -0.00049

O9 moved by 0.01500 0.00000 0.00000; energy -275434.987179
O1 0.00064 0.00030 0.00045
O2 0.00020 -0.00028 0.00000
O3 -0.00005 0.00098 0.00068
O4 -0.00072 0.00211 0.00513
O5 -0.00019 -0.00070 -0.00141
O6 -0.00027 0.00068 0.00014
O7 0.00115 -0.00097 -0.00022
O8 0.00565 0.00118 -0.00362
O9 -0.05962 -0.01017 -0.01063
O10 0.00048 0.00065 -0.00085
O11 -0.00068 -0.00598 0.00030
O12 -0.00115 -0.00050 0.00044
O13 0.00958 -0.00197 0.00888
O14 -0.00009 0.00024 0.00038
O15 -0.00275 0.00062 0.00077
O16 -0.00270 -0.00743 0.00012
O17 -0.00114 0.00036 -0.00040
O18 0.00101 0.00000 0.00145
Na1 0.00047 0.00089 0.00152
Na2 0.00061 -0.00006 0.00078
Na3 0.01957 -0.00544 -0.00031
Na4 -0.00015 -0.00021 0.00040
Na5 -0.00038 0.00022 -0.00127
Na6 -0.00038 0.00058 0.00030
Na7 0.00049 0.00042 0.00003
K1 0.00050 -0.00056 0.00047
K2 -0.00011 0.00086 -0.00046
K3 0.00250 0.00038 0.00227
K4 -0.00064 -0.00024 -0.00071
K5 0.00516 0.00015 0.00085
K6 0.00002 -0.00072 -0.00028
K7 -0.00223 -0.00135 -0.00051
Ag1 -0.00038 0.00064 -0.00110
Ag2 0.00014 0.00168 -0.00107
Ag3 0.00060 0.00045 -0.00031
Ag4 -0.00022 0.00033 0.00081
Ag5 0.00057 -0.00006 -0.00020
Ag6 0.00031 0.00021 0.00001
Ag7 -0.00110 0.00010 0.00082
Hg1 -0.00014 -0.00001 -0.00023
Hg2 -0.00025 -0.00058 0.00073
Hg3 0.00114 -0.00130 0.00010
Hg4 0.00125 -0.00086 -0.00039
Hg5 0.00067 -0.00005 0.00020
Hg6 -0.00054 0.00021 0.00020
Hg7 -0.00087 -0.00051 -0.00116
Hg8 -0.00099 0.00124 -0.00074
Tl1 0.00859 0.00083 -0.00218
Tl2 -0.00214 0.00068 0.00089
Tl3 0.01402 0.01487 -0.00068
Tl4 -0.00401 0.00270 0.00130
Tl5 -0.00015 -0.00086 -0.00009
Tl6 0.00880 0.00706 0.00068
Tl7 -0.00012 -0.00084 -0.00228

O9 moved by -0.01500 0.00000 0.00000; energy -275434.987165
O1 0.00044 0.00018 0.00025
O2 -0.00031 0.00017 0.00000
O3 -0.00021 0.00020 0.00212
O4 0.00123 -0.00362 -0.00273
O5 -0.00145 -0.00130 -0.00178
O6 0.00086 0.00063 0.00011
O7 0.00000 -0.00045 -0.00016
O8 -0.00411 0.00012 0.00263
O9 0.06166 0.00768 0.00989
O10 -0.00174 0.00174 -0.00065
O11 0.00030 0.00694 0.00097
O12 -0.00144 -0.00122 0.00140
O13 -0.00611 0.00062 -0.00822
O14 0.00021 -0.00035 0.00118
O15 0.00326 -0.00135 -0.00085
O16 0.00192 0.00517 0.00066
O17 -0.00114 0.00045 0.00014
O18 -0.00181 -0.00108 0.00002
Na1 0.00088 -0.00163 -0.00183
Na2 0.00087 0.00010 0.00073
Na3 -0.02213 0.00683 0.00029
Na4 -0.00001 -0.00034 0.00055
Na5 -0.00014 0.00009 -0.00167
Na6 -0.00046 0.00059 0.00031
Na7 -0.00052 -0.00024 -0.00033
K1 -0.00008 0.00068 0.00024
K2 0.00021 -0.00093 0.00067
K3 -0.00287 0.00004 -0.00161
K4 -0.00070 0.00047 0.00013
K5 -0.00494 0.00082 -0.00049
K6 -0.00027 0.00013 0.00007
K7 0.00346 0.00168 -0.00072
Ag1 0.00137 -0.00206 -0.00105
Ag2 0.00104 -0.00021 -0.00183
Ag3 0.00019 0.00106 -0.00048
Ag4 0.00088 -0.00042 -0.00033
Ag5 0.00106 -0.00043 0.00006
Ag6 -0.00026 0.00047 0.00060
Ag7 0.00095 -0.00066 0.00124
Hg1 0.00041 -0.00009 -0.00036
Hg2 0.00058 0.00061 -0.00109
Hg3 0.00145 -0.00135 -0.00033
Hg4 0.00115 -0.00057 0.00030
Hg5 -0.00014 -0.00199 -0.00058
Hg6 -0.00040 0.00013 0.00008
Hg7 -0.00033 0.00063 -0.00065
Hg8 -0.00074 0.00093 -0.00015
Tl1 -0.01165 0.00095 0.00195
Tl2 0.00124 0.00006 -0.00053
Tl3 -0.01480 -0.01123 -0.00034
Tl4 0.00403 0.00017 0.00086
Tl5 -0.00043 -0.00063 -0.00014
Tl6 -0.01080 -0.00688 0.00111
Tl7 0.00031 -0.00133 0.00035

O9 moved by 0.00189 0.01488 0.00000; energy -275434.986479
O1 0.00105 0.00136 0.00071
O2 -0.00018 -0.00012 0.00032
O3 -0.00052 0.00268 -0.00022
O4 0.00466 0.00127 0.01340
O5 -0.00027 -0.00207 -0.00154
O6 -0.00032 -0.00018 0.00153
O7 0.00067 -0.00083 -0.00079
O8 0.00193 -0.00103 -0.00166
O9 -0.01678 -0.15121 -0.01171
O10 0.00042 0.00405 -0.00118
O11 -0.00782 0.00650 0.00080
O12 -0.00127 -0.00055 0.00067
O13 0.00463 -0.00452 0.00192
O14 -0.00100 0.00294 -0.00276
O15 0.00278 0.00198 0.02026
O16 -0.00976 0.00812 0.00092
O17 -0.00183 0.00074 0.00051
O18 0.00067 -0.00169 0.00047
Na1 0.00268 0.00015 -0.00208
Na2 0.00051 0.00033 0.00043
Na3 -0.00404 0.00672 -0.00007
Na4 -0.00014 -0.00025 0.00023
Na5 -0.00055 -0.00025 -0.00125
Na6 -0.00064 0.00059 0.00077
Na7 0.00080 -0.00094 -0.00184
K1 0.00007 -0.00419 0.00128
K2 0.00072 -0.00043 0.00128
K3 0.00035 0.00303 0.00086
K4 -0.00141 0.00083 -0.00165
K5 0.00033 0.00346 0.00069
K6 0.00038 -0.00362 -0.00229
K7 -0.00135 0.00074 -0.00088
Ag1 -0.00366 0.00106 -0.00008
Ag2 0.00163 0.00104 -0.00123
Ag3 0.00166 -0.00052 0.00022
Ag4 0.00022 0.00053 0.00760
Ag5 -0.00014 -0.00041 -0.00043
Ag6 -0.00123 0.00015 0.00096
Ag7 0.00245 -0.00173 0.00076
Hg1 0.00010 -0.00007 -0.00018
Hg2 -0.00006 0.00040 0.00048
Hg3 0.00173 -0.00103 0.00074
Hg4 0.00200 -0.00144 0.00146
Hg5 0.00012 -0.00725 -0.00051
Hg6 -0.00076 0.00097 -0.00037
Hg7 -0.00135 -0.00167 -0.00250
Hg8 -0.00118 0.00105 -0.00028
Tl1 -0.00210 0.01607 -0.00650
Tl2 -0.00083 0.00161 0.00019
Tl3 0.01604 0.04447 -0.00307
Tl4 -0.00102 0.00195 0.00181
Tl5 0.00025 -0.00090 -0.00023
Tl6 0.01180 0.07067 -0.01106
Tl7 -0.00046 0.00143 -0.00488

O9 moved by -0.00189 -0.01488 0.00000; energy -275434.986479
O1 0.00003 -0.00089 -0.00003
O2 0.00007 0.00000 -0.00032
O3 0.00024 -0.00152 0.00304
O4 -0.00408 -0.00291 -0.01079
O5 -0.00135 0.00008 -0.00162
O6 0.00090 0.00150 -0.00130
O7 0.00048 -0.00060 0.00047
O8 -0.00033 0.00234 0.00056
O9 0.01632 0.15325 0.01128
O10 -0.00166 -0.00164 -0.00034
O11 0.00757 -0.00543 0.00046
O12 -0.00130 -0.00116 0.00118
O13 -0.00086 0.00316 -0.00104
O14 0.00109 -0.00311 0.00441
O15 -0.00231 -0.00274 -0.02082
O16 0.00873 -0.01025 -0.00011
O17 -0.00044 0.00008 -0.00077
O18 -0.00149 0.00058 0.00096
Na1 -0.00133 -0.00096 0.00174
Na2 0.00097 -0.00030 0.00108
Na3 0.00347 -0.00616 -0.00001
Na4 -0.00003 -0.00029 0.00072
Na5 0.00003 0.00057 -0.00168
Na6 -0.00019 0.00058 -0.00017
Na7 -0.00082 0.00113 0.00153
K1 0.00037 0.00432 -0.00057
K2 -0.00061 0.00040 -0.00106
K3 -0.00072 -0.00260 -0.00013
K4 0.00008 -0.00062 0.00107
K5 -0.00070 -0.00244 -0.00062
K6 -0.00063 0.00304 0.00211
K7 0.00255 -0.00048 -0.00037
Ag1 0.00465 -0.00239 -0.00203
Ag2 -0.00042 0.00046 -0.00171
Ag3 -0.00088 0.00205 -0.00103
Ag4 0.00051 -0.00072 -0.00721
Ag5 0.00175 -0.00006 0.00027
Ag6 0.00130 0.00053 -0.00038
Ag7 -0.00256 0.00119 0.00130
Hg1 0.00017 -0.00005 -0.00041
Hg2 0.00039 -0.00044 -0.00079
Hg3 0.00085 -0.00162 -0.00098
Hg4 0.00038 -0.00002 -0.00156
Hg5 0.00040 0.00521 0.00013
Hg6 -0.00017 -0.00063 0.00064
Hg7 0.00008 0.00173 0.00062
Hg8 -0.00055 0.00111 -0.00065
Tl1 -0.00101 -0.01439 0.00593
Tl2 -0.00006 -0.00079 0.00019
Tl3 -0.01510 -0.03607 0.00224
Tl4 0.00097 0.00094 0.00031
Tl5 -0.00083 -0.00059 0.00001
Tl6 -0.01450 -0.07878 0.01330
Tl7 0.00062 -0.00358 0.00295

O9 moved by 0.00200 0.00468 0.01411; energy -275434.987040
O1 0.00071 0.00082 0.00046
O2 -0.00054 0.00156 0.00182
O3 -0.00082 -0.00094 0.00243
O4 0.00725 0.01030 0.01489
O5 -0.00149 -0.00080 -0.00079
O6 0.00084 0.00031 0.00290
O7 0.00117 -0.00096 0.00050
O8 -0.00141 -0.00001 0.00038
O9 -0.02026 -0.05890 -0.06008
O10 -0.00036 0.00125 -0.00151
O11 -0.00166 0.00094 -0.00037
O12 -0.00165 -0.00140 0.00170
O13 0.01160 -0.00230 0.00081
O14 -0.00012 0.00028 0.00120
O15 0.00219 0.01283 0.00731
O16 -0.00436 0.00323 -0.00106
O17 -0.00162 0.00067 0.00008
O18 -0.00049 0.00043 0.00253
Na1 0.00237 -0.00124 -0.00079
Na2 0.00072 -0.00024 0.00021
Na3 0.00203 0.00111 0.00446
Na4 -0.00004 -0.00004 -0.00009
Na5 -0.00012 0.00027 -0.00150
Na6 -0.00061 0.00084 -0.00001
Na7 0.00051 -0.00139 -0.00109
K1 0.00038 -0.00121 0.00099
K2 -0.00003 0.00103 0.00114
K3 0.00136 0.00090 -0.00400
K4 -0.00177 -0.00125 -0.00200
K5 0.00037 0.00149 0.00283
K6 0.00003 -0.00132 -0.00038
K7 -0.00029 0.00015 0.00064
Ag1 -0.00102 0.00057 -0.00055
Ag2 0.00200 0.00255 0.00141
Ag3 0.00013 0.00024 -0.00092
Ag4 0.00016 -0.00057 0.00142
Ag5 0.00080 -0.00034 -0.00070
Ag6 0.00207 -0.00106 -0.00166
Ag7 0.00123 -0.00077 0.00122
Hg1 0.00006 -0.00011 -0.00018
Hg2 0.00034 0.00146 -0.00160
Hg3 0.00151 -0.00133 -0.00039
Hg4 0.00096 -0.00100 -0.00006
Hg5 0.00005 -0.00217 -0.00006
Hg6 -0.00041 0.00040 -0.00008
Hg7 -0.00111 -0.00095 -0.00126
Hg8 -0.00065 0.00034 -0.00182
Tl1 -0.00292 0.00263 0.02475
Tl2 -0.00030 -0.00083 -0.00068
Tl3 0.00398 0.00813 0.00402
Tl4 -0.00262 0.00248 0.00099
Tl5 -0.00040 -0.00004 -0.00092
Tl6 0.00392 0.02483 0.00938
Tl7 -0.00172 -0.00089 -0.00593

O9 moved by -0.00200 -0.00468 -0.01411; energy -275434.987034
O1 0.00036 -0.00034 0.00025
O2 0.00041 -0.00165 -0.00182
O3 0.00057 0.00213 0.00035
O4 -0.00659 -0.01164 -0.01229
O5 -0.00012 -0.00120 -0.00238
O6 -0.00024 0.00100 -0.00264
O7 -0.00003 -0.00046 -0.00086
O8 0.00298 0.00131 -0.00145
O9 0.02083 0.05771 0.06269
O10 -0.00090 0.00116 0.00002
O11 0.00124 0.00015 0.00166
O12 -0.00094 -0.00031 0.00014
O13 -0.00815 0.00096 0.00001
O14 0.00024 -0.00036 0.00033
O15 -0.00174 -0.01405 -0.00775
O16 0.00354 -0.00551 0.00181
O17 -0.00065 0.00015 -0.00033
O18 -0.00028 -0.00154 -0.00110
Na1 -0.00103 0.00047 0.00044
Na2 0.00076 0.00028 0.00130
Na3 -0.00247 -0.00055 -0.00454
Na4 -0.00014 -0.00050 0.00105
Na5 -0.00040 0.00004 -0.00144
Na6 -0.00022 0.00033 0.00063
Na7 -0.00054 0.00156 0.00079
K1 0.00004 0.00133 -0.00029
K2 0.00014 -0.00109 -0.00094
K3 -0.00177 -0.00047 0.00488
K4 0.00045 0.00149 0.00142
K5 -0.00053 -0.00048 -0.00268
K6 -0.00028 0.00073 0.00015
K7 0.00148 0.00014 -0.00190
Ag1 0.00200 -0.00199 -0.00159
Ag2 -0.00082 -0.00106 -0.00433
Ag3 0.00067 0.00125 0.00015
Ag4 0.00051 0.00050 -0.00094
Ag5 0.00083 -0.00015 0.00057
Ag6 -0.00208 0.00175 0.00228
Ag7 -0.00138 0.00022 0.00084
Hg1 0.00021 0.00001 -0.00041
Hg2 -0.00001 -0.00146 0.00126
Hg3 0.00107 -0.00132 0.00016
Hg4 0.00144 -0.00043 -0.00002
Hg5 0.00047 0.00010 -0.00034
Hg6 -0.00053 -0.00006 0.00036
Hg7 -0.00010 0.00107 -0.00055
Hg8 -0.00108 0.00181 0.00092
Tl1 -0.00052 -0.00067 -0.02811
Tl2 -0.00059 0.00160 0.00107
Tl3 -0.00446 -0.00411 -0.00521
Tl4 0.00264 0.00037 0.00114
Tl5 -0.00017 -0.00145 0.00069
Tl6 -0.00603 -0.02547 -0.00745
Tl7 0.00187 -0.00126 0.00398

O10 moved by 0.01500 0.00000 0.00000; energy -275434.987143
O1 0.00489 0.00153 -0.00350
O2 -0.00040 0.00030 -0.00054
O3 0.00112 0.00023 0.00243
O4 0.00128 -0.00013 -0.00002
O5 -0.00115 -0.00048 -0.00132
O6 0.00105 0.00163 -0.00060
O7 -0.00052 -0.00209 -0.00119
O8 0.00064 0.00106 -0.00070
O9 0.00132 0.00036 -0.00028
O10 -0.06381 0.03591 0.01853
O11 -0.00836 0.00117 -0.00036
O12 -0.00184 -0.00085 0.00100
O13 0.00176 -0.00142 0.00047
O14 0.00152 -0.00071 0.00091
O15 0.00061 -0.00008 0.00031
O16 0.00917 -0.00600 0.00342
O17 -0.00613 -0.00089 0.00257
O18 -0.00027 0.00025 0.00007
Na1 0.00072 -0.00065 -0.00083
Na2 0.00147 -0.00087 0.00151
Na3 -0.00026 0.00117 -0.00036
Na4 0.00009 -0.00018 0.00063
Na5 0.00340 -0.00003 -0.00132
Na6 -0.00048 0.00089 0.00077
Na7 -0.00033 0.00006 -0.00054
K1 -0.00490 -0.00121 -0.00197
K2 0.00583 -0.00204 -0.00172
K3 -0.00042 0.00014 0.00049
K4 -0.00122 -0.00074 -0.00013
K5 -0.00005 0.00043 0.00047
K6 -0.00213 0.00068 -0.00072
K7 0.00113 -0.00031 -0.00101
Ag1 0.02487 0.01626 -0.00356
Ag2 0.00137 0.00130 -0.00085
Ag3 0.00018 0.00106 -0.00107
Ag4 0.00029 -0.00011 0.00047
Ag5 0.00142 -0.00037 -0.00019
Ag6 0.00017 0.00041 0.00035
Ag7 -0.00144 -0.00411 0.00430
Hg1 0.00519 -0.00116 0.00049
Hg2 0.00016 -0.00045 0.00033
Hg3 0.00160 -0.00123 -0.00035
Hg4 0.00122 -0.00069 0.00038
Hg5 0.03098 -0.04787 -0.01391
Hg6 -0.00063 0.00129 0.00045
Hg7 0.00203 0.00071 -0.00448
Hg8 -0.00082 0.00135 -0.00026
Tl1 -0.00217 0.00097 -0.00011
Tl2 0.00012 0.00165 -0.00082
Tl3 -0.00670 0.00360 0.00038
Tl4 0.00163 0.00257 -0.00029
Tl5 -0.00175 -0.00005 0.00147
Tl6 -0.00161 -0.00046 0.00092
Tl7 0.00015 -0.00180 -0.00009

O10 moved by -0.01500 0.00000 0.00000; energy -275434.987159
O1 -0.00378 -0.00101 0.00412
O2 0.00028 -0.00040 0.00053
O3 -0.00136 0.00095 0.00033
O4 -0.00072 -0.00140 0.00246
O5 -0.00046 -0.00152 -0.00185
O6 -0.00045 -0.00032 0.00085
O7 0.00165 0.00066 0.00083
O8 0.00091 0.00024 -0.00034
O9 -0.00090 -0.00145 0.00006
O10 0.06302 -0.03174 -0.02040
O11 0.00810 0.00018 0.00164
O12 -0.00074 -0.00085 0.00084
O13 0.00179 0.00005 0.00034
O14 -0.00141 0.00060 0.00065
O15 -0.00012 -0.00067 -0.00044
O16 -0.00996 0.00367 -0.00259
O17 0.00385 0.00170 -0.00279
O18 -0.00052 -0.00136 0.00137
Na1 0.00062 -0.00011 0.00050
Na2 0.00001 0.00091 0.00000
Na3 -0.00028 -0.00058 0.00026
Na4 -0.00027 -0.00036 0.00032
Na5 -0.00394 0.00033 -0.00167
Na6 -0.00034 0.00028 -0.00015
Na7 0.00032 0.00011 0.00024
K1 0.00528 0.00132 0.00265
K2 -0.00540 0.00168 0.00172
K3 0.00006 0.00028 0.00015
K4 -0.00010 0.00097 -0.00045
K5 -0.00033 0.00060 -0.00043
K6 0.00189 -0.00129 0.00053
K7 0.00008 0.00060 -0.00024
Ag1 -0.02504 -0.01913 0.00185
Ag2 -0.00021 0.00016 -0.00207
Ag3 0.00062 0.00045 0.00027
Ag4 0.00038 0.00002 -0.00002
Ag5 0.00021 -0.00012 0.00006
Ag6 -0.00015 0.00028 0.00026
Ag7 0.00125 0.00359 -0.00229
Hg1 -0.00484 0.00103 -0.00104
Hg2 0.00016 0.00044 -0.00067
Hg3 0.00098 -0.00141 0.00012
Hg4 0.00118 -0.00074 -0.00047
Hg5 -0.03008 0.04557 0.01367
Hg6 -0.00032 -0.00095 -0.00018
Hg7 -0.00323 -0.00057 0.00272
Hg8 -0.00092 0.00081 -0.00064
Tl1 -0.00087 0.00081 -0.00025
Tl2 -0.00103 -0.00089 0.00120
Tl3 0.00605 0.00002 -0.00141
Tl4 -0.00161 0.00032 0.00243
Tl5 0.00117 -0.00145 -0.00168
Tl6 -0.00052 0.00003 0.00091
Tl7 0.00003 -0.00036 -0.00184

O10 moved by 0.00189 0.01488 0.00000; energy -275434.986189
O1 0.00539 -0.00191 -0.00026
O2 -0.00067 0.00094 -0.00106
O3 0.00070 -0.00087 0.00279
O4 -0.00030 -0.00097 -0.00072
O5 0.00131 0.00400 0.00333
O6 0.00046 0.00146 -0.00078
O7 0.00105 -0.00002 0.00196
O8 0.00088 0.00176 -0.00062
O9 -0.00020 0.00254 -0.00098
O10 0.02751 -0.19938 -0.03207
O11 -0.00579 -0.00585 0.00855
O12 -0.00166 -0.00146 0.00050
O13 -0.00102 0.00100 0.00028
O14 0.00152 -0.00089 0.00192
O15 -0.00117 0.00238 -0.00108
O16 -0.00654 0.00032 -0.00047
O17 -0.00298 0.00338 -0.00668
O18 -0.00002 0.00083 -0.00047
Na1 0.00096 -0.00293 0.00131
Na2 0.00087 -0.00192 0.00207
Na3 0.00001 -0.00045 0.00049
Na4 0.00063 0.00018 0.00147
Na5 -0.00032 0.00389 -0.00289
Na6 -0.00027 0.00099 -0.00034
Na7 0.00059 0.00054 0.00019
K1 -0.00122 0.00174 -0.00062
K2 -0.00311 0.00472 0.00169
K3 -0.00011 -0.00024 0.00053
K4 -0.00099 -0.00119 -0.00011
K5 -0.00036 -0.00134 -0.00046
K6 0.00093 0.00057 0.00010
K7 -0.00063 -0.00180 -0.00044
Ag1 0.02528 0.01605 -0.00417
Ag2 0.00056 0.00222 -0.00147
Ag3 -0.00005 0.00081 -0.00034
Ag4 0.00005 -0.00006 0.00025
Ag5 -0.00006 0.00027 -0.00035
Ag6 -0.00038 0.00100 -0.00057
Ag7 -0.00077 0.00276 -0.00884
Hg1 -0.00047 0.00363 -0.00624
Hg2 -0.00009 -0.00063 0.00045
Hg3 0.00102 -0.00156 -0.00050
Hg4 0.00147 -0.00035 -0.00177
Hg5 -0.03936 0.16916 0.04167
Hg6 0.00025 0.00070 0.00233
Hg7 -0.00254 -0.00116 0.00171
Hg8 -0.00066 0.00085 -0.00144
Tl1 -0.00023 -0.00146 0.00075
Tl2 -0.00126 -0.00203 0.00033
Tl3 -0.00345 0.00034 0.00158
Tl4 0.00168 0.00370 -0.00232
Tl5 -0.00152 0.00009 0.00110
Tl6 0.00513 -0.00249 0.00092
Tl7 -0.00010 -0.00185 -0.00021

O10 moved by -0.00189 -0.01488 0.00000; energy -275434.986201
O1 -0.00428 0.00236 0.00097
O2 0.00056 -0.00102 0.00106
O3 -0.00093 0.00205 0.00000
O4 0.00084 -0.00054 0.00312
O5 -0.00294 -0.00598 -0.00651
O6 0.00013 -0.00016 0.00103
O7 0.00008 -0.00141 -0.00229
O8 0.00067 -0.00043 -0.00042
O9 0.00060 -0.00352 0.00074
O10 -0.02368 0.19204 0.02571
O11 0.00492 0.00761 -0.00690
O12 -0.00093 -0.00026 0.00136
O13 0.00455 -0.00232 0.00053
O14 -0.00136 0.00077 -0.00035
O15 0.00162 -0.00309 0.00090
O16 0.00575 -0.00259 0.00123
O17 0.00065 -0.00255 0.00633
O18 -0.00079 -0.00194 0.00191
Na1 0.00038 0.00214 -0.00158
Na2 0.00062 0.00195 -0.00057
Na3 -0.00055 0.00103 -0.00057
Na4 -0.00080 -0.00072 -0.00052
Na5 -0.00022 -0.00358 -0.00010
Na6 -0.00056 0.00018 0.00094
Na7 -0.00061 -0.00036 -0.00049
K1 0.00167 -0.00158 0.00133
K2 0.00343 -0.00488 -0.00158
K3 -0.00025 0.00066 0.00011
K4 -0.00033 0.00142 -0.00046
K5 -0.00003 0.00232 0.00048
K6 -0.00119 -0.00113 -0.00030
K7 0.00180 0.00205 -0.00080
Ag1 -0.02611 -0.01888 0.00250
Ag2 0.00059 -0.00076 -0.00147
Ag3 0.00085 0.00071 -0.00047
Ag4 0.00060 -0.00002 0.00020
Ag5 0.00171 -0.00075 0.00021
Ag6 0.00040 -0.00030 0.00118
Ag7 0.00073 -0.00317 0.01110
Hg1 0.00084 -0.00362 0.00546
Hg2 0.00042 0.00063 -0.00079
Hg3 0.00155 -0.00108 0.00024
Hg4 0.00094 -0.00107 0.00163
Hg5 0.03655 -0.16079 -0.03772
Hg6 -0.00120 -0.00039 -0.00201
Hg7 0.00138 0.00127 -0.00355
Hg8 -0.00107 0.00130 0.00053
Tl1 -0.00279 0.00320 -0.00110
Tl2 0.00036 0.00276 0.00009
Tl3 0.00288 0.00327 -0.00261
Tl4 -0.00160 -0.00092 0.00438
Tl5 0.00094 -0.00158 -0.00133
Tl6 -0.00707 0.00201 0.00092
Tl7 0.00028 -0.00031 -0.00171

O10 moved by 0.00200 0.00468 0.01411; energy -275434.986858
O1 -0.00421 0.00094 0.00116
O2 0.00049 0.00003 0.00240
O3 0.00167 0.00263 0.00387
O4 0.00042 -0.00171 0.00113
O5 0.00083 -0.00024 0.00185
O6 -0.00028 -0.00036 0.00120
O7 0.00117 0.00229 0.00245
O8 0.00061 0.00069 -0.00067
O9 0.00010 0.00014 -0.00103
O10 0.02021 -0.08843 -0.08247
O11 -0.00118 -0.00730 -0.00436
O12 -0.00161 -0.00031 0.00484
O13 -0.00049 0.00018 0.00010
O14 0.00131 -0.00079 0.00296
O15 -0.00041 -0.00001 -0.00200
O16 0.00530 -0.00374 -0.00191
O17 0.00131 -0.00599 0.00189
O18 -0.00026 -0.00035 0.00137
Na1 0.00005 -0.00012 0.00157
Na2 0.00029 0.00101 -0.00077
Na3 0.00009 0.00032 0.00087
Na4 -0.00052 -0.00035 -0.00104
Na5 -0.00114 -0.00090 -0.00332
Na6 -0.00030 0.00025 -0.00142
Na7 -0.00014 0.00047 -0.00055
K1 -0.00072 0.00003 0.00263
K2 -0.00134 0.00122 0.00305
K3 -0.00024 0.00020 -0.00013
K4 0.00017 0.00089 -0.00064
K5 -0.00036 -0.00030 -0.00008
K6 -0.00152 0.00115 0.00032
K7 0.00031 -0.00043 0.00049
Ag1 0.00126 -0.00317 0.00012
Ag2 0.00093 0.00079 -0.00024
Ag3 -0.00025 0.00092 -0.00043
Ag4 0.00019 0.00015 -0.00018
Ag5 0.00048 -0.00029 0.00017
Ag6 -0.00067 0.00084 -0.00040
Ag7 0.00395 -0.01633 0.02886
Hg1 0.00369 0.00048 -0.00160
Hg2 0.00065 0.00000 -0.00070
Hg3 0.00112 -0.00255 -0.00171
Hg4 0.00126 -0.00081 -0.00076
Hg5 -0.02646 0.11047 0.04444
Hg6 0.00095 0.00243 0.00244
Hg7 -0.00485 0.00043 0.00205
Hg8 -0.00033 0.00004 -0.00236
Tl1 -0.00034 0.00005 0.00045
Tl2 0.00047 0.00313 -0.00165
Tl3 -0.00358 0.00202 0.00051
Tl4 0.00033 0.00270 -0.00121
Tl5 0.00024 -0.00105 -0.00193
Tl6 0.00098 -0.00108 0.00210
Tl7 0.00031 -0.00030 -0.00172

O10 moved by -0.00200 -0.00468 -0.01411; energy -275434.986881
O1 0.00530 -0.00047 -0.00044
O2 -0.00060 -0.00013 -0.00239
O3 -0.00195 -0.00147 -0.00112
O4 0.00013 0.00019 0.00125
O5 -0.00245 -0.00175 -0.00503
O6 0.00087 0.00168 -0.00096
O7 -0.00004 -0.00377 -0.00283
O8 0.00095 0.00061 -0.00037
O9 0.00033 -0.00116 0.00080
O10 -0.02058 0.08755 0.07972
O11 0.00065 0.00864 0.00545
O12 -0.00098 -0.00139 -0.00301
O13 0.00407 -0.00154 0.00071
O14 -0.00117 0.00067 -0.00140
O15 0.00088 -0.00072 0.00187
O16 -0.00612 0.00145 0.00266
O17 -0.00360 0.00690 -0.00217
O18 -0.00053 -0.00074 0.00005
Na1 0.00130 -0.00065 -0.00188
Na2 0.00119 -0.00097 0.00228
Na3 -0.00064 0.00025 -0.00096
Na4 0.00035 -0.00021 0.00200
Na5 0.00040 0.00110 -0.00031
Na6 -0.00054 0.00092 0.00204
Na7 0.00012 -0.00030 0.00026
K1 0.00116 0.00011 -0.00192
K2 0.00160 -0.00139 -0.00291
K3 -0.00013 0.00022 0.00077
K4 -0.00150 -0.00066 0.00006
K5 -0.00002 0.00130 0.00012
K6 0.00128 -0.00174 -0.00052
K7 0.00089 0.00072 -0.00173
Ag1 -0.00009 0.00188 -0.00232
Ag2 0.00024 0.00068 -0.00269
Ag3 0.00104 0.00060 -0.00038
Ag4 0.00047 -0.00023 0.00063
Ag5 0.00113 -0.00018 -0.00028
Ag6 0.00070 -0.00015 0.00101
Ag7 -0.00368 0.01492 -0.02527
Hg1 -0.00346 -0.00061 0.00101
Hg2 -0.00032 -0.00002 0.00036
Hg3 0.00148 -0.00008 0.00148
Hg4 0.00114 -0.00062 0.00066
Hg5 0.02571 -0.10870 -0.04405
Hg6 -0.00187 -0.00204 -0.00211
Hg7 0.00364 -0.00030 -0.00387
Hg8 -0.00139 0.00212 0.00147
Tl1 -0.00271 0.00172 -0.00080
Tl2 -0.00134 -0.00237 0.00203
Tl3 0.00298 0.00160 -0.00152
Tl4 -0.00029 0.00019 0.00333
Tl5 -0.00081 -0.00045 0.00170
Tl6 -0.00305 0.00063 -0.00028
Tl7 -0.00013 -0.00186 -0.00020

O11 moved by 0.01500 0.00000 0.00000; energy -275434.987229
O1 0.00182 0.00010 0.00036
O2 0.00017 -0.00010 -0.00024
O3 -0.00065 0.00057 0.00132
O4 -0.00022 -0.00097 0.00074
O5 -0.00175 -0.00025 -0.00377
O6 0.00018 0.00067 0.00019
O7 0.00090 -0.00059 -0.00140
O8 0.00266 0.00133 0.00104
O9 -0.00026 -0.00815 0.00095
O10 -0.00888 -0.00329 0.00081
O11 -0.05251 0.03821 0.00778
O12 -0.00216 -0.00085 0.00039
O13 0.00583 0.00010 -0.00074
O14 0.00185 0.00157 0.00000
O15 0.00634 -0.00500 0.00822
O16 0.00036 -0.00165 0.00033
O17 -0.00178 0.00014 -0.00171
O18 -0.00071 -0.00057 0.00062
Na1 0.00640 -0.00113 0.00380
Na2 0.00078 -0.00013 0.00119
Na3 -0.00171 0.00068 -0.00028
Na4 0.00034 -0.00003 0.00091
Na5 0.00003 0.00045 -0.00081
Na6 -0.00071 0.00056 0.00035
Na7 -0.00017 0.00021 -0.00014
K1 -0.00064 -0.00033 0.00020
K2 -0.00074 0.00032 0.00021
K3 -0.00012 0.00081 0.00114
K4 -0.00160 0.00009 -0.00050
K5 0.00233 -0.00105 -0.00106
K6 0.00025 -0.00201 -0.00112
K7 0.00282 -0.00088 -0.00084
Ag1 0.00123 -0.00047 -0.00141
Ag2 0.00112 0.00080 -0.00121
Ag3 0.00053 0.00059 -0.00018
Ag4 0.00266 -0.00265 0.00223
Ag5 0.00099 -0.00014 -0.00021
Ag6 0.00064 -0.00004 0.00050
Ag7 -0.00072 0.00008 -0.00024
Hg1 -0.00153 0.00009 -0.00042
Hg2 0.00000 0.00037 -0.00089
Hg3 0.00145 -0.00162 0.00042
Hg4 0.00210 -0.00044 -0.00183
Hg5 0.02946 -0.03268 -0.01074
Hg6 -0.00069 -0.00073 0.00131
Hg7 -0.00035 0.00004 -0.00151
Hg8 -0.00113 0.00117 0.00017
Tl1 -0.00376 0.00579 -0.00260
Tl2 -0.00043 0.00019 0.00020
Tl3 0.00056 0.00428 -0.00016
Tl4 -0.00110 0.00022 0.00220
Tl5 -0.00044 -0.00068 0.00037
Tl6 0.01068 0.00800 -0.00303
Tl7 0.00028 -0.00100 -0.00094

O11 moved by -0.01500 0.00000 0.00000; energy -275434.987225
O1 -0.00076 0.00036 0.00032
O2 -0.00028 0.00000 0.00024
O3 0.00041 0.00062 0.00146
O4 0.00078 -0.00055 0.00166
O5 0.00012 -0.00175 0.00062
O6 0.00041 0.00063 0.00005
O7 0.00023 -0.00083 0.00104
O8 -0.00113 0.00002 -0.00203
O9 0.00072 0.00723 -0.00120
O10 0.00758 0.00540 -0.00247
O11 0.05411 -0.03780 -0.00685
O12 -0.00044 -0.00086 0.00146
O13 -0.00226 -0.00139 0.00149
O14 -0.00173 -0.00172 0.00159
O15 -0.00592 0.00434 -0.00854
O16 -0.00114 -0.00064 0.00044
O17 -0.00051 0.00069 0.00150
O18 -0.00009 -0.00053 0.00082
Na1 -0.00499 0.00036 -0.00405
Na2 0.00070 0.00017 0.00031
Na3 0.00116 -0.00014 0.00019
Na4 -0.00051 -0.00051 0.00004
Na5 -0.00055 -0.00014 -0.00213
Na6 -0.00012 0.00061 0.00026
Na7 0.00014 -0.00004 -0.00016
K1 0.00107 0.00047 0.00051
K2 0.00085 -0.00038 0.00000
K3 -0.00025 -0.00040 -0.00051
K4 0.00027 0.00014 -0.00006
K5 -0.00270 0.00208 0.00112
K6 -0.00051 0.00144 0.00093
K7 -0.00088 0.00129 -0.00045
Ag1 -0.00025 -0.00096 -0.00073
Ag2 0.00004 0.00066 -0.00171
Ag3 0.00026 0.00093 -0.00062
Ag4 -0.00206 0.00261 -0.00179
Ag5 0.00065 -0.00034 0.00007
Ag6 -0.00062 0.00073 0.00011
Ag7 0.00059 -0.00065 0.00232
Hg1 0.00184 -0.00020 -0.00016
Hg2 0.00033 -0.00036 0.00052
Hg3 0.00114 -0.00102 -0.00065
Hg4 0.00032 -0.00101 0.00175
Hg5 -0.02951 0.03119 0.01069
Hg6 -0.00027 0.00107 -0.00105
Hg7 -0.00082 0.00010 -0.00031
Hg8 -0.00060 0.00099 -0.00107
Tl1 0.00069 -0.00406 0.00226
Tl2 -0.00045 0.00056 0.00016
Tl3 -0.00117 -0.00067 -0.00088
Tl4 0.00115 0.00264 -0.00007
Tl5 -0.00014 -0.00081 -0.00059
Tl6 -0.01484 -0.00841 0.00515
Tl7 -0.00010 -0.00116 -0.00099

O11 moved by 0.00189 0.01488 0.00000; energy -275434.986086
O1 -0.00063 0.00024 0.00033
O2 -0.00012 0.00000 -0.00013
O3 0.00032 0.00088 0.00118
O4 -0.00031 0.00230 0.00212
O5 0.00007 0.00142 -0.00351
O6 0.00032 0.00015 0.00042
O7 0.00116 -0.00015 -0.00176
O8 0.00187 0.00205 0.00214
O9 -0.00630 0.00531 -0.00091
O10 -0.00108 -0.00645 -0.00684
O11 0.02879 -0.20902 -0.03543
O12 -0.00141 -0.00130 0.00113
O13 0.00051 0.00090 -0.00067
O14 0.00009 -0.00033 -0.00005
O15 -0.00279 -0.00118 -0.00263
O16 -0.00232 0.00021 0.00030
O17 -0.00151 -0.00063 0.00356
O18 0.00034 0.00021 0.00227
Na1 0.00106 0.00368 -0.00002
Na2 0.00075 0.00064 0.00071
Na3 -0.00016 -0.00065 -0.00010
Na4 -0.00037 -0.00023 -0.00002
Na5 -0.00059 -0.00061 -0.00243
Na6 -0.00046 0.00061 0.00052
Na7 -0.00019 -0.00035 -0.00007
K1 0.00083 0.00055 0.00035
K2 0.00104 -0.00115 -0.00042
K3 0.00012 0.00012 -0.00043
K4 -0.00058 0.00046 0.00029
K5 0.00034 0.00259 -0.00071
K6 -0.00125 0.00029 -0.00044
K7 -0.00097 0.00112 -0.00023
Ag1 -0.00030 -0.00387 -0.00155
Ag2 0.00042 0.00023 -0.00167
Ag3 0.00039 0.00074 -0.00055
Ag4 0.00048 0.00049 -0.00037
Ag5 0.00130 -0.00077 0.00037
Ag6 0.00021 0.00016 0.00067
Ag7 0.00153 -0.00151 0.00352
Hg1 0.00192 0.00036 0.00004
Hg2 0.00016 0.00154 -0.00206
Hg3 0.00119 -0.00118 -0.00048
Hg4 0.00187 0.00007 -0.00366
Hg5 -0.03779 0.19754 0.05123
Hg6 -0.00176 0.00048 -0.00162
Hg7 0.00140 0.00168 -0.00392
Hg8 -0.00114 0.00115 0.00025
Tl1 0.00011 -0.00086 0.00255
Tl2 -0.00095 -0.00151 -0.00025
Tl3 -0.00038 -0.00168 -0.00014
Tl4 -0.00018 0.00083 0.00152
Tl5 -0.00009 -0.00075 -0.00050
Tl6 0.01465 0.00668 -0.00049
Tl7 0.00039 -0.00149 -0.00140

O11 moved by -0.00189 -0.01488 0.00000; energy -275434.986003
O1 0.00174 0.00023 0.00035
O2 0.00001 -0.00009 0.00013
O3 -0.00057 0.00030 0.00159
O4 0.00084 -0.00382 0.00031
O5 -0.00170 -0.00342 0.00033
O6 0.00027 0.00116 -0.00017
O7 -0.00003 -0.00129 0.00138
O8 -0.00029 -0.00075 -0.00319
O9 0.00664 -0.00632 0.00067
O10 0.00001 0.00823 0.00519
O11 -0.03327 0.22435 0.04013
O12 -0.00118 -0.00041 0.00071
O13 0.00307 -0.00229 0.00148
O14 0.00006 0.00024 0.00161
O15 0.00334 0.00038 0.00256
O16 0.00158 -0.00252 0.00048
O17 -0.00079 0.00150 -0.00388
O18 -0.00112 -0.00131 -0.00082
Na1 0.00030 -0.00449 -0.00027
Na2 0.00074 -0.00061 0.00080
Na3 -0.00040 0.00125 0.00001
Na4 0.00021 -0.00031 0.00098
Na5 0.00009 0.00093 -0.00046
Na6 -0.00038 0.00056 0.00010
Na7 0.00017 0.00052 -0.00024
K1 -0.00044 -0.00043 0.00035
K2 -0.00095 0.00111 0.00064
K3 -0.00047 0.00031 0.00107
K4 -0.00076 -0.00023 -0.00087
K5 -0.00071 -0.00107 0.00107
K6 0.00102 -0.00091 0.00023
K7 0.00223 -0.00081 -0.00102
Ag1 0.00137 0.00255 -0.00060
Ag2 0.00075 0.00124 -0.00125
Ag3 0.00042 0.00077 -0.00025
Ag4 0.00019 -0.00060 0.00084
Ag5 0.00034 0.00028 -0.00051
Ag6 -0.00019 0.00053 -0.00006
Ag7 -0.00172 0.00095 -0.00156
Hg1 -0.00166 -0.00050 -0.00063
Hg2 0.00016 -0.00153 0.00172
Hg3 0.00140 -0.00145 0.00026
Hg4 0.00054 -0.00148 0.00359
Hg5 0.04209 -0.21402 -0.05525
Hg6 0.00082 -0.00014 0.00194
Hg7 -0.00260 -0.00160 0.00211
Hg8 -0.00059 0.00101 -0.00115
Tl1 -0.00315 0.00268 -0.00291
Tl2 0.00005 0.00229 0.00063
Tl3 -0.00019 0.00531 -0.00088
Tl4 0.00017 0.00203 0.00065
Tl5 -0.00050 -0.00073 0.00029
Tl6 -0.01677 -0.00693 0.00233
Tl7 -0.00021 -0.00068 -0.00055

O11 moved by 0.00200 0.00468 0.01411; energy -275434.986900
O1 -0.00183 0.00163 0.00189
O2 -0.00004 0.00008 0.00068
O3 0.00020 0.00123 0.00277
O4 -0.00030 0.00090 0.00103
O5 -0.00114 -0.00364 0.00150
O6 0.00012 0.00097 0.00137
O7 0.00123 -0.00101 0.00052
O8 0.00162 0.00116 0.00031
O9 -0.00220 0.00078 -0.00131
O10 -0.00246 0.00571 -0.00971
O11 0.01109 -0.09954 -0.07203
O12 -0.00059 -0.00072 0.00174
O13 0.00161 -0.00059 -0.00018
O14 0.00054 -0.00075 0.00085
O15 0.00790 -0.00429 0.00099
O16 -0.00165 -0.00056 0.00004
O17 -0.00321 0.00282 0.00530
O18 0.00039 -0.00012 0.00193
Na1 0.00411 -0.00159 0.02026
Na2 0.00089 0.00054 -0.00050
Na3 -0.00026 -0.00010 0.00030
Na4 -0.00115 -0.00108 -0.00105
Na5 -0.00070 -0.00094 -0.00254
Na6 -0.00023 0.00073 0.00024
Na7 -0.00003 0.00004 -0.00006
K1 0.00078 0.00010 0.00080
K2 0.00094 -0.00068 -0.00044
K3 0.00016 -0.00014 0.00020
K4 -0.00042 0.00023 -0.00074
K5 0.00036 0.00282 0.00260
K6 -0.00231 -0.00192 -0.00146
K7 0.00135 0.00073 0.00203
Ag1 -0.00058 -0.00251 -0.00103
Ag2 0.00079 0.00091 -0.00162
Ag3 0.00020 0.00084 -0.00046
Ag4 0.00073 0.00055 0.00021
Ag5 0.00103 -0.00026 0.00024
Ag6 -0.00063 0.00145 -0.00081
Ag7 0.00118 -0.00114 0.00300
Hg1 0.00448 -0.00071 0.00036
Hg2 -0.00013 0.00043 -0.00136
Hg3 -0.00026 -0.00098 -0.00224
Hg4 0.00051 0.00016 0.00194
Hg5 -0.01703 0.09218 0.04102
Hg6 -0.00075 -0.00035 -0.00049
Hg7 -0.00024 0.00065 -0.00153
Hg8 -0.00060 0.00154 -0.00097
Tl1 -0.00164 0.00317 0.00043
Tl2 -0.00104 -0.00086 -0.00028
Tl3 -0.00024 0.00040 -0.00017
Tl4 0.00089 0.00256 0.00074
Tl5 -0.00013 -0.00187 -0.00225
Tl6 -0.00144 0.00247 0.00866
Tl7 0.00011 -0.00147 -0.00074

O11 moved by -0.00200 -0.00468 -0.01411; energy -275434.986870
O1 0.00291 -0.00114 -0.00117
O2 -0.00007 -0.00018 -0.00068
O3 -0.00045 -0.00005 0.00004
O4 0.00084 -0.00241 0.00137
O5 -0.00047 0.00165 -0.00465
O6 0.00046 0.00035 -0.00112
O7 -0.00008 -0.00042 -0.00086
O8 -0.00005 0.00014 -0.00137
O9 0.00260 -0.00184 0.00107
O10 0.00131 -0.00375 0.00824
O11 -0.01214 0.10274 0.07433
O12 -0.00199 -0.00098 0.00009
O13 0.00197 -0.00078 0.00100
O14 -0.00041 0.00065 0.00070
O15 -0.00744 0.00359 -0.00109
O16 0.00088 -0.00174 0.00073
O17 0.00095 -0.00203 -0.00559
O18 -0.00118 -0.00098 -0.00049
Na1 -0.00305 0.00126 -0.02234
Na2 0.00059 -0.00050 0.00202
Na3 -0.00029 0.00069 -0.00038
Na4 0.00098 0.00053 0.00200
Na5 0.00018 0.00125 -0.00040
Na6 -0.00060 0.00044 0.00037
Na7 0.00001 0.00014 -0.00024
K1 -0.00035 0.00002 -0.00010
K2 -0.00082 0.00062 0.00064
K3 -0.00052 0.00056 0.00044
K4 -0.00091 0.00000 0.00015
K5 -0.00074 -0.00139 -0.00235
K6 0.00208 0.00134 0.00126
K7 -0.00014 -0.00043 -0.00328
Ag1 0.00158 0.00109 -0.00112
Ag2 0.00038 0.00056 -0.00131
Ag3 0.00060 0.00067 -0.00033
Ag4 -0.00005 -0.00065 0.00026
Ag5 0.00061 -0.00023 -0.00037
Ag6 0.00066 -0.00075 0.00141
Ag7 -0.00133 0.00059 -0.00095
Hg1 -0.00421 0.00061 -0.00095
Hg2 0.00045 -0.00043 0.00102
Hg3 0.00280 -0.00162 0.00195
Hg4 0.00189 -0.00164 -0.00191
Hg5 0.01836 -0.09695 -0.04093
Hg6 -0.00020 0.00068 0.00076
Hg7 -0.00093 -0.00051 -0.00028
Hg8 -0.00113 0.00062 0.00006
Tl1 -0.00141 -0.00137 -0.00081
Tl2 0.00014 0.00163 0.00065
Tl3 -0.00035 0.00324 -0.00086
Tl4 -0.00087 0.00032 0.00138
Tl5 -0.00044 0.00036 0.00199
Tl6 -0.00067 -0.00284 -0.00683
Tl7 0.00007 -0.00069 -0.00118

O12 moved by 0.01500 0.00000 0.00000; energy -275434.987036
O1 0.00121 0.00013 0.00033
O2 0.00032 0.00052 0.00047
O3 0.00703 0.00090 -0.00131
O4 0.00044 -0.00058 0.00150
O5 -0.00172 -0.00072 -0.00185
O6 0.00295 0.00339 -0.00036
O7 -0.00136 -0.00237 0.00103
O8 -0.00828 0.00419 -0.00301
O9 0.00036 -0.00052 -0.00051
O10 -0.00118 0.00090 -0.00090
O11 -0.00104 0.00051 0.00150
O12 -0.07752 -0.00300 0.04688
O13 0.00236 -0.00060 -0.00008
O14 0.00222 -0.00096 -0.00094
O15 0.00014 -0.00033 0.00034
O16 0.00050 -0.00142 0.00010
O17 -0.00372 -0.00025 -0.00115
O18 -0.00424 0.00045 0.00293
Na1 0.00097 -0.00067 -0.00005
Na2 0.00140 -0.00056 0.00048
Na3 -0.00116 -0.00007 0.00073
Na4 0.01086 -0.00861 -0.00275
Na5 0.00341 0.00010 -0.00334
Na6 0.02808 -0.02010 0.00442
Na7 -0.00029 0.00023 -0.00016
K1 -0.00003 0.00013 0.00036
K2 -0.00036 0.00036 -0.00063
K3 -0.00145 -0.00020 0.00045
K4 -0.00112 -0.00009 -0.00029
K5 0.00077 0.00049 0.00016
K6 -0.00040 -0.00003 0.00037
K7 0.00048 0.00044 0.00019
Ag1 0.00079 -0.00039 -0.00083
Ag2 0.00066 0.00006 -0.00096
Ag3 -0.00165 -0.00031 -0.00110
Ag4 0.00006 -0.00094 0.00088
Ag5 0.00147 -0.00050 -0.00052
Ag6 0.00023 -0.00116 0.00135
Ag7 -0.00019 0.00001 0.00152
Hg1 0.00085 -0.00060 -0.00149
Hg2 0.03859 0.03555 -0.04185
Hg3 0.00004 -0.00198 0.00131
Hg4 0.00336 -0.00075 0.00058
Hg5 0.00055 -0.00153 -0.00044
Hg6 0.00042 -0.00015 0.00090
Hg7 -0.00056 -0.00009 -0.00081
Hg8 -0.00023 0.00152 -0.00059
Tl1 -0.00202 0.00124 0.00029
Tl2 0.00038 -0.00196 -0.00165
Tl3 -0.00092 0.00203 0.00000
Tl4 0.00021 0.00183 0.00075
Tl5 -0.00243 -0.00205 -0.00090
Tl6 -0.00008 0.00032 0.00088
Tl7 0.00080 -0.00180 -0.00223

O12 moved by -0.01500 0.00000 0.00000; energy -275434.987075
O1 -0.00015 0.00035 0.00038
O2 -0.00044 -0.00063 -0.00048
O3 -0.00732 0.00027 0.00421
O4 0.00011 -0.00095 0.00090
O5 0.00011 -0.00128 -0.00132
O6 -0.00237 -0.00206 0.00060
O7 0.00252 0.00099 -0.00141
O8 0.00975 -0.00267 0.00175
O9 0.00007 -0.00051 0.00029
O10 -0.00008 0.00149 -0.00059
O11 0.00068 0.00052 -0.00025
O12 0.07479 0.00215 -0.04539
O13 0.00122 -0.00076 0.00088
O14 -0.00211 0.00082 0.00249
O15 0.00035 -0.00042 -0.00049
O16 -0.00129 -0.00087 0.00068
O17 0.00145 0.00104 0.00084
O18 0.00353 -0.00162 -0.00151
Na1 0.00037 -0.00009 -0.00028
Na2 0.00008 0.00061 0.00103
Na3 0.00062 0.00065 -0.00083
Na4 -0.01168 0.00885 0.00396
Na5 -0.00393 0.00019 0.00044
Na6 -0.02739 0.01971 -0.00355
Na7 0.00028 -0.00006 -0.00014
K1 0.00046 0.00000 0.00034
K2 0.00048 -0.00042 0.00083
K3 0.00110 0.00061 0.00019
K4 -0.00020 0.00032 -0.00028
K5 -0.00116 0.00053 -0.00012
K6 0.00015 -0.00055 -0.00058
K7 0.00073 -0.00015 -0.00145
Ag1 0.00018 -0.00103 -0.00130
Ag2 0.00051 0.00142 -0.00197
Ag3 0.00246 0.00185 0.00031
Ag4 0.00060 0.00088 -0.00042
Ag5 0.00015 0.00001 0.00039
Ag6 -0.00020 0.00189 -0.00076
Ag7 0.00005 -0.00056 0.00053
Hg1 -0.00054 0.00048 0.00091
Hg2 -0.03883 -0.03568 0.04153
Hg3 0.00241 -0.00086 -0.00152
Hg4 -0.00100 -0.00067 -0.00069
Hg5 -0.00003 -0.00049 0.00006
Hg6 -0.00133 0.00052 -0.00061
Hg7 -0.00063 0.00022 -0.00098
Hg8 -0.00151 0.00064 -0.00031
Tl1 -0.00102 0.00053 -0.00065
Tl2 -0.00127 0.00275 0.00204
Tl3 0.00033 0.00160 -0.00103
Tl4 -0.00021 0.00103 0.00139
Tl5 0.00184 0.00054 0.00065
Tl6 -0.00205 -0.00078 0.00096
Tl7 -0.00065 -0.00035 0.00033

O12 moved by 0.00189 0.01488 0.00000; energy -275434.986593
O1 0.00208 -0.00058 0.00027
O2 0.00081 0.00219 0.00142
O3 0.00342 -0.00221 0.00009
O4 0.00003 0.00007 0.00121
O5 -0.00112 0.00036 -0.00213
O6 -0.00033 0.00246 0.00018
O7 0.00075 0.00703 -0.00501
O8 -0.00025 -0.00304 -0.00522
O9 0.00060 -0.00026 -0.00088
O10 -0.00070 0.00055 -0.00001
O11 -0.00030 0.00007 0.00104
O12 -0.01452 -0.13659 0.11836
O13 0.00168 0.00002 -0.00085
O14 -0.00064 0.00083 0.00253
O15 0.00018 0.00053 -0.00060
O16 -0.00002 -0.00044 0.00014
O17 -0.00167 0.00283 0.00615
O18 -0.00762 0.01129 0.00099
Na1 0.00093 -0.00106 -0.00029
Na2 0.00060 -0.00273 -0.00015
Na3 -0.00129 -0.00069 0.00141
Na4 -0.00576 0.00999 0.00265
Na5 0.00043 0.00359 -0.00382
Na6 -0.01762 0.01604 -0.00279
Na7 -0.00021 -0.00040 -0.00017
K1 0.00029 0.00029 -0.00021
K2 0.00024 0.00027 0.00058
K3 -0.00188 -0.00050 0.00016
K4 -0.00099 -0.00035 -0.00029
K5 0.00115 0.00010 0.00101
K6 0.00027 0.00001 -0.00041
K7 0.00079 0.00082 0.00090
Ag1 0.00060 -0.00032 -0.00100
Ag2 0.00036 0.00054 -0.00125
Ag3 -0.00158 -0.00139 -0.00078
Ag4 0.00094 0.00044 -0.00058
Ag5 0.00171 -0.00033 -0.00041
Ag6 -0.00002 -0.00123 0.00139
Ag7 -0.00052 -0.00115 0.00068
Hg1 -0.00257 0.00079 -0.00225
Hg2 0.04733 0.10421 -0.10802
Hg3 -0.00261 0.00032 0.00172
Hg4 0.00098 -0.00126 0.00039
Hg5 0.00019 -0.00066 -0.00119
Hg6 -0.00064 -0.00143 -0.00322
Hg7 -0.00067 -0.00035 -0.00076
Hg8 -0.00061 -0.00194 -0.00219
Tl1 -0.00162 0.00069 0.00072
Tl2 -0.00135 -0.00516 0.00006
Tl3 -0.00055 0.00146 0.00023
Tl4 -0.00043 0.00068 0.00247
Tl5 -0.00080 -0.00044 -0.00009
Tl6 -0.00103 -0.00017 0.00126
Tl7 0.00358 -0.00377 -0.00341

O12 moved by -0.00189 -0.01488 0.00000; energy -275434.986640
O1 -0.00102 0.00106 0.00042
O2 -0.00092 -0.00228 -0.00142
O3 -0.00369 0.00350 0.00273
O4 0.00052 -0.00158 0.00118
O5 -0.00049 -0.00237 -0.00104
O6 0.00091 -0.00121 0.00009
O7 0.00044 -0.00849 0.00472
O8 0.00193 0.00449 0.00369
O9 -0.00016 -0.00078 0.00065
O10 -0.00056 0.00183 -0.00151
O11 -0.00009 0.00096 0.00025
O12 0.00988 0.13191 -0.11065
O13 0.00190 -0.00138 0.00164
O14 0.00076 -0.00093 -0.00096
O15 0.00030 -0.00128 0.00048
O16 -0.00075 -0.00186 0.00062
O17 -0.00062 -0.00206 -0.00639
O18 0.00681 -0.01237 0.00044
Na1 0.00041 0.00030 -0.00004
Na2 0.00089 0.00275 0.00165
Na3 0.00074 0.00127 -0.00150
Na4 0.00504 -0.01015 -0.00154
Na5 -0.00097 -0.00329 0.00095
Na6 0.01760 -0.01518 0.00349
Na7 0.00019 0.00058 -0.00013
K1 0.00013 -0.00017 0.00092
K2 -0.00013 -0.00034 -0.00036
K3 0.00151 0.00092 0.00047
K4 -0.00033 0.00059 -0.00028
K5 -0.00152 0.00092 -0.00097
K6 -0.00052 -0.00059 0.00022
K7 0.00042 -0.00052 -0.00212
Ag1 0.00037 -0.00110 -0.00113
Ag2 0.00081 0.00091 -0.00167
Ag3 0.00242 0.00294 0.00001
Ag4 -0.00028 -0.00052 0.00104
Ag5 -0.00009 -0.00018 0.00027
Ag6 0.00005 0.00196 -0.00079
Ag7 0.00038 0.00062 0.00139
Hg1 0.00286 -0.00089 0.00167
Hg2 -0.04520 -0.10124 0.10186
Hg3 0.00505 -0.00320 -0.00195
Hg4 0.00141 -0.00016 -0.00050
Hg5 0.00034 -0.00138 0.00082
Hg6 -0.00030 0.00178 0.00352
Hg7 -0.00052 0.00048 -0.00103
Hg8 -0.00112 0.00408 0.00129
Tl1 -0.00144 0.00109 -0.00108
Tl2 0.00048 0.00588 0.00028
Tl3 -0.00004 0.00218 -0.00126
Tl4 0.00043 0.00219 -0.00032
Tl5 0.00022 -0.00103 -0.00013
Tl6 -0.00107 -0.00027 0.00057
Tl7 -0.00341 0.00163 0.00149

O12 moved by 0.00200 0.00468 0.01411; energy -275434.986944
O1 0.00386 -0.00121 0.00027
O2 -0.00064 -0.00053 -0.00176
O3 -0.00564 -0.00386 0.00407
O4 0.00024 -0.00070 0.00118
O5 -0.00154 0.00014 -0.00192
O6 0.00042 0.00377 -0.00132
O7 0.00072 -0.00964 0.00183
O8 0.00017 -0.00252 -0.00971
O9 -0.00010 -0.00062 0.00051
O10 -0.00064 0.00054 0.00352
O11 -0.00081 0.00064 0.00166
O12 0.03082 0.05812 -0.12093
O13 0.00236 -0.00087 0.00129
O14 -0.00056 -0.00009 -0.00080
O15 -0.00010 -0.00011 0.00163
O16 -0.00162 -0.00054 0.00142
O17 -0.00208 0.00747 0.00883
O18 0.00208 -0.00104 -0.00332
Na1 0.00127 -0.00138 -0.00083
Na2 0.00072 -0.00244 0.00193
Na3 0.00018 0.00044 -0.00112
Na4 -0.00069 0.00224 0.00536
Na5 -0.00008 0.00196 0.00329
Na6 -0.00268 0.00299 0.00285
Na7 0.00027 -0.00030 0.00029
K1 0.00036 0.00047 -0.00116
K2 -0.00070 0.00089 -0.00166
K3 0.00035 0.00037 0.00112
K4 -0.00128 -0.00058 -0.00011
K5 -0.00061 0.00068 -0.00034
K6 0.00083 -0.00094 -0.00127
K7 0.00027 -0.00022 -0.00196
Ag1 0.00062 -0.00058 -0.00155
Ag2 0.00077 0.00205 -0.00281
Ag3 0.00073 0.00078 -0.00013
Ag4 0.00035 0.00016 0.00095
Ag5 0.00050 -0.00022 0.00060
Ag6 0.00058 -0.00016 0.00083
Ag7 -0.00044 -0.00124 -0.00110
Hg1 -0.00516 0.00030 -0.00424
Hg2 -0.03125 -0.06817 0.11001
Hg3 0.00825 0.00630 0.00241
Hg4 0.00412 -0.00041 0.00053
Hg5 0.00031 -0.00112 -0.00280
Hg6 0.00008 0.00313 0.00143
Hg7 -0.00072 -0.00009 -0.00089
Hg8 -0.00083 0.00287 0.00155
Tl1 -0.00183 0.00116 -0.00033
Tl2 -0.00096 0.00165 0.00329
Tl3 0.00052 0.00179 -0.00057
Tl4 0.00037 0.00211 -0.00051
Tl5 -0.00045 -0.00134 0.00101
Tl6 0.00004 0.00022 -0.00013
Tl7 -0.00076 -0.00232 -0.00040

O12 moved by -0.00200 -0.00468 -0.01411; energy -275434.986932
O1 -0.00274 0.00168 0.00042
O2 0.00053 0.00043 0.00176
O3 0.00536 0.00504 -0.00130
O4 0.00032 -0.00082 0.00124
O5 -0.00009 -0.00213 -0.00127
O6 0.00019 -0.00245 0.00156
O7 0.00044 0.00818 -0.00223
O8 0.00150 0.00421 0.00864
O9 0.00054 -0.00041 -0.00074
O10 -0.00064 0.00183 -0.00501
O11 0.00043 0.00040 -0.00036
O12 -0.03406 -0.06308 0.12377
O13 0.00123 -0.00049 -0.00049
O14 0.00068 -0.00002 0.00240
O15 0.00059 -0.00062 -0.00177
O16 0.00086 -0.00178 -0.00066
O17 -0.00025 -0.00654 -0.00899
O18 -0.00288 -0.00013 0.00477
Na1 0.00007 0.00060 0.00050
Na2 0.00077 0.00246 -0.00041
Na3 -0.00072 0.00015 0.00103
Na4 0.00038 -0.00268 -0.00441
Na5 -0.00066 -0.00184 -0.00526
Na6 0.00164 -0.00166 -0.00225
Na7 -0.00030 0.00048 -0.00060
K1 0.00005 -0.00034 0.00187
K2 0.00080 -0.00093 0.00186
K3 -0.00071 0.00006 -0.00049
K4 -0.00005 0.00080 -0.00046
K5 0.00023 0.00034 0.00038
K6 -0.00107 0.00036 0.00107
K7 0.00093 0.00051 0.00071
Ag1 0.00036 -0.00083 -0.00059
Ag2 0.00039 -0.00059 -0.00011
Ag3 0.00004 0.00072 -0.00067
Ag4 0.00032 -0.00023 -0.00050
Ag5 0.00114 -0.00027 -0.00074
Ag6 -0.00054 0.00084 -0.00021
Ag7 0.00030 0.00074 0.00317
Hg1 0.00538 -0.00043 0.00359
Hg2 0.03292 0.07106 -0.11237
Hg3 -0.00577 -0.00899 -0.00252
Hg4 -0.00176 -0.00102 -0.00063
Hg5 0.00023 -0.00093 0.00241
Hg6 -0.00103 -0.00283 -0.00119
Hg7 -0.00047 0.00022 -0.00090
Hg8 -0.00090 -0.00073 -0.00245
Tl1 -0.00123 0.00061 -0.00002
Tl2 0.00010 -0.00088 -0.00296
Tl3 -0.00113 0.00185 -0.00046
Tl4 -0.00036 0.00076 0.00265
Tl5 -0.00015 -0.00015 -0.00122
Tl6 -0.00215 -0.00067 0.00196
Tl7 0.00093 0.00016 -0.00154

O13 moved by 0.01500 0.00000 0.00000; energy -275434.986714
O1 -0.00046 0.00013 0.00055
O2 0.00000 0.00149 0.00127
O3 0.00197 0.00080 0.00229
O4 0.00013 0.00019 0.00117
O5 0.01149 0.00133 0.00507
O6 0.00021 0.00034 -0.00019
O7 -0.00168 -0.00282 0.00708
O8 0.00007 0.00013 -0.00184
O9 0.00811 0.00124 0.00879
O10 -0.00064 -0.00163 -0.00224
O11 0.00387 -0.00128 0.00047
O12 -0.00072 -0.00103 0.00150
O13 -0.12394 0.00992 -0.00197
O14 -0.00088 -0.00066 0.00136
O15 0.00877 -0.01407 0.00362
O16 0.00294 -0.00026 0.00040
O17 -0.00009 0.00042 -0.00015
O18 0.00108 -0.00107 0.00033
Na1 -0.00306 0.00088 0.00027
Na2 0.00024 -0.00035 0.00024
Na3 0.00461 0.00169 0.00409
Na4 -0.00036 -0.00025 0.00053
Na5 -0.00043 0.00204 -0.00245
Na6 0.00026 0.00094 -0.00010
Na7 0.00038 0.00004 -0.00029
K1 0.00067 0.00044 0.00019
K2 0.00285 -0.00151 0.00033
K3 0.00018 -0.00006 -0.00052
K4 0.00234 0.00027 0.00080
K5 -0.00141 0.00037 0.00031
K6 -0.00044 0.00090 0.00030
K7 0.00511 0.00519 -0.00379
Ag1 -0.00018 0.00500 0.00436
Ag2 -0.00386 -0.00316 -0.00552
Ag3 0.00045 0.00066 0.00017
Ag4 0.00038 0.00059 -0.00021
Ag5 0.00071 -0.00046 0.00061
Ag6 -0.00626 0.00407 0.00419
Ag7 -0.00030 0.00004 0.00119
Hg1 0.00062 -0.00021 -0.00039
Hg2 -0.00001 -0.00020 -0.00004
Hg3 0.00045 -0.00130 -0.00109
Hg4 0.00105 -0.00052 -0.00032
Hg5 -0.00108 0.00026 0.00029
Hg6 -0.00029 0.00036 -0.00003
Hg7 -0.00057 0.00070 0.00028
Hg8 -0.00115 -0.00095 -0.00405
Tl1 0.05722 0.01336 -0.01556
Tl2 -0.00149 0.00005 -0.00017
Tl3 -0.00087 -0.00450 -0.00163
Tl4 0.03708 -0.02093 -0.00261
Tl5 -0.00031 -0.00057 -0.00035
Tl6 -0.00345 0.00448 -0.00574
Tl7 0.00069 -0.00052 -0.00079

O13 moved by -0.01500 0.00000 0.00000; energy -275434.986674
O1 0.00153 0.00035 0.00017
O2 -0.00010 -0.00161 -0.00128
O3 -0.00226 0.00046 0.00043
O4 0.00042 -0.00172 0.00124
O5 -0.01319 -0.00343 -0.00840
O6 0.00035 0.00099 0.00047
O7 0.00296 0.00140 -0.00744
O8 0.00151 0.00117 0.00071
O9 -0.00759 -0.00230 -0.00880
O10 -0.00060 0.00399 0.00073
O11 -0.00422 0.00233 0.00081
O12 -0.00185 -0.00066 0.00034
O13 0.12492 -0.01312 0.00465
O14 0.00100 0.00054 0.00020
O15 -0.00819 0.01300 -0.00370
O16 -0.00379 -0.00208 0.00032
O17 -0.00217 0.00039 -0.00011
O18 -0.00187 -0.00003 0.00109
Na1 0.00439 -0.00163 -0.00061
Na2 0.00123 0.00040 0.00128
Na3 -0.00522 -0.00111 -0.00421
Na4 0.00019 -0.00030 0.00043
Na5 -0.00012 -0.00174 -0.00048
Na6 -0.00108 0.00024 0.00070
Na7 -0.00039 0.00014 -0.00001
K1 -0.00024 -0.00031 0.00052
K2 -0.00272 0.00155 -0.00012
K3 -0.00053 0.00048 0.00116
K4 -0.00363 -0.00010 -0.00144
K5 0.00101 0.00065 -0.00026
K6 0.00020 -0.00150 -0.00050
K7 -0.00397 -0.00511 0.00272
Ag1 0.00110 -0.00637 -0.00655
Ag2 0.00527 0.00452 0.00263
Ag3 0.00035 0.00085 -0.00095
Ag4 0.00028 -0.00067 0.00066
Ag5 0.00092 -0.00001 -0.00074
Ag6 0.00631 -0.00337 -0.00350
Ag7 0.00014 -0.00059 0.00087
Hg1 -0.00038 0.00011 -0.00021
Hg2 0.00033 0.00017 -0.00028
Hg3 0.00213 -0.00135 0.00086
Hg4 0.00135 -0.00091 0.00023
Hg5 0.00160 -0.00230 -0.00067
Hg6 -0.00065 -0.00002 0.00031
Hg7 -0.00063 -0.00058 -0.00208
Hg8 -0.00063 0.00310 0.00312
Tl1 -0.05379 -0.01089 0.01379
Tl2 0.00058 0.00074 0.00056
Tl3 0.00032 0.00811 0.00061
Tl4 -0.04123 0.02561 0.00419
Tl5 -0.00024 -0.00094 0.00012
Tl6 0.00137 -0.00492 0.00756
Tl7 -0.00051 -0.00162 -0.00114

O13 moved by 0.00189 0.01488 0.00000; energy -275434.987295
O1 0.00075 0.00305 0.00033
O2 0.00048 -0.00101 0.00057
O3 -0.00029 0.00194 0.00070
O4 0.00056 -0.00107 0.00189
O5 0.00539 -0.00672 -0.00156
O6 -0.00091 0.00185 0.00162
O7 -0.00409 0.00020 -0.00457
O8 0.00062 -0.00137 -0.00266
O9 -0.00009 -0.00397 0.00066
O10 -0.00137 0.00259 -0.00050
O11 0.00105 0.00179 0.00012
O12 -0.00115 -0.00019 0.00056
O13 -0.00224 -0.04374 0.00188
O14 -0.00018 0.00030 0.00043
O15 -0.01067 -0.00077 -0.00038
O16 0.00094 0.00142 0.00359
O17 -0.00117 0.00062 0.00002
O18 -0.00023 -0.00106 0.00076
Na1 -0.00004 0.00078 -0.00049
Na2 0.00031 0.00001 0.00021
Na3 0.00295 0.00878 0.00957
Na4 -0.00009 -0.00044 0.00041
Na5 -0.00006 -0.00059 -0.00138
Na6 -0.00052 0.00026 0.00102
Na7 0.00000 0.00003 -0.00055
K1 0.00011 -0.00160 0.00042
K2 0.00028 -0.00372 0.00050
K3 -0.00014 0.00043 0.00004
K4 0.00088 0.00020 -0.00333
K5 -0.00064 0.00120 0.00005
K6 0.00035 -0.00149 -0.00026
K7 0.00349 0.00890 -0.00444
Ag1 0.00026 -0.00095 -0.00103
Ag2 0.00173 -0.00048 -0.00156
Ag3 0.00060 0.00088 -0.00024
Ag4 0.00027 -0.00042 0.00030
Ag5 0.00075 -0.00030 0.00010
Ag6 -0.00162 0.00131 0.00148
Ag7 0.00087 -0.00101 0.00056
Hg1 -0.00018 -0.00048 -0.00012
Hg2 -0.00012 -0.00044 0.00059
Hg3 0.00168 -0.00157 0.00037
Hg4 0.00110 -0.00084 0.00026
Hg5 0.00045 -0.00316 -0.00033
Hg6 -0.00033 0.00038 0.00001
Hg7 -0.00065 -0.00014 -0.00106
Hg8 -0.00104 0.00385 0.00023
Tl1 0.01913 0.01564 -0.00593
Tl2 -0.00063 0.00139 -0.00004
Tl3 -0.00215 0.00262 -0.00130
Tl4 -0.01606 0.01887 0.00001
Tl5 -0.00008 -0.00169 -0.00024
Tl6 0.00110 0.00038 0.00444
Tl7 0.00061 -0.00043 -0.00174

O13 moved by -0.00189 -0.01488 0.00000; energy -275434.987303
O1 0.00033 -0.00256 0.00036
O2 -0.00060 0.00092 -0.00057
O3 0.00004 -0.00076 0.00208
O4 -0.00002 -0.00046 0.00049
O5 -0.00706 0.00475 -0.00164
O6 0.00151 -0.00054 -0.00138
O7 0.00518 -0.00165 0.00417
O8 0.00094 0.00270 0.00161
O9 0.00049 0.00294 -0.00093
O10 0.00008 -0.00021 -0.00098
O11 -0.00146 -0.00076 0.00116
O12 -0.00144 -0.00152 0.00128
O13 0.00634 0.04327 -0.00155
O14 0.00031 -0.00041 0.00114
O15 0.01125 0.00003 0.00024
O16 -0.00168 -0.00371 -0.00277
O17 -0.00111 0.00020 -0.00028
O18 -0.00056 -0.00005 0.00067
Na1 0.00141 -0.00157 0.00016
Na2 0.00117 0.00002 0.00130
Na3 -0.00346 -0.00822 -0.00942
Na4 -0.00008 -0.00010 0.00055
Na5 -0.00045 0.00091 -0.00156
Na6 -0.00031 0.00091 -0.00040
Na7 -0.00003 0.00015 0.00025
K1 0.00031 0.00173 0.00027
K2 -0.00013 0.00394 -0.00033
K3 -0.00022 -0.00001 0.00060
K4 -0.00218 -0.00014 0.00261
K5 0.00027 -0.00019 -0.00001
K6 -0.00061 0.00091 0.00006
K7 -0.00263 -0.00908 0.00366
Ag1 0.00071 -0.00044 -0.00110
Ag2 -0.00055 0.00199 -0.00136
Ag3 0.00019 0.00063 -0.00055
Ag4 0.00039 0.00034 0.00015
Ag5 0.00088 -0.00019 -0.00024
Ag6 0.00166 -0.00062 -0.00088
Ag7 -0.00102 0.00046 0.00149
Hg1 0.00048 0.00037 -0.00047
Hg2 0.00045 0.00044 -0.00093
Hg3 0.00090 -0.00108 -0.00061
Hg4 0.00130 -0.00059 -0.00035
Hg5 0.00006 0.00113 -0.00006
Hg6 -0.00061 -0.00004 0.00028
Hg7 -0.00055 0.00027 -0.00073
Hg8 -0.00070 -0.00169 -0.00116
Tl1 -0.02237 -0.01417 0.00562
Tl2 -0.00026 -0.00062 0.00042
Tl3 0.00154 0.00104 0.00027
Tl4 0.01597 -0.01630 0.00213
Tl5 -0.00050 0.00020 0.00002
Tl6 -0.00322 -0.00086 -0.00262
Tl7 -0.00043 -0.00173 -0.00017

O13 moved by 0.00200 0.00468 0.01411; energy -275434.987169
O1 0.00060 0.00154 -0.00004
O2 0.00103 0.00078 0.00239
O3 -0.00014 0.00104 0.00085
O4 0.00069 -0.00043 0.00213
O5 0.00547 -0.00417 -0.00076
O6 -0.00113 0.00172 0.00172
O7 0.00556 -0.00507 0.00166
O8 -0.00104 -0.00027 0.00478
O9 0.00895 -0.00107 0.00010
O10 -0.00081 0.00124 -0.00108
O11 -0.00046 -0.00014 0.00031
O12 -0.00165 -0.00179 0.00219
O13 -0.01455 -0.01161 -0.05995
O14 -0.00003 -0.00040 0.00170
O15 -0.00220 -0.00070 -0.00312
O16 0.00167 0.00297 0.00248
O17 -0.00097 0.00062 -0.00025
O18 -0.00112 -0.00028 0.00168
Na1 0.00031 -0.00052 0.00028
Na2 0.00013 -0.00057 0.00011
Na3 0.00652 0.01081 0.02932
Na4 0.00003 -0.00036 0.00027
Na5 -0.00047 0.00038 -0.00125
Na6 -0.00013 0.00116 -0.00024
Na7 0.00009 -0.00004 -0.00102
K1 0.00008 -0.00021 0.00062
K2 0.00047 -0.00117 0.00360
K3 -0.00049 0.00011 -0.00106
K4 0.00114 -0.00089 0.00020
K5 0.00002 0.00039 -0.00027
K6 0.00022 -0.00071 0.00022
K7 0.00059 -0.00038 0.00360
Ag1 -0.00001 -0.00001 -0.00129
Ag2 0.00132 0.00089 -0.00132
Ag3 0.00024 0.00082 -0.00056
Ag4 0.00043 -0.00001 -0.00010
Ag5 0.00074 -0.00039 -0.00037
Ag6 -0.00152 0.00113 0.00009
Ag7 0.00096 -0.00077 0.00082
Hg1 -0.00026 -0.00029 -0.00012
Hg2 0.00077 0.00139 -0.00155
Hg3 0.00082 -0.00107 -0.00027
Hg4 0.00119 -0.00073 -0.00022
Hg5 0.00020 -0.00071 0.00015
Hg6 -0.00051 0.00019 0.00015
Hg7 -0.00060 -0.00013 -0.00094
Hg8 -0.00229 0.00102 -0.00440
Tl1 -0.00485 0.00277 0.01202
Tl2 -0.00051 -0.00095 -0.00189
Tl3 -0.00325 0.00005 -0.00065
Tl4 0.00057 0.00412 0.00961
Tl5 -0.00028 -0.00137 -0.00025
Tl6 -0.00243 0.00304 0.00196
Tl7 0.00084 -0.00098 -0.00206

O13 moved by -0.00200 -0.00468 -0.01411; energy -275434.987172
O1 0.00047 -0.00108 0.00075
O2 -0.00116 -0.00089 -0.00241
O3 -0.00011 0.00014 0.00194
O4 -0.00014 -0.00109 0.00026
O5 -0.00720 0.00220 -0.00240
O6 0.00175 -0.00042 -0.00149
O7 -0.00447 0.00373 -0.00200
O8 0.00257 0.00155 -0.00579
O9 -0.00842 0.00001 -0.00031
O10 -0.00046 0.00114 -0.00041
O11 0.00009 0.00117 0.00096
O12 -0.00094 0.00007 -0.00034
O13 0.01773 0.00956 0.05786
O14 0.00015 0.00030 -0.00013
O15 0.00267 0.00001 0.00299
O16 -0.00241 -0.00522 -0.00170
O17 -0.00130 0.00020 0.00000
O18 0.00032 -0.00083 -0.00024
Na1 0.00104 -0.00026 -0.00061
Na2 0.00136 0.00061 0.00140
Na3 -0.00645 -0.00920 -0.02673
Na4 -0.00020 -0.00018 0.00068
Na5 -0.00005 -0.00007 -0.00169
Na6 -0.00070 0.00000 0.00085
Na7 -0.00011 0.00021 0.00072
K1 0.00034 0.00034 0.00009
K2 -0.00036 0.00113 -0.00339
K3 0.00013 0.00032 0.00169
K4 -0.00243 0.00089 -0.00100
K5 -0.00039 0.00063 0.00032
K6 -0.00047 0.00012 -0.00043
K7 0.00060 0.00064 -0.00486
Ag1 0.00098 -0.00139 -0.00085
Ag2 -0.00015 0.00061 -0.00159
Ag3 0.00055 0.00069 -0.00023
Ag4 0.00023 -0.00008 0.00055
Ag5 0.00090 -0.00010 0.00023
Ag6 0.00157 -0.00045 0.00050
Ag7 -0.00110 0.00021 0.00124
Hg1 0.00054 0.00019 -0.00048
Hg2 -0.00044 -0.00138 0.00120
Hg3 0.00177 -0.00158 0.00004
Hg4 0.00120 -0.00070 0.00013
Hg5 0.00033 -0.00134 -0.00054
Hg6 -0.00043 0.00016 0.00013
Hg7 -0.00059 0.00027 -0.00085
Hg8 0.00061 0.00110 0.00354
Tl1 0.00128 -0.00108 -0.01218
Tl2 -0.00036 0.00171 0.00227
Tl3 0.00263 0.00358 -0.00038
Tl4 -0.00027 -0.00139 -0.00738
Tl5 -0.00029 -0.00012 0.00002
Tl6 0.00031 -0.00347 -0.00010
Tl7 -0.00067 -0.00118 0.00014

O14 moved by 0.01500 0.00000 0.00000; energy -275434.986962
O1 0.00018 0.00058 0.00097
O2 0.00112 0.00240 0.00093
O3 0.00040 -0.00008 0.00080
O4 -0.00018 -0.00190 0.00144
O5 0.00230 -0.00043 -0.00219
O6 0.00079 0.00165 -0.00038
O7 0.00225 -0.00119 -0.00298
O8 0.00060 -0.00005 -0.00060
O9 0.00007 -0.00155 0.00006
O10 0.00084 0.00243 -0.00008
O11 0.00157 0.00034 0.00096
O12 0.00088 -0.00182 0.00028
O13 0.00085 -0.00081 0.00048
O14 -0.08921 -0.00132 0.01090
O15 0.00052 -0.00099 0.00089
O16 -0.00194 0.00017 0.00175
O17 -0.00146 0.00035 0.00019
O18 0.00104 -0.00167 -0.00007
Na1 0.00056 -0.00012 -0.00054
Na2 0.00017 -0.00001 0.00089
Na3 0.00006 0.00023 -0.00016
Na4 -0.00030 -0.00007 0.00051
Na5 -0.00056 0.00029 -0.00119
Na6 0.00767 -0.00890 -0.01357
Na7 0.00400 0.00533 0.00141
K1 0.00087 0.00003 -0.00082
K2 0.00053 -0.00007 0.00023
K3 0.00013 -0.00003 0.00017
K4 -0.00026 0.00002 -0.00015
K5 -0.00052 0.00089 0.00011
K6 -0.00033 -0.00037 -0.00014
K7 0.00118 0.00063 -0.00109
Ag1 -0.00009 -0.00171 -0.00159
Ag2 0.00042 0.00063 -0.00130
Ag3 0.05335 -0.02681 0.03350
Ag4 0.01574 0.03178 -0.02723
Ag5 0.00085 -0.00112 0.00093
Ag6 -0.00077 -0.00029 -0.00161
Ag7 0.00014 -0.00149 0.00003
Hg1 0.00068 -0.00016 -0.00013
Hg2 0.00046 0.00173 -0.00026
Hg3 0.00083 -0.00170 -0.00012
Hg4 0.00105 -0.00044 0.00014
Hg5 -0.00057 -0.00189 -0.00171
Hg6 -0.00138 0.00314 -0.00009
Hg7 0.00341 0.00014 -0.00482
Hg8 -0.00315 -0.00052 0.00242
Tl1 -0.00077 0.00171 -0.00044
Tl2 -0.00169 0.00006 0.00041
Tl3 0.00084 0.00146 -0.00089
Tl4 -0.00018 0.00102 0.00216
Tl5 -0.00088 -0.00072 0.00029
Tl6 -0.00331 0.00008 0.00176
Tl7 0.00116 0.00114 -0.00046

O14 moved by -0.01500 0.00000 0.00000; energy -275434.986977
O1 0.00091 -0.00011 -0.00028
O2 -0.00123 -0.00254 -0.00096
O3 -0.00068 0.00128 0.00198
O4 0.00071 0.00038 0.00099
O5 -0.00391 -0.00157 -0.00097
O6 -0.00021 -0.00034 0.00063
O7 -0.00108 -0.00021 0.00265
O8 0.00096 0.00136 -0.00044
O9 0.00037 0.00052 -0.00028
O10 -0.00209 -0.00010 -0.00147
O11 -0.00202 0.00076 0.00032
O12 -0.00344 0.00014 0.00156
O13 0.00273 -0.00055 0.00032
O14 0.08603 0.00219 -0.01132
O15 -0.00003 0.00025 -0.00106
O16 0.00117 -0.00244 -0.00095
O17 -0.00081 0.00047 -0.00047
O18 -0.00187 0.00057 0.00152
Na1 0.00079 -0.00066 0.00022
Na2 0.00132 0.00005 0.00063
Na3 -0.00060 0.00034 0.00007
Na4 0.00013 -0.00049 0.00045
Na5 0.00004 0.00002 -0.00175
Na6 -0.00849 0.01032 0.01455
Na7 -0.00398 -0.00523 -0.00173
K1 -0.00046 0.00009 0.00148
K2 -0.00043 0.00002 -0.00002
K3 -0.00050 0.00045 0.00046
K4 -0.00107 0.00022 -0.00042
K5 0.00014 0.00012 -0.00007
K6 0.00010 -0.00021 -0.00006
K7 0.00002 -0.00034 -0.00015
Ag1 0.00107 0.00031 -0.00053
Ag2 0.00075 0.00083 -0.00162
Ag3 -0.04901 0.02626 -0.03189
Ag4 -0.01514 -0.03112 0.02714
Ag5 0.00081 0.00065 -0.00109
Ag6 0.00080 0.00097 0.00225
Ag7 -0.00033 0.00097 0.00203
Hg1 -0.00044 0.00005 -0.00046
Hg2 -0.00014 -0.00173 -0.00007
Hg3 0.00180 -0.00096 -0.00012
Hg4 0.00140 -0.00103 -0.00024
Hg5 0.00111 -0.00016 0.00140
Hg6 0.00013 -0.00273 0.00026
Hg7 -0.00457 -0.00001 0.00297
Hg8 0.00142 0.00269 -0.00333
Tl1 -0.00228 0.00007 0.00008
Tl2 0.00080 0.00072 -0.00004
Tl3 -0.00142 0.00216 -0.00016
Tl4 0.00018 0.00185 -0.00002
Tl5 0.00032 -0.00078 -0.00051
Tl6 0.00117 -0.00047 0.00000
Tl7 -0.00097 -0.00330 -0.00147

O14 moved by 0.00189 0.01488 0.00000; energy -275434.986736
O1 -0.00030 0.00097 0.00189
O2 0.00265 0.00317 0.00064
O3 0.00113 -0.00036 0.00245
O4 -0.00236 0.00280 0.00255
O5 -0.00037 -0.00044 -0.00487
O6 0.00240 0.00542 -0.00127
O7 0.00113 -0.00336 -0.00190
O8 0.00064 0.00120 -0.00034
O9 0.00049 0.00234 -0.00079
O10 -0.00109 0.00061 -0.00109
O11 0.00168 -0.00001 -0.00013
O12 -0.00190 0.00000 0.00060
O13 0.00108 -0.00026 -0.00002
O14 -0.01338 -0.11826 0.03698
O15 0.00029 0.00172 -0.00178
O16 0.00114 0.00003 0.00325
O17 -0.00144 0.00090 -0.00037
O18 -0.00247 0.00167 0.00231
Na1 0.00033 -0.00076 0.00029
Na2 0.00062 -0.00084 0.00102
Na3 -0.00028 -0.00007 -0.00001
Na4 -0.00012 -0.00082 0.00042
Na5 -0.00034 0.00066 -0.00175
Na6 -0.00857 0.01518 0.01737
Na7 0.00481 0.02237 0.00524
K1 0.00016 0.00134 -0.00094
K2 0.00021 0.00040 -0.00001
K3 -0.00030 -0.00162 0.00010
K4 -0.00027 -0.00055 0.00039
K5 -0.00022 -0.00012 -0.00011
K6 -0.00030 -0.00013 0.00002
K7 0.00103 -0.00020 -0.00031
Ag1 0.00061 -0.00043 -0.00115
Ag2 0.00055 0.00122 -0.00190
Ag3 -0.01216 0.00880 -0.00718
Ag4 0.03173 0.06520 -0.05366
Ag5 0.00131 0.00051 -0.00112
Ag6 -0.00075 0.00060 0.00076
Ag7 -0.00055 0.00091 0.00154
Hg1 0.00093 -0.00019 -0.00012
Hg2 0.00007 -0.00177 0.00053
Hg3 0.00174 0.00017 -0.00014
Hg4 0.00165 -0.00019 0.00004
Hg5 0.00023 -0.00002 -0.00013
Hg6 -0.00460 0.00070 -0.00043
Hg7 0.00204 -0.00097 -0.00129
Hg8 -0.00297 0.00102 0.00332
Tl1 -0.00095 -0.00061 0.00045
Tl2 -0.00177 -0.00037 -0.00191
Tl3 0.00022 0.00006 -0.00355
Tl4 0.00029 0.00183 0.00250
Tl5 -0.00142 -0.00230 0.00063
Tl6 -0.00141 -0.00443 0.00358
Tl7 -0.00089 -0.00275 -0.00060

O14 moved by -0.00189 -0.01488 0.00000; energy -275434.986743
O1 0.00137 -0.00049 -0.00118
O2 -0.00280 -0.00333 -0.00064
O3 -0.00137 0.00154 0.00034
O4 0.00294 -0.00436 -0.00016
O5 -0.00126 -0.00156 0.00169
O6 -0.00181 -0.00411 0.00152
O7 0.00001 0.00197 0.00156
O8 0.00091 0.00009 -0.00071
O9 -0.00006 -0.00337 0.00055
O10 -0.00017 0.00178 -0.00040
O11 -0.00203 0.00103 0.00140
O12 -0.00069 -0.00173 0.00125
O13 0.00251 -0.00110 0.00082
O14 0.01232 0.11700 -0.03169
O15 0.00019 -0.00244 0.00162
O16 -0.00192 -0.00233 -0.00250
O17 -0.00084 -0.00008 0.00012
O18 0.00167 -0.00276 -0.00087
Na1 0.00101 -0.00001 -0.00062
Na2 0.00086 0.00088 0.00049
Na3 -0.00027 0.00066 -0.00008
Na4 -0.00005 0.00027 0.00054
Na5 -0.00018 -0.00034 -0.00119
Na6 0.00739 -0.01391 -0.01620
Na7 -0.00544 -0.02443 -0.00624
K1 0.00026 -0.00122 0.00162
K2 -0.00010 -0.00045 0.00022
K3 -0.00007 0.00205 0.00054
K4 -0.00106 0.00078 -0.00097
K5 -0.00016 0.00114 0.00016
K6 0.00005 -0.00046 -0.00022
K7 0.00019 0.00049 -0.00093
Ag1 0.00036 -0.00098 -0.00097
Ag2 0.00062 0.00024 -0.00101
Ag3 0.01303 -0.00703 0.00635
Ag4 -0.02908 -0.06217 0.05065
Ag5 0.00032 -0.00100 0.00097
Ag6 0.00080 0.00011 -0.00011
Ag7 0.00040 -0.00146 0.00053
Hg1 -0.00065 0.00008 -0.00048
Hg2 0.00026 0.00177 -0.00086
Hg3 0.00083 -0.00281 -0.00010
Hg4 0.00077 -0.00123 -0.00012
Hg5 0.00029 -0.00202 -0.00026
Hg6 0.00366 -0.00038 0.00073
Hg7 -0.00326 0.00108 -0.00048
Hg8 0.00128 0.00113 -0.00429
Tl1 -0.00211 0.00236 -0.00081
Tl2 0.00090 0.00114 0.00230
Tl3 -0.00082 0.00358 0.00254
Tl4 -0.00028 0.00105 -0.00036
Tl5 0.00084 0.00081 -0.00085
Tl6 -0.00065 0.00398 -0.00181
Tl7 0.00105 0.00056 -0.00135

O14 moved by 0.00200 0.00468 0.01411; energy -275434.987053
O1 0.00001 0.00061 0.00210
O2 -0.00041 -0.00116 -0.00233
O3 0.00056 -0.00070 0.00174
O4 -0.00117 0.00030 -0.00005
O5 -0.00023 -0.00138 0.00082
O6 0.00230 0.00436 -0.00108
O7 -0.00201 -0.00179 0.00326
O8 0.00100 0.00111 -0.00108
O9 -0.00009 -0.00306 0.00129
O10 -0.00052 0.00219 0.00102
O11 -0.00019 -0.00035 0.00084
O12 -0.00289 0.00119 -0.00124
O13 0.00203 -0.00097 0.00125
O14 -0.00135 -0.00630 -0.08011
O15 0.00029 -0.00101 0.00086
O16 -0.00047 0.00107 0.00293
O17 -0.00143 0.00031 0.00044
O18 0.00094 -0.00035 -0.00071
Na1 0.00080 -0.00004 -0.00069
Na2 0.00080 0.00041 0.00087
Na3 -0.00052 0.00002 -0.00032
Na4 -0.00016 -0.00026 0.00062
Na5 0.00007 -0.00042 -0.00207
Na6 -0.01367 0.02113 0.03072
Na7 0.00380 0.01385 0.00687
K1 0.00008 0.00069 -0.00338
K2 -0.00001 -0.00046 -0.00138
K3 -0.00023 0.00010 0.00100
K4 -0.00080 0.00030 -0.00053
K5 -0.00003 0.00071 0.00008
K6 -0.00035 -0.00043 -0.00055
K7 0.00066 0.00052 -0.00107
Ag1 0.00064 -0.00155 -0.00129
Ag2 0.00068 0.00086 -0.00182
Ag3 0.02108 -0.00832 0.01517
Ag4 -0.01254 -0.02337 0.02704
Ag5 0.00019 -0.00103 0.00183
Ag6 0.00120 -0.00084 -0.00056
Ag7 -0.00085 -0.00067 0.00063
Hg1 0.00080 0.00001 -0.00044
Hg2 0.00006 -0.00068 0.00134
Hg3 0.00212 -0.00135 0.00007
Hg4 0.00095 -0.00073 0.00040
Hg5 0.00003 -0.00116 -0.00130
Hg6 0.00351 0.00160 0.00303
Hg7 -0.00184 0.00095 -0.00063
Hg8 0.00008 0.00392 -0.00067
Tl1 -0.00157 0.00172 -0.00131
Tl2 -0.00051 -0.00018 0.00153
Tl3 0.00173 0.00114 -0.00110
Tl4 0.00011 0.00161 -0.00080
Tl5 -0.00158 -0.00159 -0.00058
Tl6 -0.00162 -0.00068 -0.00115
Tl7 0.00053 0.00020 0.00048

O14 moved by -0.00200 -0.00468 -0.01411; energy -275434.987041
O1 0.00106 -0.00013 -0.00140
O2 0.00030 0.00105 0.00232
O3 -0.00080 0.00188 0.00104
O4 0.00173 -0.00183 0.00246
O5 -0.00139 -0.00062 -0.00401
O6 -0.00168 -0.00301 0.00133
O7 0.00312 0.00036 -0.00360
O8 0.00055 0.00018 0.00004
O9 0.00052 0.00204 -0.00152
O10 -0.00074 0.00020 -0.00252
O11 -0.00020 0.00139 0.00044
O12 0.00031 -0.00289 0.00306
O13 0.00156 -0.00040 -0.00044
O14 0.00218 0.00558 0.07968
O15 0.00019 0.00024 -0.00100
O16 -0.00032 -0.00341 -0.00220
O17 -0.00084 0.00052 -0.00070
O18 -0.00174 -0.00076 0.00215
Na1 0.00054 -0.00073 0.00036
Na2 0.00069 -0.00037 0.00064
Na3 -0.00003 0.00056 0.00022
Na4 -0.00001 -0.00029 0.00034
Na5 -0.00059 0.00073 -0.00087
Na6 0.01163 -0.01856 -0.02836
Na7 -0.00399 -0.01437 -0.00720
K1 0.00035 -0.00058 0.00414
K2 0.00012 0.00040 0.00158
K3 -0.00013 0.00032 -0.00036
K4 -0.00053 -0.00006 -0.00005
K5 -0.00036 0.00031 -0.00004
K6 0.00010 -0.00016 0.00034
K7 0.00054 -0.00022 -0.00017
Ag1 0.00033 0.00014 -0.00084
Ag2 0.00049 0.00061 -0.00110
Ag3 -0.01969 0.00943 -0.01602
Ag4 0.01337 0.02358 -0.02625
Ag5 0.00143 0.00055 -0.00197
Ag6 -0.00115 0.00153 0.00120
Ag7 0.00071 0.00011 0.00142
Hg1 -0.00052 -0.00012 -0.00015
Hg2 0.00027 0.00068 -0.00168
Hg3 0.00049 -0.00128 -0.00031
Hg4 0.00145 -0.00072 -0.00049
Hg5 0.00050 -0.00088 0.00092
Hg6 -0.00454 -0.00124 -0.00277
Hg7 0.00061 -0.00083 -0.00113
Hg8 -0.00179 -0.00174 -0.00023
Tl1 -0.00149 0.00006 0.00096
Tl2 -0.00038 0.00095 -0.00115
Tl3 -0.00234 0.00252 0.00008
Tl4 -0.00010 0.00127 0.00293
Tl5 0.00099 0.00008 0.00034
Tl6 -0.00045 0.00030 0.00296
Tl7 -0.00036 -0.00236 -0.00243

O15 moved by 0.01500 0.00000 0.00000; energy -275434.987121
O1 0.00261 0.00293 0.00190
O2 0.00088 -0.00051 0.00097
O3 0.00007 0.00028 0.00075
O4 0.00017 -0.00068 0.00082
O5 0.00187 0.00159 -0.00282
O6 -0.00122 0.00144 0.00093
O7 0.00082 -0.00079 0.00024
O8 0.00070 0.00071 -0.00069
O9 -0.00280 0.00239 0.00141
O10 -0.00027 -0.00027 -0.00100
O11 0.00599 -0.00338 0.00927
O12 -0.00140 -0.00090 0.00058
O13 0.01021 -0.01271 0.00063
O14 0.00034 -0.00004 0.00079
O15 -0.06810 0.01344 -0.00788
O16 -0.00022 -0.00096 0.00018
O17 0.00281 -0.00248 -0.00152
O18 -0.00048 -0.00040 0.00061
Na1 0.03243 -0.00101 -0.00236
Na2 -0.00031 -0.00009 0.00150
Na3 0.00012 0.00072 0.00066
Na4 0.00006 0.00001 0.00105
Na5 -0.00036 0.00060 -0.00140
Na6 -0.00038 0.00058 0.00021
Na7 0.00007 0.00016 -0.00022
K1 0.00004 -0.00101 0.00098
K2 0.00013 0.00011 0.00009
K3 -0.00018 0.00009 -0.00014
K4 0.00763 -0.00018 0.00372
K5 -0.00026 0.00019 -0.00056
K6 0.00210 -0.00276 -0.00049
K7 -0.00331 -0.00005 0.00193
Ag1 0.00061 -0.00016 -0.00080
Ag2 0.00056 0.00170 -0.00171
Ag3 0.00042 0.00059 -0.00016
Ag4 -0.00068 0.00076 -0.00031
Ag5 0.00084 -0.00023 -0.00007
Ag6 0.00037 0.00018 0.00037
Ag7 -0.00026 -0.00011 0.00079
Hg1 -0.00370 0.00043 -0.00094
Hg2 0.00013 -0.00004 -0.00017
Hg3 0.00108 -0.00109 -0.00019
Hg4 0.00098 -0.00060 -0.00104
Hg5 -0.00083 0.00319 -0.00011
Hg6 -0.00049 0.00013 0.00026
Hg7 -0.00073 0.00017 -0.00077
Hg8 -0.00146 0.00135 -0.00040
Tl1 0.00927 -0.00145 0.00147
Tl2 -0.00083 0.00021 -0.00003
Tl3 -0.00053 0.00070 -0.00061
Tl4 -0.00390 0.00066 -0.00036
Tl5 -0.00001 -0.00130 -0.00032
Tl6 0.00870 -0.00136 -0.00399
Tl7 0.00066 -0.00073 -0.00107

O15 moved by -0.01500 0.00000 0.00000; energy -275434.987126
O1 -0.00153 -0.00249 -0.00122
O2 -0.00101 0.00042 -0.00100
O3 -0.00032 0.00091 0.00205
O4 0.00038 -0.00085 0.00155
O5 -0.00347 -0.00355 -0.00039
O6 0.00183 -0.00014 -0.00069
O7 0.00033 -0.00063 -0.00062
O8 0.00085 0.00059 -0.00035
O9 0.00320 -0.00351 -0.00166
O10 -0.00100 0.00264 -0.00049
O11 -0.00627 0.00436 -0.00786
O12 -0.00120 -0.00081 0.00125
O13 -0.00675 0.01156 0.00017
O14 -0.00021 -0.00007 0.00078
O15 0.06611 -0.01380 0.00938
O16 -0.00056 -0.00135 0.00059
O17 -0.00508 0.00326 0.00124
O18 -0.00032 -0.00070 0.00082
Na1 -0.02823 0.00026 0.00164
Na2 0.00180 0.00013 0.00003
Na3 -0.00067 -0.00015 -0.00076
Na4 -0.00022 -0.00055 -0.00009
Na5 -0.00015 -0.00028 -0.00153
Na6 -0.00045 0.00059 0.00040
Na7 -0.00010 0.00002 -0.00008
K1 0.00038 0.00116 -0.00029
K2 -0.00004 -0.00015 0.00011
K3 -0.00019 0.00034 0.00079
K4 -0.00940 0.00041 -0.00476
K5 -0.00012 0.00083 0.00059
K6 -0.00240 0.00230 0.00031
K7 0.00457 0.00034 -0.00323
Ag1 0.00037 -0.00126 -0.00134
Ag2 0.00066 -0.00022 -0.00120
Ag3 0.00037 0.00091 -0.00063
Ag4 0.00133 -0.00087 0.00079
Ag5 0.00079 -0.00026 -0.00006
Ag6 -0.00033 0.00049 0.00026
Ag7 0.00011 -0.00044 0.00127
Hg1 0.00397 -0.00053 0.00035
Hg2 0.00020 0.00005 -0.00017
Hg3 0.00150 -0.00156 -0.00005
Hg4 0.00141 -0.00083 0.00094
Hg5 0.00135 -0.00519 -0.00028
Hg6 -0.00045 0.00022 0.00003
Hg7 -0.00047 -0.00004 -0.00103
Hg8 -0.00028 0.00079 -0.00049
Tl1 -0.01231 0.00253 -0.00179
Tl2 -0.00005 0.00057 0.00041
Tl3 -0.00006 0.00297 -0.00042
Tl4 0.00392 0.00219 0.00250
Tl5 -0.00058 -0.00019 0.00010
Tl6 -0.01075 0.00101 0.00497
Tl7 -0.00048 -0.00143 -0.00085

O15 moved by 0.00189 0.01488 0.00000; energy -275434.986506
O1 0.00428 0.00456 0.00254
O2 0.00023 -0.00085 0.00027
O3 0.00037 0.00827 0.00334
O4 0.00097 -0.00110 0.00546
O5 -0.00021 -0.00265 -0.00223
O6 0.00051 0.00000 0.00435
O7 -0.00003 -0.00048 -0.00151
O8 0.00103 -0.00057 -0.00036
O9 0.00083 0.00210 0.01354
O10 -0.00030 0.00372 -0.00133
O11 -0.00410 -0.00012 -0.00174
O12 -0.00126 0.00004 0.00083
O13 -0.01067 -0.00092 0.00154
O14 -0.00053 0.00211 -0.00051
O15 0.00566 -0.15198 -0.00816
O16 -0.00168 0.00086 0.00128
O17 -0.00454 0.00058 0.00084
O18 -0.00013 -0.00165 0.00111
Na1 0.00725 0.00357 -0.00108
Na2 0.00064 0.00092 0.00026
Na3 0.00069 0.00076 -0.00161
Na4 0.00043 -0.00073 -0.00101
Na5 -0.00012 -0.00149 -0.00151
Na6 -0.00041 0.00002 0.00086
Na7 0.00022 -0.00030 -0.00044
K1 -0.00121 -0.00335 0.00234
K2 0.00096 -0.00252 0.00004
K3 0.00008 0.00136 0.00001
K4 -0.00137 0.00322 -0.00136
K5 -0.00041 0.00168 -0.00043
K6 -0.00242 0.02638 0.00440
K7 -0.00053 0.00185 -0.00022
Ag1 -0.00031 -0.00143 -0.00085
Ag2 -0.00649 -0.00439 -0.00196
Ag3 0.00100 0.00019 0.00065
Ag4 0.00049 -0.00308 -0.00097
Ag5 0.00051 -0.00014 -0.00002
Ag6 -0.00028 0.00146 0.00051
Ag7 0.00052 -0.00087 0.00088
Hg1 -0.00082 -0.00004 0.00018
Hg2 0.00024 0.00059 -0.00020
Hg3 0.00198 -0.00206 -0.00006
Hg4 0.00088 -0.00087 0.00052
Hg5 0.00171 -0.00383 0.00107
Hg6 -0.00055 0.00038 0.00014
Hg7 -0.00033 -0.00081 -0.00114
Hg8 -0.00115 0.00186 0.00059
Tl1 0.00498 0.10116 -0.01186
Tl2 -0.00044 0.00106 0.00005
Tl3 -0.00005 0.00023 -0.00183
Tl4 0.00234 0.00182 0.00254
Tl5 -0.00020 -0.00272 -0.00181
Tl6 0.00119 0.01675 -0.00272
Tl7 0.00054 0.00146 -0.00325

O15 moved by -0.00189 -0.01488 0.00000; energy -275434.986546
O1 -0.00326 -0.00410 -0.00188
O2 -0.00034 0.00075 -0.00026
O3 -0.00058 -0.00712 -0.00066
O4 -0.00042 -0.00042 -0.00304
O5 -0.00143 0.00063 -0.00094
O6 0.00008 0.00135 -0.00410
O7 0.00116 -0.00095 0.00113
O8 0.00053 0.00186 -0.00069
O9 -0.00037 -0.00311 -0.01344
O10 -0.00097 -0.00131 -0.00015
O11 0.00361 0.00124 0.00296
O12 -0.00133 -0.00174 0.00099
O13 0.01404 -0.00048 -0.00071
O14 0.00063 -0.00222 0.00207
O15 -0.00446 0.14525 0.00980
O16 0.00090 -0.00316 -0.00049
O17 0.00228 0.00028 -0.00109
O18 -0.00067 0.00054 0.00032
Na1 -0.00605 -0.00440 0.00075
Na2 0.00084 -0.00088 0.00124
Na3 -0.00124 -0.00016 0.00151
Na4 -0.00061 0.00019 0.00199
Na5 -0.00042 0.00181 -0.00142
Na6 -0.00041 0.00115 -0.00024
Na7 -0.00024 0.00047 0.00014
K1 0.00167 0.00350 -0.00167
K2 -0.00085 0.00247 0.00017
K3 -0.00044 -0.00092 0.00064
K4 0.00006 -0.00299 0.00079
K5 0.00003 -0.00065 0.00048
K6 0.00248 -0.02903 -0.00521
K7 0.00172 -0.00156 -0.00102
Ag1 0.00128 0.00001 -0.00128
Ag2 0.00755 0.00588 -0.00095
Ag3 -0.00019 0.00131 -0.00143
Ag4 0.00016 0.00293 0.00147
Ag5 0.00112 -0.00035 -0.00012
Ag6 0.00032 -0.00075 0.00008
Ag7 -0.00066 0.00031 0.00117
Hg1 0.00112 -0.00007 -0.00077
Hg2 0.00009 -0.00059 -0.00013
Hg3 0.00059 -0.00056 -0.00015
Hg4 0.00149 -0.00058 -0.00060
Hg5 -0.00120 0.00173 -0.00149
Hg6 -0.00039 -0.00003 0.00015
Hg7 -0.00086 0.00093 -0.00066
Hg8 -0.00058 0.00031 -0.00149
Tl1 -0.00851 -0.09151 0.01052
Tl2 -0.00045 -0.00028 0.00033
Tl3 -0.00056 0.00340 0.00074
Tl4 -0.00231 0.00105 -0.00038
Tl5 -0.00036 0.00122 0.00162
Tl6 -0.00322 -0.01701 0.00410
Tl7 -0.00037 -0.00362 0.00130

O15 moved by 0.00200 0.00468 0.01411; energy -275434.986533
O1 0.00260 0.00380 0.00134
O2 0.00127 -0.00092 0.00228
O3 -0.00055 0.00446 0.00329
O4 0.00155 0.00014 0.00412
O5 -0.00100 -0.00293 -0.00132
O6 0.00008 0.00253 0.00683
O7 0.00079 -0.00073 0.00010
O8 -0.00003 0.00125 0.00004
O9 0.00091 0.02024 0.00539
O10 -0.00014 0.00086 -0.00262
O11 0.00712 -0.00354 0.00176
O12 -0.00090 -0.00114 0.00270
O13 0.00222 -0.00266 -0.00252
O14 0.00082 -0.00112 0.00176
O15 -0.01234 -0.05252 -0.13684
O16 -0.00078 -0.00019 -0.00015
O17 -0.00451 0.00157 -0.00030
O18 -0.00132 -0.00021 0.00199
Na1 0.00361 0.00114 0.00327
Na2 0.00067 0.00027 -0.00043
Na3 0.00080 -0.00023 0.00077
Na4 0.00059 -0.00144 -0.00159
Na5 -0.00007 -0.00069 -0.00174
Na6 -0.00040 0.00048 -0.00028
Na7 -0.00003 0.00041 -0.00048
K1 -0.00028 -0.00081 0.00229
K2 -0.00002 -0.00032 0.00030
K3 -0.00017 -0.00088 -0.00190
K4 0.00387 0.00142 0.00456
K5 -0.00136 -0.00037 -0.00056
K6 -0.00086 0.01099 0.00246
K7 0.00050 0.00032 0.00116
Ag1 0.00006 -0.00040 -0.00109
Ag2 0.00132 0.00087 -0.00111
Ag3 0.00009 0.00213 -0.00139
Ag4 0.00148 0.00476 -0.00225
Ag5 0.00070 -0.00012 -0.00062
Ag6 -0.00090 0.00097 0.00019
Ag7 0.00017 -0.00002 0.00147
Hg1 -0.00077 -0.00009 0.00035
Hg2 0.00028 -0.00016 -0.00102
Hg3 0.00095 -0.00228 -0.00075
Hg4 0.00176 -0.00030 -0.00078
Hg5 0.00051 0.00175 0.00214
Hg6 -0.00023 -0.00039 0.00019
Hg7 -0.00041 0.00027 -0.00075
Hg8 -0.00078 0.00209 -0.00084
Tl1 -0.00034 0.03032 0.00949
Tl2 -0.00052 -0.00004 -0.00098
Tl3 -0.00238 -0.00416 -0.00053
Tl4 -0.00016 0.00203 0.00140
Tl5 -0.00081 -0.00331 -0.00192
Tl6 -0.00414 -0.01366 0.10736
Tl7 0.00146 0.00056 -0.00425

O15 moved by -0.00200 -0.00468 -0.01411; energy -275434.986570
O1 -0.00152 -0.00332 -0.00061
O2 -0.00139 0.00083 -0.00230
O3 0.00029 -0.00329 -0.00049
O4 -0.00100 -0.00164 -0.00176
O5 -0.00063 0.00093 -0.00182
O6 0.00050 -0.00126 -0.00663
O7 0.00035 -0.00069 -0.00044
O8 0.00158 0.00005 -0.00110
O9 -0.00043 -0.02072 -0.00537
O10 -0.00112 0.00152 0.00112
O11 -0.00737 0.00454 -0.00051
O12 -0.00168 -0.00057 -0.00084
O13 0.00151 0.00123 0.00333
O14 -0.00070 0.00097 -0.00017
O15 0.01334 0.05320 0.12932
O16 -0.00001 -0.00209 0.00090
O17 0.00223 -0.00074 0.00006
O18 0.00053 -0.00089 -0.00055
Na1 -0.00245 -0.00191 -0.00362
Na2 0.00082 -0.00023 0.00194
Na3 -0.00134 0.00082 -0.00083
Na4 -0.00077 0.00090 0.00255
Na5 -0.00045 0.00101 -0.00120
Na6 -0.00043 0.00070 0.00089
Na7 0.00001 -0.00023 0.00018
K1 0.00070 0.00091 -0.00157
K2 0.00012 0.00028 -0.00009
K3 -0.00019 0.00131 0.00254
K4 -0.00576 -0.00118 -0.00561
K5 0.00097 0.00139 0.00062
K6 0.00070 -0.01207 -0.00266
K7 0.00067 -0.00003 -0.00238
Ag1 0.00091 -0.00100 -0.00104
Ag2 -0.00007 0.00065 -0.00179
Ag3 0.00069 -0.00062 0.00058
Ag4 -0.00075 -0.00477 0.00273
Ag5 0.00092 -0.00036 0.00048
Ag6 0.00091 -0.00030 0.00042
Ag7 -0.00032 -0.00053 0.00060
Hg1 0.00105 -0.00001 -0.00095
Hg2 0.00005 0.00015 0.00068
Hg3 0.00163 -0.00036 0.00049
Hg4 0.00059 -0.00113 0.00067
Hg5 0.00003 -0.00380 -0.00251
Hg6 -0.00070 0.00073 0.00009
Hg7 -0.00079 -0.00014 -0.00105
Hg8 -0.00095 0.00005 -0.00008
Tl1 -0.00286 -0.02867 -0.01014
Tl2 -0.00037 0.00081 0.00137
Tl3 0.00177 0.00772 -0.00049
Tl4 0.00013 0.00084 0.00071
Tl5 0.00024 0.00184 0.00168
Tl6 0.00207 0.01196 -0.09771
Tl7 -0.00129 -0.00274 0.00237

O16 moved by 0.01500 0.00000 0.00000; energy -275434.986529
O1 -0.00049 -0.00016 0.00006
O2 -0.00170 -0.00066 -0.00090
O3 0.00012 0.00096 -0.00009
O4 0.00508 -0.00313 0.01371
O5 -0.00075 -0.00199 -0.00275
O6 0.00032 -0.00009 0.00053
O7 0.00177 0.00055 -0.00127
O8 0.00100 0.00066 -0.00065
O9 -0.00214 -0.00960 -0.00098
O10 0.00894 -0.00618 0.00636
O11 0.00056 -0.00154 -0.00012
O12 -0.00040 -0.00060 -0.00060
O13 0.00517 0.00023 0.00181
O14 -0.00151 0.00166 0.00034
O15 0.00041 -0.00169 -0.00008
O16 -0.14653 0.02306 0.01258
O17 -0.00098 -0.00043 0.00037
O18 0.00523 0.00307 -0.00265
Na1 0.00047 0.00030 -0.00024
Na2 0.00066 0.00039 0.00124
Na3 0.00492 0.00793 0.00091
Na4 -0.00059 -0.00036 0.00052
Na5 -0.00084 -0.00042 -0.00169
Na6 -0.00012 0.00035 0.00052
Na7 0.00465 0.00005 0.00177
K1 0.00382 0.00840 -0.00178
K2 0.00215 -0.00071 -0.00051
K3 0.00116 0.00073 0.00004
K4 -0.00038 0.00037 -0.00015
K5 -0.00185 0.00247 -0.00129
K6 -0.00047 -0.00041 0.00001
K7 0.00063 0.00036 -0.00114
Ag1 -0.00794 -0.00345 0.00242
Ag2 0.00109 0.00038 -0.00013
Ag3 0.00106 0.00016 -0.00110
Ag4 0.00025 -0.00034 0.00035
Ag5 0.00102 0.00084 0.00136
Ag6 -0.00025 -0.00007 0.00066
Ag7 0.03270 -0.00725 -0.01520
Hg1 0.00089 0.00035 -0.00075
Hg2 0.00013 -0.00027 -0.00014
Hg3 0.00166 -0.00085 0.00064
Hg4 0.00115 -0.00092 -0.00016
Hg5 -0.00052 0.00256 0.00161
Hg6 0.00031 -0.00152 0.00114
Hg7 -0.00191 -0.00152 -0.00040
Hg8 -0.00102 0.00170 0.00043
Tl1 -0.00063 0.00078 0.00084
Tl2 0.00091 -0.00530 0.00099
Tl3 0.08670 -0.01262 -0.01358
Tl4 -0.00008 0.00099 0.00161
Tl5 0.00007 -0.00067 -0.00019
Tl6 -0.00110 0.00283 0.00054
Tl7 -0.00279 0.00060 -0.00481

O16 moved by -0.01500 0.00000 0.00000; energy -275434.986557
O1 0.00158 0.00062 0.00071
O2 0.00161 0.00055 0.00084
O3 -0.00039 0.00025 0.00289
O4 -0.00451 0.00155 -0.01108
O5 -0.00087 -0.00001 -0.00044
O6 0.00027 0.00139 -0.00027
O7 -0.00060 -0.00196 0.00093
O8 0.00058 0.00070 -0.00043
O9 0.00248 0.00844 0.00078
O10 -0.01019 0.00865 -0.00798
O11 -0.00094 0.00258 0.00141
O12 -0.00219 -0.00110 0.00246
O13 -0.00156 -0.00155 -0.00097
O14 0.00160 -0.00182 0.00122
O15 0.00007 0.00095 -0.00008
O16 0.14254 -0.02419 -0.01240
O17 -0.00128 0.00125 -0.00064
O18 -0.00601 -0.00417 0.00406
Na1 0.00087 -0.00107 -0.00009
Na2 0.00082 -0.00035 0.00027
Na3 -0.00542 -0.00754 -0.00102
Na4 0.00042 -0.00019 0.00044
Na5 0.00031 0.00073 -0.00125
Na6 -0.00071 0.00082 0.00008
Na7 -0.00466 0.00016 -0.00194
K1 -0.00349 -0.00825 0.00247
K2 -0.00206 0.00064 0.00064
K3 -0.00150 -0.00035 0.00063
K4 -0.00094 -0.00014 -0.00042
K5 0.00147 -0.00146 0.00133
K6 0.00024 -0.00018 -0.00022
K7 0.00057 -0.00007 -0.00010
Ag1 0.00892 0.00201 -0.00450
Ag2 0.00011 0.00108 -0.00281
Ag3 -0.00026 0.00135 0.00032
Ag4 0.00042 0.00025 0.00008
Ag5 0.00056 -0.00130 -0.00148
Ag6 0.00028 0.00076 -0.00006
Ag7 -0.03663 0.00811 0.01849
Hg1 -0.00066 -0.00046 0.00015
Hg2 0.00020 0.00024 -0.00018
Hg3 0.00093 -0.00180 -0.00087
Hg4 0.00125 -0.00052 0.00007
Hg5 0.00103 -0.00461 -0.00201
Hg6 -0.00125 0.00190 -0.00088
Hg7 0.00080 0.00162 -0.00142
Hg8 -0.00072 0.00047 -0.00132
Tl1 -0.00238 0.00096 -0.00123
Tl2 -0.00182 0.00607 -0.00056
Tl3 -0.08027 0.01396 0.01179
Tl4 0.00006 0.00186 0.00051
Tl5 -0.00063 -0.00083 -0.00005
Tl6 -0.00101 -0.00327 0.00130
Tl7 0.00295 -0.00273 0.00286

O16 moved by 0.00189 0.01488 0.00000; energy -275434.986969
O1 -0.00062 0.00075 -0.00461
O2 0.00016 -0.00045 -0.00040
O3 0.00003 -0.00008 0.00142
O4 -0.00265 -0.00173 -0.00222
O5 -0.00062 -0.00056 -0.00112
O6 0.00037 0.00143 -0.00058
O7 0.00046 -0.00114 0.00039
O8 0.00293 0.00216 -0.00310
O9 -0.00628 0.00827 0.00194
O10 -0.00423 0.00231 -0.00258
O11 -0.00059 0.00168 0.00076
O12 -0.00146 -0.00008 0.00118
O13 0.00310 0.00189 0.00393
O14 0.00117 0.00118 0.00258
O15 0.00046 0.00145 0.00024
O16 0.00495 -0.08763 -0.00033
O17 -0.00189 0.00091 -0.00034
O18 -0.00032 0.00019 0.00004
Na1 0.00085 -0.00091 -0.00028
Na2 0.00078 -0.00031 0.00097
Na3 0.00701 0.02948 0.00248
Na4 0.00000 -0.00034 0.00071
Na5 -0.00016 0.00062 -0.00130
Na6 -0.00041 0.00070 -0.00006
Na7 0.00104 0.00556 0.00010
K1 0.00820 0.02857 -0.00585
K2 0.00048 0.00380 -0.00033
K3 0.00063 -0.00160 0.00289
K4 -0.00068 -0.00050 -0.00032
K5 0.00002 0.00037 0.00012
K6 -0.00093 -0.00077 0.00064
K7 0.00024 -0.00157 -0.00068
Ag1 0.00261 0.00048 -0.00147
Ag2 0.00051 0.00128 -0.00114
Ag3 -0.00023 0.00121 -0.00079
Ag4 0.00015 -0.00025 0.00099
Ag5 0.00039 0.00007 -0.00007
Ag6 0.00019 0.00047 0.00005
Ag7 -0.00650 0.00193 0.00460
Hg1 0.00181 -0.00059 0.00013
Hg2 0.00012 -0.00136 0.00115
Hg3 0.00110 -0.00133 -0.00008
Hg4 0.00134 -0.00088 0.00008
Hg5 0.00079 -0.00251 -0.00083
Hg6 -0.00031 0.00039 0.00041
Hg7 -0.00036 0.00008 -0.00084
Hg8 -0.00078 0.00132 -0.00086
Tl1 0.00008 -0.00070 -0.00341
Tl2 -0.00256 0.00065 0.00094
Tl3 -0.00641 0.01128 0.00188
Tl4 -0.00160 0.00145 0.00041
Tl5 -0.00100 -0.00075 0.00069
Tl6 -0.00148 -0.00438 0.00128
Tl7 0.00007 -0.00150 0.00057

O16 moved by -0.00189 -0.01488 0.00000; energy -275434.987000
O1 0.00167 -0.00029 0.00522
O2 -0.00027 0.00037 0.00040
O3 -0.00027 0.00125 0.00137
O4 0.00318 0.00023 0.00454
O5 -0.00099 -0.00142 -0.00204
O6 0.00022 -0.00011 0.00083
O7 0.00069 -0.00027 -0.00073
O8 -0.00141 -0.00089 0.00209
O9 0.00682 -0.00942 -0.00220
O10 0.00295 0.00005 0.00109
O11 0.00022 -0.00065 0.00051
O12 -0.00114 -0.00163 0.00068
O13 0.00044 -0.00324 -0.00317
O14 -0.00103 -0.00129 -0.00099
O15 0.00003 -0.00219 -0.00039
O16 -0.00531 0.08632 0.00217
O17 -0.00039 -0.00008 0.00008
O18 -0.00048 -0.00127 0.00139
Na1 0.00049 0.00013 -0.00005
Na2 0.00070 0.00034 0.00054
Na3 -0.00849 -0.03166 -0.00284
Na4 -0.00016 -0.00020 0.00025
Na5 -0.00036 -0.00029 -0.00164
Na6 -0.00042 0.00048 0.00066
Na7 -0.00108 -0.00538 -0.00040
K1 -0.00721 -0.02650 0.00590
K2 -0.00037 -0.00386 0.00057
K3 -0.00101 0.00202 -0.00227
K4 -0.00064 0.00073 -0.00025
K5 -0.00040 0.00063 -0.00007
K6 0.00066 0.00018 -0.00082
K7 0.00098 0.00185 -0.00056
Ag1 -0.00161 -0.00189 -0.00067
Ag2 0.00065 0.00019 -0.00180
Ag3 0.00102 0.00031 -0.00001
Ag4 0.00051 0.00016 -0.00054
Ag5 0.00124 -0.00056 -0.00006
Ag6 -0.00016 0.00023 0.00056
Ag7 0.00654 -0.00266 -0.00262
Hg1 -0.00151 0.00048 -0.00072
Hg2 0.00022 0.00136 -0.00150
Hg3 0.00148 -0.00132 -0.00015
Hg4 0.00106 -0.00055 -0.00017
Hg5 -0.00026 0.00048 0.00044
Hg6 -0.00061 -0.00006 -0.00014
Hg7 -0.00085 0.00006 -0.00094
Hg8 -0.00095 0.00083 -0.00005
Tl1 -0.00314 0.00247 0.00308
Tl2 0.00171 0.00009 -0.00061
Tl3 0.00549 -0.00748 -0.00286
Tl4 0.00161 0.00141 0.00172
Tl5 0.00041 -0.00074 -0.00091
Tl6 -0.00062 0.00394 0.00056
Tl7 0.00012 -0.00066 -0.00246

O16 moved by 0.00200 0.00468 0.01411; energy -275434.987280
O1 0.00013 -0.00127 0.00094
O2 -0.00124 0.00028 0.00234
O3 0.00004 0.00027 0.00168
O4 0.00768 -0.00337 0.00150
O5 -0.00038 -0.00023 0.00001
O6 -0.00020 -0.00020 0.00087
O7 0.00211 0.00102 0.00236
O8 0.00099 0.00061 -0.00175
O9 -0.00230 0.00195 -0.00110
O10 0.00195 -0.00031 -0.00293
O11 -0.00030 0.00061 0.00030
O12 -0.00153 -0.00078 0.00199
O13 0.00255 0.00320 0.00274
O14 0.00155 0.00308 0.00285
O15 0.00014 0.00093 -0.00074
O16 -0.00040 -0.02882 -0.03949
O17 -0.00076 0.00033 0.00021
O18 -0.00130 -0.00249 0.00241
Na1 0.00065 -0.00054 -0.00027
Na2 0.00064 0.00007 0.00018
Na3 0.00370 0.01234 0.00568
Na4 0.00001 -0.00005 0.00017
Na5 -0.00087 0.00051 -0.00200
Na6 -0.00050 0.00059 -0.00082
Na7 0.00270 0.00146 0.00759
K1 0.00086 0.00121 0.00348
K2 0.00079 0.00061 0.00629
K3 -0.00037 0.00221 -0.00034
K4 -0.00056 -0.00005 -0.00092
K5 -0.00004 0.00070 0.00073
K6 -0.00005 -0.00023 -0.00017
K7 0.00028 -0.00045 -0.00008
Ag1 0.00127 -0.00064 -0.00070
Ag2 0.00016 0.00149 -0.00034
Ag3 -0.00061 0.00081 -0.00086
Ag4 -0.00007 -0.00080 0.00072
Ag5 0.00059 -0.00075 0.00051
Ag6 -0.00024 0.00010 -0.00018
Ag7 -0.01116 0.00395 0.00508
Hg1 -0.00076 0.00037 -0.00060
Hg2 0.00010 0.00024 -0.00012
Hg3 0.00108 -0.00140 -0.00065
Hg4 0.00109 -0.00068 0.00008
Hg5 0.00041 -0.00046 0.00054
Hg6 0.00003 0.00065 0.00003
Hg7 -0.00073 -0.00004 -0.00084
Hg8 -0.00029 -0.00065 -0.00246
Tl1 0.00079 -0.00158 -0.00170
Tl2 -0.00045 0.00215 0.00001
Tl3 -0.00391 0.00619 0.01015
Tl4 -0.00215 0.00067 0.00002
Tl5 -0.00010 -0.00044 -0.00070
Tl6 -0.00134 -0.00154 0.00160
Tl7 0.00033 -0.00083 -0.00326

O16 moved by -0.00200 -0.00468 -0.01411; energy -275434.987284
O1 0.00095 0.00177 -0.00023
O2 0.00110 -0.00039 -0.00232
O3 -0.00028 0.00092 0.00111
O4 -0.00708 0.00180 0.00086
O5 -0.00123 -0.00177 -0.00318
O6 0.00080 0.00152 -0.00062
O7 -0.00100 -0.00248 -0.00274
O8 0.00057 0.00069 0.00069
O9 0.00275 -0.00296 0.00091
O10 -0.00324 0.00271 0.00147
O11 -0.00009 0.00043 0.00098
O12 -0.00105 -0.00093 -0.00016
O13 0.00100 -0.00461 -0.00194
O14 -0.00140 -0.00314 -0.00127
O15 0.00035 -0.00170 0.00063
O16 0.00004 0.02677 0.03971
O17 -0.00151 0.00049 -0.00047
O18 0.00050 0.00138 -0.00097
Na1 0.00069 -0.00022 -0.00007
Na2 0.00084 -0.00003 0.00133
Na3 -0.00436 -0.01210 -0.00566
Na4 -0.00018 -0.00049 0.00078
Na5 0.00037 -0.00020 -0.00093
Na6 -0.00032 0.00058 0.00145
Na7 -0.00239 -0.00110 -0.00654
K1 -0.00048 -0.00125 -0.00275
K2 -0.00090 -0.00064 -0.00690
K3 0.00001 -0.00178 0.00099
K4 -0.00077 0.00029 0.00035
K5 -0.00033 0.00031 -0.00068
K6 -0.00020 -0.00036 -0.00004
K7 0.00093 0.00074 -0.00116
Ag1 -0.00025 -0.00077 -0.00146
Ag2 0.00100 -0.00004 -0.00259
Ag3 0.00140 0.00070 0.00007
Ag4 0.00072 0.00071 -0.00025
Ag5 0.00104 0.00025 -0.00063
Ag6 0.00027 0.00060 0.00079
Ag7 0.01119 -0.00462 -0.00332
Hg1 0.00104 -0.00049 0.00001
Hg2 0.00023 -0.00025 -0.00021
Hg3 0.00150 -0.00125 0.00042
Hg4 0.00131 -0.00075 -0.00016
Hg5 0.00011 -0.00157 -0.00092
Hg6 -0.00095 -0.00032 0.00025
Hg7 -0.00048 0.00017 -0.00095
Hg8 -0.00144 0.00280 0.00155
Tl1 -0.00387 0.00340 0.00133
Tl2 -0.00041 -0.00138 0.00038
Tl3 0.00270 -0.00239 -0.01106
Tl4 0.00219 0.00221 0.00211
Tl5 -0.00049 -0.00106 0.00047
Tl6 -0.00077 0.00109 0.00022
Tl7 -0.00015 -0.00132 0.00135

O17 moved by 0.01500 0.00000 0.00000; energy -275434.985373
O1 0.01025 -0.00520 0.00053
O2 -0.00016 0.00055 -0.00058
O3 0.00524 0.00645 0.00332
O4 0.00066 -0.00101 0.00228
O5 -0.00325 -0.00007 -0.00197
O6 0.00607 0.00202 0.00212
O7 0.00011 -0.00097 -0.00042
O8 0.00065 0.00082 -0.00026
O9 0.00022 -0.00122 -0.00039
O10 -0.00567 0.00001 0.00296
O11 -0.00081 0.00022 -0.00142
O12 -0.00389 -0.00103 0.00042
O13 0.00282 -0.00084 0.00048
O14 -0.00027 -0.00032 0.00060
O15 0.00420 -0.00428 -0.00288
O16 -0.00025 -0.00193 0.00103
O17 -0.30245 0.05777 -0.04205
O18 -0.00166 -0.00226 0.00376
Na1 0.00508 -0.00033 -0.00013
Na2 0.00793 0.00591 -0.00427
Na3 -0.00038 0.00042 -0.00015
Na4 0.00443 0.00012 0.00196
Na5 0.00474 -0.00387 -0.00158
Na6 -0.00012 0.00112 0.00073
Na7 -0.00010 0.00016 -0.00022
K1 -0.00086 0.00064 -0.00204
K2 0.00038 0.00227 -0.00043
K3 -0.00035 0.00003 0.00064
K4 -0.00284 -0.00147 0.00016
K5 -0.00013 0.00053 -0.00006
K6 0.00595 0.00040 -0.00339
K7 0.00070 -0.00054 -0.00156
Ag1 0.00085 -0.00051 -0.00093
Ag2 0.00066 0.00021 -0.00088
Ag3 0.00037 0.00116 -0.00045
Ag4 0.00036 -0.00001 0.00043
Ag5 0.00073 -0.00033 -0.00012
Ag6 0.00034 0.00039 0.00045
Ag7 -0.00010 -0.00014 0.00056
Hg1 0.26884 -0.05657 0.03532
Hg2 0.00050 -0.00047 -0.00025
Hg3 0.00173 -0.00205 -0.00092
Hg4 0.00124 -0.00079 0.00021
Hg5 0.00085 -0.00310 0.00542
Hg6 -0.00035 0.00006 0.00009
Hg7 -0.00068 0.00003 -0.00085
Hg8 -0.00080 0.00086 -0.00042
Tl1 -0.00249 0.00256 -0.00046
Tl2 0.00069 0.00095 -0.00006
Tl3 -0.00061 0.00238 -0.00080
Tl4 -0.00016 0.00149 0.00115
Tl5 -0.00591 -0.00077 0.00494
Tl6 -0.00134 0.00004 0.00294
Tl7 -0.00095 0.00052 -0.00253

O17 moved by -0.01500 0.00000 0.00000; energy -275434.985497
O1 -0.00841 0.00531 0.00030
O2 0.00002 -0.00065 0.00058
O3 -0.00542 -0.00533 -0.00057
O4 -0.00011 -0.00051 0.00012
O5 0.00160 -0.00204 -0.00120
O6 -0.00546 -0.00067 -0.00193
O7 0.00102 -0.00046 0.00007
O8 0.00090 0.00048 -0.00078
O9 0.00022 0.00019 0.00017
O10 0.00431 0.00241 -0.00448
O11 0.00046 0.00078 0.00264
O12 0.00128 -0.00062 0.00150
O13 0.00075 -0.00052 0.00032
O14 0.00038 0.00020 0.00096
O15 -0.00369 0.00360 0.00279
O16 -0.00054 -0.00038 -0.00024
O17 0.28220 -0.05117 0.03817
O18 0.00090 0.00112 -0.00225
Na1 -0.00376 -0.00037 -0.00015
Na2 -0.00646 -0.00571 0.00563
Na3 -0.00016 0.00016 0.00006
Na4 -0.00486 -0.00082 -0.00146
Na5 -0.00527 0.00407 -0.00137
Na6 -0.00069 0.00006 -0.00011
Na7 0.00008 0.00002 -0.00008
K1 0.00129 -0.00048 0.00267
K2 -0.00025 -0.00229 0.00063
K3 -0.00001 0.00039 0.00001
K4 0.00153 0.00165 -0.00071
K5 -0.00026 0.00049 0.00011
K6 -0.00739 -0.00121 0.00358
K7 0.00053 0.00083 0.00030
Ag1 0.00012 -0.00091 -0.00120
Ag2 0.00050 0.00126 -0.00205
Ag3 0.00043 0.00035 -0.00034
Ag4 0.00030 -0.00006 0.00003
Ag5 0.00090 -0.00015 -0.00001
Ag6 -0.00033 0.00032 0.00015
Ag7 -0.00004 -0.00041 0.00151
Hg1 -0.24976 0.05130 -0.03247
Hg2 -0.00015 0.00048 -0.00012
Hg3 0.00084 -0.00059 0.00070
Hg4 0.00116 -0.00064 -0.00029
Hg5 -0.00035 0.00106 -0.00570
Hg6 -0.00059 0.00027 0.00019
Hg7 -0.00051 0.00010 -0.00094
Hg8 -0.00092 0.00130 -0.00049
Tl1 -0.00055 -0.00080 0.00010
Tl2 -0.00156 -0.00017 0.00043
Tl3 0.00001 0.00126 -0.00024
Tl4 0.00019 0.00140 0.00100
Tl5 0.00529 -0.00067 -0.00501
Tl6 -0.00079 -0.00049 -0.00113
Tl7 0.00110 -0.00269 0.00063

O17 moved by 0.00189 0.01488 0.00000; energy -275434.987128
O1 -0.00070 -0.01014 0.00015
O2 0.00065 0.00044 -0.00141
O3 0.00457 0.00546 0.00301
O4 0.00008 -0.00067 0.00042
O5 0.00145 0.01142 -0.00144
O6 0.00013 -0.00058 0.00055
O7 0.00075 0.00160 -0.00004
O8 0.00080 -0.00022 -0.00016
O9 0.00017 -0.00028 0.00002
O10 -0.00252 0.00417 -0.00788
O11 -0.00054 -0.00056 0.00333
O12 -0.00225 0.00165 0.00746
O13 0.00195 -0.00049 0.00057
O14 -0.00004 0.00041 0.00049
O15 -0.00211 -0.00037 0.00103
O16 -0.00120 -0.00064 0.00030
O17 0.01668 -0.06966 0.00372
O18 -0.00113 -0.00093 -0.00202
Na1 0.00056 0.01234 0.00387
Na2 0.00435 0.01200 -0.00555
Na3 -0.00030 0.00022 -0.00020
Na4 0.00170 0.00516 0.00303
Na5 0.00172 -0.00213 -0.00150
Na6 -0.00015 0.00010 0.00030
Na7 -0.00003 -0.00004 0.00008
K1 0.00027 -0.00007 0.00067
K2 0.00043 -0.00050 0.00009
K3 -0.00016 0.00041 0.00029
K4 -0.00142 0.00055 -0.00033
K5 -0.00022 0.00045 -0.00013
K6 0.00225 0.00305 -0.00060
K7 0.00007 0.00020 -0.00132
Ag1 0.00002 -0.00205 -0.00087
Ag2 0.00038 -0.00024 -0.00078
Ag3 0.00039 0.00051 -0.00027
Ag4 0.00030 -0.00009 0.00026
Ag5 0.00074 -0.00036 -0.00002
Ag6 0.00155 -0.00054 0.00126
Ag7 0.00044 -0.00067 0.00196
Hg1 -0.02578 0.02958 -0.00431
Hg2 0.00049 0.00230 -0.00146
Hg3 0.00116 -0.00294 -0.00134
Hg4 0.00117 -0.00059 -0.00036
Hg5 0.00011 0.00344 0.00066
Hg6 -0.00038 -0.00006 -0.00022
Hg7 -0.00066 -0.00011 -0.00083
Hg8 -0.00188 -0.00029 0.00021
Tl1 -0.00137 0.00027 -0.00021
Tl2 -0.00071 0.00008 0.00166
Tl3 -0.00023 0.00164 -0.00014
Tl4 -0.00153 -0.00063 -0.00069
Tl5 -0.00078 -0.00050 -0.00080
Tl6 -0.00048 -0.00009 0.00000
Tl7 0.00121 -0.00098 -0.00046

O17 moved by -0.00189 -0.01488 0.00000; energy -275434.987128
O1 0.00196 0.01065 0.00061
O2 -0.00076 -0.00054 0.00139
O3 -0.00488 -0.00427 -0.00024
O4 0.00047 -0.00086 0.00198
O5 -0.00305 -0.01322 -0.00175
O6 0.00045 0.00187 -0.00029
O7 0.00040 -0.00303 -0.00032
O8 0.00075 0.00152 -0.00089
O9 0.00026 -0.00077 -0.00025
O10 0.00131 -0.00179 0.00649
O11 0.00016 0.00157 -0.00204
O12 -0.00032 -0.00336 -0.00569
O13 0.00165 -0.00087 0.00024
O14 0.00016 -0.00051 0.00107
O15 0.00259 -0.00040 -0.00117
O16 0.00042 -0.00165 0.00047
O17 -0.01748 0.06870 -0.00349
O18 0.00033 -0.00020 0.00348
Na1 0.00050 -0.01212 -0.00357
Na2 -0.00247 -0.01129 0.00631
Na3 -0.00025 0.00036 0.00011
Na4 -0.00195 -0.00569 -0.00219
Na5 -0.00224 0.00178 -0.00146
Na6 -0.00069 0.00107 0.00032
Na7 0.00001 0.00022 -0.00038
K1 0.00016 0.00018 0.00006
K2 -0.00034 0.00043 0.00012
K3 -0.00020 0.00001 0.00035
K4 0.00008 -0.00030 -0.00025
K5 -0.00016 0.00058 0.00018
K6 -0.00252 -0.00361 0.00041
K7 0.00112 0.00010 0.00006
Ag1 0.00096 0.00063 -0.00126
Ag2 0.00079 0.00170 -0.00214
Ag3 0.00040 0.00100 -0.00052
Ag4 0.00036 0.00001 0.00020
Ag5 0.00089 -0.00013 -0.00011
Ag6 -0.00151 0.00123 -0.00064
Ag7 -0.00059 0.00012 0.00009
Hg1 0.02436 -0.02903 0.00347
Hg2 -0.00016 -0.00232 0.00112
Hg3 0.00143 0.00029 0.00111
Hg4 0.00123 -0.00084 0.00027
Hg5 0.00043 -0.00548 -0.00109
Hg6 -0.00056 0.00040 0.00051
Hg7 -0.00053 0.00024 -0.00096
Hg8 0.00014 0.00244 -0.00109
Tl1 -0.00169 0.00151 -0.00015
Tl2 -0.00017 0.00070 -0.00127
Tl3 -0.00036 0.00200 -0.00090
Tl4 0.00152 0.00348 0.00280
Tl5 0.00023 -0.00100 0.00054
Tl6 -0.00163 -0.00035 0.00183
Tl7 -0.00103 -0.00116 -0.00146

O17 moved by 0.00200 0.00468 0.01411; energy -275434.987096
O1 0.00018 -0.00359 -0.01093
O2 -0.00061 -0.00141 0.00018
O3 0.00344 0.00447 0.00083
O4 0.00055 -0.00145 0.00248
O5 -0.00051 0.00155 -0.00417
O6 0.00310 0.00030 0.00058
O7 0.00068 0.00035 -0.00074
O8 0.00029 -0.00014 0.00077
O9 -0.00005 0.00013 -0.00007
O10 0.00084 -0.00452 0.00113
O11 -0.00190 0.00393 0.00577
O12 -0.00277 0.00592 0.00992
O13 0.00192 -0.00049 0.00029
O14 0.00031 -0.00020 0.00129
O15 -0.00142 0.00033 -0.00035
O16 -0.00015 -0.00132 0.00077
O17 -0.06004 -0.00812 -0.06356
O18 0.00054 -0.00516 0.00782
Na1 -0.00039 0.01008 0.00875
Na2 0.00061 -0.00049 0.00775
Na3 -0.00015 0.00031 -0.00036
Na4 0.00151 0.00276 0.00892
Na5 0.00088 -0.00297 0.00261
Na6 0.00010 0.00007 0.00023
Na7 0.00010 0.00027 -0.00030
K1 0.00003 0.00006 0.00009
K2 -0.00009 0.00028 0.00039
K3 0.00006 0.00018 0.00003
K4 -0.00073 0.00016 0.00030
K5 -0.00050 -0.00001 -0.00092
K6 -0.00238 0.00053 0.00245
K7 -0.00033 -0.00041 -0.00128
Ag1 0.00115 0.00026 -0.00121
Ag2 0.00055 -0.00002 -0.00092
Ag3 0.00029 0.00099 -0.00055
Ag4 0.00029 0.00002 0.00019
Ag5 0.00064 -0.00016 -0.00012
Ag6 0.00054 0.00018 0.00078
Ag7 -0.00057 -0.00015 -0.00030
Hg1 0.05765 -0.00622 0.02861
Hg2 0.00196 0.00121 -0.00395
Hg3 0.00039 -0.00291 -0.00060
Hg4 0.00132 -0.00073 -0.00125
Hg5 -0.00194 0.00057 0.00054
Hg6 -0.00044 -0.00029 -0.00004
Hg7 -0.00050 0.00007 -0.00080
Hg8 -0.00121 0.00138 0.00018
Tl1 -0.00143 0.00014 0.00008
Tl2 0.00134 0.00227 -0.00130
Tl3 -0.00026 0.00187 -0.00083
Tl4 -0.00058 0.00082 0.00129
Tl5 -0.00169 -0.00113 0.00109
Tl6 0.00127 -0.00081 0.00020
Tl7 -0.00192 0.00125 -0.00173

O17 moved by -0.00200 -0.00468 -0.01411; energy -275434.987092
O1 0.00102 0.00401 0.01154
O2 0.00050 0.00131 -0.00017
O3 -0.00369 -0.00325 0.00198
O4 -0.00001 -0.00008 -0.00009
O5 -0.00112 -0.00360 0.00098
O6 -0.00253 0.00099 -0.00031
O7 0.00046 -0.00177 0.00038
O8 0.00126 0.00145 -0.00182
O9 0.00048 -0.00117 -0.00016
O10 -0.00206 0.00681 -0.00270
O11 0.00147 -0.00279 -0.00438
O12 0.00019 -0.00774 -0.00818
O13 0.00167 -0.00087 0.00051
O14 -0.00018 0.00009 0.00028
O15 0.00191 -0.00110 0.00019
O16 -0.00062 -0.00097 -0.00001
O17 0.05942 0.00874 0.06483
O18 -0.00136 0.00410 -0.00643
Na1 0.00151 -0.01009 -0.00875
Na2 0.00095 0.00069 -0.00633
Na3 -0.00039 0.00027 0.00027
Na4 -0.00243 -0.00369 -0.00906
Na5 -0.00140 0.00316 -0.00558
Na6 -0.00093 0.00109 0.00038
Na7 -0.00012 -0.00009 0.00000
K1 0.00039 0.00005 0.00065
K2 0.00020 -0.00036 -0.00017
K3 -0.00042 0.00025 0.00061
K4 -0.00059 0.00009 -0.00088
K5 0.00012 0.00103 0.00096
K6 0.00215 -0.00111 -0.00267
K7 0.00152 0.00070 0.00004
Ag1 -0.00018 -0.00168 -0.00092
Ag2 0.00061 0.00148 -0.00199
Ag3 0.00051 0.00052 -0.00024
Ag4 0.00036 -0.00010 0.00026
Ag5 0.00099 -0.00033 -0.00002
Ag6 -0.00052 0.00052 -0.00017
Ag7 0.00042 -0.00040 0.00237
Hg1 -0.05828 0.00609 -0.02979
Hg2 -0.00165 -0.00122 0.00365
Hg3 0.00220 0.00026 0.00036
Hg4 0.00108 -0.00070 0.00115
Hg5 0.00246 -0.00258 -0.00075
Hg6 -0.00051 0.00064 0.00033
Hg7 -0.00068 0.00006 -0.00099
Hg8 -0.00052 0.00078 -0.00109
Tl1 -0.00162 0.00165 -0.00044
Tl2 -0.00224 -0.00151 0.00167
Tl3 -0.00033 0.00176 -0.00021
Tl4 0.00059 0.00205 0.00085
Tl5 0.00115 -0.00038 -0.00137
Tl6 -0.00335 0.00037 0.00165
Tl7 0.00212 -0.00340 -0.00020

O18 moved by 0.01500 0.00000 0.00000; energy -275434.986718
O1 0.00176 0.00035 -0.00069
O2 0.00817 0.00767 0.00307
O3 -0.00061 0.00172 0.00110
O4 0.00742 -0.00551 0.01082
O5 -0.00206 -0.00009 -0.00086
O6 0.01144 0.00571 -0.00660
O7 -0.00009 -0.00036 0.00013
O8 0.00902 -0.00218 -0.01361
O9 0.00163 0.00039 -0.00073
O10 -0.00051 0.00157 -0.00075
O11 -0.00050 0.00129 0.00127
O12 -0.00520 -0.00762 0.00636
O13 0.00327 -0.00070 -0.00056
O14 0.00152 -0.00232 0.00274
O15 0.00017 -0.00009 -0.00113
O16 0.00520 -0.00178 -0.00115
O17 -0.00243 -0.00015 0.00122
O18 -0.12066 -0.02404 0.04828
Na1 0.00125 -0.00057 -0.00016
Na2 0.01296 0.00444 0.01269
Na3 -0.00180 0.00010 0.00149
Na4 0.00668 0.00444 -0.00352
Na5 0.00019 0.00012 -0.00185
Na6 -0.00161 0.00110 -0.00024
Na7 -0.00288 0.00044 -0.00069
K1 0.00013 0.00010 0.00067
K2 -0.00044 -0.00003 0.00039
K3 -0.00425 -0.00045 -0.00063
K4 -0.00235 0.00045 0.00067
K5 0.00249 -0.00028 -0.00092
K6 0.00028 -0.00057 0.00088
K7 0.00104 0.00065 0.00081
Ag1 0.00136 -0.00093 -0.00033
Ag2 0.00109 0.00028 -0.00141
Ag3 0.00086 0.00646 -0.00201
Ag4 0.00057 0.00045 -0.00030
Ag5 0.00232 -0.00042 -0.00171
Ag6 0.00216 0.00077 0.00111
Ag7 -0.00214 -0.00439 0.00516
Hg1 -0.00144 0.00034 -0.00106
Hg2 0.00510 -0.00016 -0.00554
Hg3 0.00171 -0.00165 -0.00020
Hg4 0.00112 -0.00067 -0.00017
Hg5 0.00044 -0.00184 -0.00025
Hg6 -0.00031 0.00154 0.00037
Hg7 -0.00076 0.00133 -0.00199
Hg8 0.00086 -0.00201 -0.00253
Tl1 -0.00265 -0.00016 0.00053
Tl2 0.03883 0.03979 -0.03670
Tl3 -0.00251 0.00301 -0.00510
Tl4 -0.00032 0.00158 0.00068
Tl5 -0.00145 -0.00469 0.00093
Tl6 -0.00148 -0.00095 0.00164
Tl7 0.02744 -0.02144 -0.00961

O18 moved by -0.01500 0.00000 0.00000; energy -275434.986726
O1 -0.00070 0.00013 0.00141
O2 -0.00816 -0.00761 -0.00303
O3 0.00037 -0.00053 0.00169
O4 -0.00697 0.00407 -0.00859
O5 0.00043 -0.00192 -0.00232
O6 -0.01110 -0.00457 0.00702
O7 0.00121 -0.00104 -0.00048
O8 -0.00736 0.00328 0.01225
O9 -0.00119 -0.00143 0.00050
O10 -0.00076 0.00083 -0.00076
O11 0.00012 -0.00026 0.00001
O12 0.00257 0.00594 -0.00452
O13 0.00032 -0.00066 0.00136
O14 -0.00140 0.00222 -0.00120
O15 0.00032 -0.00066 0.00100
O16 -0.00604 -0.00051 0.00194
O17 0.00013 0.00099 -0.00154
O18 0.12063 0.01892 -0.04613
Na1 0.00009 -0.00019 -0.00016
Na2 -0.01119 -0.00414 -0.01051
Na3 0.00126 0.00047 -0.00158
Na4 -0.00686 -0.00515 0.00462
Na5 -0.00071 0.00018 -0.00108
Na6 0.00079 0.00007 0.00085
Na7 0.00287 -0.00025 0.00040
K1 0.00029 0.00003 0.00004
K2 0.00055 -0.00004 -0.00019
K3 0.00390 0.00088 0.00128
K4 0.00101 -0.00022 -0.00124
K5 -0.00290 0.00128 0.00085
K6 -0.00054 -0.00002 -0.00108
K7 0.00017 -0.00036 -0.00205
Ag1 -0.00038 -0.00049 -0.00181
Ag2 0.00008 0.00119 -0.00150
Ag3 -0.00008 -0.00497 0.00123
Ag4 0.00009 -0.00053 0.00076
Ag5 -0.00071 -0.00006 0.00159
Ag6 -0.00212 -0.00007 -0.00049
Ag7 0.00200 0.00383 -0.00311
Hg1 0.00175 -0.00045 0.00046
Hg2 -0.00457 -0.00009 0.00507
Hg3 0.00088 -0.00100 -0.00004
Hg4 0.00129 -0.00076 0.00008
Hg5 0.00009 -0.00020 -0.00013
Hg6 -0.00063 -0.00119 -0.00007
Hg7 -0.00042 -0.00120 0.00020
Hg8 -0.00255 0.00414 0.00161
Tl1 -0.00041 0.00193 -0.00090
Tl2 -0.03837 -0.03688 0.03507
Tl3 0.00193 0.00063 0.00411
Tl4 0.00033 0.00129 0.00146
Tl5 0.00087 0.00324 -0.00116
Tl6 -0.00063 0.00051 0.00018
Tl7 -0.02964 0.02139 0.00863

O18 moved by 0.00189 0.01488 0.00000; energy -275434.986752
O1 0.00006 0.00052 -0.00047
O2 0.00265 0.00075 0.00214
O3 -0.00006 0.00258 0.00007
O4 0.00017 -0.00251 -0.00075
O5 -0.00109 -0.00121 -0.00108
O6 0.00855 -0.00257 -0.00293
O7 0.00043 0.00128 -0.00037
O8 -0.00597 -0.00691 0.00779
O9 0.00093 -0.00160 0.00117
O10 0.00018 0.00253 -0.00109
O11 -0.00025 0.00138 0.00092
O12 -0.00075 0.00991 -0.00285
O13 0.00146 -0.00112 0.00078
O14 -0.00086 0.00200 0.00063
O15 0.00038 -0.00145 0.00050
O16 0.00391 -0.00096 -0.00246
O17 -0.00298 0.00020 -0.00456
O18 -0.03770 -0.11227 0.04257
Na1 0.00063 0.00025 -0.00012
Na2 0.00893 0.00679 0.00982
Na3 -0.00047 0.00203 0.00042
Na4 0.00472 0.01113 -0.00753
Na5 -0.00030 -0.00087 -0.00001
Na6 0.00029 -0.00120 0.00078
Na7 -0.00080 -0.00095 0.00012
K1 0.00045 -0.00016 0.00081
K2 0.00008 -0.00041 0.00060
K3 -0.00023 0.00221 0.00017
K4 -0.00045 0.00110 -0.00113
K5 -0.00131 0.00223 -0.00199
K6 -0.00051 -0.00030 0.00095
K7 0.00063 -0.00019 -0.00184
Ag1 0.00049 -0.00093 -0.00017
Ag2 0.00042 0.00032 -0.00067
Ag3 0.00008 -0.00136 0.00024
Ag4 0.00034 -0.00093 0.00009
Ag5 0.00135 0.00094 -0.00089
Ag6 -0.00065 0.00054 0.00087
Ag7 -0.00137 -0.00522 0.00410
Hg1 0.00167 -0.00051 0.00024
Hg2 0.00184 0.00110 -0.00045
Hg3 0.00014 -0.00324 -0.00007
Hg4 0.00138 -0.00048 -0.00059
Hg5 0.00053 -0.00220 0.00041
Hg6 -0.00015 -0.00019 -0.00188
Hg7 -0.00086 0.00005 -0.00129
Hg8 -0.00067 -0.00123 -0.00209
Tl1 -0.00142 0.00244 -0.00065
Tl2 0.04674 0.06332 -0.04859
Tl3 -0.00123 0.00347 0.00011
Tl4 -0.00027 0.00127 0.00095
Tl5 -0.00057 -0.00202 0.00043
Tl6 -0.00125 0.00030 0.00069
Tl7 -0.02729 0.03237 0.00814

O18 moved by -0.00189 -0.01488 0.00000; energy -275434.986774
O1 0.00101 -0.00004 0.00118
O2 -0.00272 -0.00086 -0.00212
O3 -0.00019 -0.00141 0.00272
O4 0.00042 0.00096 0.00321
O5 -0.00053 -0.00080 -0.00210
O6 -0.00796 0.00391 0.00319
O7 0.00071 -0.00271 0.00002
O8 0.00750 0.00826 -0.00885
O9 -0.00049 0.00057 -0.00140
O10 -0.00145 -0.00012 -0.00043
O11 -0.00013 -0.00034 0.00036
O12 -0.00183 -0.01178 0.00479
O13 0.00212 -0.00024 0.00001
O14 0.00100 -0.00215 0.00095
O15 0.00010 0.00070 -0.00065
O16 -0.00469 -0.00134 0.00322
O17 0.00070 0.00065 0.00428
O18 0.03542 0.11057 -0.03982
Na1 0.00072 -0.00101 -0.00020
Na2 -0.00735 -0.00683 -0.00816
Na3 -0.00008 -0.00143 -0.00050
Na4 -0.00540 -0.01263 0.00944
Na5 -0.00022 0.00118 -0.00294
Na6 -0.00113 0.00239 -0.00018
Na7 0.00076 0.00113 -0.00043
K1 -0.00003 0.00029 -0.00010
K2 0.00002 0.00035 -0.00039
K3 -0.00014 -0.00180 0.00047
K4 -0.00088 -0.00087 0.00057
K5 0.00092 -0.00123 0.00199
K6 0.00026 -0.00029 -0.00115
K7 0.00058 0.00048 0.00060
Ag1 0.00049 -0.00049 -0.00195
Ag2 0.00074 0.00115 -0.00225
Ag3 0.00071 0.00293 -0.00104
Ag4 0.00032 0.00086 0.00036
Ag5 0.00029 -0.00136 0.00075
Ag6 0.00069 0.00019 -0.00024
Ag7 0.00127 0.00468 -0.00206
Hg1 -0.00139 0.00040 -0.00083
Hg2 -0.00127 -0.00155 -0.00002
Hg3 0.00245 0.00060 -0.00016
Hg4 0.00102 -0.00095 0.00052
Hg5 -0.00001 0.00016 -0.00079
Hg6 -0.00078 0.00057 0.00219
Hg7 -0.00032 0.00008 -0.00050
Hg8 -0.00107 0.00339 0.00119
Tl1 -0.00163 -0.00067 0.00029
Tl2 -0.04499 -0.06081 0.04629
Tl3 0.00063 0.00017 -0.00119
Tl4 0.00029 0.00160 0.00119
Tl5 -0.00001 0.00051 -0.00066
Tl6 -0.00086 -0.00076 0.00114
Tl7 0.02638 -0.03424 -0.00979

O18 moved by 0.00200 0.00468 0.01411; energy -275434.987053
O1 0.00193 -0.00045 0.00039
O2 0.00153 0.00308 -0.00485
O3 -0.00025 -0.00057 0.00149
O4 0.00389 -0.00452 -0.00278
O5 -0.00034 0.00205 0.00046
O6 -0.00261 -0.00152 -0.00044
O7 0.00045 -0.00010 0.00035
O8 -0.01065 0.00204 0.00812
O9 0.00123 -0.00109 0.00205
O10 -0.00098 0.00059 0.00025
O11 -0.00033 0.00232 0.00152
O12 0.00060 0.00192 -0.00411
O13 0.00147 -0.00073 0.00141
O14 -0.00085 0.00198 -0.00094
O15 0.00018 -0.00030 0.00117
O16 -0.00170 -0.00138 0.00158
O17 0.00101 -0.00270 0.00635
O18 0.02044 -0.00438 -0.08353
Na1 0.00102 -0.00090 -0.00159
Na2 0.01617 0.00661 0.02377
Na3 0.00009 0.00086 -0.00109
Na4 -0.00112 -0.00258 0.00710
Na5 -0.00031 0.00082 -0.00123
Na6 0.00004 -0.00013 0.00090
Na7 0.00134 0.00009 0.00112
K1 0.00013 0.00016 -0.00011
K2 0.00006 0.00014 -0.00021
K3 0.00012 0.00098 0.00179
K4 -0.00089 0.00000 -0.00116
K5 -0.00039 0.00095 0.00249
K6 0.00027 -0.00008 -0.00087
K7 0.00060 -0.00063 -0.00218
Ag1 0.00055 -0.00078 -0.00144
Ag2 0.00025 0.00109 -0.00171
Ag3 0.00037 -0.00256 0.00067
Ag4 -0.00011 -0.00053 0.00069
Ag5 -0.00033 0.00049 0.00109
Ag6 -0.00026 0.00072 0.00072
Ag7 -0.00001 0.00094 -0.00102
Hg1 -0.00266 0.00098 -0.00084
Hg2 -0.00209 -0.00067 0.00691
Hg3 0.00147 -0.00115 -0.00005
Hg4 0.00160 -0.00059 0.00002
Hg5 0.00049 -0.00134 -0.00121
Hg6 -0.00058 -0.00091 0.00009
Hg7 -0.00049 -0.00008 -0.00040
Hg8 -0.00125 -0.00054 -0.00111
Tl1 -0.00127 0.00172 -0.00132
Tl2 -0.01403 -0.01507 0.02912
Tl3 0.00017 0.00235 -0.00085
Tl4 -0.00050 0.00055 0.00021
Tl5 -0.00022 0.00056 0.00018
Tl6 -0.00118 -0.00065 -0.00020
Tl7 -0.01207 0.01293 0.01320

O18 moved by -0.00200 -0.00468 -0.01411; energy -275434.987047
O1 -0.00084 0.00093 0.00031
O2 -0.00162 -0.00320 0.00481
O3 0.00001 0.00175 0.00129
O4 -0.00337 0.00303 0.00520
O5 -0.00126 -0.00400 -0.00361
O6 0.00318 0.00282 0.00068
O7 0.00070 -0.00132 -0.00072
O8 0.01251 -0.00081 -0.00932
O9 -0.00083 0.00006 -0.00230
O10 -0.00029 0.00179 -0.00174
O11 -0.00005 -0.00132 -0.00024
O12 -0.00319 -0.00361 0.00595
O13 0.00212 -0.00063 -0.00061
O14 0.00096 -0.00210 0.00250
O15 0.00030 -0.00045 -0.00131
O16 0.00086 -0.00091 -0.00078
O17 -0.00325 0.00348 -0.00655
O18 -0.02266 0.00293 0.08373
Na1 0.00033 0.00013 0.00125
Na2 -0.01327 -0.00598 -0.02051
Na3 -0.00063 -0.00029 0.00099
Na4 0.00089 0.00194 -0.00615
Na5 -0.00021 -0.00050 -0.00171
Na6 -0.00086 0.00130 -0.00028
Na7 -0.00135 0.00009 -0.00141
K1 0.00029 -0.00004 0.00081
K2 0.00005 -0.00020 0.00041
K3 -0.00047 -0.00057 -0.00116
K4 -0.00045 0.00023 0.00059
K5 -0.00022 -0.00005 -0.00299
K6 -0.00052 -0.00051 0.00066
K7 0.00060 0.00093 0.00094
Ag1 0.00042 -0.00064 -0.00071
Ag2 0.00092 0.00037 -0.00121
Ag3 0.00043 0.00409 -0.00146
Ag4 0.00077 0.00045 -0.00024
Ag5 0.00196 -0.00098 -0.00122
Ag6 0.00031 -0.00001 -0.00010
Ag7 -0.00011 -0.00143 0.00303
Hg1 0.00291 -0.00108 0.00024
Hg2 0.00250 0.00062 -0.00727
Hg3 0.00111 -0.00150 -0.00019
Hg4 0.00080 -0.00083 -0.00011
Hg5 0.00003 -0.00069 0.00082
Hg6 -0.00035 0.00125 0.00020
Hg7 -0.00069 0.00021 -0.00138
Hg8 -0.00050 0.00270 0.00022
Tl1 -0.00179 0.00005 0.00097
Tl2 0.01324 0.01593 -0.02837
Tl3 -0.00074 0.00125 -0.00019
Tl4 0.00050 0.00231 0.00192
Tl5 -0.00037 -0.00206 -0.00040
Tl6 -0.00092 0.00022 0.00203
Tl7 0.01211 -0.01513 -0.01531

Na1 moved by 0.01500 0.00000 0.00000; energy -275434.987057
O1 -0.00145 0.00043 0.00035
O2 -0.00037 0.00008 0.00073
O3 0.00035 0.00048 0.00089
O4 0.00023 -0.00055 0.00102
O5 0.01754 0.01122 -0.01574
O6 -0.00023 0.00025 -0.00077
O7 0.00006 -0.00115 0.00088
O8 0.00055 0.00046 -0.00088
O9 0.00000 0.00153 0.00104
O10 -0.00058 0.00147 -0.00152
O11 0.00546 0.00018 0.00371
O12 -0.00099 -0.00063 0.00144
O13 -0.00194 -0.00094 0.00063
O14 -0.00005 -0.00038 0.00104
O15 0.02912 0.00247 -0.00185
O16 -0.00059 -0.00094 0.00032
O17 0.00328 -0.00013 -0.00160
O18 0.00018 -0.00067 0.00104
Na1 -0.07622 -0.01151 0.02132
Na2 0.00103 -0.00058 -0.00513
Na3 0.00024 0.00022 -0.00006
Na4 -0.00068 -0.00008 0.00060
Na5 -0.00067 -0.00013 -0.00162
Na6 -0.00027 0.00058 0.00018
Na7 0.00011 0.00007 -0.00023
K1 0.00060 0.00016 0.00039
K2 0.00045 -0.00032 0.00017
K3 -0.00003 0.00012 0.00010
K4 0.00149 0.00006 -0.00013
K5 -0.00071 0.00069 0.00037
K6 0.00294 0.00664 0.00113
K7 0.00458 0.00057 0.00257
Ag1 0.00000 -0.00042 -0.00084
Ag2 -0.00017 0.00046 -0.00167
Ag3 0.00044 0.00060 -0.00031
Ag4 0.00049 0.00036 0.00013
Ag5 0.00076 -0.00018 -0.00001
Ag6 -0.00239 0.00032 0.00049
Ag7 0.00009 -0.00032 0.00125
Hg1 0.00469 -0.00324 -0.00071
Hg2 0.00022 -0.00008 -0.00023
Hg3 0.00119 -0.00126 -0.00011
Hg4 0.00112 -0.00069 0.00006
Hg5 -0.00045 -0.00444 0.00290
Hg6 -0.00043 0.00017 0.00005
Hg7 -0.00051 0.00010 -0.00081
Hg8 -0.00015 0.00144 -0.00144
Tl1 0.00689 -0.00806 -0.00003
Tl2 -0.00069 0.00038 -0.00011
Tl3 -0.00046 0.00076 -0.00060
Tl4 0.00343 0.00558 0.00170
Tl5 0.00023 -0.00053 -0.00035
Tl6 0.00237 0.00051 -0.00940
Tl7 -0.00014 -0.00113 -0.00036

Na1 moved by -0.01500 0.00000 0.00000; energy -275434.987023
O1 0.00254 0.00004 0.00035
O2 0.00026 -0.00019 -0.00075
O3 -0.00060 0.00072 0.00190
O4 0.00031 -0.00098 0.00137
O5 -0.01862 -0.01236 0.01176
O6 0.00082 0.00106 0.00104
O7 0.00109 -0.00025 -0.00123
O8 0.00101 0.00084 -0.00018
O9 0.00042 -0.00257 -0.00128
O10 -0.00068 0.00091 0.00002
O11 -0.00592 0.00086 -0.00250
O12 -0.00159 -0.00108 0.00040
O13 0.00551 -0.00042 0.00017
O14 0.00017 0.00027 0.00052
O15 -0.03154 -0.00324 0.00222
O16 -0.00019 -0.00136 0.00044
O17 -0.00556 0.00092 0.00132
O18 -0.00098 -0.00043 0.00039
Na1 0.08026 0.00986 -0.02138
Na2 0.00041 0.00062 0.00662
Na3 -0.00078 0.00036 -0.00003
Na4 0.00051 -0.00046 0.00035
Na5 0.00015 0.00044 -0.00132
Na6 -0.00056 0.00059 0.00043
Na7 -0.00013 0.00011 -0.00007
K1 -0.00018 -0.00004 0.00032
K2 -0.00034 0.00026 0.00003
K3 -0.00033 0.00030 0.00054
K4 -0.00282 0.00017 -0.00045
K5 0.00032 0.00032 -0.00034
K6 -0.00319 -0.00730 -0.00135
K7 -0.00332 -0.00027 -0.00375
Ag1 0.00097 -0.00100 -0.00130
Ag2 0.00134 0.00101 -0.00125
Ag3 0.00036 0.00091 -0.00048
Ag4 0.00016 -0.00044 0.00032
Ag5 0.00087 -0.00031 -0.00012
Ag6 0.00245 0.00034 0.00016
Ag7 -0.00024 -0.00024 0.00081
Hg1 -0.00441 0.00310 0.00010
Hg2 0.00011 0.00007 -0.00010
Hg3 0.00139 -0.00139 -0.00013
Hg4 0.00128 -0.00074 -0.00015
Hg5 0.00092 0.00246 -0.00331
Hg6 -0.00050 0.00017 0.00024
Hg7 -0.00068 0.00003 -0.00098
Hg8 -0.00160 0.00071 0.00055
Tl1 -0.01007 0.00996 -0.00032
Tl2 -0.00020 0.00040 0.00049
Tl3 -0.00014 0.00288 -0.00044
Tl4 -0.00343 -0.00268 0.00042
Tl5 -0.00080 -0.00097 0.00012
Tl6 -0.00453 -0.00096 0.01134
Tl7 0.00032 -0.00102 -0.00157

Na1 moved by 0.00189 0.01488 0.00000; energy -275434.987150
O1 0.00277 -0.00093 0.00044
O2 -0.00009 0.00073 0.00050
O3 -0.00012 -0.00149 0.00105
O4 0.00015 -0.00085 0.00098
O5 0.01754 0.01711 -0.01861
O6 -0.00012 0.00143 -0.00125
O7 0.00010 -0.00149 0.00142
O8 0.00082 0.00093 -0.00083
O9 0.00145 0.00014 -0.00118
O10 -0.00090 -0.00127 0.00030
O11 -0.00021 0.00466 -0.00176
O12 -0.00154 -0.00148 0.00019
O13 0.00257 0.00031 -0.00023
O14 0.00032 -0.00050 0.00127
O15 0.00348 0.00408 0.00003
O16 0.00027 -0.00173 0.00031
O17 -0.00038 0.01203 0.00594
O18 -0.00051 0.00009 0.00003
Na1 -0.02053 -0.06118 0.02505
Na2 -0.00013 -0.00238 0.00216
Na3 -0.00027 0.00031 0.00030
Na4 0.00022 0.00047 0.00186
Na5 -0.00015 0.00159 -0.00131
Na6 -0.00038 0.00094 0.00025
Na7 -0.00001 0.00019 -0.00021
K1 0.00019 0.00051 -0.00026
K2 0.00001 0.00099 0.00009
K3 -0.00020 0.00005 0.00054
K4 -0.00031 -0.00092 -0.00023
K5 -0.00004 0.00053 0.00127
K6 0.00677 0.00656 0.00128
K7 0.00136 -0.00104 0.00009
Ag1 0.00069 0.00046 -0.00082
Ag2 0.00090 0.00153 -0.00163
Ag3 0.00018 0.00081 -0.00069
Ag4 0.00034 0.00021 0.00019
Ag5 0.00088 -0.00017 -0.00028
Ag6 -0.00195 0.00468 -0.00534
Ag7 -0.00043 0.00002 0.00067
Hg1 -0.00575 0.00252 -0.00084
Hg2 0.00000 -0.00034 0.00025
Hg3 0.00124 -0.00063 0.00005
Hg4 0.00130 -0.00072 -0.00041
Hg5 -0.00326 0.00778 -0.00919
Hg6 -0.00048 0.00022 0.00034
Hg7 -0.00057 0.00028 -0.00075
Hg8 -0.00011 0.00103 -0.00166
Tl1 -0.00841 0.00171 0.00031
Tl2 -0.00072 0.00016 0.00014
Tl3 -0.00046 0.00230 -0.00022
Tl4 0.00466 0.00585 0.00094
Tl5 -0.00064 -0.00018 0.00078
Tl6 0.00037 -0.00357 -0.00086
Tl7 0.00008 -0.00234 -0.00045

Na1 moved by -0.00189 -0.01488 0.00000; energy -275434.987157
O1 -0.00167 0.00141 0.00027
O2 -0.00002 -0.00084 -0.00052
O3 -0.00013 0.00269 0.00176
O4 0.00039 -0.00067 0.00141
O5 -0.01811 -0.01842 0.01441
O6 0.00071 -0.00013 0.00151
O7 0.00105 0.00009 -0.00175
O8 0.00073 0.00037 -0.00021
O9 -0.00100 -0.00116 0.00094
O10 -0.00037 0.00366 -0.00180
O11 -0.00017 -0.00361 0.00301
O12 -0.00104 -0.00024 0.00164
O13 0.00102 -0.00165 0.00102
O14 -0.00019 0.00039 0.00029
O15 -0.00290 -0.00478 -0.00016
O16 -0.00104 -0.00057 0.00045
O17 -0.00152 -0.01229 -0.00687
O18 -0.00028 -0.00119 0.00140
Na1 0.02040 0.06083 -0.02366
Na2 0.00159 0.00244 -0.00058
Na3 -0.00027 0.00027 -0.00038
Na4 -0.00038 -0.00102 -0.00091
Na5 -0.00037 -0.00127 -0.00164
Na6 -0.00045 0.00023 0.00037
Na7 -0.00002 -0.00001 -0.00008
K1 0.00024 -0.00038 0.00097
K2 0.00010 -0.00105 0.00011
K3 -0.00016 0.00037 0.00010
K4 -0.00102 0.00115 -0.00034
K5 -0.00034 0.00048 -0.00122
K6 -0.00714 -0.00723 -0.00152
K7 -0.00017 0.00132 -0.00135
Ag1 0.00028 -0.00187 -0.00131
Ag2 0.00027 -0.00007 -0.00129
Ag3 0.00061 0.00070 -0.00010
Ag4 0.00032 -0.00029 0.00027
Ag5 0.00075 -0.00032 0.00015
Ag6 0.00196 -0.00392 0.00583
Ag7 0.00028 -0.00058 0.00139
Hg1 0.00602 -0.00267 0.00021
Hg2 0.00032 0.00034 -0.00059
Hg3 0.00135 -0.00202 -0.00030
Hg4 0.00110 -0.00070 0.00032
Hg5 0.00387 -0.00993 0.00903
Hg6 -0.00045 0.00012 -0.00006
Hg7 -0.00062 -0.00014 -0.00104
Hg8 -0.00165 0.00111 0.00078
Tl1 0.00527 0.00002 -0.00066
Tl2 -0.00017 0.00061 0.00024
Tl3 -0.00013 0.00134 -0.00081
Tl4 -0.00456 -0.00294 0.00116
Tl5 0.00006 -0.00131 -0.00101
Tl6 -0.00243 0.00314 0.00261
Tl7 0.00011 0.00019 -0.00147

Na1 moved by 0.00200 0.00468 0.01411; energy -275434.987223
O1 0.00272 -0.00057 0.00059
O2 0.00005 0.00052 -0.00044
O3 -0.00018 -0.00077 0.00128
O4 -0.00012 -0.00068 -0.00081
O5 -0.00670 -0.00509 0.00721
O6 -0.00049 0.00054 -0.00109
O7 0.00030 -0.00081 0.00105
O8 0.00086 0.00042 -0.00137
O9 0.00217 -0.00214 -0.00051
O10 -0.00134 0.00190 0.00085
O11 0.00417 0.00117 0.02198
O12 -0.00124 -0.00116 0.00010
O13 0.00210 -0.00076 0.00074
O14 -0.00023 0.00026 0.00033
O15 0.00232 0.00066 0.00370
O16 -0.00027 -0.00142 0.00030
O17 -0.00040 0.00732 0.00915
O18 -0.00038 -0.00033 -0.00089
Na1 0.00654 0.00064 -0.05835
Na2 -0.00484 0.00032 0.00949
Na3 -0.00039 0.00055 0.00005
Na4 0.00023 0.00104 0.00189
Na5 -0.00022 0.00098 -0.00157
Na6 -0.00039 0.00077 0.00045
Na7 0.00003 -0.00001 -0.00002
K1 0.00032 0.00009 -0.00011
K2 0.00018 0.00040 -0.00008
K3 -0.00018 0.00031 0.00076
K4 -0.00037 -0.00040 -0.00050
K5 0.00007 0.00167 0.00239
K6 0.00332 0.00362 -0.00169
K7 0.00368 0.00012 0.00053
Ag1 0.00053 -0.00077 -0.00095
Ag2 0.00062 0.00110 -0.00165
Ag3 0.00055 0.00031 -0.00017
Ag4 0.00047 -0.00017 0.00050
Ag5 0.00083 -0.00034 0.00023
Ag6 0.00083 -0.00337 0.00283
Ag7 -0.00007 -0.00044 0.00121
Hg1 -0.00427 0.00178 -0.00145
Hg2 -0.00006 -0.00016 0.00048
Hg3 0.00138 -0.00109 -0.00008
Hg4 0.00112 -0.00077 0.00091
Hg5 0.00230 -0.01021 -0.00065
Hg6 -0.00048 0.00037 -0.00002
Hg7 -0.00060 0.00008 -0.00097
Hg8 -0.00114 0.00038 -0.00052
Tl1 -0.00408 0.00218 -0.00253
Tl2 -0.00078 0.00031 0.00098
Tl3 -0.00016 0.00285 0.00014
Tl4 0.00115 0.00214 -0.00097
Tl5 -0.00039 -0.00011 0.00046
Tl6 -0.00961 -0.00167 0.00617
Tl7 0.00048 -0.00154 0.00066

Na1 moved by -0.00200 -0.00468 -0.01411; energy -275434.987234
O1 -0.00164 0.00105 0.00012
O2 -0.00017 -0.00064 0.00043
O3 -0.00006 0.00196 0.00151
O4 0.00067 -0.00085 0.00323
O5 0.00511 0.00315 -0.01026
O6 0.00109 0.00078 0.00135
O7 0.00085 -0.00060 -0.00140
O8 0.00069 0.00088 0.00032
O9 -0.00170 0.00109 0.00028
O10 0.00007 0.00050 -0.00234
O11 -0.00428 -0.00064 -0.01889
O12 -0.00135 -0.00055 0.00173
O13 0.00148 -0.00060 0.00007
O14 0.00035 -0.00037 0.00123
O15 -0.00163 -0.00140 -0.00382
O16 -0.00051 -0.00088 0.00047
O17 -0.00160 -0.00727 -0.00976
O18 -0.00042 -0.00078 0.00235
Na1 -0.00606 -0.00009 0.05650
Na2 0.00645 -0.00028 -0.00811
Na3 -0.00016 0.00004 -0.00014
Na4 -0.00040 -0.00161 -0.00095
Na5 -0.00030 -0.00066 -0.00137
Na6 -0.00044 0.00040 0.00017
Na7 -0.00005 0.00019 -0.00028
K1 0.00010 0.00003 0.00081
K2 -0.00007 -0.00046 0.00029
K3 -0.00019 0.00011 -0.00012
K4 -0.00097 0.00064 -0.00007
K5 -0.00045 -0.00063 -0.00230
K6 -0.00357 -0.00421 0.00153
K7 -0.00244 0.00017 -0.00177
Ag1 0.00045 -0.00065 -0.00118
Ag2 0.00054 0.00036 -0.00127
Ag3 0.00025 0.00121 -0.00062
Ag4 0.00020 0.00009 -0.00005
Ag5 0.00080 -0.00015 -0.00036
Ag6 -0.00079 0.00411 -0.00222
Ag7 -0.00008 -0.00011 0.00085
Hg1 0.00451 -0.00190 0.00084
Hg2 0.00039 0.00015 -0.00082
Hg3 0.00120 -0.00156 -0.00015
Hg4 0.00128 -0.00066 -0.00101
Hg5 -0.00179 0.00817 0.00024
Hg6 -0.00046 -0.00002 0.00031
Hg7 -0.00059 0.00006 -0.00082
Hg8 -0.00060 0.00177 -0.00037
Tl1 0.00108 -0.00045 0.00213
Tl2 -0.00010 0.00048 -0.00060
Tl3 -0.00043 0.00081 -0.00118
Tl4 -0.00116 0.00069 0.00307
Tl5 -0.00019 -0.00139 -0.00069
Tl6 0.00739 0.00118 -0.00432
Tl7 -0.00031 -0.00061 -0.00260

Na2 moved by 0.01500 0.00000 0.00000; energy -275434.987295
O1 0.00066 0.00066 0.00042
O2 0.01116 0.00124 -0.00403
O3 -0.00052 0.00039 0.00128
O4 -0.00062 -0.00067 -0.00141
O5 0.00284 -0.00143 -0.00174
O6 -0.00228 0.00024 0.00037
O7 0.00105 -0.00143 -0.00097
O8 0.00148 0.00057 -0.00082
O9 0.00009 -0.00074 -0.00004
O10 0.00010 0.00123 -0.00133
O11 -0.00015 0.00052 0.00079
O12 -0.00063 -0.00109 0.00088
O13 0.00131 -0.00106 -0.00007
O14 -0.00051 -0.00010 0.00094
O15 -0.00082 -0.00034 -0.00002
O16 -0.00047 -0.00110 0.00027
O17 0.00606 0.00285 -0.00210
O18 0.01154 0.00600 0.01206
Na1 0.00101 -0.00129 -0.00590
Na2 -0.04505 -0.01154 -0.00593
Na3 -0.00018 0.00030 -0.00006
Na4 0.00324 0.00572 0.00170
Na5 -0.00069 0.00031 -0.00167
Na6 -0.00026 0.00086 0.00011
Na7 0.00046 0.00020 -0.00053
K1 0.00032 0.00000 0.00055
K2 0.00024 -0.00020 0.00027
K3 0.00104 -0.00011 -0.00085
K4 0.00534 0.00064 0.00224
K5 -0.00026 0.00055 0.00017
K6 0.00073 0.00016 -0.00061
K7 0.00055 0.00013 -0.00026
Ag1 0.00028 -0.00066 -0.00112
Ag2 0.00050 0.00074 -0.00142
Ag3 0.00050 -0.00006 -0.00010
Ag4 0.00031 -0.00002 0.00020
Ag5 0.00058 -0.00014 0.00001
Ag6 0.00168 -0.00371 -0.00080
Ag7 0.00008 -0.00027 0.00120
Hg1 -0.00148 -0.00487 0.00454
Hg2 -0.00078 0.00015 0.00025
Hg3 0.00134 -0.00138 -0.00028
Hg4 0.00123 -0.00065 -0.00002
Hg5 0.00006 -0.00059 -0.00018
Hg6 -0.00052 0.00034 0.00001
Hg7 -0.00059 -0.00012 -0.00075
Hg8 0.00040 0.00996 0.00077
Tl1 -0.00082 0.00099 -0.00027
Tl2 -0.00683 -0.00063 -0.00088
Tl3 -0.00007 0.00166 0.00005
Tl4 -0.00013 0.00143 0.00154
Tl5 0.00047 -0.00082 -0.00040
Tl6 -0.00098 -0.00019 0.00084
Tl7 0.00798 -0.00262 0.00310

Na2 moved by -0.01500 0.00000 0.00000; energy -275434.987273
O1 0.00044 -0.00018 0.00027
O2 -0.01066 -0.00092 0.00346
O3 0.00027 0.00080 0.00150
O4 0.00117 -0.00085 0.00384
O5 -0.00445 -0.00071 -0.00158
O6 0.00287 0.00108 -0.00010
O7 0.00009 0.00002 0.00061
O8 0.00008 0.00073 -0.00023
O9 0.00034 -0.00030 -0.00019
O10 -0.00136 0.00116 -0.00015
O11 -0.00023 0.00052 0.00049
O12 -0.00196 -0.00063 0.00096
O13 0.00229 -0.00032 0.00086
O14 0.00064 -0.00001 0.00063
O15 0.00130 -0.00041 -0.00014
O16 -0.00030 -0.00120 0.00050
O17 -0.00833 -0.00218 0.00197
O18 -0.01262 -0.00735 -0.01136
Na1 0.00039 0.00052 0.00559
Na2 0.04635 0.01162 0.00867
Na3 -0.00037 0.00028 -0.00002
Na4 -0.00340 -0.00635 -0.00077
Na5 0.00017 0.00001 -0.00127
Na6 -0.00057 0.00031 0.00051
Na7 -0.00049 -0.00003 0.00023
K1 0.00011 0.00013 0.00016
K2 -0.00013 0.00014 -0.00006
K3 -0.00140 0.00053 0.00147
K4 -0.00658 -0.00039 -0.00275
K5 -0.00012 0.00047 -0.00013
K6 -0.00097 -0.00076 0.00042
K7 0.00065 0.00016 -0.00098
Ag1 0.00069 -0.00076 -0.00102
Ag2 0.00067 0.00072 -0.00150
Ag3 0.00030 0.00159 -0.00070
Ag4 0.00035 -0.00006 0.00025
Ag5 0.00105 -0.00035 -0.00014
Ag6 -0.00165 0.00449 0.00144
Ag7 -0.00023 -0.00028 0.00086
Hg1 0.00163 0.00477 -0.00513
Hg2 0.00110 -0.00013 -0.00057
Hg3 0.00125 -0.00127 0.00004
Hg4 0.00117 -0.00078 -0.00007
Hg5 0.00046 -0.00145 -0.00021
Hg6 -0.00042 0.00000 0.00027
Hg7 -0.00061 0.00025 -0.00104
Hg8 -0.00215 -0.00775 -0.00168
Tl1 -0.00224 0.00079 -0.00009
Tl2 0.00592 0.00137 0.00140
Tl3 -0.00053 0.00198 -0.00109
Tl4 0.00011 0.00142 0.00058
Tl5 -0.00104 -0.00069 0.00018
Tl6 -0.00112 -0.00025 0.00100
Tl7 -0.00796 0.00052 -0.00517

Na2 moved by 0.00189 0.01488 0.00000; energy -275434.987095
O1 0.00378 -0.00094 0.00025
O2 0.00540 0.00556 -0.00158
O3 -0.00001 -0.00095 0.00147
O4 -0.00007 -0.00055 0.00146
O5 -0.00015 0.02020 0.01663
O6 -0.00047 0.00200 -0.00051
O7 0.00064 -0.00260 -0.00077
O8 0.00108 0.00197 -0.00122
O9 0.00012 -0.00022 -0.00048
O10 -0.00142 -0.00062 0.00096
O11 -0.00033 0.00116 0.00102
O12 -0.00179 -0.00353 -0.00069
O13 0.00136 -0.00068 -0.00024
O14 -0.00004 -0.00092 0.00150
O15 0.00000 0.00055 -0.00008
O16 -0.00004 -0.00151 0.00049
O17 0.00535 0.01129 -0.00506
O18 0.00532 0.00659 0.00606
Na1 0.00013 -0.00284 0.00025
Na2 -0.01646 -0.06964 -0.00496
Na3 -0.00029 0.00021 0.00013
Na4 0.00681 0.00561 0.00227
Na5 0.00006 0.00179 -0.00182
Na6 -0.00039 0.00163 0.00022
Na7 0.00025 0.00024 -0.00069
K1 -0.00003 0.00035 -0.00029
K2 0.00006 0.00084 0.00009
K3 -0.00044 -0.00030 0.00061
K4 0.00070 -0.00158 0.00028
K5 -0.00007 0.00034 0.00031
K6 0.00053 -0.00018 -0.00071
K7 0.00059 -0.00027 -0.00028
Ag1 0.00065 -0.00014 -0.00108
Ag2 0.00060 0.00128 -0.00160
Ag3 0.00030 0.00074 -0.00047
Ag4 0.00039 0.00023 0.00015
Ag5 0.00069 0.00012 -0.00046
Ag6 -0.00587 0.00618 0.00059
Ag7 -0.00008 0.00001 0.00076
Hg1 -0.00929 0.00854 -0.00970
Hg2 -0.00105 0.00153 0.00315
Hg3 0.00165 -0.00009 0.00008
Hg4 0.00126 -0.00077 -0.00004
Hg5 0.00020 -0.00115 -0.00170
Hg6 -0.00053 0.00043 0.00033
Hg7 -0.00055 0.00003 -0.00080
Hg8 0.00637 0.01374 -0.00196
Tl1 -0.00136 0.00025 0.00020
Tl2 -0.00322 -0.00409 -0.00491
Tl3 -0.00038 0.00181 -0.00057
Tl4 0.00078 0.00327 0.00297
Tl5 -0.00100 -0.00031 0.00063
Tl6 -0.00078 -0.00057 0.00091
Tl7 0.00101 -0.00404 -0.00107

Na2 moved by -0.00189 -0.01488 0.00000; energy -275434.987096
O1 -0.00271 0.00142 0.00045
O2 -0.00523 -0.00551 0.00137
O3 -0.00023 0.00214 0.00130
O4 0.00061 -0.00097 0.00093
O5 -0.00145 -0.02092 -0.01844
O6 0.00107 -0.00070 0.00077
O7 0.00050 0.00118 0.00040
O8 0.00048 -0.00068 0.00018
O9 0.00031 -0.00082 0.00025
O10 0.00016 0.00301 -0.00244
O11 -0.00005 -0.00013 0.00027
O12 -0.00079 0.00186 0.00256
O13 0.00223 -0.00068 0.00104
O14 0.00016 0.00081 0.00007
O15 0.00049 -0.00129 -0.00004
O16 -0.00075 -0.00078 0.00028
O17 -0.00799 -0.01117 0.00558
O18 -0.00624 -0.00763 -0.00480
Na1 0.00125 0.00206 -0.00065
Na2 0.01805 0.06877 0.00451
Na3 -0.00025 0.00038 -0.00022
Na4 -0.00712 -0.00624 -0.00134
Na5 -0.00058 -0.00149 -0.00110
Na6 -0.00044 -0.00046 0.00039
Na7 -0.00026 -0.00006 0.00039
K1 0.00045 -0.00023 0.00100
K2 0.00005 -0.00090 0.00012
K3 0.00008 0.00073 0.00003
K4 -0.00205 0.00180 -0.00086
K5 -0.00032 0.00068 -0.00026
K6 -0.00078 -0.00041 0.00051
K7 0.00061 0.00056 -0.00097
Ag1 0.00033 -0.00128 -0.00106
Ag2 0.00057 0.00019 -0.00131
Ag3 0.00049 0.00076 -0.00032
Ag4 0.00027 -0.00031 0.00030
Ag5 0.00094 -0.00061 0.00032
Ag6 0.00576 -0.00536 0.00006
Ag7 -0.00006 -0.00057 0.00129
Hg1 0.00967 -0.00876 0.00933
Hg2 0.00139 -0.00153 -0.00356
Hg3 0.00093 -0.00256 -0.00031
Hg4 0.00113 -0.00066 -0.00005
Hg5 0.00032 -0.00089 0.00130
Hg6 -0.00041 -0.00008 -0.00005
Hg7 -0.00064 0.00009 -0.00099
Hg8 -0.00787 -0.01130 0.00099
Tl1 -0.00169 0.00153 -0.00056
Tl2 0.00231 0.00479 0.00541
Tl3 -0.00021 0.00183 -0.00046
Tl4 -0.00081 -0.00041 -0.00082
Tl5 0.00042 -0.00118 -0.00086
Tl6 -0.00132 0.00013 0.00091
Tl7 -0.00077 0.00187 -0.00084

Na2 moved by 0.00200 0.00468 0.01411; energy -275434.986950
O1 -0.00155 0.00106 0.00051
O2 -0.00215 0.00188 0.00700
O3 -0.00008 0.00078 0.00190
O4 -0.00012 -0.00028 0.00027
O5 -0.00011 0.01850 0.02180
O6 -0.00079 0.00004 0.00130
O7 0.00005 -0.00141 0.00071
O8 0.00126 0.00011 -0.00177
O9 0.00020 -0.00076 -0.00066
O10 -0.00010 0.00179 -0.00228
O11 0.00019 0.00063 -0.00052
O12 -0.00164 -0.00254 0.00187
O13 0.00112 -0.00118 -0.00027
O14 0.00010 -0.00009 0.00105
O15 0.00077 -0.00064 -0.00116
O16 0.00017 -0.00111 -0.00028
O17 -0.00305 -0.00091 0.00741
O18 0.01277 0.00916 0.02085
Na1 -0.00507 0.00077 0.00843
Na2 -0.01507 -0.02710 -0.08552
Na3 -0.00044 0.00029 0.00060
Na4 0.00332 0.00315 -0.00091
Na5 -0.00062 -0.00024 -0.00197
Na6 -0.00052 0.00083 -0.00002
Na7 -0.00015 -0.00010 -0.00008
K1 0.00034 -0.00011 0.00089
K2 0.00017 -0.00032 0.00028
K3 -0.00108 0.00036 0.00080
K4 0.00269 0.00000 -0.00072
K5 0.00023 0.00077 0.00079
K6 -0.00044 -0.00069 -0.00011
K7 0.00091 0.00034 0.00072
Ag1 0.00022 -0.00067 -0.00082
Ag2 0.00063 0.00102 -0.00127
Ag3 0.00030 0.00044 -0.00044
Ag4 0.00037 -0.00004 0.00014
Ag5 0.00110 -0.00065 -0.00032
Ag6 -0.00406 0.00366 -0.00131
Ag7 -0.00023 -0.00061 0.00192
Hg1 0.00531 -0.00721 0.00360
Hg2 -0.00094 0.00412 0.00155
Hg3 0.00166 -0.00109 -0.00035
Hg4 0.00113 -0.00074 0.00016
Hg5 0.00014 -0.00142 0.00084
Hg6 -0.00043 0.00045 0.00005
Hg7 -0.00062 0.00015 -0.00096
Hg8 0.00264 0.00332 -0.00537
Tl1 -0.00127 0.00119 0.00004
Tl2 -0.00304 -0.00637 0.01937
Tl3 -0.00036 0.00183 -0.00002
Tl4 0.00118 0.00394 0.00283
Tl5 0.00012 -0.00067 -0.00106
Tl6 -0.00140 -0.00018 0.00181
Tl7 0.00621 -0.00347 -0.00131

Na2 moved by -0.00200 -0.00468 -0.01411; energy -275434.986924
O1 0.00264 -0.00058 0.00019
O2 0.00209 -0.00191 -0.00704
O3 -0.00017 0.00041 0.00088
O4 0.00066 -0.00124 0.00212
O5 -0.00150 -0.01856 -0.02350
O6 0.00137 0.00127 -0.00105
O7 0.00110 -0.00002 -0.00107
O8 0.00030 0.00119 0.00073
O9 0.00023 -0.00028 0.00043
O10 -0.00117 0.00060 0.00079
O11 -0.00056 0.00042 0.00179
O12 -0.00094 0.00084 -0.00004
O13 0.00247 -0.00020 0.00107
O14 0.00002 -0.00001 0.00052
O15 -0.00027 -0.00011 0.00103
O16 -0.00096 -0.00119 0.00105
O17 0.00072 0.00161 -0.00759
O18 -0.01499 -0.01085 -0.02122
Na1 0.00628 -0.00153 -0.00862
Na2 0.01812 0.02583 0.08773
Na3 -0.00010 0.00030 -0.00069
Na4 -0.00351 -0.00368 0.00190
Na5 0.00009 0.00055 -0.00096
Na6 -0.00031 0.00033 0.00063
Na7 0.00013 0.00028 -0.00022
K1 0.00008 0.00023 -0.00018
K2 -0.00006 0.00026 -0.00007
K3 0.00073 0.00006 -0.00016
K4 -0.00400 0.00022 0.00012
K5 -0.00062 0.00025 -0.00075
K6 0.00020 0.00010 -0.00010
K7 0.00030 -0.00004 -0.00196
Ag1 0.00076 -0.00076 -0.00132
Ag2 0.00053 0.00045 -0.00165
Ag3 0.00049 0.00107 -0.00035
Ag4 0.00029 -0.00004 0.00031
Ag5 0.00053 0.00016 0.00018
Ag6 0.00408 -0.00297 0.00190
Ag7 0.00008 0.00006 0.00013
Hg1 -0.00504 0.00703 -0.00422
Hg2 0.00127 -0.00419 -0.00192
Hg3 0.00092 -0.00156 0.00012
Hg4 0.00127 -0.00069 -0.00025
Hg5 0.00039 -0.00064 -0.00123
Hg6 -0.00051 -0.00010 0.00024
Hg7 -0.00057 -0.00002 -0.00084
Hg8 -0.00439 -0.00122 0.00443
Tl1 -0.00178 0.00059 -0.00040
Tl2 0.00216 0.00732 -0.01943
Tl3 -0.00023 0.00182 -0.00101
Tl4 -0.00122 -0.00106 -0.00069
Tl5 -0.00069 -0.00082 0.00083
Tl6 -0.00071 -0.00026 0.00003
Tl7 -0.00603 0.00131 -0.00061

Na3 moved by 0.01500 0.00000 0.00000; energy -275434.987126
O1 0.00079 0.00018 0.00047
O2 0.00094 -0.00012 0.00020
O3 -0.00048 0.00046 0.00164
O4 -0.00152 -0.00152 -0.00042
O5 -0.00141 -0.00214 -0.00252
O6 0.00002 0.00079 -0.00017
O7 0.00114 -0.00056 -0.00124
O8 0.01006 0.00969 -0.01006
O9 0.02211 -0.00739 0.00140
O10 -0.00063 0.00148 -0.00045
O11 -0.00162 0.00081 0.00076
O12 -0.00218 -0.00177 0.00183
O13 0.00676 0.00192 0.00575
O14 0.00039 -0.00010 0.00049
O15 0.00064 0.00055 0.00071
O16 0.00476 0.00605 0.00158
O17 -0.00124 0.00040 0.00002
O18 -0.00194 -0.00055 0.00132
Na1 0.00118 -0.00045 -0.00034
Na2 0.00084 -0.00001 0.00057
Na3 -0.06693 -0.01607 0.01281
Na4 0.00016 -0.00030 0.00037
Na5 -0.00017 -0.00001 -0.00152
Na6 -0.00063 0.00067 0.00029
Na7 -0.00022 0.00108 0.00075
K1 0.00002 0.00042 0.00028
K2 -0.00172 -0.00021 0.00006
K3 0.00022 -0.00099 0.00501
K4 -0.00101 0.00009 -0.00033
K5 0.00196 0.00051 -0.00017
K6 -0.00003 -0.00044 -0.00026
K7 0.00194 0.00664 0.00076
Ag1 0.00098 -0.00107 -0.00160
Ag2 0.00107 0.00081 -0.00133
Ag3 0.00040 0.00085 -0.00033
Ag4 0.00034 0.00012 0.00062
Ag5 0.00127 -0.00079 -0.00031
Ag6 0.00058 0.00013 0.00029
Ag7 -0.00056 -0.00218 0.00083
Hg1 -0.00007 -0.00002 -0.00035
Hg2 0.00157 0.00118 -0.00135
Hg3 0.00154 -0.00131 -0.00024
Hg4 0.00125 -0.00064 0.00010
Hg5 0.00033 -0.00133 -0.00033
Hg6 -0.00058 0.00041 0.00015
Hg7 -0.00061 0.00027 -0.00111
Hg8 -0.00073 0.00126 -0.00023
Tl1 0.00092 -0.00135 -0.01247
Tl2 0.00230 -0.00244 -0.00640
Tl3 0.01508 0.01250 -0.00045
Tl4 0.00161 0.00287 0.00476
Tl5 -0.00030 -0.00092 -0.00004
Tl6 0.00051 -0.00598 0.00046
Tl7 0.00086 -0.00147 -0.00025

Na3 moved by -0.01500 0.00000 0.00000; energy -275434.987145
O1 0.00028 0.00030 0.00023
O2 -0.00106 0.00003 -0.00021
O3 0.00023 0.00073 0.00115
O4 0.00206 -0.00001 0.00280
O5 -0.00021 0.00015 -0.00064
O6 0.00057 0.00053 0.00042
O7 -0.00001 -0.00087 0.00089
O8 -0.00868 -0.00876 0.00953
O9 -0.01959 0.00551 -0.00174
O10 -0.00064 0.00091 -0.00104
O11 0.00125 0.00021 0.00052
O12 -0.00041 0.00005 0.00002
O13 -0.00306 -0.00328 -0.00491
O14 -0.00027 -0.00001 0.00108
O15 -0.00015 -0.00130 -0.00084
O16 -0.00558 -0.00823 -0.00079
O17 -0.00103 0.00042 -0.00027
O18 0.00113 -0.00055 0.00013
Na1 0.00016 -0.00032 0.00001
Na2 0.00064 0.00005 0.00094
Na3 0.06406 0.01760 -0.01332
Na4 -0.00033 -0.00024 0.00059
Na5 -0.00035 0.00032 -0.00143
Na6 -0.00020 0.00050 0.00032
Na7 0.00019 -0.00091 -0.00106
K1 0.00040 -0.00030 0.00043
K2 0.00183 0.00011 0.00019
K3 -0.00061 0.00140 -0.00436
K4 -0.00032 0.00015 -0.00024
K5 -0.00236 0.00050 0.00022
K6 -0.00022 -0.00014 0.00005
K7 -0.00068 -0.00638 -0.00201
Ag1 0.00000 -0.00034 -0.00053
Ag2 0.00009 0.00066 -0.00159
Ag3 0.00039 0.00066 -0.00046
Ag4 0.00032 -0.00020 -0.00017
Ag5 0.00036 0.00030 0.00018
Ag6 -0.00055 0.00057 0.00031
Ag7 0.00044 0.00163 0.00122
Hg1 0.00034 -0.00009 -0.00024
Hg2 -0.00124 -0.00116 0.00100
Hg3 0.00104 -0.00134 0.00000
Hg4 0.00115 -0.00079 -0.00019
Hg5 0.00019 -0.00070 -0.00006
Hg6 -0.00036 -0.00006 0.00014
Hg7 -0.00058 -0.00014 -0.00068
Hg8 -0.00100 0.00090 -0.00067
Tl1 -0.00400 0.00308 0.01198
Tl2 -0.00318 0.00324 0.00686
Tl3 -0.01535 -0.00862 -0.00058
Tl4 -0.00160 -0.00003 -0.00269
Tl5 -0.00027 -0.00058 -0.00018
Tl6 -0.00259 0.00554 0.00136
Tl7 -0.00068 -0.00069 -0.00167

Na3 moved by 0.00189 0.01488 0.00000; energy -275434.987046
O1 0.00049 -0.00027 0.00064
O2 -0.00005 0.00033 -0.00035
O3 -0.00004 0.00057 0.00158
O4 -0.00081 0.00002 -0.00016
O5 -0.00077 -0.00054 -0.00137
O6 0.00043 0.00066 0.00019
O7 0.00081 -0.00026 -0.00037
O8 0.00817 0.01234 -0.01035
O9 -0.00322 0.00592 -0.00057
O10 0.00024 0.00038 -0.00051
O11 0.00004 -0.00045 0.00051
O12 -0.00176 -0.00191 0.00155
O13 0.00377 0.00798 0.00851
O14 0.00005 -0.00042 0.00059
O15 0.00072 0.00014 -0.00071
O16 0.00845 0.03075 0.00268
O17 -0.00102 0.00032 -0.00007
O18 -0.00078 0.00121 0.00084
Na1 0.00067 -0.00036 0.00008
Na2 0.00077 -0.00007 0.00075
Na3 -0.02550 -0.07553 -0.00190
Na4 0.00000 -0.00032 0.00038
Na5 -0.00036 0.00018 -0.00174
Na6 -0.00048 0.00070 0.00024
Na7 0.00059 0.00131 0.00144
K1 0.00050 0.00138 0.00008
K2 -0.00038 0.00301 -0.00554
K3 -0.00145 -0.00156 -0.00136
K4 -0.00069 0.00027 0.00018
K5 0.00046 -0.00002 -0.00020
K6 -0.00013 -0.00003 -0.00006
K7 0.00776 0.00944 0.00172
Ag1 0.00069 -0.00102 -0.00145
Ag2 0.00053 0.00066 -0.00174
Ag3 0.00048 0.00079 -0.00034
Ag4 0.00043 0.00011 0.00003
Ag5 0.00074 -0.00014 0.00021
Ag6 0.00002 0.00047 0.00032
Ag7 -0.00442 0.00528 0.00234
Hg1 0.00000 0.00007 -0.00043
Hg2 0.00143 0.00181 -0.00203
Hg3 0.00144 -0.00119 -0.00017
Hg4 0.00125 -0.00061 -0.00012
Hg5 0.00006 0.00055 0.00010
Hg6 -0.00052 0.00014 0.00050
Hg7 -0.00070 0.00020 -0.00071
Hg8 -0.00074 0.00124 -0.00013
Tl1 -0.00467 -0.00209 0.00339
Tl2 -0.00190 -0.00461 0.00184
Tl3 0.01272 0.00199 -0.00044
Tl4 0.00144 0.00031 0.00147
Tl5 -0.00028 -0.00072 -0.00024
Tl6 -0.00471 0.00303 0.00120
Tl7 0.00026 -0.00143 -0.00031

Na3 moved by -0.00189 -0.01488 0.00000; energy -275434.987052
O1 0.00058 0.00075 0.00006
O2 -0.00007 -0.00043 0.00034
O3 -0.00020 0.00062 0.00121
O4 0.00136 -0.00153 0.00256
O5 -0.00085 -0.00147 -0.00181
O6 0.00017 0.00065 0.00006
O7 0.00033 -0.00116 0.00001
O8 -0.00705 -0.01132 0.00997
O9 0.00367 -0.00689 0.00033
O10 -0.00149 0.00201 -0.00098
O11 -0.00042 0.00149 0.00077
O12 -0.00083 0.00018 0.00030
O13 -0.00024 -0.00932 -0.00800
O14 0.00007 0.00031 0.00098
O15 -0.00024 -0.00090 0.00059
O16 -0.00823 -0.03024 -0.00162
O17 -0.00125 0.00050 -0.00018
O18 -0.00002 -0.00230 0.00059
Na1 0.00068 -0.00040 -0.00042
Na2 0.00072 0.00011 0.00075
Na3 0.02448 0.07344 0.00118
Na4 -0.00017 -0.00023 0.00057
Na5 -0.00016 0.00013 -0.00121
Na6 -0.00035 0.00047 0.00038
Na7 -0.00061 -0.00112 -0.00173
K1 -0.00007 -0.00123 0.00063
K2 0.00048 -0.00306 0.00569
K3 0.00107 0.00200 0.00197
K4 -0.00064 -0.00003 -0.00076
K5 -0.00084 0.00105 0.00025
K6 -0.00011 -0.00056 -0.00015
K7 -0.00670 -0.00929 -0.00301
Ag1 0.00029 -0.00040 -0.00069
Ag2 0.00064 0.00080 -0.00118
Ag3 0.00031 0.00072 -0.00045
Ag4 0.00023 -0.00019 0.00042
Ag5 0.00089 -0.00035 -0.00034
Ag6 0.00001 0.00022 0.00029
Ag7 0.00421 -0.00571 -0.00025
Hg1 0.00027 -0.00018 -0.00017
Hg2 -0.00112 -0.00178 0.00169
Hg3 0.00115 -0.00146 -0.00006
Hg4 0.00115 -0.00082 0.00003
Hg5 0.00047 -0.00260 -0.00049
Hg6 -0.00042 0.00021 -0.00021
Hg7 -0.00049 -0.00007 -0.00108
Hg8 -0.00099 0.00092 -0.00076
Tl1 0.00155 0.00393 -0.00368
Tl2 0.00104 0.00532 -0.00150
Tl3 -0.01319 0.00165 -0.00059
Tl4 -0.00139 0.00256 0.00069
Tl5 -0.00030 -0.00077 0.00001
Tl6 0.00267 -0.00350 0.00062
Tl7 -0.00008 -0.00072 -0.00161

Na3 moved by 0.00200 0.00468 0.01411; energy -275434.987047
O1 0.00068 0.00023 0.00010
O2 0.00009 -0.00156 -0.00187
O3 -0.00022 0.00113 0.00086
O4 -0.00182 -0.00177 0.00109
O5 -0.00109 -0.00204 -0.00321
O6 0.00011 0.00089 -0.00094
O7 0.00041 -0.00040 -0.00204
O8 -0.00449 -0.00696 0.01209
O9 0.00073 0.00092 0.00442
O10 -0.00066 0.00151 0.00013
O11 -0.00047 0.00022 0.00099
O12 -0.00079 0.00001 -0.00039
O13 0.00651 0.01027 0.02677
O14 -0.00002 -0.00013 0.00043
O15 0.00109 -0.00168 0.00102
O16 0.00369 0.01170 0.00586
O17 -0.00121 0.00025 -0.00036
O18 0.00078 0.00026 -0.00051
Na1 0.00070 -0.00006 -0.00011
Na2 0.00074 0.00015 0.00133
Na3 -0.00152 -0.02722 -0.07246
Na4 -0.00020 -0.00036 0.00075
Na5 -0.00020 -0.00014 -0.00118
Na6 -0.00035 0.00038 0.00063
Na7 0.00096 0.00252 0.00140
K1 0.00016 0.00030 -0.00006
K2 -0.00005 -0.00455 0.00265
K3 0.00383 -0.00235 0.00686
K4 -0.00074 0.00064 0.00064
K5 -0.00007 0.00025 -0.00065
K6 -0.00016 -0.00016 -0.00003
K7 0.00446 0.00594 -0.00212
Ag1 0.00056 -0.00126 -0.00176
Ag2 0.00077 -0.00024 -0.00163
Ag3 0.00058 0.00083 -0.00029
Ag4 0.00028 0.00001 0.00032
Ag5 0.00046 0.00042 0.00031
Ag6 0.00013 0.00041 0.00084
Ag7 -0.00177 0.00226 0.00041
Hg1 0.00030 -0.00006 -0.00025
Hg2 -0.00042 -0.00109 0.00177
Hg3 0.00125 -0.00144 0.00027
Hg4 0.00133 -0.00072 -0.00013
Hg5 0.00033 -0.00055 -0.00034
Hg6 -0.00054 -0.00004 0.00033
Hg7 -0.00053 -0.00002 -0.00085
Hg8 -0.00110 0.00226 0.00101
Tl1 -0.01414 0.00431 0.00944
Tl2 -0.00755 0.00255 0.00810
Tl3 0.00599 0.00337 -0.00426
Tl4 0.00574 0.00154 0.00525
Tl5 -0.00028 -0.00105 0.00030
Tl6 -0.00225 0.00096 -0.00096
Tl7 -0.00006 -0.00063 0.00003

Na3 moved by -0.00200 -0.00468 -0.01411; energy -275434.987032
O1 0.00040 0.00024 0.00060
O2 -0.00018 0.00144 0.00185
O3 -0.00003 0.00005 0.00193
O4 0.00233 0.00023 0.00131
O5 -0.00055 0.00004 0.00003
O6 0.00047 0.00043 0.00118
O7 0.00073 -0.00102 0.00168
O8 0.00573 0.00790 -0.01284
O9 -0.00045 -0.00192 -0.00467
O10 -0.00061 0.00088 -0.00163
O11 0.00010 0.00081 0.00029
O12 -0.00180 -0.00173 0.00225
O13 -0.00350 -0.01268 -0.02873
O14 0.00014 0.00002 0.00114
O15 -0.00061 0.00094 -0.00116
O16 -0.00434 -0.01360 -0.00520
O17 -0.00107 0.00057 0.00010
O18 -0.00159 -0.00135 0.00195
Na1 0.00064 -0.00071 -0.00022
Na2 0.00074 -0.00012 0.00018
Na3 0.00191 0.02880 0.07501
Na4 0.00004 -0.00019 0.00021
Na5 -0.00032 0.00045 -0.00176
Na6 -0.00048 0.00079 -0.00002
Na7 -0.00096 -0.00229 -0.00167
K1 0.00027 -0.00017 0.00076
K2 0.00016 0.00452 -0.00242
K3 -0.00413 0.00271 -0.00614
K4 -0.00059 -0.00040 -0.00121
K5 -0.00030 0.00077 0.00069
K6 -0.00009 -0.00043 -0.00017
K7 -0.00327 -0.00567 0.00092
Ag1 0.00041 -0.00015 -0.00037
Ag2 0.00040 0.00171 -0.00129
Ag3 0.00021 0.00068 -0.00050
Ag4 0.00038 -0.00010 0.00012
Ag5 0.00117 -0.00090 -0.00044
Ag6 -0.00010 0.00028 -0.00023
Ag7 0.00163 -0.00280 0.00163
Hg1 -0.00003 -0.00005 -0.00034
Hg2 0.00073 0.00110 -0.00214
Hg3 0.00134 -0.00120 -0.00051
Hg4 0.00107 -0.00071 0.00004
Hg5 0.00019 -0.00149 -0.00004
Hg6 -0.00040 0.00039 -0.00004
Hg7 -0.00066 0.00015 -0.00095
Hg8 -0.00063 -0.00009 -0.00191
Tl1 0.01130 -0.00259 -0.00998
Tl2 0.00649 -0.00177 -0.00759
Tl3 -0.00664 0.00024 0.00316
Tl4 -0.00578 0.00131 -0.00318
Tl5 -0.00030 -0.00045 -0.00053
Tl6 0.00013 -0.00137 0.00281
Tl7 0.00024 -0.00152 -0.00195

Na4 moved by 0.01500 0.00000 0.00000; energy -275434.987070
O1 -0.00251 0.00117 0.00144
O2 -0.00066 -0.00052 0.00002
O3 0.00256 -0.00225 0.00168
O4 0.00042 -0.00041 0.00058
O5 -0.00067 -0.00192 -0.00170
O6 0.02127 -0.00712 -0.00045
O7 0.00067 -0.00015 -0.00016
O8 0.00032 -0.00115 0.00038
O9 0.00015 -0.00056 -0.00004
O10 -0.00045 0.00189 -0.00147
O11 0.00023 0.00017 -0.00044
O12 0.01031 -0.00810 0.00090
O13 0.00152 -0.00065 0.00055
O14 -0.00015 -0.00006 0.00073
O15 0.00038 0.00012 0.00047
O16 -0.00090 -0.00100 0.00051
O17 0.00361 0.00172 0.00105
O18 0.00637 0.00374 -0.00276
Na1 0.00008 0.00000 0.00013
Na2 0.00407 0.00667 0.00174
Na3 -0.00003 0.00035 -0.00022
Na4 -0.07395 0.01215 0.01150
Na5 -0.00022 -0.00483 0.00296
Na6 0.00041 0.00023 0.00039
Na7 0.00018 0.00001 -0.00014
K1 0.00051 0.00008 0.00033
K2 0.00039 -0.00022 0.00006
K3 0.00113 0.00008 0.00093
K4 0.00016 -0.00031 -0.00054
K5 -0.00084 0.00043 0.00039
K6 -0.00004 -0.00107 -0.00635
K7 0.00070 0.00016 -0.00089
Ag1 0.00018 -0.00090 -0.00118
Ag2 0.00077 0.00132 -0.00200
Ag3 0.00037 0.00046 -0.00043
Ag4 0.00048 0.00009 0.00034
Ag5 0.00066 -0.00012 0.00026
Ag6 -0.00019 0.00027 0.00007
Ag7 0.00003 -0.00047 0.00091
Hg1 0.00602 -0.00100 0.00219
Hg2 0.01020 -0.00040 -0.01352
Hg3 -0.00103 -0.00026 0.00087
Hg4 0.00122 -0.00024 0.00119
Hg5 0.00020 -0.00071 0.00089
Hg6 -0.00044 -0.00028 -0.00058
Hg7 -0.00064 -0.00003 -0.00080
Hg8 -0.00097 0.00130 -0.00052
Tl1 -0.00130 0.00078 -0.00019
Tl2 0.00023 0.00183 -0.00012
Tl3 -0.00003 0.00168 -0.00038
Tl4 0.00014 0.00149 0.00133
Tl5 0.01313 0.00519 -0.00285
Tl6 -0.00122 -0.00022 0.00080
Tl7 -0.00283 -0.00843 0.00214

Na4 moved by -0.01500 0.00000 0.00000; energy -275434.987067
O1 0.00360 -0.00070 -0.00076
O2 0.00054 0.00041 -0.00003
O3 -0.00288 0.00336 0.00116
O4 0.00013 -0.00112 0.00182
O5 -0.00095 -0.00008 -0.00148
O6 -0.02254 0.00948 0.00067
O7 0.00047 -0.00127 -0.00020
O8 0.00123 0.00244 -0.00143
O9 0.00029 -0.00048 -0.00019
O10 -0.00081 0.00050 -0.00003
O11 -0.00061 0.00086 0.00172
O12 -0.01224 0.00568 0.00068
O13 0.00207 -0.00071 0.00025
O14 0.00027 -0.00005 0.00083
O15 0.00010 -0.00088 -0.00060
O16 0.00012 -0.00129 0.00026
O17 -0.00567 -0.00079 -0.00097
O18 -0.00717 -0.00473 0.00410
Na1 0.00127 -0.00076 -0.00046
Na2 -0.00257 -0.00653 -0.00021
Na3 -0.00052 0.00024 0.00013
Na4 0.07497 -0.01309 -0.01042
Na5 -0.00036 0.00513 -0.00589
Na6 -0.00124 0.00092 0.00022
Na7 -0.00020 0.00017 -0.00016
K1 -0.00008 0.00004 0.00038
K2 -0.00028 0.00015 0.00016
K3 -0.00150 0.00036 -0.00030
K4 -0.00149 0.00055 -0.00003
K5 0.00046 0.00059 -0.00034
K6 -0.00015 0.00048 0.00616
K7 0.00051 0.00013 -0.00035
Ag1 0.00080 -0.00052 -0.00096
Ag2 0.00040 0.00014 -0.00092
Ag3 0.00042 0.00104 -0.00036
Ag4 0.00018 -0.00017 0.00011
Ag5 0.00097 -0.00037 -0.00040
Ag6 0.00022 0.00043 0.00054
Ag7 -0.00018 -0.00009 0.00115
Hg1 -0.00573 0.00091 -0.00274
Hg2 -0.00970 0.00033 0.01291
Hg3 0.00363 -0.00235 -0.00110
Hg4 0.00119 -0.00119 -0.00128
Hg5 0.00033 -0.00132 -0.00127
Hg6 -0.00050 0.00063 0.00086
Hg7 -0.00055 0.00016 -0.00099
Hg8 -0.00076 0.00086 -0.00038
Tl1 -0.00175 0.00100 -0.00017
Tl2 -0.00114 -0.00105 0.00050
Tl3 -0.00056 0.00196 -0.00065
Tl4 -0.00013 0.00138 0.00081
Tl5 -0.01404 -0.00681 0.00268
Tl6 -0.00089 -0.00022 0.00103
Tl7 0.00305 0.00627 -0.00406

Na4 moved by 0.00189 0.01488 0.00000; energy -275434.987188
O1 -0.00109 0.00114 0.00069
O2 -0.00057 -0.00110 -0.00006
O3 -0.00266 -0.00147 0.00194
O4 0.00102 -0.00131 0.00334
O5 -0.00090 -0.00214 -0.00201
O6 -0.00512 0.00739 0.00026
O7 0.00085 -0.00151 -0.00024
O8 0.00013 0.00223 -0.00043
O9 0.00027 -0.00051 0.00012
O10 -0.00052 0.00172 -0.00107
O11 0.00010 0.00048 -0.00037
O12 -0.00826 0.00926 0.00097
O13 0.00179 -0.00085 0.00038
O14 0.00024 -0.00063 0.00096
O15 0.00054 -0.00080 -0.00111
O16 -0.00054 -0.00119 0.00066
O17 -0.00003 0.00594 0.00161
O18 0.00548 0.01173 -0.00698
Na1 0.00079 0.00039 0.00101
Na2 0.00722 0.00606 0.00193
Na3 -0.00027 0.00026 -0.00014
Na4 0.00266 -0.05906 0.00895
Na5 -0.00478 0.00390 -0.00735
Na6 -0.00051 0.00088 0.00036
Na7 -0.00005 0.00031 -0.00028
K1 0.00025 -0.00004 0.00047
K2 0.00014 -0.00011 -0.00001
K3 -0.00048 -0.00015 0.00016
K4 -0.00085 0.00043 0.00002
K5 -0.00032 0.00018 -0.00083
K6 -0.00077 -0.00355 0.00056
K7 0.00066 0.00017 -0.00053
Ag1 0.00034 -0.00083 -0.00126
Ag2 0.00075 0.00203 -0.00254
Ag3 0.00061 0.00158 -0.00057
Ag4 0.00049 0.00019 0.00019
Ag5 0.00080 0.00018 0.00017
Ag6 0.00010 0.00078 0.00026
Ag7 0.00006 0.00002 0.00093
Hg1 0.00226 -0.00060 0.00000
Hg2 -0.00003 -0.00583 0.00185
Hg3 0.00165 0.00786 0.00196
Hg4 0.00204 0.00012 0.00266
Hg5 0.00026 -0.00082 0.00054
Hg6 -0.00069 0.00021 0.00050
Hg7 -0.00057 0.00020 -0.00088
Hg8 -0.00100 0.00199 -0.00009
Tl1 -0.00145 0.00101 -0.00020
Tl2 0.00199 0.00206 -0.00228
Tl3 -0.00030 0.00182 -0.00150
Tl4 0.00016 0.00177 0.00125
Tl5 0.00645 -0.00303 -0.00061
Tl6 -0.00133 -0.00056 0.00137
Tl7 -0.00699 0.01182 -0.00474

Na4 moved by -0.00189 -0.01488 0.00000; energy -275434.987199
O1 0.00218 -0.00067 0.00000
O2 0.00045 0.00100 0.00007
O3 0.00227 0.00230 0.00109
O4 -0.00046 -0.00021 -0.00091
O5 -0.00072 0.00014 -0.00118
O6 0.00554 -0.00608 -0.00003
O7 0.00029 0.00009 -0.00012
O8 0.00143 -0.00093 -0.00061
O9 0.00016 -0.00052 -0.00035
O10 -0.00075 0.00067 -0.00042
O11 -0.00048 0.00055 0.00166
O12 0.00622 -0.01134 0.00069
O13 0.00180 -0.00051 0.00042
O14 -0.00012 0.00052 0.00061
O15 -0.00005 0.00006 0.00097
O16 -0.00023 -0.00111 0.00010
O17 -0.00214 -0.00510 -0.00175
O18 -0.00576 -0.01189 0.00749
Na1 0.00056 -0.00115 -0.00132
Na2 -0.00560 -0.00594 -0.00039
Na3 -0.00027 0.00033 0.00005
Na4 -0.00355 0.05817 -0.00719
Na5 0.00432 -0.00357 0.00448
Na6 -0.00032 0.00029 0.00026
Na7 0.00002 -0.00013 -0.00002
K1 0.00018 0.00017 0.00023
K2 -0.00003 0.00005 0.00022
K3 0.00012 0.00057 0.00048
K4 -0.00048 -0.00021 -0.00059
K5 -0.00006 0.00083 0.00088
K6 0.00056 0.00294 -0.00084
K7 0.00055 0.00013 -0.00072
Ag1 0.00064 -0.00058 -0.00088
Ag2 0.00042 -0.00056 -0.00039
Ag3 0.00018 -0.00007 -0.00023
Ag4 0.00017 -0.00027 0.00026
Ag5 0.00084 -0.00067 -0.00031
Ag6 -0.00007 -0.00009 0.00035
Ag7 -0.00021 -0.00058 0.00114
Hg1 -0.00201 0.00050 -0.00059
Hg2 0.00026 0.00584 -0.00208
Hg3 0.00091 -0.01076 -0.00221
Hg4 0.00034 -0.00157 -0.00281
Hg5 0.00026 -0.00122 -0.00094
Hg6 -0.00024 0.00013 -0.00021
Hg7 -0.00062 -0.00007 -0.00091
Hg8 -0.00073 0.00017 -0.00082
Tl1 -0.00160 0.00076 -0.00015
Tl2 -0.00291 -0.00129 0.00266
Tl3 -0.00029 0.00182 0.00045
Tl4 -0.00016 0.00110 0.00089
Tl5 -0.00705 0.00160 0.00038
Tl6 -0.00077 0.00012 0.00046
Tl7 0.00700 -0.01375 0.00269

Na4 moved by 0.00200 0.00468 0.01411; energy -275434.987281
O1 -0.00244 0.00207 0.00100
O2 0.00019 0.00000 0.00074
O3 0.00122 0.00425 0.00465
O4 0.00019 -0.00043 0.00149
O5 -0.00079 -0.00261 -0.00137
O6 0.00050 0.00098 0.00479
O7 0.00061 -0.00055 0.00025
O8 0.00093 0.00119 -0.00118
O9 0.00016 -0.00075 -0.00052
O10 -0.00044 0.00235 -0.00277
O11 0.00035 -0.00005 -0.00118
O12 -0.00560 0.00409 0.00553
O13 0.00181 -0.00081 0.00022
O14 0.00013 -0.00029 0.00099
O15 0.00089 -0.00197 -0.00200
O16 -0.00045 -0.00093 0.00010
O17 0.00167 0.00473 0.00907
O18 -0.00180 -0.00393 0.00779
Na1 0.00078 0.00120 0.00121
Na2 0.00423 0.00409 -0.00090
Na3 -0.00035 0.00021 0.00022
Na4 0.00357 -0.01128 -0.04634
Na5 0.00244 -0.00629 0.00036
Na6 -0.00044 0.00064 0.00000
Na7 -0.00002 0.00014 -0.00017
K1 0.00014 -0.00025 0.00121
K2 0.00016 -0.00051 0.00022
K3 0.00023 -0.00019 0.00041
K4 -0.00077 0.00086 -0.00051
K5 0.00002 -0.00015 0.00206
K6 -0.00697 0.00035 0.00952
K7 0.00073 0.00044 0.00004
Ag1 0.00024 -0.00104 -0.00101
Ag2 0.00064 0.00040 -0.00090
Ag3 0.00035 0.00092 -0.00043
Ag4 0.00063 0.00019 0.00012
Ag5 0.00082 -0.00024 -0.00009
Ag6 -0.00026 0.00071 0.00002
Ag7 0.00010 -0.00028 0.00168
Hg1 0.00580 -0.00183 0.00147
Hg2 -0.00970 0.00080 0.00669
Hg3 0.00201 0.00114 -0.00199
Hg4 0.00228 0.00078 0.00378
Hg5 0.00021 -0.00052 0.00196
Hg6 -0.00056 0.00038 0.00013
Hg7 -0.00070 0.00011 -0.00086
Hg8 -0.00068 0.00115 -0.00073
Tl1 -0.00154 0.00131 -0.00019
Tl2 -0.00114 -0.00056 0.00042
Tl3 -0.00030 0.00170 -0.00052
Tl4 0.00020 0.00166 0.00113
Tl5 0.00166 -0.00113 -0.00397
Tl6 -0.00155 -0.00036 0.00223
Tl7 0.00058 -0.00187 -0.00389

Na4 moved by -0.00200 -0.00468 -0.01411; energy -275434.987277
O1 0.00351 -0.00159 -0.00031
O2 -0.00030 -0.00010 -0.00074
O3 -0.00148 -0.00311 -0.00181
O4 0.00036 -0.00109 0.00089
O5 -0.00083 0.00060 -0.00181
O6 0.00022 0.00028 -0.00454
O7 0.00053 -0.00088 -0.00060
O8 0.00062 0.00011 0.00012
O9 0.00027 -0.00030 0.00029
O10 -0.00083 0.00004 0.00126
O11 -0.00073 0.00109 0.00247
O12 0.00314 -0.00587 -0.00367
O13 0.00178 -0.00056 0.00058
O14 0.00000 0.00019 0.00057
O15 -0.00040 0.00119 0.00186
O16 -0.00033 -0.00137 0.00066
O17 -0.00310 -0.00353 -0.00820
O18 0.00106 0.00295 -0.00637
Na1 0.00058 -0.00195 -0.00152
Na2 -0.00274 -0.00405 0.00237
Na3 -0.00019 0.00037 -0.00031
Na4 -0.00500 0.01055 0.04612
Na5 -0.00295 0.00656 -0.00335
Na6 -0.00039 0.00053 0.00062
Na7 0.00000 0.00004 -0.00013
K1 0.00028 0.00037 -0.00050
K2 -0.00005 0.00044 -0.00001
K3 -0.00060 0.00062 0.00023
K4 -0.00057 -0.00063 -0.00007
K5 -0.00041 0.00119 -0.00205
K6 0.00657 -0.00095 -0.00958
K7 0.00048 -0.00014 -0.00129
Ag1 0.00073 -0.00037 -0.00112
Ag2 0.00053 0.00108 -0.00203
Ag3 0.00045 0.00058 -0.00036
Ag4 0.00002 -0.00027 0.00033
Ag5 0.00081 -0.00024 -0.00004
Ag6 0.00029 -0.00002 0.00059
Ag7 -0.00025 -0.00027 0.00039
Hg1 -0.00551 0.00175 -0.00200
Hg2 0.01021 -0.00081 -0.00706
Hg3 0.00059 -0.00377 0.00179
Hg4 0.00006 -0.00232 -0.00401
Hg5 0.00031 -0.00152 -0.00234
Hg6 -0.00037 -0.00003 0.00016
Hg7 -0.00049 0.00002 -0.00093
Hg8 -0.00105 0.00101 -0.00018
Tl1 -0.00152 0.00048 -0.00018
Tl2 0.00023 0.00133 -0.00002
Tl3 -0.00029 0.00194 -0.00051
Tl4 -0.00020 0.00121 0.00101
Tl5 -0.00216 -0.00033 0.00374
Tl6 -0.00055 -0.00007 -0.00039
Tl7 -0.00037 -0.00038 0.00199

Na5 moved by 0.01500 0.00000 0.00000; energy -275434.987084
O1 -0.00172 0.00022 0.00086
O2 0.00017 0.00045 0.00079
O3 0.02655 -0.00309 0.00477
O4 0.00020 -0.00074 0.00158
O5 0.00009 -0.00096 -0.00157
O6 -0.00056 0.00056 -0.00005
O7 0.00573 -0.00024 -0.00028
O8 0.00051 0.00030 -0.00038
O9 0.00010 -0.00079 0.00014
O10 0.00305 0.00068 -0.00187
O11 0.00010 0.00014 0.00026
O12 0.00237 -0.00062 0.00063
O13 0.00164 -0.00046 0.00013
O14 -0.00024 -0.00010 0.00119
O15 0.00014 -0.00021 0.00010
O16 -0.00096 -0.00097 -0.00026
O17 0.00387 0.00178 -0.00007
O18 0.00005 -0.00064 0.00063
Na1 0.00026 -0.00022 -0.00011
Na2 0.00031 0.00040 0.00031
Na3 -0.00018 0.00018 0.00004
Na4 0.00002 -0.00486 0.00485
Na5 -0.07173 -0.00857 -0.01659
Na6 0.00268 -0.00170 -0.00455
Na7 0.00011 0.00004 -0.00024
K1 0.00071 0.00005 0.00073
K2 0.00633 -0.00341 0.00439
K3 -0.00002 0.00020 0.00024
K4 -0.00005 0.00039 -0.00040
K5 -0.00031 0.00065 0.00002
K6 0.00364 -0.00478 -0.00175
K7 0.00068 0.00033 -0.00035
Ag1 -0.00043 -0.00033 -0.00293
Ag2 0.00329 0.00421 -0.00381
Ag3 0.00068 0.00077 -0.00030
Ag4 0.00039 0.00007 0.00013
Ag5 0.00087 0.00014 0.00023
Ag6 -0.00020 0.00055 0.00009
Ag7 0.00002 -0.00046 0.00138
Hg1 0.00914 0.01312 0.00218
Hg2 0.00111 0.00044 -0.00068
Hg3 0.00446 0.00728 0.01143
Hg4 0.00121 -0.00075 0.00013
Hg5 -0.00019 -0.00029 0.00011
Hg6 -0.00064 0.00017 -0.00011
Hg7 -0.00047 -0.00007 -0.00101
Hg8 -0.00104 -0.00006 -0.00146
Tl1 -0.00088 0.00120 -0.00024
Tl2 -0.00090 0.00051 -0.00002
Tl3 0.00051 0.00171 -0.00093
Tl4 -0.00135 0.00041 0.00270
Tl5 0.00229 -0.00145 0.00009
Tl6 -0.00126 -0.00011 0.00083
Tl7 -0.00013 -0.00103 -0.00097

Na5 moved by -0.01500 0.00000 0.00000; energy -275434.987079
O1 0.00280 0.00024 -0.00015
O2 -0.00029 -0.00056 -0.00080
O3 -0.02954 0.00431 -0.00265
O4 0.00035 -0.00078 0.00081
O5 -0.00171 -0.00105 -0.00161
O6 0.00116 0.00074 0.00031
O7 -0.00454 -0.00135 -0.00015
O8 0.00104 0.00101 -0.00067
O9 0.00033 -0.00024 -0.00037
O10 -0.00429 0.00172 0.00047
O11 -0.00048 0.00090 0.00103
O12 -0.00497 -0.00110 0.00120
O13 0.00196 -0.00090 0.00067
O14 0.00036 -0.00001 0.00038
O15 0.00035 -0.00054 -0.00023
O16 0.00019 -0.00132 0.00101
O17 -0.00614 -0.00094 -0.00018
O18 -0.00085 -0.00045 0.00080
Na1 0.00108 -0.00055 -0.00022
Na2 0.00117 -0.00036 0.00120
Na3 -0.00036 0.00040 -0.00013
Na4 -0.00013 0.00433 -0.00391
Na5 0.07376 0.00886 0.01439
Na6 -0.00349 0.00283 0.00509
Na7 -0.00013 0.00014 -0.00006
K1 -0.00029 0.00007 -0.00002
K2 -0.00614 0.00329 -0.00410
K3 -0.00034 0.00022 0.00040
K4 -0.00128 -0.00015 -0.00018
K5 -0.00007 0.00037 0.00003
K6 -0.00392 0.00426 0.00157
K7 0.00052 -0.00004 -0.00089
Ag1 0.00144 -0.00107 0.00078
Ag2 -0.00221 -0.00281 0.00092
Ag3 0.00011 0.00074 -0.00049
Ag4 0.00027 -0.00015 0.00032
Ag5 0.00076 -0.00063 -0.00037
Ag6 0.00024 0.00015 0.00053
Ag7 -0.00017 -0.00009 0.00068
Hg1 -0.00878 -0.01286 -0.00271
Hg2 -0.00079 -0.00045 0.00034
Hg3 -0.00187 -0.01004 -0.01182
Hg4 0.00119 -0.00068 -0.00022
Hg5 0.00072 -0.00177 -0.00051
Hg6 -0.00029 0.00018 0.00040
Hg7 -0.00072 0.00021 -0.00078
Hg8 -0.00068 0.00222 0.00058
Tl1 -0.00218 0.00057 -0.00012
Tl2 0.00001 0.00026 0.00040
Tl3 -0.00110 0.00193 -0.00010
Tl4 0.00134 0.00248 -0.00058
Tl5 -0.00286 -0.00008 -0.00032
Tl6 -0.00084 -0.00034 0.00100
Tl7 0.00032 -0.00112 -0.00095

Na5 moved by 0.00189 0.01488 0.00000; energy -275434.987296
O1 -0.00336 0.00233 0.00057
O2 -0.00043 -0.00212 -0.00083
O3 0.00422 0.00448 0.00190
O4 0.00037 -0.00080 0.00141
O5 -0.00147 -0.00360 -0.00207
O6 0.00060 -0.00042 0.00108
O7 -0.00221 0.00366 0.00138
O8 0.00073 0.00010 -0.00033
O9 0.00027 -0.00097 0.00016
O10 -0.00034 0.00490 -0.00316
O11 0.00014 -0.00034 -0.00033
O12 -0.00088 0.00262 0.00176
O13 0.00364 -0.00164 0.00067
O14 0.00016 0.00042 0.00004
O15 0.00067 -0.00206 -0.00044
O16 -0.00103 -0.00060 0.00059
O17 -0.00444 -0.00053 -0.00231
O18 -0.00037 -0.00159 0.00175
Na1 0.00034 0.00111 0.00026
Na2 0.00084 0.00169 -0.00028
Na3 -0.00043 0.00033 -0.00034
Na4 -0.00505 0.00351 -0.00653
Na5 -0.01848 -0.04224 -0.00657
Na6 -0.00197 -0.00049 0.00174
Na7 -0.00008 0.00005 0.00009
K1 0.00043 -0.00045 0.00115
K2 -0.00227 -0.00159 -0.00122
K3 -0.00018 0.00040 0.00015
K4 -0.00032 0.00132 -0.00059
K5 -0.00016 0.00072 -0.00021
K6 -0.00416 0.00166 0.00132
K7 0.00071 0.00095 -0.00039
Ag1 0.00066 -0.00136 -0.00359
Ag2 0.00308 0.00140 -0.00213
Ag3 0.00085 0.00110 -0.00022
Ag4 0.00026 -0.00028 0.00027
Ag5 0.00073 -0.00007 0.00024
Ag6 0.00013 0.00045 0.00047
Ag7 0.00027 -0.00068 0.00155
Hg1 0.02180 0.01092 0.00429
Hg2 0.00060 0.00118 -0.00139
Hg3 0.00927 0.00168 0.01010
Hg4 0.00116 -0.00068 0.00028
Hg5 0.00035 0.00036 0.00349
Hg6 -0.00040 0.00001 -0.00001
Hg7 -0.00058 0.00000 -0.00109
Hg8 -0.00060 0.00437 0.00107
Tl1 -0.00215 0.00198 -0.00053
Tl2 0.00015 0.00091 0.00034
Tl3 0.00013 0.00192 -0.00096
Tl4 -0.00036 0.00731 -0.00130
Tl5 0.00073 -0.00156 -0.00127
Tl6 -0.00152 0.00027 0.00120
Tl7 -0.00008 -0.00001 -0.00123

Na5 moved by -0.00189 -0.01488 0.00000; energy -275434.987294
O1 0.00441 -0.00184 0.00013
O2 0.00031 0.00201 0.00082
O3 -0.00436 -0.00324 0.00090
O4 0.00018 -0.00072 0.00099
O5 -0.00015 0.00160 -0.00109
O6 -0.00001 0.00173 -0.00083
O7 0.00373 -0.00590 -0.00203
O8 0.00082 0.00122 -0.00073
O9 0.00017 -0.00007 -0.00039
O10 -0.00091 -0.00248 0.00169
O11 -0.00052 0.00138 0.00161
O12 -0.00171 -0.00433 0.00009
O13 -0.00007 0.00028 0.00014
O14 -0.00004 -0.00053 0.00152
O15 -0.00018 0.00131 0.00030
O16 0.00026 -0.00170 0.00018
O17 0.00217 0.00204 0.00206
O18 -0.00043 0.00048 -0.00031
Na1 0.00101 -0.00187 -0.00059
Na2 0.00064 -0.00164 0.00178
Na3 -0.00012 0.00026 0.00025
Na4 0.00481 -0.00406 0.00741
Na5 0.01718 0.04229 0.00383
Na6 0.00112 0.00168 -0.00110
Na7 0.00006 0.00013 -0.00039
K1 0.00000 0.00057 -0.00044
K2 0.00235 0.00156 0.00141
K3 -0.00019 0.00002 0.00049
K4 -0.00100 -0.00108 0.00001
K5 -0.00023 0.00030 0.00026
K6 0.00389 -0.00226 -0.00151
K7 0.00050 -0.00066 -0.00085
Ag1 0.00031 -0.00002 0.00146
Ag2 -0.00196 0.00007 -0.00078
Ag3 -0.00006 0.00041 -0.00057
Ag4 0.00040 0.00020 0.00018
Ag5 0.00091 -0.00042 -0.00038
Ag6 -0.00010 0.00024 0.00014
Ag7 -0.00042 0.00013 0.00050
Hg1 -0.02099 -0.01065 -0.00475
Hg2 -0.00027 -0.00120 0.00105
Hg3 -0.00681 -0.00428 -0.01049
Hg4 0.00124 -0.00075 -0.00037
Hg5 0.00018 -0.00241 -0.00385
Hg6 -0.00053 0.00033 0.00030
Hg7 -0.00062 0.00013 -0.00070
Hg8 -0.00109 -0.00222 -0.00195
Tl1 -0.00090 -0.00021 0.00017
Tl2 -0.00103 -0.00013 0.00004
Tl3 -0.00072 0.00172 -0.00007
Tl4 0.00041 -0.00458 0.00349
Tl5 -0.00129 0.00005 0.00104
Tl6 -0.00059 -0.00071 0.00063
Tl7 0.00026 -0.00214 -0.00069

Na5 moved by 0.00200 0.00468 0.01411; energy -275434.987258
O1 -0.00146 0.00098 0.00100
O2 -0.00026 -0.00062 -0.00033
O3 0.00905 0.00025 0.00588
O4 0.00023 -0.00045 0.00031
O5 -0.00065 -0.00149 -0.00021
O6 -0.00009 0.00066 0.00058
O7 -0.00073 0.00107 0.00365
O8 0.00114 0.00266 -0.00231
O9 0.00041 -0.00051 -0.00012
O10 0.00007 0.00103 -0.00236
O11 0.00056 -0.00081 -0.00053
O12 -0.00249 -0.00167 0.00588
O13 0.00144 -0.00076 0.00074
O14 0.00033 -0.00021 0.00005
O15 0.00043 -0.00094 -0.00043
O16 -0.00085 -0.00077 -0.00018
O17 -0.00179 0.00017 0.00332
O18 -0.00071 0.00055 0.00085
Na1 0.00039 0.00027 -0.00016
Na2 0.00055 0.00026 0.00002
Na3 -0.00035 0.00005 0.00025
Na4 0.00254 -0.00564 0.00202
Na5 -0.02727 -0.01699 -0.04117
Na6 -0.00413 0.00212 0.00275
Na7 -0.00005 0.00014 0.00008
K1 0.00062 0.00004 0.00091
K2 0.00339 -0.00243 -0.00009
K3 -0.00041 0.00005 0.00035
K4 -0.00038 0.00061 -0.00060
K5 0.00001 0.00037 0.00043
K6 -0.00289 0.00147 -0.00064
K7 0.00086 0.00049 -0.00011
Ag1 -0.00214 -0.00529 0.00399
Ag2 0.00088 0.00148 -0.00240
Ag3 0.00093 0.00120 -0.00019
Ag4 0.00027 -0.00009 0.00034
Ag5 0.00082 0.00008 0.00028
Ag6 -0.00010 0.00070 -0.00007
Ag7 0.00066 -0.00059 0.00296
Hg1 0.01097 0.00769 -0.00195
Hg2 -0.00011 -0.00222 0.00230
Hg3 0.01438 0.00939 0.01240
Hg4 0.00127 -0.00073 0.00081
Hg5 -0.00049 0.00397 0.00387
Hg6 -0.00059 0.00053 0.00060
Hg7 -0.00067 0.00039 -0.00077
Hg8 -0.00080 0.00286 0.00026
Tl1 -0.00142 0.00108 -0.00038
Tl2 -0.00042 -0.00062 0.00010
Tl3 -0.00081 0.00143 -0.00031
Tl4 0.00071 0.00148 -0.00156
Tl5 0.00068 -0.00143 -0.00094
Tl6 -0.00181 -0.00022 0.00134
Tl7 0.00027 -0.00106 -0.00050

Na5 moved by -0.00200 -0.00468 -0.01411; energy -275434.987297
O1 0.00254 -0.00050 -0.00030
O2 0.00014 0.00050 0.00031
O3 -0.00948 0.00096 -0.00304
O4 0.00033 -0.00108 0.00209
O5 -0.00098 -0.00051 -0.00296
O6 0.00069 0.00066 -0.00034
O7 0.00197 -0.00272 -0.00407
O8 0.00041 -0.00136 0.00128
O9 0.00002 -0.00053 -0.00011
O10 -0.00113 0.00148 0.00155
O11 -0.00094 0.00183 0.00180
O12 0.00012 0.00018 -0.00500
O13 0.00216 -0.00060 0.00006
O14 -0.00020 0.00010 0.00152
O15 0.00006 0.00019 0.00030
O16 0.00008 -0.00153 0.00095
O17 -0.00045 0.00074 -0.00355
O18 -0.00009 -0.00166 0.00058
Na1 0.00096 -0.00104 -0.00017
Na2 0.00094 -0.00022 0.00149
Na3 -0.00019 0.00054 -0.00034
Na4 -0.00270 0.00513 -0.00102
Na5 0.02672 0.01735 0.03881
Na6 0.00335 -0.00097 -0.00214
Na7 0.00003 0.00004 -0.00038
K1 -0.00019 0.00008 -0.00021
K2 -0.00329 0.00235 0.00026
K3 0.00005 0.00037 0.00029
K4 -0.00095 -0.00038 0.00003
K5 -0.00039 0.00065 -0.00039
K6 0.00265 -0.00207 0.00041
K7 0.00035 -0.00019 -0.00113
Ag1 0.00307 0.00378 -0.00602
Ag2 0.00031 0.00001 -0.00054
Ag3 -0.00014 0.00030 -0.00060
Ag4 0.00039 0.00001 0.00011
Ag5 0.00082 -0.00058 -0.00042
Ag6 0.00013 -0.00002 0.00068
Ag7 -0.00081 0.00004 -0.00090
Hg1 -0.01063 -0.00771 0.00125
Hg2 0.00042 0.00218 -0.00266
Hg3 -0.01223 -0.01235 -0.01296
Hg4 0.00112 -0.00070 -0.00091
Hg5 0.00102 -0.00595 -0.00418
Hg6 -0.00034 -0.00019 -0.00032
Hg7 -0.00052 -0.00026 -0.00102
Hg8 -0.00092 -0.00069 -0.00114
Tl1 -0.00164 0.00070 0.00002
Tl2 -0.00046 0.00140 0.00028
Tl3 0.00021 0.00221 -0.00072
Tl4 -0.00071 0.00142 0.00368
Tl5 -0.00125 -0.00008 0.00073
Tl6 -0.00030 -0.00022 0.00049
Tl7 -0.00009 -0.00110 -0.00142

Na6 moved by 0.01500 0.00000 0.00000; energy -275434.987126
O1 0.00146 -0.00050 -0.00097
O2 -0.00015 -0.00085 -0.00076
O3 -0.00189 0.00211 0.00110
O4 0.00026 -0.00058 0.00148
O5 -0.00190 -0.00133 -0.00123
O6 -0.00211 -0.00434 0.00128
O7 0.01151 0.00593 -0.01299
O8 0.00125 0.00200 -0.00156
O9 0.00025 -0.00075 -0.00025
O10 -0.00070 0.00135 -0.00066
O11 -0.00049 0.00051 0.00088
O12 0.02567 -0.02135 0.00161
O13 0.00247 -0.00087 0.00067
O14 0.00813 -0.00923 -0.01096
O15 0.00028 -0.00038 -0.00006
O16 -0.00010 -0.00118 0.00026
O17 -0.00085 0.00065 0.00030
O18 -0.00160 0.00032 0.00108
Na1 0.00081 -0.00036 -0.00016
Na2 0.00090 0.00003 0.00062
Na3 -0.00049 0.00025 0.00007
Na4 0.00074 -0.00047 0.00040
Na5 0.00281 -0.00178 -0.00521
Na6 -0.06606 0.01452 0.02211
Na7 -0.00043 -0.00005 -0.00014
K1 0.00003 -0.00001 0.00044
K2 -0.00111 -0.00002 0.00158
K3 -0.00052 0.00050 0.00003
K4 -0.00096 0.00050 -0.00030
K5 0.00010 0.00048 0.00004
K6 0.00024 -0.00025 0.00014
K7 0.00052 0.00025 -0.00043
Ag1 0.00066 -0.00086 -0.00108
Ag2 0.00061 0.00060 -0.00133
Ag3 0.00417 -0.00202 -0.00122
Ag4 0.00177 0.00077 -0.00328
Ag5 0.00113 -0.00032 -0.00019
Ag6 0.00021 0.00062 0.00038
Ag7 -0.00008 -0.00002 0.00140
Hg1 -0.00126 0.00005 -0.00073
Hg2 -0.00022 -0.00404 0.00301
Hg3 0.00509 -0.00128 -0.00060
Hg4 0.00146 -0.00072 0.00011
Hg5 0.00030 -0.00120 -0.00023
Hg6 0.00038 0.00161 0.00597
Hg7 -0.00043 0.00008 -0.00135
Hg8 0.00057 0.00915 -0.00040
Tl1 -0.00203 0.00074 -0.00006
Tl2 0.00000 0.00000 0.00008
Tl3 -0.00036 0.00195 -0.00081
Tl4 0.00061 0.00207 -0.00037
Tl5 0.00951 0.00837 0.00308
Tl6 -0.00107 0.00009 0.00072
Tl7 0.00089 -0.00075 -0.00147

Na6 moved by -0.01500 0.00000 0.00000; energy -275434.987131
O1 -0.00038 0.00097 0.00166
O2 0.00003 0.00074 0.00075
O3 0.00165 -0.00094 0.00169
O4 0.00029 -0.00094 0.00092
O5 0.00027 -0.00067 -0.00194
O6 0.00270 0.00567 -0.00103
O7 -0.01062 -0.00776 0.01325
O8 0.00031 -0.00070 0.00052
O9 0.00018 -0.00029 0.00002
O10 -0.00056 0.00104 -0.00083
O11 0.00010 0.00052 0.00040
O12 -0.02980 0.02123 -0.00004
O13 0.00113 -0.00049 0.00013
O14 -0.00804 0.00891 0.01219
O15 0.00021 -0.00037 -0.00008
O16 -0.00068 -0.00112 0.00051
O17 -0.00142 0.00017 -0.00055
O18 0.00080 -0.00142 0.00036
Na1 0.00053 -0.00040 -0.00017
Na2 0.00059 0.00001 0.00089
Na3 -0.00005 0.00033 -0.00016
Na4 -0.00091 -0.00007 0.00056
Na5 -0.00335 0.00212 0.00233
Na6 0.06677 -0.01450 -0.02153
Na7 0.00041 0.00023 -0.00016
K1 0.00039 0.00013 0.00027
K2 0.00120 -0.00004 -0.00140
K3 0.00015 -0.00008 0.00061
K4 -0.00037 -0.00027 -0.00028
K5 -0.00048 0.00054 0.00001
K6 -0.00048 -0.00034 -0.00034
K7 0.00068 0.00005 -0.00082
Ag1 0.00032 -0.00056 -0.00105
Ag2 0.00056 0.00086 -0.00159
Ag3 -0.00333 0.00346 0.00039
Ag4 -0.00112 -0.00086 0.00370
Ag5 0.00050 -0.00017 0.00005
Ag6 -0.00018 0.00007 0.00023
Ag7 -0.00006 -0.00053 0.00066
Hg1 0.00153 -0.00016 0.00013
Hg2 0.00053 0.00402 -0.00332
Hg3 -0.00256 -0.00136 0.00038
Hg4 0.00093 -0.00071 -0.00020
Hg5 0.00022 -0.00084 -0.00016
Hg6 -0.00128 -0.00128 -0.00574
Hg7 -0.00076 0.00004 -0.00044
Hg8 -0.00226 -0.00703 -0.00049
Tl1 -0.00103 0.00103 -0.00030
Tl2 -0.00088 0.00077 0.00031
Tl3 -0.00023 0.00169 -0.00022
Tl4 -0.00060 0.00081 0.00249
Tl5 -0.00983 -0.00958 -0.00323
Tl6 -0.00104 -0.00053 0.00111
Tl7 -0.00071 -0.00141 -0.00045

Na6 moved by 0.00189 0.01488 0.00000; energy -275434.987165
O1 0.00063 -0.00018 -0.00042
O2 -0.00070 -0.00230 -0.00156
O3 -0.00222 0.00308 0.00023
O4 0.00038 -0.00107 0.00130
O5 -0.00202 -0.00169 0.00023
O6 -0.00093 -0.00327 0.00097
O7 0.00935 0.01139 -0.01331
O8 0.00048 -0.00101 0.00025
O9 0.00022 -0.00055 0.00014
O10 -0.00034 0.00158 -0.00126
O11 -0.00025 0.00055 0.00082
O12 -0.01791 0.01473 0.00021
O13 0.00222 -0.00108 0.00112
O14 -0.00827 0.01450 0.01606
O15 0.00024 -0.00094 0.00001
O16 -0.00059 -0.00101 0.00036
O17 -0.00057 -0.00011 -0.00051
O18 -0.00004 -0.00231 0.00055
Na1 0.00068 -0.00003 -0.00009
Na2 0.00103 0.00103 0.00063
Na3 -0.00022 0.00039 -0.00029
Na4 -0.00032 0.00004 0.00046
Na5 -0.00212 -0.00090 0.00026
Na6 0.00604 -0.06332 -0.00073
Na7 -0.00028 0.00069 0.00075
K1 0.00022 -0.00009 0.00069
K2 -0.00016 -0.00162 0.00001
K3 -0.00003 0.00088 0.00004
K4 -0.00092 0.00099 -0.00046
K5 -0.00040 0.00072 -0.00027
K6 0.00006 -0.00005 0.00029
K7 0.00058 0.00027 -0.00084
Ag1 0.00051 -0.00098 -0.00100
Ag2 0.00052 0.00015 -0.00110
Ag3 -0.00202 0.00229 0.00009
Ag4 0.00027 -0.00156 -0.00015
Ag5 0.00081 -0.00034 0.00004
Ag6 0.00041 0.00012 0.00059
Ag7 -0.00010 -0.00035 0.00105
Hg1 -0.00076 0.00037 0.00038
Hg2 -0.00186 0.00683 -0.00491
Hg3 0.00153 -0.00334 -0.00017
Hg4 0.00121 -0.00070 -0.00027
Hg5 0.00026 -0.00108 0.00016
Hg6 0.00143 -0.00148 0.00258
Hg7 -0.00070 0.00021 -0.00092
Hg8 0.00706 0.01656 -0.00323
Tl1 -0.00188 0.00128 -0.00048
Tl2 0.00048 0.00164 0.00105
Tl3 -0.00028 0.00184 -0.00057
Tl4 0.00059 0.00199 -0.00089
Tl5 0.00931 0.00679 0.00271
Tl6 -0.00101 0.00017 0.00075
Tl7 0.00029 0.00029 -0.00136

Na6 moved by -0.00189 -0.01488 0.00000; energy -275434.987147
O1 0.00043 0.00066 0.00112
O2 0.00060 0.00223 0.00157
O3 0.00195 -0.00188 0.00255
O4 0.00017 -0.00045 0.00110
O5 0.00042 -0.00032 -0.00343
O6 0.00154 0.00462 -0.00073
O7 -0.00872 -0.01311 0.01364
O8 0.00107 0.00231 -0.00130
O9 0.00021 -0.00049 -0.00037
O10 -0.00092 0.00081 -0.00024
O11 -0.00013 0.00049 0.00046
O12 0.01456 -0.01614 0.00152
O13 0.00137 -0.00029 -0.00032
O14 0.00876 -0.01473 -0.01511
O15 0.00024 0.00019 -0.00014
O16 -0.00019 -0.00128 0.00041
O17 -0.00170 0.00093 0.00025
O18 -0.00075 0.00120 0.00088
Na1 0.00066 -0.00074 -0.00024
Na2 0.00044 -0.00099 0.00088
Na3 -0.00033 0.00020 0.00020
Na4 0.00015 -0.00058 0.00049
Na5 0.00161 0.00119 -0.00322
Na6 -0.00595 0.06482 0.00126
Na7 0.00026 -0.00052 -0.00107
K1 0.00020 0.00021 0.00002
K2 0.00026 0.00156 0.00017
K3 -0.00032 -0.00046 0.00060
K4 -0.00040 -0.00076 -0.00011
K5 0.00002 0.00030 0.00031
K6 -0.00031 -0.00054 -0.00049
K7 0.00063 0.00003 -0.00040
Ag1 0.00046 -0.00044 -0.00114
Ag2 0.00064 0.00131 -0.00181
Ag3 0.00283 -0.00078 -0.00090
Ag4 0.00036 0.00145 0.00063
Ag5 0.00082 -0.00015 -0.00018
Ag6 -0.00039 0.00058 0.00002
Ag7 -0.00005 -0.00020 0.00101
Hg1 0.00102 -0.00048 -0.00096
Hg2 0.00211 -0.00676 0.00451
Hg3 0.00107 0.00070 -0.00007
Hg4 0.00119 -0.00073 0.00019
Hg5 0.00027 -0.00096 -0.00054
Hg6 -0.00234 0.00185 -0.00225
Hg7 -0.00050 -0.00008 -0.00087
Hg8 -0.00909 -0.01487 0.00249
Tl1 -0.00118 0.00050 0.00012
Tl2 -0.00138 -0.00086 -0.00069
Tl3 -0.00031 0.00180 -0.00047
Tl4 -0.00059 0.00090 0.00302
Tl5 -0.00960 -0.00816 -0.00288
Tl6 -0.00110 -0.00061 0.00108
Tl7 -0.00012 -0.00245 -0.00056

Na6 moved by 0.00200 0.00468 0.01411; energy -275434.987130
O1 -0.00008 -0.00034 0.00044
O2 0.00006 0.00003 0.00065
O3 -0.00053 0.00171 0.00126
O4 0.00023 -0.00105 0.00113
O5 -0.00067 -0.00082 -0.00091
O6 -0.00121 -0.00278 0.00077
O7 -0.00589 -0.00473 0.01408
O8 0.00068 0.00034 -0.00043
O9 0.00021 -0.00010 -0.00051
O10 -0.00011 0.00067 -0.00247
O11 -0.00019 0.00072 0.00058
O12 0.00005 -0.00153 0.00397
O13 0.00162 -0.00010 -0.00008
O14 -0.01444 0.02059 0.02929
O15 0.00016 -0.00002 -0.00079
O16 -0.00022 -0.00147 -0.00069
O17 -0.00053 0.00021 -0.00031
O18 -0.00091 -0.00050 0.00119
Na1 0.00057 -0.00031 0.00003
Na2 0.00066 0.00028 0.00042
Na3 -0.00029 0.00025 0.00024
Na4 0.00000 -0.00016 0.00013
Na5 -0.00513 0.00157 0.00118
Na6 0.01523 -0.02084 -0.06574
Na7 -0.00018 0.00089 0.00022
K1 0.00022 0.00023 0.00118
K2 0.00095 -0.00052 0.00707
K3 -0.00026 0.00029 0.00002
K4 -0.00057 0.00037 -0.00039
K5 -0.00013 0.00048 0.00008
K6 0.00004 -0.00013 0.00022
K7 0.00057 -0.00003 -0.00023
Ag1 0.00044 -0.00065 -0.00088
Ag2 0.00045 0.00065 -0.00120
Ag3 -0.00202 0.00217 -0.00101
Ag4 -0.00242 -0.00133 0.00404
Ag5 0.00103 -0.00009 -0.00041
Ag6 -0.00001 0.00045 0.00005
Ag7 -0.00010 0.00030 0.00181
Hg1 -0.00100 0.00052 0.00022
Hg2 0.00153 -0.00244 -0.00008
Hg3 0.00113 -0.00196 -0.00103
Hg4 0.00119 -0.00086 -0.00016
Hg5 0.00021 -0.00081 0.00058
Hg6 0.00662 0.00092 0.00982
Hg7 -0.00067 0.00035 -0.00071
Hg8 0.00087 0.00246 -0.00507
Tl1 -0.00125 0.00041 0.00010
Tl2 -0.00063 0.00042 -0.00020
Tl3 -0.00037 0.00177 -0.00045
Tl4 -0.00079 0.00072 0.00192
Tl5 0.00625 0.00474 0.00090
Tl6 -0.00107 -0.00071 0.00153
Tl7 0.00067 -0.00022 -0.00136

Na6 moved by -0.00200 -0.00468 -0.01411; energy -275434.987107
O1 0.00113 0.00081 0.00027
O2 -0.00018 -0.00014 -0.00066
O3 0.00030 -0.00053 0.00154
O4 0.00032 -0.00048 0.00126
O5 -0.00096 -0.00119 -0.00225
O6 0.00181 0.00411 -0.00052
O7 0.00669 0.00296 -0.01420
O8 0.00087 0.00097 -0.00063
O9 0.00022 -0.00094 0.00028
O10 -0.00114 0.00172 0.00097
O11 -0.00018 0.00031 0.00069
O12 -0.00243 -0.00033 -0.00210
O13 0.00197 -0.00126 0.00088
O14 0.01587 -0.02212 -0.02951
O15 0.00033 -0.00073 0.00066
O16 -0.00057 -0.00082 0.00144
O17 -0.00173 0.00061 0.00006
O18 0.00011 -0.00060 0.00025
Na1 0.00078 -0.00045 -0.00036
Na2 0.00082 -0.00024 0.00108
Na3 -0.00026 0.00033 -0.00033
Na4 -0.00017 -0.00039 0.00082
Na5 0.00453 -0.00125 -0.00411
Na6 -0.01714 0.02385 0.06811
Na7 0.00017 -0.00072 -0.00052
K1 0.00022 -0.00011 -0.00047
K2 -0.00082 0.00044 -0.00674
K3 -0.00010 0.00013 0.00062
K4 -0.00076 -0.00014 -0.00019
K5 -0.00025 0.00054 -0.00004
K6 -0.00029 -0.00045 -0.00043
K7 0.00064 0.00033 -0.00101
Ag1 0.00053 -0.00077 -0.00125
Ag2 0.00072 0.00081 -0.00172
Ag3 0.00279 -0.00065 0.00021
Ag4 0.00313 0.00124 -0.00364
Ag5 0.00060 -0.00040 0.00028
Ag6 0.00004 0.00024 0.00056
Ag7 -0.00004 -0.00087 0.00024
Hg1 0.00125 -0.00062 -0.00081
Hg2 -0.00120 0.00241 -0.00021
Hg3 0.00148 -0.00068 0.00079
Hg4 0.00121 -0.00057 0.00008
Hg5 0.00031 -0.00122 -0.00096
Hg6 -0.00778 -0.00060 -0.00983
Hg7 -0.00053 -0.00022 -0.00108
Hg8 -0.00258 -0.00021 0.00420
Tl1 -0.00181 0.00137 -0.00046
Tl2 -0.00026 0.00035 0.00058
Tl3 -0.00021 0.00187 -0.00058
Tl4 0.00079 0.00215 0.00019
Tl5 -0.00672 -0.00619 -0.00118
Tl6 -0.00104 0.00028 0.00030
Tl7 -0.00049 -0.00193 -0.00057

Na7 moved by 0.01500 0.00000 0.00000; energy -275434.987230
O1 0.00070 0.00018 0.00025
O2 0.00390 0.00271 -0.00276
O3 -0.00028 0.00076 0.00165
O4 0.01709 -0.01263 -0.00097
O5 -0.00217 -0.00124 -0.00098
O6 0.00065 0.00133 -0.00025
O7 0.00025 0.00003 0.00037
O8 0.00065 -0.00008 -0.00045
O9 0.00072 0.00023 0.00012
O10 -0.00096 0.00184 -0.00105
O11 -0.00034 0.00035 0.00069
O12 -0.00158 -0.00102 0.00132
O13 0.00218 -0.00072 0.00046
O14 0.00402 0.00462 0.00282
O15 0.00033 -0.00015 -0.00018
O16 0.00427 -0.00068 0.00223
O17 -0.00123 0.00040 0.00000
O18 -0.00327 -0.00096 0.00269
Na1 0.00080 -0.00039 -0.00014
Na2 0.00122 0.00022 0.00048
Na3 -0.00047 0.00092 0.00079
Na4 0.00011 -0.00033 0.00046
Na5 -0.00014 0.00007 -0.00150
Na6 -0.00083 0.00036 0.00025
Na7 -0.05303 0.00452 0.00648
K1 -0.00049 0.00025 0.00015
K2 -0.00017 -0.00004 0.00017
K3 -0.00210 -0.00026 0.00030
K4 -0.00109 0.00022 -0.00033
K5 0.00032 0.00042 -0.00001
K6 -0.00010 -0.00028 -0.00008
K7 0.00060 0.00017 -0.00051
Ag1 0.00118 -0.00090 -0.00080
Ag2 0.00073 0.00065 -0.00171
Ag3 0.00569 0.00490 0.00468
Ag4 0.00068 0.00112 -0.00030
Ag5 0.00181 -0.00083 -0.00028
Ag6 0.00059 0.00049 0.00065
Ag7 0.00367 -0.00182 0.00470
Hg1 0.00004 -0.00001 -0.00037
Hg2 0.00035 0.00032 -0.00050
Hg3 0.00157 -0.00132 -0.00018
Hg4 0.00122 -0.00063 0.00004
Hg5 0.00042 -0.00134 -0.00032
Hg6 0.00023 -0.00199 0.00006
Hg7 0.00144 0.00141 -0.00215
Hg8 0.00210 -0.00173 -0.00798
Tl1 -0.00191 0.00076 -0.00010
Tl2 0.00711 0.00623 -0.00053
Tl3 0.00089 -0.00186 -0.01137
Tl4 0.00002 0.00149 0.00042
Tl5 -0.00033 -0.00086 0.00001
Tl6 -0.00115 -0.00042 0.00090
Tl7 0.00411 -0.00446 0.00266

Na7 moved by -0.01500 0.00000 0.00000; energy -275434.987234
O1 0.00037 0.00030 0.00045
O2 -0.00423 -0.00302 0.00305
O3 0.00004 0.00043 0.00114
O4 -0.01532 0.01003 0.00315
O5 0.00055 -0.00076 -0.00219
O6 -0.00004 -0.00001 0.00050
O7 0.00089 -0.00145 -0.00072
O8 0.00089 0.00139 -0.00059
O9 -0.00029 -0.00127 -0.00036
O10 -0.00031 0.00055 -0.00044
O11 -0.00003 0.00068 0.00059
O12 -0.00101 -0.00069 0.00052
O13 0.00141 -0.00065 0.00034
O14 -0.00395 -0.00467 -0.00124
O15 0.00016 -0.00059 0.00004
O16 -0.00504 -0.00163 -0.00153
O17 -0.00105 0.00042 -0.00026
O18 0.00248 -0.00013 -0.00126
Na1 0.00055 -0.00037 -0.00019
Na2 0.00027 -0.00018 0.00103
Na3 -0.00006 -0.00034 -0.00088
Na4 -0.00028 -0.00021 0.00049
Na5 -0.00038 0.00024 -0.00144
Na6 0.00000 0.00080 0.00036
Na7 0.05219 -0.00314 -0.00686
K1 0.00091 -0.00014 0.00059
K2 0.00028 -0.00002 0.00004
K3 0.00174 0.00075 0.00033
K4 -0.00024 0.00002 -0.00025
K5 -0.00070 0.00060 0.00005
K6 -0.00014 -0.00031 -0.00012
K7 0.00061 0.00013 -0.00073
Ag1 -0.00020 -0.00052 -0.00134
Ag2 0.00044 0.00081 -0.00121
Ag3 -0.00480 -0.00327 -0.00536
Ag4 -0.00004 -0.00121 0.00076
Ag5 -0.00019 0.00036 0.00015
Ag6 -0.00055 0.00021 -0.00004
Ag7 -0.00391 0.00129 -0.00276
Hg1 0.00024 -0.00010 -0.00022
Hg2 -0.00003 -0.00033 0.00017
Hg3 0.00102 -0.00132 -0.00005
Hg4 0.00118 -0.00080 -0.00013
Hg5 0.00010 -0.00070 -0.00007
Hg6 -0.00116 0.00236 0.00023
Hg7 -0.00260 -0.00126 0.00034
Hg8 -0.00382 0.00388 0.00714
Tl1 -0.00114 0.00101 -0.00025
Tl2 -0.00814 -0.00560 0.00095
Tl3 -0.00155 0.00545 0.01028
Tl4 -0.00001 0.00138 0.00171
Tl5 -0.00025 -0.00063 -0.00024
Tl6 -0.00096 -0.00002 0.00093
Tl7 -0.00390 0.00225 -0.00458

Na7 moved by 0.00189 0.01488 0.00000; energy -275434.987165
O1 0.00062 0.00011 0.00047
O2 -0.00002 0.00714 -0.00145
O3 -0.00004 0.00052 0.00115
O4 -0.00553 0.00982 0.00224
O5 -0.00101 -0.00074 -0.00162
O6 0.00081 -0.00015 0.00111
O7 0.00073 -0.00013 -0.00041
O8 -0.00037 -0.00025 -0.00047
O9 0.00060 -0.00151 -0.00132
O10 -0.00070 0.00173 -0.00052
O11 -0.00008 0.00004 0.00073
O12 -0.00118 -0.00138 0.00070
O13 0.00180 -0.00074 0.00030
O14 0.00613 0.02438 0.00800
O15 0.00032 -0.00074 0.00038
O16 0.00014 0.00439 0.00015
O17 -0.00108 0.00027 0.00012
O18 -0.00042 -0.00169 0.00128
Na1 0.00067 -0.00028 -0.00030
Na2 0.00092 0.00018 0.00046
Na3 0.00068 0.00145 0.00207
Na4 -0.00014 -0.00005 0.00046
Na5 -0.00029 0.00011 -0.00141
Na6 -0.00060 0.00118 0.00097
Na7 -0.00331 -0.06200 -0.01028
K1 0.00020 0.00099 -0.00277
K2 0.00009 -0.00012 0.00024
K3 -0.00099 0.00980 -0.00086
K4 -0.00079 0.00020 -0.00100
K5 -0.00039 0.00096 0.00030
K6 -0.00015 -0.00030 -0.00023
K7 0.00069 0.00048 -0.00069
Ag1 0.00035 -0.00079 -0.00112
Ag2 0.00058 0.00070 -0.00122
Ag3 0.00620 0.00129 0.00365
Ag4 0.00149 0.00247 -0.00101
Ag5 0.00093 -0.00092 0.00005
Ag6 -0.00010 0.00010 0.00050
Ag7 0.00001 -0.00156 0.00103
Hg1 0.00011 0.00002 -0.00038
Hg2 0.00019 0.00122 -0.00088
Hg3 0.00146 -0.00107 0.00002
Hg4 0.00119 -0.00065 -0.00014
Hg5 0.00018 -0.00122 -0.00061
Hg6 -0.00458 0.00410 -0.00072
Hg7 0.00036 -0.00041 -0.00163
Hg8 -0.00209 -0.00292 -0.00003
Tl1 -0.00157 0.00109 0.00014
Tl2 0.00578 0.00286 0.00065
Tl3 -0.00414 0.00084 0.00618
Tl4 0.00003 0.00139 0.00117
Tl5 0.00002 -0.00011 -0.00021
Tl6 -0.00116 0.00069 0.00074
Tl7 -0.00255 -0.00077 -0.00398

Na7 moved by -0.00189 -0.01488 0.00000; energy -275434.987172
O1 0.00046 0.00037 0.00023
O2 -0.00036 -0.00745 0.00177
O3 -0.00021 0.00067 0.00163
O4 0.00656 -0.01157 0.00010
O5 -0.00061 -0.00126 -0.00156
O6 -0.00024 0.00146 -0.00087
O7 0.00042 -0.00129 0.00005
O8 0.00195 0.00156 -0.00058
O9 -0.00018 0.00046 0.00111
O10 -0.00057 0.00067 -0.00097
O11 -0.00029 0.00099 0.00055
O12 -0.00140 -0.00032 0.00113
O13 0.00179 -0.00062 0.00050
O14 -0.00536 -0.02225 -0.00575
O15 0.00016 -0.00001 -0.00051
O16 -0.00092 -0.00669 0.00060
O17 -0.00120 0.00055 -0.00037
O18 -0.00037 0.00058 0.00016
Na1 0.00068 -0.00048 -0.00004
Na2 0.00057 -0.00014 0.00105
Na3 -0.00124 -0.00088 -0.00220
Na4 -0.00003 -0.00049 0.00049
Na5 -0.00023 0.00020 -0.00153
Na6 -0.00022 0.00000 -0.00034
Na7 0.00242 0.06039 0.00903
K1 0.00022 -0.00087 0.00345
K2 0.00002 0.00006 -0.00003
K3 0.00066 -0.00956 0.00154
K4 -0.00054 0.00004 0.00043
K5 0.00002 0.00006 -0.00026
K6 -0.00010 -0.00029 0.00002
K7 0.00052 -0.00019 -0.00056
Ag1 0.00063 -0.00063 -0.00101
Ag2 0.00059 0.00076 -0.00169
Ag3 -0.00534 0.00022 -0.00439
Ag4 -0.00083 -0.00253 0.00150
Ag5 0.00070 0.00043 -0.00018
Ag6 0.00013 0.00059 0.00011
Ag7 -0.00011 0.00099 0.00105
Hg1 0.00016 -0.00013 -0.00021
Hg2 0.00014 -0.00122 0.00056
Hg3 0.00112 -0.00158 -0.00025
Hg4 0.00120 -0.00078 0.00005
Hg5 0.00034 -0.00083 0.00021
Hg6 0.00356 -0.00368 0.00099
Hg7 -0.00154 0.00053 -0.00016
Hg8 0.00040 0.00504 -0.00095
Tl1 -0.00149 0.00069 -0.00051
Tl2 -0.00674 -0.00208 -0.00025
Tl3 0.00353 0.00289 -0.00717
Tl4 -0.00002 0.00148 0.00096
Tl5 -0.00059 -0.00139 -0.00002
Tl6 -0.00095 -0.00113 0.00108
Tl7 0.00274 -0.00136 0.00203

Na7 moved by 0.00200 0.00468 0.01411; energy -275434.987213
O1 0.00044 0.00042 -0.00040
O2 0.00016 -0.00025 0.00610
O3 -0.00009 0.00065 0.00092
O4 -0.00133 0.00242 0.00593
O5 0.00001 -0.00093 -0.00366
O6 0.00023 0.00089 0.00045
O7 0.00103 -0.00167 -0.00198
O8 0.00010 0.00036 0.00008
O9 0.00055 -0.00237 -0.00090
O10 -0.00105 0.00179 -0.00118
O11 -0.00017 0.00043 0.00073
O12 -0.00130 -0.00105 0.00134
O13 0.00170 -0.00107 -0.00035
O14 0.00382 0.01333 0.00823
O15 0.00021 -0.00073 -0.00017
O16 0.00181 0.00055 0.00662
O17 -0.00119 0.00059 -0.00025
O18 -0.00119 -0.00062 0.00231
Na1 0.00061 -0.00040 -0.00005
Na2 0.00049 -0.00038 0.00091
Na3 0.00085 0.00210 0.00164
Na4 -0.00007 -0.00033 0.00049
Na5 -0.00035 0.00038 -0.00129
Na6 -0.00051 0.00163 0.00059
Na7 0.00051 -0.02899 -0.04878
K1 0.00007 -0.00219 0.00281
K2 0.00034 0.00015 0.00103
K3 -0.00047 0.00217 -0.00205
K4 -0.00043 -0.00040 0.00063
K5 -0.00045 0.00086 -0.00003
K6 -0.00017 -0.00042 0.00006
K7 0.00069 0.00021 -0.00054
Ag1 0.00009 -0.00035 -0.00057
Ag2 0.00062 0.00065 -0.00113
Ag3 0.00660 0.00360 0.00317
Ag4 0.00089 0.00086 -0.00057
Ag5 0.00076 -0.00034 -0.00051
Ag6 -0.00021 0.00055 0.00053
Ag7 0.00600 -0.00238 0.00303
Hg1 0.00031 -0.00018 -0.00019
Hg2 0.00024 0.00020 -0.00052
Hg3 0.00138 -0.00096 0.00009
Hg4 0.00119 -0.00074 -0.00015
Hg5 0.00034 -0.00157 -0.00036
Hg6 -0.00168 0.00091 -0.00083
Hg7 -0.00065 -0.00074 -0.00129
Hg8 -0.00787 0.00312 0.01021
Tl1 -0.00153 0.00114 0.00056
Tl2 0.00071 0.00191 -0.00319
Tl3 -0.01270 0.00869 0.01125
Tl4 0.00011 0.00162 0.00253
Tl5 -0.00023 -0.00072 0.00008
Tl6 -0.00107 0.00057 0.00099
Tl7 0.00180 -0.00295 -0.00237

Na7 moved by -0.00200 -0.00468 -0.01411; energy -275434.987212
O1 0.00063 0.00006 0.00111
O2 -0.00043 0.00005 -0.00596
O3 -0.00015 0.00053 0.00186
O4 0.00185 -0.00389 -0.00351
O5 -0.00162 -0.00106 0.00048
O6 0.00037 0.00042 -0.00019
O7 0.00012 0.00024 0.00161
O8 0.00145 0.00094 -0.00114
O9 -0.00012 0.00135 0.00067
O10 -0.00021 0.00060 -0.00032
O11 -0.00021 0.00060 0.00055
O12 -0.00129 -0.00066 0.00050
O13 0.00189 -0.00030 0.00115
O14 -0.00350 -0.01268 -0.00664
O15 0.00028 -0.00001 0.00003
O16 -0.00290 -0.00306 -0.00722
O17 -0.00108 0.00023 0.00000
O18 0.00039 -0.00048 -0.00087
Na1 0.00074 -0.00036 -0.00028
Na2 0.00100 0.00042 0.00060
Na3 -0.00141 -0.00154 -0.00176
Na4 -0.00010 -0.00021 0.00046
Na5 -0.00018 -0.00006 -0.00165
Na6 -0.00032 -0.00044 0.00002
Na7 -0.00036 0.02865 0.04966
K1 0.00035 0.00233 -0.00212
K2 -0.00024 -0.00020 -0.00083
K3 0.00011 -0.00171 0.00271
K4 -0.00090 0.00062 -0.00119
K5 0.00007 0.00016 0.00008
K6 -0.00008 -0.00017 -0.00027
K7 0.00051 0.00008 -0.00070
Ag1 0.00089 -0.00107 -0.00157
Ag2 0.00055 0.00082 -0.00179
Ag3 -0.00566 -0.00202 -0.00392
Ag4 -0.00025 -0.00096 0.00105
Ag5 0.00088 -0.00014 0.00037
Ag6 0.00024 0.00015 0.00009
Ag7 -0.00623 0.00185 -0.00100
Hg1 -0.00004 0.00007 -0.00040
Hg2 0.00009 -0.00020 0.00018
Hg3 0.00120 -0.00168 -0.00032
Hg4 0.00121 -0.00069 0.00006
Hg5 0.00018 -0.00047 -0.00003
Hg6 0.00076 -0.00059 0.00112
Hg7 -0.00056 0.00087 -0.00050
Hg8 0.00594 -0.00096 -0.01089
Tl1 -0.00152 0.00064 -0.00093
Tl2 -0.00156 -0.00112 0.00360
Tl3 0.01236 -0.00517 -0.01251
Tl4 -0.00011 0.00124 -0.00038
Tl5 -0.00034 -0.00078 -0.00031
Tl6 -0.00104 -0.00102 0.00084
Tl7 -0.00163 0.00078 0.00041

K1 moved by 0.01500 0.00000 0.00000; energy -275434.987460
O1 0.00180 0.00003 0.00479
O2 -0.00009 0.00012 -0.00006
O3 -0.00037 0.00119 0.00228
O4 0.00036 -0.00065 0.00068
O5 -0.00103 -0.00090 -0.00191
O6 0.00046 0.00065 0.00044
O7 0.00023 -0.00119 -0.00072
O8 0.00087 0.00098 -0.00034
O9 0.00050 -0.00072 0.00009
O10 -0.00571 0.00039 -0.00074
O11 -0.00104 0.00126 0.00111
O12 -0.00153 -0.00074 0.00108
O13 0.00225 -0.00084 0.00025
O14 0.00073 -0.00019 0.00059
O15 0.00008 -0.00181 -0.00009
O16 0.00334 0.00615 -0.00185
O17 -0.00222 0.00060 -0.00023
O18 -0.00048 -0.00030 0.00056
Na1 0.00106 -0.00046 -0.00008
Na2 0.00085 -0.00024 0.00096
Na3 -0.00046 0.00060 -0.00018
Na4 0.00021 -0.00027 0.00036
Na5 0.00024 0.00031 -0.00116
Na6 -0.00060 0.00062 0.00032
Na7 -0.00071 0.00017 -0.00023
K1 -0.02243 -0.00932 -0.00127
K2 0.00018 0.00406 0.00337
K3 -0.00027 0.00024 0.00039
K4 -0.00104 0.00011 -0.00029
K5 0.00004 0.00031 -0.00002
K6 0.00307 0.00157 -0.00463
K7 0.00036 -0.00130 -0.00069
Ag1 0.00138 0.00030 -0.00138
Ag2 0.00079 0.00058 -0.00156
Ag3 0.00044 0.00076 -0.00026
Ag4 0.00113 0.00282 0.00458
Ag5 0.00142 -0.00029 0.00013
Ag6 0.00015 0.00027 0.00030
Ag7 0.00578 0.00361 -0.00252
Hg1 0.00221 -0.00147 0.00273
Hg2 0.00012 -0.00024 -0.00004
Hg3 0.00125 -0.00138 -0.00042
Hg4 0.00160 -0.00056 0.00007
Hg5 0.00258 -0.00353 -0.00117
Hg6 0.00253 -0.00186 -0.00604
Hg7 0.00371 -0.00087 0.00161
Hg8 -0.00086 0.00117 -0.00030
Tl1 -0.00209 0.00141 -0.00034
Tl2 -0.00037 0.00085 -0.00043
Tl3 -0.00044 -0.00367 0.00075
Tl4 0.00002 0.00144 0.00130
Tl5 -0.00072 -0.00078 -0.00020
Tl6 0.00044 0.00209 0.00112
Tl7 0.00027 -0.00109 -0.00069

K1 moved by -0.01500 0.00000 0.00000; energy -275434.987455
O1 -0.00065 0.00043 -0.00397
O2 -0.00003 -0.00022 0.00006
O3 0.00012 0.00000 0.00052
O4 0.00019 -0.00087 0.00173
O5 -0.00058 -0.00110 -0.00126
O6 0.00013 0.00066 -0.00019
O7 0.00091 -0.00023 0.00036
O8 0.00068 0.00032 -0.00070
O9 -0.00007 -0.00034 -0.00032
O10 0.00447 0.00201 -0.00073
O11 0.00067 -0.00024 0.00016
O12 -0.00105 -0.00096 0.00076
O13 0.00134 -0.00052 0.00055
O14 -0.00060 0.00008 0.00097
O15 0.00042 0.00105 -0.00004
O16 -0.00398 -0.00843 0.00261
O17 -0.00007 0.00022 -0.00002
O18 -0.00032 -0.00080 0.00087
Na1 0.00028 -0.00030 -0.00025
Na2 0.00063 0.00028 0.00055
Na3 -0.00008 -0.00002 0.00009
Na4 -0.00038 -0.00027 0.00059
Na5 -0.00076 0.00000 -0.00178
Na6 -0.00023 0.00055 0.00029
Na7 0.00069 0.00001 -0.00008
K1 0.02263 0.00950 0.00150
K2 -0.00003 -0.00413 -0.00317
K3 -0.00009 0.00019 0.00025
K4 -0.00029 0.00012 -0.00028
K5 -0.00042 0.00072 0.00006
K6 -0.00331 -0.00212 0.00434
K7 0.00086 0.00159 -0.00056
Ag1 -0.00042 -0.00173 -0.00075
Ag2 0.00038 0.00088 -0.00136
Ag3 0.00035 0.00075 -0.00053
Ag4 -0.00050 -0.00287 -0.00408
Ag5 0.00022 -0.00020 -0.00025
Ag6 -0.00012 0.00042 0.00031
Ag7 -0.00606 -0.00429 0.00468
Hg1 -0.00192 0.00137 -0.00336
Hg2 0.00020 0.00024 -0.00029
Hg3 0.00133 -0.00126 0.00018
Hg4 0.00080 -0.00087 -0.00015
Hg5 -0.00212 0.00153 0.00079
Hg6 -0.00351 0.00225 0.00648
Hg7 -0.00473 0.00095 -0.00328
Hg8 -0.00087 0.00098 -0.00059
Tl1 -0.00096 0.00037 -0.00002
Tl2 -0.00052 -0.00009 0.00082
Tl3 -0.00017 0.00726 -0.00178
Tl4 -0.00001 0.00142 0.00084
Tl5 0.00014 -0.00072 -0.00002
Tl6 -0.00255 -0.00249 0.00071
Tl7 -0.00009 -0.00106 -0.00124

K1 moved by 0.00189 0.01488 0.00000; energy -275434.987211
O1 0.00129 0.00276 -0.00074
O2 -0.00015 -0.00029 0.00030
O3 -0.00039 0.00147 0.00111
O4 0.00099 -0.00118 0.00337
O5 -0.00091 -0.00177 -0.00192
O6 0.00017 0.00033 0.00090
O7 0.00010 -0.00114 -0.00094
O8 0.00075 0.00023 -0.00101
O9 -0.00036 -0.00471 0.00004
O10 -0.00254 0.00290 -0.00121
O11 -0.00069 0.00116 0.00062
O12 -0.00126 -0.00062 0.00128
O13 0.00222 -0.00241 0.00061
O14 0.00012 0.00121 0.00101
O15 -0.00087 -0.00385 0.00027
O16 0.00805 0.02528 -0.00817
O17 -0.00073 0.00024 -0.00015
O18 -0.00037 -0.00075 0.00087
Na1 0.00082 0.00003 -0.00028
Na2 0.00069 0.00029 0.00052
Na3 0.00006 0.00158 -0.00028
Na4 -0.00003 -0.00038 0.00017
Na5 -0.00021 -0.00033 -0.00128
Na6 -0.00050 0.00045 0.00054
Na7 0.00009 0.00100 -0.00286
K1 -0.01173 -0.05408 0.00724
K2 0.00406 0.00472 0.00624
K3 -0.00012 0.00063 0.00019
K4 -0.00075 0.00095 -0.00135
K5 -0.00035 0.00109 -0.00003
K6 0.00304 -0.00120 -0.00336
K7 -0.00115 0.00383 -0.00028
Ag1 0.00017 -0.00053 -0.00061
Ag2 0.00071 0.00053 -0.00093
Ag3 0.00039 0.00060 -0.00039
Ag4 0.00297 0.00219 0.00654
Ag5 0.00071 -0.00042 -0.00006
Ag6 -0.00011 0.00031 0.00049
Ag7 0.00594 0.00034 -0.00134
Hg1 -0.00231 -0.00001 -0.00094
Hg2 0.00017 0.00011 -0.00003
Hg3 0.00153 -0.00128 -0.00004
Hg4 0.00141 -0.00067 0.00019
Hg5 0.00030 -0.00284 -0.00026
Hg6 -0.00209 0.00063 0.00190
Hg7 -0.00091 -0.00075 -0.00155
Hg8 -0.00092 0.00131 -0.00037
Tl1 -0.00190 0.00283 -0.00038
Tl2 -0.00014 0.00136 -0.00026
Tl3 -0.00666 0.01396 -0.00346
Tl4 0.00008 0.00190 0.00131
Tl5 0.00020 -0.00118 -0.00079
Tl6 0.00107 0.00483 0.00152
Tl7 0.00003 -0.00062 -0.00201

K1 moved by -0.00189 -0.01488 0.00000; energy -275434.987197
O1 -0.00024 -0.00232 0.00145
O2 0.00004 0.00019 -0.00031
O3 0.00015 -0.00030 0.00168
O4 -0.00044 -0.00034 -0.00100
O5 -0.00070 -0.00022 -0.00124
O6 0.00043 0.00100 -0.00065
O7 0.00105 -0.00028 0.00059
O8 0.00080 0.00107 -0.00005
O9 0.00080 0.00369 -0.00028
O10 0.00126 -0.00054 -0.00027
O11 0.00032 -0.00011 0.00066
O12 -0.00133 -0.00109 0.00055
O13 0.00136 0.00105 0.00020
O14 0.00001 -0.00132 0.00056
O15 0.00133 0.00308 -0.00040
O16 -0.00941 -0.02953 0.00971
O17 -0.00157 0.00058 -0.00011
O18 -0.00042 -0.00035 0.00056
Na1 0.00052 -0.00081 -0.00005
Na2 0.00079 -0.00025 0.00100
Na3 -0.00061 -0.00102 0.00019
Na4 -0.00014 -0.00016 0.00079
Na5 -0.00031 0.00065 -0.00166
Na6 -0.00032 0.00072 0.00007
Na7 -0.00011 -0.00083 0.00258
K1 0.01264 0.05653 -0.00755
K2 -0.00402 -0.00482 -0.00615
K3 -0.00024 -0.00021 0.00045
K4 -0.00057 -0.00072 0.00076
K5 -0.00003 -0.00007 0.00008
K6 -0.00330 0.00057 0.00316
K7 0.00232 -0.00350 -0.00096
Ag1 0.00081 -0.00088 -0.00153
Ag2 0.00046 0.00094 -0.00200
Ag3 0.00041 0.00091 -0.00040
Ag4 -0.00225 -0.00225 -0.00594
Ag5 0.00092 -0.00006 -0.00008
Ag6 0.00013 0.00039 0.00012
Ag7 -0.00618 -0.00089 0.00343
Hg1 0.00264 -0.00012 0.00037
Hg2 0.00015 -0.00011 -0.00030
Hg3 0.00105 -0.00137 -0.00020
Hg4 0.00100 -0.00076 -0.00028
Hg5 0.00024 0.00079 -0.00013
Hg6 0.00116 -0.00032 -0.00164
Hg7 -0.00031 0.00089 -0.00026
Hg8 -0.00081 0.00085 -0.00054
Tl1 -0.00115 -0.00105 0.00002
Tl2 -0.00075 -0.00059 0.00064
Tl3 0.00624 -0.01061 0.00252
Tl4 -0.00008 0.00097 0.00082
Tl5 -0.00079 -0.00032 0.00058
Tl6 -0.00310 -0.00516 0.00036
Tl7 0.00015 -0.00154 0.00009

K1 moved by 0.00200 0.00468 0.01411; energy -275434.987227
O1 0.00372 -0.00351 0.02419
O2 -0.00016 0.00028 -0.00061
O3 0.00047 -0.00086 -0.00011
O4 0.00012 -0.00038 0.00205
O5 -0.00103 -0.00057 -0.00220
O6 0.00072 0.00159 -0.00084
O7 0.00005 -0.00152 -0.00120
O8 0.00082 0.00088 -0.00060
O9 0.00017 -0.00100 0.00029
O10 -0.00388 0.00101 0.00188
O11 -0.00057 0.00080 0.00114
O12 -0.00129 -0.00131 -0.00028
O13 0.00181 -0.00115 0.00071
O14 -0.00095 -0.00076 -0.00243
O15 0.00048 0.00023 0.00127
O16 0.00071 0.00287 0.00252
O17 -0.00331 0.00094 -0.00030
O18 -0.00010 -0.00020 0.00012
Na1 0.00079 -0.00084 -0.00046
Na2 0.00092 -0.00055 0.00141
Na3 -0.00025 0.00048 -0.00045
Na4 -0.00006 -0.00019 0.00119
Na5 0.00015 0.00072 -0.00110
Na6 -0.00038 0.00085 0.00109
Na7 -0.00025 -0.00256 0.00246
K1 -0.00690 -0.01144 -0.05211
K2 0.00457 0.00770 0.00437
K3 -0.00013 0.00023 0.00056
K4 -0.00081 -0.00073 0.00024
K5 -0.00021 0.00058 -0.00007
K6 -0.00381 -0.00243 0.00147
K7 0.00020 0.00075 -0.00161
Ag1 0.00076 -0.00042 -0.00133
Ag2 0.00041 0.00090 -0.00179
Ag3 0.00117 0.00019 0.00019
Ag4 0.00582 0.00772 0.00951
Ag5 0.00076 -0.00067 0.00047
Ag6 0.00007 0.00023 0.00061
Ag7 -0.00154 -0.00111 -0.00057
Hg1 0.00633 -0.00188 0.00326
Hg2 0.00002 0.00012 0.00022
Hg3 0.00127 -0.00050 0.00049
Hg4 0.00172 -0.00044 0.00009
Hg5 0.00063 -0.00225 -0.00189
Hg6 -0.00743 0.00357 0.00767
Hg7 0.00250 -0.00101 0.00010
Hg8 -0.00116 0.00125 0.00013
Tl1 -0.00169 0.00115 -0.00036
Tl2 -0.00051 0.00015 0.00058
Tl3 0.00004 0.00150 -0.00265
Tl4 0.00022 0.00158 0.00125
Tl5 -0.00076 -0.00030 0.00260
Tl6 -0.00004 0.00194 -0.00038
Tl7 -0.00019 -0.00164 -0.00075

K1 moved by -0.00200 -0.00468 -0.01411; energy -275434.987210
O1 -0.00290 0.00442 -0.02514
O2 0.00005 -0.00038 0.00061
O3 -0.00073 0.00206 0.00291
O4 0.00043 -0.00114 0.00037
O5 -0.00059 -0.00144 -0.00098
O6 -0.00013 -0.00028 0.00110
O7 0.00111 0.00011 0.00085
O8 0.00073 0.00042 -0.00045
O9 0.00026 -0.00005 -0.00053
O10 0.00262 0.00138 -0.00341
O11 0.00019 0.00023 0.00014
O12 -0.00129 -0.00040 0.00214
O13 0.00177 -0.00021 0.00009
O14 0.00105 0.00063 0.00396
O15 0.00001 -0.00098 -0.00141
O16 -0.00146 -0.00510 -0.00176
O17 0.00106 -0.00013 0.00005
O18 -0.00070 -0.00091 0.00132
Na1 0.00056 0.00008 0.00013
Na2 0.00056 0.00060 0.00009
Na3 -0.00029 0.00011 0.00036
Na4 -0.00011 -0.00035 -0.00024
Na5 -0.00068 -0.00042 -0.00184
Na6 -0.00045 0.00032 -0.00049
Na7 0.00023 0.00270 -0.00275
K1 0.00759 0.01072 0.05416
K2 -0.00455 -0.00791 -0.00420
K3 -0.00023 0.00019 0.00008
K4 -0.00051 0.00097 -0.00082
K5 -0.00017 0.00044 0.00012
K6 0.00360 0.00186 -0.00167
K7 0.00101 -0.00046 0.00036
Ag1 0.00021 -0.00099 -0.00079
Ag2 0.00076 0.00056 -0.00113
Ag3 -0.00036 0.00132 -0.00097
Ag4 -0.00493 -0.00750 -0.00872
Ag5 0.00087 0.00018 -0.00061
Ag6 -0.00004 0.00046 0.00000
Ag7 0.00145 0.00056 0.00260
Hg1 -0.00614 0.00182 -0.00396
Hg2 0.00031 -0.00012 -0.00056
Hg3 0.00132 -0.00215 -0.00073
Hg4 0.00069 -0.00099 -0.00017
Hg5 -0.00009 0.00020 0.00151
Hg6 0.00624 -0.00315 -0.00716
Hg7 -0.00362 0.00110 -0.00189
Hg8 -0.00057 0.00091 -0.00103
Tl1 -0.00136 0.00063 0.00001
Tl2 -0.00038 0.00064 -0.00020
Tl3 -0.00070 0.00223 0.00160
Tl4 -0.00022 0.00129 0.00089
Tl5 0.00019 -0.00119 -0.00287
Tl6 -0.00206 -0.00234 0.00221
Tl7 0.00037 -0.00051 -0.00118

K2 moved by 0.01500 0.00000 0.00000; energy -275434.987301
O1 0.00332 -0.00104 0.00137
O2 -0.00014 -0.00102 -0.00078
O3 -0.00174 0.00018 0.00245
O4 0.00009 -0.00061 -0.00048
O5 -0.00186 -0.00184 -0.00293
O6 -0.00024 -0.00040 0.00020
O7 0.00322 -0.00050 0.00263
O8 0.00093 0.00071 -0.00048
O9 0.00006 0.00018 -0.00041
O10 0.00480 -0.00263 -0.00166
O11 -0.00098 0.00161 0.00132
O12 -0.00172 -0.00061 0.00011
O13 0.00457 -0.00084 0.00050
O14 0.00054 0.00004 0.00062
O15 0.00033 0.00051 -0.00044
O16 0.00172 -0.00098 0.00095
O17 -0.00082 0.00076 -0.00044
O18 -0.00089 -0.00046 0.00076
Na1 0.00107 -0.00048 -0.00006
Na2 0.00093 0.00000 0.00086
Na3 -0.00205 0.00010 0.00014
Na4 0.00025 -0.00023 0.00053
Na5 0.00594 -0.00293 0.00219
Na6 -0.00157 0.00052 0.00145
Na7 -0.00024 0.00015 0.00017
K1 0.00030 0.00413 0.00384
K2 -0.04338 0.00445 -0.00693
K3 -0.00037 0.00026 0.00035
K4 -0.00102 0.00022 -0.00033
K5 0.00008 0.00035 -0.00015
K6 0.00066 0.00022 -0.00010
K7 0.00032 0.00030 -0.00073
Ag1 0.00276 0.00000 -0.00203
Ag2 0.00815 -0.00042 -0.00225
Ag3 0.00035 0.00092 -0.00046
Ag4 0.00026 -0.00010 0.00020
Ag5 0.00102 -0.00037 -0.00016
Ag6 0.00061 0.00002 0.00027
Ag7 -0.00092 -0.00042 -0.00185
Hg1 -0.00235 -0.00221 0.00053
Hg2 0.00004 -0.00011 -0.00008
Hg3 0.00204 -0.00175 -0.00052
Hg4 0.00119 -0.00068 -0.00015
Hg5 0.00130 -0.00272 -0.00111
Hg6 -0.00046 0.00025 0.00026
Hg7 -0.00064 0.00017 -0.00115
Hg8 -0.00002 0.00245 0.00081
Tl1 0.00123 -0.00883 0.00030
Tl2 -0.00006 0.00062 0.00036
Tl3 0.00237 0.00095 0.00265
Tl4 0.01066 0.01313 0.00122
Tl5 0.00050 0.00069 -0.00163
Tl6 -0.00065 -0.00066 0.00098
Tl7 0.00051 -0.00104 -0.00074

K2 moved by -0.01500 0.00000 0.00000; energy -275434.987296
O1 -0.00222 0.00156 -0.00068
O2 0.00003 0.00092 0.00078
O3 0.00149 0.00100 0.00037
O4 0.00045 -0.00092 0.00284
O5 0.00025 -0.00017 -0.00026
O6 0.00083 0.00171 0.00005
O7 -0.00225 -0.00108 -0.00325
O8 0.00062 0.00059 -0.00056
O9 0.00038 -0.00121 0.00018
O10 -0.00643 0.00539 0.00040
O11 0.00061 -0.00059 -0.00004
O12 -0.00087 -0.00110 0.00174
O13 -0.00100 -0.00054 0.00030
O14 -0.00042 -0.00015 0.00095
O15 0.00016 -0.00129 0.00033
O16 -0.00249 -0.00131 -0.00014
O17 -0.00145 0.00005 0.00019
O18 0.00009 -0.00065 0.00067
Na1 0.00028 -0.00029 -0.00027
Na2 0.00056 0.00004 0.00065
Na3 0.00151 0.00052 -0.00027
Na4 -0.00042 -0.00031 0.00043
Na5 -0.00654 0.00331 -0.00521
Na6 0.00075 0.00065 -0.00080
Na7 0.00022 0.00002 -0.00047
K1 0.00009 -0.00399 -0.00313
K2 0.04408 -0.00425 0.00717
K3 0.00001 0.00016 0.00029
K4 -0.00031 0.00002 -0.00024
K5 -0.00046 0.00066 0.00020
K6 -0.00090 -0.00079 -0.00011
K7 0.00089 -0.00001 -0.00052
Ag1 -0.00184 -0.00141 -0.00009
Ag2 -0.00669 0.00182 -0.00072
Ag3 0.00045 0.00059 -0.00033
Ag4 0.00040 0.00002 0.00025
Ag5 0.00061 -0.00012 0.00002
Ag6 -0.00059 0.00068 0.00035
Ag7 0.00080 -0.00014 0.00392
Hg1 0.00268 0.00208 -0.00112
Hg2 0.00028 0.00011 -0.00026
Hg3 0.00055 -0.00091 0.00027
Hg4 0.00120 -0.00075 0.00006
Hg5 -0.00080 0.00067 0.00073
Hg6 -0.00048 0.00009 0.00002
Hg7 -0.00055 -0.00003 -0.00064
Hg8 -0.00173 -0.00028 -0.00172
Tl1 -0.00426 0.01044 -0.00068
Tl2 -0.00083 0.00016 0.00002
Tl3 -0.00295 0.00267 -0.00361
Tl4 -0.01089 -0.01058 0.00093
Tl5 -0.00109 -0.00217 0.00138
Tl6 -0.00146 0.00022 0.00084
Tl7 -0.00033 -0.00111 -0.00118

K2 moved by 0.00189 0.01488 0.00000; energy -275434.987336
O1 0.00077 -0.00010 0.00320
O2 -0.00023 -0.00112 -0.00060
O3 -0.00079 0.00228 0.00147
O4 0.00029 -0.00071 0.00129
O5 -0.00110 -0.00270 -0.00278
O6 -0.00041 -0.00116 0.00075
O7 0.00065 0.00196 0.00122
O8 0.00058 0.00029 0.00019
O9 0.00108 -0.00096 0.00101
O10 -0.00185 0.00578 -0.00086
O11 0.00006 -0.00051 0.00038
O12 -0.00096 -0.00056 0.00164
O13 0.00061 -0.00449 0.00064
O14 0.00008 0.00039 0.00017
O15 0.00039 -0.00278 0.00038
O16 -0.00078 0.00280 -0.00009
O17 0.00118 -0.00030 0.00010
O18 -0.00045 -0.00092 0.00103
Na1 0.00043 0.00066 0.00000
Na2 0.00059 0.00091 0.00019
Na3 -0.00065 0.00332 -0.00576
Na4 -0.00023 -0.00032 0.00003
Na5 -0.00278 -0.00141 -0.00266
Na6 -0.00055 -0.00102 0.00049
Na7 -0.00005 0.00001 0.00011
K1 0.00433 0.00485 0.00710
K2 -0.00101 -0.03895 -0.00175
K3 -0.00024 0.00039 -0.00002
K4 -0.00054 0.00145 -0.00010
K5 -0.00016 0.00061 -0.00022
K6 0.00042 0.00029 -0.00016
K7 0.00089 0.00119 -0.00070
Ag1 0.00018 -0.00228 -0.00135
Ag2 0.00023 -0.00088 -0.00112
Ag3 0.00059 0.00081 -0.00027
Ag4 0.00027 -0.00027 0.00013
Ag5 0.00077 -0.00031 0.00001
Ag6 -0.00005 0.00034 0.00087
Ag7 -0.00010 -0.00108 0.00269
Hg1 -0.00609 0.00794 -0.00349
Hg2 0.00032 0.00056 -0.00063
Hg3 0.00173 -0.00205 -0.00012
Hg4 0.00112 -0.00067 0.00000
Hg5 -0.00045 0.00077 0.00122
Hg6 -0.00041 0.00013 0.00005
Hg7 -0.00063 -0.00002 -0.00096
Hg8 -0.00020 0.00280 0.00135
Tl1 -0.01198 0.01326 -0.00089
Tl2 -0.00012 0.00028 0.00032
Tl3 -0.00071 0.00081 -0.00117
Tl4 0.01520 0.01023 0.00165
Tl5 0.00190 -0.00004 -0.00303
Tl6 -0.00148 0.00084 0.00038
Tl7 0.00034 -0.00031 -0.00130

K2 moved by -0.00189 -0.01488 0.00000; energy -275434.987336
O1 0.00041 0.00090 -0.00254
O2 0.00011 0.00101 0.00060
O3 0.00054 -0.00108 0.00131
O4 0.00026 -0.00082 0.00112
O5 -0.00052 0.00069 -0.00040
O6 0.00100 0.00247 -0.00049
O7 0.00039 -0.00344 -0.00168
O8 0.00098 0.00101 -0.00124
O9 -0.00066 -0.00008 -0.00125
O10 0.00042 -0.00328 -0.00054
O11 -0.00044 0.00156 0.00090
O12 -0.00162 -0.00114 0.00020
O13 0.00295 0.00283 0.00019
O14 0.00004 -0.00049 0.00140
O15 0.00011 0.00201 -0.00051
O16 0.00002 -0.00508 0.00086
O17 -0.00343 0.00112 -0.00036
O18 -0.00034 -0.00019 0.00041
Na1 0.00091 -0.00143 -0.00033
Na2 0.00089 -0.00086 0.00131
Na3 0.00011 -0.00274 0.00573
Na4 0.00005 -0.00022 0.00093
Na5 0.00229 0.00168 -0.00026
Na6 -0.00027 0.00219 0.00016
Na7 0.00003 0.00017 -0.00041
K1 -0.00383 -0.00468 -0.00627
K2 0.00141 0.03892 0.00193
K3 -0.00012 0.00003 0.00066
K4 -0.00079 -0.00122 -0.00048
K5 -0.00023 0.00041 0.00026
K6 -0.00066 -0.00087 -0.00005
K7 0.00032 -0.00090 -0.00054
Ag1 0.00080 0.00087 -0.00078
Ag2 0.00091 0.00235 -0.00179
Ag3 0.00021 0.00069 -0.00053
Ag4 0.00039 0.00019 0.00032
Ag5 0.00086 -0.00018 -0.00014
Ag6 0.00007 0.00035 -0.00026
Ag7 -0.00003 0.00050 -0.00066
Hg1 0.00625 -0.00780 0.00281
Hg2 0.00001 -0.00056 0.00030
Hg3 0.00085 -0.00060 -0.00012
Hg4 0.00128 -0.00076 -0.00009
Hg5 0.00096 -0.00282 -0.00159
Hg6 -0.00053 0.00021 0.00024
Hg7 -0.00056 0.00014 -0.00083
Hg8 -0.00155 -0.00063 -0.00227
Tl1 0.00918 -0.01174 0.00053
Tl2 -0.00076 0.00050 0.00005
Tl3 0.00009 0.00285 0.00011
Tl4 -0.01553 -0.00751 0.00048
Tl5 -0.00245 -0.00145 0.00276
Tl6 -0.00063 -0.00129 0.00145
Tl7 -0.00017 -0.00184 -0.00063

K2 moved by 0.00200 0.00468 0.01411; energy -275434.987344
O1 0.00092 0.00016 0.00333
O2 -0.00052 -0.00130 -0.00145
O3 0.00004 0.00050 0.00167
O4 -0.00020 -0.00035 -0.00097
O5 -0.00118 -0.00128 -0.00115
O6 0.00126 0.00255 -0.00014
O7 -0.00019 -0.00102 0.00458
O8 0.00104 0.00107 -0.00093
O9 -0.00006 0.00059 0.00094
O10 -0.00215 0.00405 0.00178
O11 -0.00009 -0.00022 0.00024
O12 -0.00191 -0.00021 -0.00077
O13 0.00189 -0.00149 0.00381
O14 0.00023 -0.00003 -0.00087
O15 0.00029 -0.00111 0.00026
O16 -0.00075 -0.00027 0.00752
O17 -0.00089 0.00027 0.00024
O18 -0.00018 -0.00022 0.00032
Na1 0.00070 -0.00008 -0.00030
Na2 0.00086 0.00026 0.00076
Na3 -0.00062 -0.00411 0.00247
Na4 -0.00015 -0.00039 0.00050
Na5 0.00353 -0.00237 -0.00164
Na6 0.00082 -0.00017 0.00719
Na7 0.00002 0.00019 0.00085
K1 0.00463 0.00750 0.00483
K2 -0.01089 -0.01276 -0.03455
K3 -0.00020 -0.00003 0.00076
K4 -0.00080 0.00060 -0.00032
K5 -0.00004 0.00035 0.00004
K6 0.00006 -0.00010 -0.00057
K7 0.00056 0.00043 -0.00082
Ag1 0.00009 -0.00193 -0.00127
Ag2 -0.00019 0.00068 -0.00224
Ag3 0.00061 0.00082 -0.00026
Ag4 0.00014 -0.00016 0.00048
Ag5 0.00074 -0.00023 0.00043
Ag6 0.00019 0.00025 0.00051
Ag7 -0.00340 0.00144 0.00614
Hg1 -0.00045 0.00012 -0.00163
Hg2 -0.00004 -0.00041 0.00033
Hg3 0.00193 -0.00132 0.00036
Hg4 0.00124 -0.00063 0.00014
Hg5 -0.00034 0.00082 0.00066
Hg6 -0.00030 0.00015 0.00036
Hg7 -0.00085 0.00034 -0.00071
Hg8 0.00038 0.00412 0.00198
Tl1 -0.00434 0.00403 -0.00305
Tl2 -0.00033 -0.00041 0.00132
Tl3 0.00469 -0.00062 0.00190
Tl4 0.00676 0.00615 -0.00312
Tl5 -0.00125 -0.00246 -0.00047
Tl6 -0.00130 -0.00039 0.00051
Tl7 -0.00001 -0.00138 0.00004

K2 moved by -0.00200 -0.00468 -0.01411; energy -275434.987344
O1 0.00016 0.00036 -0.00264
O2 0.00041 0.00121 0.00145
O3 -0.00028 0.00069 0.00110
O4 0.00075 -0.00118 0.00337
O5 -0.00043 -0.00072 -0.00203
O6 -0.00067 -0.00124 0.00039
O7 0.00094 -0.00068 -0.00542
O8 0.00051 0.00023 -0.00012
O9 0.00049 -0.00162 -0.00116
O10 0.00074 -0.00156 -0.00318
O11 -0.00030 0.00126 0.00104
O12 -0.00067 -0.00151 0.00262
O13 0.00168 0.00010 -0.00303
O14 -0.00011 -0.00008 0.00245
O15 0.00020 0.00035 -0.00038
O16 0.00018 -0.00205 -0.00587
O17 -0.00140 0.00055 -0.00050
O18 -0.00060 -0.00088 0.00111
Na1 0.00064 -0.00069 -0.00004
Na2 0.00062 -0.00023 0.00076
Na3 0.00007 0.00466 -0.00257
Na4 -0.00003 -0.00015 0.00046
Na5 -0.00404 0.00270 -0.00126
Na6 -0.00167 0.00136 -0.00669
Na7 -0.00003 -0.00001 -0.00114
K1 -0.00411 -0.00723 -0.00408
K2 0.01135 0.01270 0.03407
K3 -0.00015 0.00045 -0.00012
K4 -0.00053 -0.00038 -0.00025
K5 -0.00034 0.00067 0.00000
K6 -0.00031 -0.00049 0.00036
K7 0.00064 -0.00014 -0.00043
Ag1 0.00089 0.00052 -0.00087
Ag2 0.00133 0.00078 -0.00067
Ag3 0.00019 0.00069 -0.00053
Ag4 0.00052 0.00009 -0.00003
Ag5 0.00089 -0.00026 -0.00056
Ag6 -0.00016 0.00044 0.00010
Ag7 0.00317 -0.00196 -0.00397
Hg1 0.00077 -0.00028 0.00106
Hg2 0.00037 0.00042 -0.00067
Hg3 0.00064 -0.00133 -0.00059
Hg4 0.00115 -0.00080 -0.00023
Hg5 0.00085 -0.00287 -0.00106
Hg6 -0.00064 0.00019 -0.00007
Hg7 -0.00034 -0.00021 -0.00108
Hg8 -0.00216 -0.00197 -0.00290
Tl1 0.00126 -0.00219 0.00271
Tl2 -0.00056 0.00117 -0.00093
Tl3 -0.00523 0.00423 -0.00289
Tl4 -0.00673 -0.00326 0.00534
Tl5 0.00067 0.00098 0.00025
Tl6 -0.00081 -0.00006 0.00131
Tl7 0.00019 -0.00078 -0.00196

K3 moved by 0.01500 0.00000 0.00000; energy -275434.987256
O1 0.00100 0.00012 -0.00012
O2 0.00060 0.00173 0.00020
O3 -0.00008 0.00066 0.00181
O4 0.01028 0.00822 -0.00089
O5 -0.00147 -0.00091 -0.00126
O6 0.00532 0.00111 0.00282
O7 0.00022 -0.00024 0.00042
O8 0.00369 0.00156 0.00274
O9 0.00292 -0.00032 0.00107
O10 -0.00087 0.00130 -0.00081
O11 -0.00012 0.00081 0.00090
O12 -0.00256 -0.00239 0.00217
O13 0.00215 -0.00068 0.00002
O14 0.00038 -0.00021 0.00074
O15 0.00025 -0.00011 -0.00015
O16 0.00094 -0.00049 -0.00022
O17 -0.00131 0.00045 0.00013
O18 -0.00448 -0.00010 0.00144
Na1 0.00082 -0.00042 -0.00017
Na2 0.00196 -0.00039 -0.00023
Na3 0.00016 -0.00103 0.00455
Na4 0.00123 -0.00074 0.00090
Na5 -0.00010 0.00014 -0.00173
Na6 -0.00075 0.00077 0.00021
Na7 -0.00192 -0.00053 0.00001
K1 0.00012 0.00014 0.00039
K2 -0.00013 -0.00007 0.00012
K3 -0.04926 -0.01580 -0.00836
K4 -0.00143 0.00026 -0.00034
K5 0.00538 -0.00011 -0.00313
K6 0.00000 -0.00033 0.00008
K7 0.00104 0.00049 0.00007
Ag1 0.00082 -0.00085 -0.00085
Ag2 0.00068 0.00073 -0.00173
Ag3 0.00044 0.00129 -0.00031
Ag4 0.00020 0.00006 0.00014
Ag5 0.00117 -0.00058 -0.00029
Ag6 0.00038 0.00044 0.00052
Ag7 -0.00020 -0.00040 0.00126
Hg1 -0.00016 0.00001 -0.00052
Hg2 0.00845 0.00596 -0.00374
Hg3 0.00172 -0.00111 -0.00011
Hg4 0.00155 -0.00098 -0.00002
Hg5 0.00033 -0.00120 -0.00030
Hg6 -0.00040 0.00040 0.00043
Hg7 -0.00045 0.00051 -0.00108
Hg8 -0.00008 -0.00035 -0.00162
Tl1 -0.00198 0.00082 -0.00046
Tl2 0.00863 -0.00488 0.00038
Tl3 -0.00132 0.00408 -0.00450
Tl4 0.00012 0.00150 0.00077
Tl5 -0.00231 -0.00390 0.00220
Tl6 -0.00190 -0.00145 0.00002
Tl7 0.01030 0.00702 0.00644

K3 moved by -0.01500 0.00000 0.00000; energy -275434.987260
O1 0.00006 0.00036 0.00083
O2 -0.00080 -0.00173 -0.00015
O3 -0.00014 0.00052 0.00098
O4 -0.00933 -0.00912 0.00311
O5 -0.00014 -0.00109 -0.00192
O6 -0.00452 0.00020 -0.00226
O7 0.00093 -0.00119 -0.00078
O8 -0.00269 -0.00033 -0.00408
O9 -0.00246 -0.00071 -0.00137
O10 -0.00040 0.00109 -0.00069
O11 -0.00025 0.00023 0.00038
O12 -0.00001 0.00070 -0.00035
O13 0.00143 -0.00068 0.00078
O14 -0.00026 0.00010 0.00083
O15 0.00024 -0.00064 0.00001
O16 -0.00172 -0.00180 0.00099
O17 -0.00096 0.00037 -0.00040
O18 0.00368 -0.00104 -0.00002
Na1 0.00052 -0.00035 -0.00016
Na2 -0.00048 0.00044 0.00176
Na3 -0.00067 0.00161 -0.00466
Na4 -0.00140 0.00019 0.00008
Na5 -0.00042 0.00017 -0.00120
Na6 -0.00008 0.00040 0.00041
Na7 0.00191 0.00065 -0.00031
K1 0.00030 -0.00001 0.00031
K2 0.00024 0.00001 0.00009
K3 0.04914 0.01546 0.00910
K4 0.00010 -0.00003 -0.00025
K5 -0.00570 0.00112 0.00310
K6 -0.00025 -0.00025 -0.00029
K7 0.00016 -0.00020 -0.00132
Ag1 0.00015 -0.00056 -0.00129
Ag2 0.00049 0.00073 -0.00119
Ag3 0.00036 0.00022 -0.00048
Ag4 0.00046 -0.00014 0.00031
Ag5 0.00045 0.00010 0.00016
Ag6 -0.00035 0.00025 0.00009
Ag7 0.00006 -0.00015 0.00079
Hg1 0.00044 -0.00012 -0.00007
Hg2 -0.00838 -0.00614 0.00344
Hg3 0.00086 -0.00154 -0.00011
Hg4 0.00086 -0.00047 -0.00007
Hg5 0.00019 -0.00084 -0.00008
Hg6 -0.00054 -0.00006 -0.00015
Hg7 -0.00074 -0.00038 -0.00071
Hg8 -0.00166 0.00250 0.00072
Tl1 -0.00107 0.00095 0.00011
Tl2 -0.00967 0.00579 -0.00003
Tl3 0.00070 -0.00044 0.00346
Tl4 -0.00012 0.00137 0.00137
Tl5 0.00170 0.00245 -0.00248
Tl6 -0.00023 0.00103 0.00184
Tl7 -0.01001 -0.00900 -0.00819

K3 moved by 0.00189 0.01488 0.00000; energy -275434.987287
O1 0.00002 0.00087 0.00129
O2 0.00265 0.00166 0.00007
O3 0.00140 -0.00034 0.00221
O4 0.01097 0.01405 -0.00237
O5 -0.00052 -0.00107 -0.00208
O6 0.00062 0.00425 -0.00068
O7 0.00070 -0.00162 -0.00047
O8 0.00051 0.00306 -0.00016
O9 0.00073 0.00230 -0.00020
O10 -0.00073 0.00076 -0.00060
O11 0.00042 0.00038 0.00028
O12 -0.00185 -0.00171 0.00152
O13 0.00157 -0.00043 0.00019
O14 -0.00014 -0.00188 0.00129
O15 0.00012 0.00081 -0.00159
O16 0.00032 -0.00294 0.00298
O17 -0.00134 0.00064 -0.00018
O18 -0.00158 0.00160 0.00103
Na1 0.00060 -0.00053 0.00000
Na2 0.00058 -0.00051 0.00099
Na3 -0.00140 -0.00152 -0.00140
Na4 -0.00006 -0.00067 0.00024
Na5 -0.00025 0.00034 -0.00173
Na6 -0.00017 0.00124 0.00013
Na7 -0.00077 0.00985 -0.00125
K1 0.00023 0.00049 0.00024
K2 0.00008 0.00014 -0.00021
K3 -0.02232 -0.04316 0.00699
K4 -0.00056 -0.00011 0.00126
K5 0.00034 -0.00105 -0.00027
K6 -0.00022 -0.00030 -0.00010
K7 0.00094 0.00016 -0.00010
Ag1 0.00067 -0.00068 -0.00110
Ag2 0.00062 0.00096 -0.00205
Ag3 0.00041 0.00133 -0.00030
Ag4 0.00067 0.00161 0.00001
Ag5 0.00075 -0.00001 -0.00004
Ag6 0.00021 0.00079 0.00023
Ag7 -0.00061 0.00037 0.00107
Hg1 0.00057 -0.00011 -0.00025
Hg2 0.00579 0.00171 -0.00178
Hg3 0.00122 -0.00081 -0.00014
Hg4 0.00068 -0.00036 0.00003
Hg5 0.00020 -0.00039 -0.00007
Hg6 -0.00044 0.00022 0.00025
Hg7 -0.00048 0.00057 -0.00074
Hg8 -0.00130 0.00306 0.00087
Tl1 -0.00134 0.00028 -0.00003
Tl2 -0.00415 -0.00146 -0.00156
Tl3 0.00165 0.00330 -0.00653
Tl4 0.00007 0.00149 0.00127
Tl5 -0.00321 0.00240 -0.00761
Tl6 -0.00202 -0.00018 0.00499
Tl7 0.00913 0.00114 0.00622

K3 moved by -0.00189 -0.01488 0.00000; energy -275434.987288
O1 0.00105 -0.00040 -0.00059
O2 -0.00287 -0.00151 0.00005
O3 -0.00163 0.00152 0.00058
O4 -0.00953 -0.01471 0.00443
O5 -0.00110 -0.00093 -0.00109
O6 -0.00006 -0.00293 0.00088
O7 0.00045 0.00020 0.00011
O8 0.00102 -0.00176 -0.00088
O9 -0.00029 -0.00334 -0.00005
O10 -0.00053 0.00163 -0.00089
O11 -0.00080 0.00065 0.00101
O12 -0.00073 0.00000 0.00032
O13 0.00201 -0.00093 0.00061
O14 0.00026 0.00177 0.00027
O15 0.00037 -0.00157 0.00147
O16 -0.00109 0.00064 -0.00217
O17 -0.00094 0.00018 -0.00008
O18 0.00077 -0.00270 0.00041
Na1 0.00074 -0.00023 -0.00033
Na2 0.00091 0.00054 0.00052
Na3 0.00087 0.00208 0.00135
Na4 -0.00012 0.00013 0.00072
Na5 -0.00027 -0.00003 -0.00120
Na6 -0.00066 -0.00008 0.00049
Na7 0.00072 -0.00948 0.00093
K1 0.00020 -0.00037 0.00046
K2 0.00002 -0.00020 0.00042
K3 0.02111 0.04252 -0.00625
K4 -0.00077 0.00034 -0.00184
K5 -0.00075 0.00207 0.00033
K6 -0.00003 -0.00028 -0.00011
K7 0.00027 0.00014 -0.00115
Ag1 0.00030 -0.00074 -0.00104
Ag2 0.00055 0.00051 -0.00087
Ag3 0.00039 0.00018 -0.00049
Ag4 -0.00002 -0.00175 0.00042
Ag5 0.00088 -0.00048 -0.00009
Ag6 -0.00018 -0.00009 0.00038
Ag7 0.00045 -0.00092 0.00099
Hg1 -0.00030 0.00000 -0.00034
Hg2 -0.00556 -0.00170 0.00143
Hg3 0.00136 -0.00184 -0.00009
Hg4 0.00174 -0.00109 -0.00013
Hg5 0.00032 -0.00165 -0.00031
Hg6 -0.00050 0.00012 0.00003
Hg7 -0.00071 -0.00045 -0.00105
Hg8 -0.00045 -0.00091 -0.00177
Tl1 -0.00171 0.00149 -0.00032
Tl2 0.00327 0.00219 0.00194
Tl3 -0.00220 0.00034 0.00543
Tl4 -0.00006 0.00138 0.00087
Tl5 0.00268 -0.00395 0.00753
Tl6 -0.00007 -0.00027 -0.00321
Tl7 -0.00881 -0.00332 -0.00804

K3 moved by 0.00200 0.00468 0.01411; energy -275434.987382
O1 0.00081 0.00033 -0.00054
O2 0.00264 -0.00087 0.00272
O3 -0.00138 0.00205 0.00063
O4 0.00172 0.00087 0.00426
O5 -0.00045 -0.00144 -0.00230
O6 0.00340 0.00133 0.00757
O7 0.00075 -0.00113 -0.00101
O8 0.00092 0.00154 0.00364
O9 0.00246 0.00061 -0.00491
O10 -0.00052 0.00125 -0.00124
O11 0.00078 -0.00031 0.00059
O12 -0.00147 -0.00143 0.00207
O13 0.00097 -0.00077 -0.00090
O14 -0.00011 -0.00083 0.00170
O15 -0.00024 -0.00022 -0.00263
O16 -0.00032 0.00083 -0.00032
O17 -0.00092 0.00042 -0.00043
O18 -0.00205 0.00014 0.00250
Na1 0.00046 -0.00020 0.00028
Na2 -0.00029 0.00023 0.00123
Na3 0.00379 -0.00250 0.00650
Na4 0.00062 -0.00066 0.00052
Na5 -0.00032 0.00006 -0.00149
Na6 -0.00064 0.00058 0.00005
Na7 -0.00044 0.00191 -0.00248
K1 0.00028 0.00007 0.00059
K2 0.00007 -0.00030 0.00055
K3 -0.02001 -0.00738 -0.02990
K4 -0.00028 0.00177 0.00385
K5 -0.00250 0.00012 -0.00028
K6 0.00011 -0.00012 0.00061
K7 0.00130 0.00068 0.00020
Ag1 0.00032 -0.00059 -0.00098
Ag2 0.00045 0.00028 -0.00142
Ag3 0.00033 0.00125 -0.00048
Ag4 0.00059 0.00066 -0.00049
Ag5 0.00078 -0.00024 -0.00039
Ag6 -0.00004 0.00078 0.00058
Ag7 0.00046 -0.00029 0.00109
Hg1 -0.00049 -0.00012 -0.00022
Hg2 0.00260 0.00179 -0.00338
Hg3 0.00135 -0.00169 -0.00038
Hg4 0.00084 -0.00055 -0.00041
Hg5 0.00019 -0.00044 0.00013
Hg6 -0.00040 0.00015 0.00026
Hg7 -0.00050 0.00010 -0.00083
Hg8 -0.00120 0.00273 0.00120
Tl1 -0.00097 0.00046 0.00238
Tl2 -0.00010 -0.00204 -0.00343
Tl3 -0.00316 -0.00252 0.00043
Tl4 0.00030 0.00148 0.00164
Tl5 0.00097 -0.00840 0.00534
Tl6 -0.00243 0.00428 0.00666
Tl7 0.01095 0.00631 0.00103

K3 moved by -0.00200 -0.00468 -0.01411; energy -275434.987373
O1 0.00026 0.00015 0.00125
O2 -0.00285 0.00095 -0.00258
O3 0.00113 -0.00087 0.00215
O4 -0.00121 -0.00245 -0.00186
O5 -0.00116 -0.00056 -0.00087
O6 -0.00236 -0.00008 -0.00669
O7 0.00039 -0.00029 0.00065
O8 0.00042 -0.00027 -0.00478
O9 -0.00201 -0.00167 0.00446
O10 -0.00074 0.00115 -0.00026
O11 -0.00117 0.00135 0.00069
O12 -0.00112 -0.00028 -0.00023
O13 0.00262 -0.00060 0.00172
O14 0.00023 0.00073 -0.00014
O15 0.00072 -0.00054 0.00250
O16 -0.00046 -0.00313 0.00107
O17 -0.00135 0.00040 0.00017
O18 0.00125 -0.00124 -0.00106
Na1 0.00089 -0.00057 -0.00061
Na2 0.00177 -0.00019 0.00027
Na3 -0.00440 0.00316 -0.00667
Na4 -0.00080 0.00012 0.00043
Na5 -0.00021 0.00025 -0.00146
Na6 -0.00019 0.00059 0.00056
Na7 0.00042 -0.00179 0.00217
K1 0.00015 0.00005 0.00011
K2 0.00004 0.00024 -0.00034
K3 0.01930 0.00785 0.03017
K4 -0.00104 -0.00151 -0.00435
K5 0.00211 0.00091 0.00036
K6 -0.00035 -0.00047 -0.00081
K7 -0.00011 -0.00039 -0.00145
Ag1 0.00066 -0.00083 -0.00115
Ag2 0.00071 0.00118 -0.00150
Ag3 0.00047 0.00026 -0.00032
Ag4 0.00007 -0.00076 0.00094
Ag5 0.00085 -0.00025 0.00026
Ag6 0.00007 -0.00008 0.00003
Ag7 -0.00061 -0.00026 0.00097
Hg1 0.00075 0.00001 -0.00037
Hg2 -0.00224 -0.00176 0.00304
Hg3 0.00123 -0.00095 0.00014
Hg4 0.00156 -0.00088 0.00032
Hg5 0.00034 -0.00161 -0.00051
Hg6 -0.00053 0.00019 0.00002
Hg7 -0.00070 0.00003 -0.00096
Hg8 -0.00055 -0.00058 -0.00211
Tl1 -0.00208 0.00132 -0.00275
Tl2 -0.00074 0.00279 0.00381
Tl3 0.00259 0.00620 -0.00143
Tl4 -0.00030 0.00139 0.00050
Tl5 -0.00152 0.00681 -0.00554
Tl6 0.00037 -0.00484 -0.00497
Tl7 -0.01060 -0.00838 -0.00298

K4 moved by 0.01500 0.00000 0.00000; energy -275434.987299
O1 0.00336 0.00019 -0.00011
O2 -0.00032 0.00177 -0.00294
O3 -0.00036 0.00110 0.00174
O4 0.00088 -0.00102 0.00215
O5 -0.00570 0.00323 -0.00150
O6 0.00709 -0.00440 -0.00351
O7 0.00029 0.00025 0.00002
O8 0.00081 0.00061 -0.00023
O9 0.00024 -0.00127 -0.00105
O10 -0.00119 0.00093 0.00031
O11 -0.00112 0.00072 0.00097
O12 -0.00175 -0.00113 0.00042
O13 0.00477 0.00048 0.00149
O14 0.00046 0.00029 0.00047
O15 0.00900 -0.00217 0.00472
O16 -0.00011 -0.00120 0.00047
O17 -0.00333 -0.00005 0.00026
O18 -0.00207 -0.00013 0.00058
Na1 0.00283 -0.00030 -0.00017
Na2 0.00665 0.00064 0.00323
Na3 -0.00061 0.00031 -0.00008
Na4 0.00074 -0.00057 0.00035
Na5 0.00035 0.00042 -0.00134
Na6 -0.00071 0.00036 0.00053
Na7 -0.00044 0.00002 0.00019
K1 -0.00016 0.00002 0.00026
K2 -0.00030 0.00014 -0.00005
K3 -0.00094 0.00041 0.00078
K4 -0.04314 -0.00258 -0.00285
K5 0.00011 0.00049 -0.00012
K6 0.00311 -0.00567 0.00196
K7 0.00058 0.00005 -0.00307
Ag1 0.00085 -0.00085 -0.00116
Ag2 0.00111 0.00088 -0.00130
Ag3 0.00037 0.00135 -0.00048
Ag4 0.00028 -0.00030 0.00023
Ag5 0.00113 -0.00033 -0.00015
Ag6 0.00118 -0.00005 0.00116
Ag7 -0.00025 -0.00035 0.00086
Hg1 0.00603 0.00754 -0.00282
Hg2 0.00019 0.00018 -0.00020
Hg3 0.00125 -0.00156 0.00000
Hg4 0.00122 -0.00076 -0.00005
Hg5 0.00047 -0.00136 -0.00083
Hg6 -0.00043 0.00009 0.00034
Hg7 -0.00063 0.00018 -0.00109
Hg8 0.00172 -0.00678 0.00284
Tl1 -0.00001 0.01031 0.00541
Tl2 0.00096 0.00080 0.00118
Tl3 -0.00045 0.00233 -0.00080
Tl4 0.00067 -0.00096 -0.00078
Tl5 -0.00164 -0.00245 0.00007
Tl6 -0.00009 -0.00013 0.00337
Tl7 0.00703 0.00028 -0.00968

K4 moved by -0.01500 0.00000 0.00000; energy -275434.987322
O1 -0.00230 0.00025 0.00082
O2 0.00013 -0.00186 0.00287
O3 0.00012 0.00009 0.00105
O4 -0.00032 -0.00050 0.00025
O5 0.00411 -0.00528 -0.00168
O6 -0.00632 0.00544 0.00350
O7 0.00085 -0.00168 -0.00037
O8 0.00074 0.00069 -0.00082
O9 0.00019 0.00024 0.00082
O10 -0.00008 0.00146 -0.00180
O11 0.00075 0.00031 0.00031
O12 -0.00083 -0.00058 0.00142
O13 -0.00119 -0.00183 -0.00069
O14 -0.00034 -0.00040 0.00110
O15 -0.00803 0.00143 -0.00430
O16 -0.00067 -0.00109 0.00030
O17 0.00104 0.00090 -0.00053
O18 0.00129 -0.00098 0.00085
Na1 -0.00148 -0.00046 -0.00014
Na2 -0.00527 -0.00062 -0.00178
Na3 0.00007 0.00027 -0.00001
Na4 -0.00091 0.00002 0.00060
Na5 -0.00087 -0.00011 -0.00160
Na6 -0.00012 0.00081 0.00009
Na7 0.00042 0.00015 -0.00048
K1 0.00058 0.00011 0.00044
K2 0.00041 -0.00020 0.00026
K3 0.00059 0.00001 -0.00012
K4 0.04123 0.00313 0.00215
K5 -0.00050 0.00053 0.00017
K6 -0.00336 0.00502 -0.00214
K7 0.00064 0.00025 0.00183
Ag1 0.00013 -0.00057 -0.00098
Ag2 0.00006 0.00058 -0.00162
Ag3 0.00043 0.00017 -0.00031
Ag4 0.00038 0.00023 0.00022
Ag5 0.00050 -0.00016 0.00001
Ag6 -0.00115 0.00075 -0.00056
Ag7 0.00010 -0.00021 0.00121
Hg1 -0.00582 -0.00788 0.00229
Hg2 0.00014 -0.00018 -0.00014
Hg3 0.00133 -0.00109 -0.00024
Hg4 0.00118 -0.00067 -0.00004
Hg5 0.00005 -0.00068 0.00045
Hg6 -0.00051 0.00026 -0.00006
Hg7 -0.00056 -0.00005 -0.00071
Hg8 -0.00345 0.00904 -0.00381
Tl1 -0.00307 -0.00843 -0.00570
Tl2 -0.00185 -0.00003 -0.00081
Tl3 -0.00014 0.00130 -0.00024
Tl4 -0.00065 0.00385 0.00294
Tl5 0.00105 0.00099 -0.00029
Tl6 -0.00201 -0.00031 -0.00155
Tl7 -0.00675 -0.00241 0.00754

K4 moved by 0.00189 0.01488 0.00000; energy -275434.987359
O1 -0.00129 -0.00270 0.00030
O2 0.00046 0.00264 0.00057
O3 0.00095 -0.00182 0.00149
O4 0.00029 -0.00035 0.00057
O5 0.00052 -0.00052 -0.00178
O6 -0.00191 0.00700 0.00234
O7 0.00142 -0.00221 -0.00026
O8 0.00076 0.00094 -0.00089
O9 -0.00014 0.00016 -0.00189
O10 -0.00155 -0.00003 0.00072
O11 -0.00033 0.00089 0.00070
O12 -0.00155 -0.00134 0.00031
O13 0.00234 -0.00030 -0.00040
O14 0.00001 -0.00067 0.00117
O15 0.00100 0.00254 0.00087
O16 -0.00010 -0.00180 0.00040
O17 -0.00295 0.00097 -0.00003
O18 -0.00028 0.00044 0.00022
Na1 0.00089 -0.00140 -0.00037
Na2 0.00202 -0.00165 0.00147
Na3 -0.00035 0.00045 0.00045
Na4 -0.00040 0.00007 0.00118
Na5 0.00008 0.00135 -0.00135
Na6 -0.00007 0.00138 0.00027
Na7 0.00004 0.00014 -0.00068
K1 0.00016 0.00089 -0.00083
K2 0.00011 0.00131 0.00016
K3 -0.00013 0.00000 0.00216
K4 -0.00879 -0.03479 -0.00574
K5 -0.00020 0.00039 0.00028
K6 -0.00466 0.00254 -0.00226
K7 0.00023 -0.00104 -0.00023
Ag1 0.00069 -0.00021 -0.00107
Ag2 0.00086 0.00191 -0.00162
Ag3 0.00013 0.00072 -0.00044
Ag4 0.00040 0.00020 0.00027
Ag5 0.00078 -0.00014 -0.00021
Ag6 -0.00016 0.00038 -0.00011
Ag7 -0.00021 -0.00011 0.00081
Hg1 0.01299 0.00697 -0.00294
Hg2 0.00007 -0.00032 0.00021
Hg3 0.00111 -0.00053 0.00020
Hg4 0.00129 -0.00075 0.00000
Hg5 0.00033 -0.00128 -0.00113
Hg6 -0.00051 0.00022 0.00015
Hg7 -0.00063 0.00009 -0.00085
Hg8 -0.00625 0.00671 -0.00521
Tl1 0.00870 0.00815 0.00888
Tl2 -0.00090 0.00002 0.00004
Tl3 -0.00035 0.00208 -0.00028
Tl4 -0.00279 0.00304 0.00225
Tl5 -0.00213 0.00582 0.00261
Tl6 -0.00069 -0.00108 0.00132
Tl7 0.00067 -0.00537 -0.00181

K4 moved by -0.00189 -0.01488 0.00000; energy -275434.987357
O1 0.00237 0.00293 0.00047
O2 -0.00060 -0.00272 -0.00060
O3 -0.00121 0.00302 0.00129
O4 0.00025 -0.00117 0.00182
O5 -0.00215 -0.00146 -0.00140
O6 0.00269 -0.00584 -0.00229
O7 -0.00025 0.00078 -0.00010
O8 0.00080 0.00036 -0.00016
O9 0.00057 -0.00119 0.00165
O10 0.00029 0.00242 -0.00222
O11 -0.00005 0.00014 0.00059
O12 -0.00103 -0.00037 0.00154
O13 0.00121 -0.00088 0.00136
O14 0.00011 0.00056 0.00041
O15 -0.00056 -0.00328 -0.00102
O16 -0.00067 -0.00049 0.00037
O17 0.00069 -0.00015 -0.00023
O18 -0.00051 -0.00156 0.00122
Na1 0.00045 0.00064 0.00004
Na2 -0.00051 0.00170 0.00005
Na3 -0.00020 0.00013 -0.00054
Na4 0.00024 -0.00061 -0.00023
Na5 -0.00060 -0.00104 -0.00159
Na6 -0.00076 -0.00021 0.00034
Na7 -0.00006 0.00003 0.00038
K1 0.00026 -0.00077 0.00154
K2 0.00000 -0.00137 0.00006
K3 -0.00023 0.00044 -0.00152
K4 0.00753 0.03531 0.00501
K5 -0.00018 0.00063 -0.00023
K6 0.00445 -0.00312 0.00208
K7 0.00099 0.00134 -0.00104
Ag1 0.00028 -0.00121 -0.00107
Ag2 0.00031 -0.00044 -0.00130
Ag3 0.00066 0.00079 -0.00036
Ag4 0.00026 -0.00028 0.00018
Ag5 0.00085 -0.00035 0.00007
Ag6 0.00019 0.00031 0.00072
Ag7 0.00006 -0.00045 0.00126
Hg1 -0.01304 -0.00730 0.00244
Hg2 0.00026 0.00032 -0.00055
Hg3 0.00147 -0.00213 -0.00044
Hg4 0.00111 -0.00068 -0.00009
Hg5 0.00019 -0.00075 0.00075
Hg6 -0.00043 0.00013 0.00013
Hg7 -0.00056 0.00004 -0.00095
Hg8 0.00438 -0.00448 0.00419
Tl1 -0.01154 -0.00627 -0.00903
Tl2 0.00002 0.00075 0.00035
Tl3 -0.00025 0.00156 -0.00075
Tl4 0.00277 -0.00017 -0.00009
Tl5 0.00160 -0.00743 -0.00289
Tl6 -0.00143 0.00064 0.00049
Tl7 -0.00052 0.00320 -0.00008

K4 moved by 0.00200 0.00468 0.01411; energy -275434.987332
O1 0.00092 0.00115 0.00340
O2 -0.00325 0.00409 -0.00130
O3 0.00046 -0.00047 0.00254
O4 0.00053 -0.00016 -0.00069
O5 -0.00042 -0.00100 0.00058
O6 -0.00220 0.00565 0.00632
O7 0.00072 -0.00060 0.00141
O8 0.00070 0.00000 -0.00182
O9 -0.00029 -0.00162 -0.00200
O10 -0.00083 0.00093 -0.00060
O11 -0.00053 0.00124 0.00008
O12 -0.00142 -0.00104 0.00085
O13 0.00330 -0.00332 0.00177
O14 0.00021 0.00042 0.00041
O15 0.00554 -0.00115 0.00592
O16 -0.00014 -0.00141 -0.00024
O17 -0.00151 0.00045 0.00051
O18 0.00038 -0.00112 -0.00015
Na1 0.00110 -0.00067 -0.00048
Na2 0.00405 -0.00020 0.00040
Na3 -0.00037 0.00080 0.00089
Na4 -0.00035 0.00013 0.00040
Na5 -0.00019 0.00029 -0.00163
Na6 -0.00035 0.00065 0.00028
Na7 -0.00008 -0.00057 0.00085
K1 0.00016 -0.00068 0.00083
K2 0.00000 0.00059 0.00001
K3 -0.00028 0.00162 0.00452
K4 -0.01009 -0.01604 -0.03481
K5 -0.00016 0.00076 0.00063
K6 0.00112 -0.00272 -0.00165
K7 -0.00192 0.00019 0.00368
Ag1 0.00062 -0.00054 -0.00092
Ag2 0.00100 0.00177 -0.00140
Ag3 0.00038 0.00033 -0.00047
Ag4 0.00023 -0.00035 0.00031
Ag5 0.00090 -0.00052 0.00012
Ag6 -0.00013 -0.00001 -0.00040
Ag7 -0.00035 -0.00036 0.00121
Hg1 0.00144 0.00105 -0.00225
Hg2 0.00005 0.00027 0.00005
Hg3 0.00142 -0.00100 -0.00024
Hg4 0.00119 -0.00076 0.00020
Hg5 0.00032 -0.00178 -0.00030
Hg6 -0.00041 0.00030 -0.00002
Hg7 -0.00071 0.00017 -0.00092
Hg8 0.00133 -0.00458 -0.00297
Tl1 0.00876 0.01329 0.00538
Tl2 0.00043 0.00070 0.00196
Tl3 -0.00002 0.00237 0.00047
Tl4 -0.00320 0.00320 0.00045
Tl5 -0.00083 0.00458 -0.00048
Tl6 0.00034 -0.00038 0.00492
Tl7 -0.00758 -0.00394 0.00435

K4 moved by -0.00200 -0.00468 -0.01411; energy -275434.987344
O1 0.00015 -0.00072 -0.00269
O2 0.00305 -0.00418 0.00111
O3 -0.00072 0.00165 0.00024
O4 0.00000 -0.00138 0.00308
O5 -0.00123 -0.00097 -0.00376
O6 0.00316 -0.00470 -0.00641
O7 0.00042 -0.00083 -0.00177
O8 0.00086 0.00130 0.00077
O9 0.00072 0.00058 0.00177
O10 -0.00045 0.00146 -0.00088
O11 0.00015 -0.00020 0.00120
O12 -0.00116 -0.00067 0.00098
O13 0.00028 0.00218 -0.00073
O14 -0.00009 -0.00052 0.00116
O15 -0.00452 0.00041 -0.00557
O16 -0.00063 -0.00089 0.00101
O17 -0.00078 0.00037 -0.00076
O18 -0.00117 0.00001 0.00158
Na1 0.00025 -0.00010 0.00014
Na2 -0.00256 0.00025 0.00114
Na3 -0.00018 -0.00020 -0.00098
Na4 0.00018 -0.00067 0.00056
Na5 -0.00032 0.00003 -0.00131
Na6 -0.00049 0.00052 0.00034
Na7 0.00005 0.00076 -0.00116
K1 0.00027 0.00080 -0.00013
K2 0.00011 -0.00065 0.00020
K3 -0.00008 -0.00123 -0.00396
K4 0.00766 0.01613 0.03393
K5 -0.00022 0.00026 -0.00058
K6 -0.00140 0.00215 0.00141
K7 0.00308 0.00010 -0.00488
Ag1 0.00036 -0.00088 -0.00122
Ag2 0.00018 -0.00030 -0.00152
Ag3 0.00042 0.00118 -0.00032
Ag4 0.00043 0.00027 0.00014
Ag5 0.00073 0.00003 -0.00026
Ag6 0.00017 0.00070 0.00102
Ag7 0.00020 -0.00020 0.00084
Hg1 -0.00109 -0.00111 0.00166
Hg2 0.00028 -0.00027 -0.00038
Hg3 0.00116 -0.00165 0.00000
Hg4 0.00120 -0.00067 -0.00029
Hg5 0.00020 -0.00027 -0.00010
Hg6 -0.00053 0.00004 0.00030
Hg7 -0.00048 -0.00004 -0.00088
Hg8 -0.00305 0.00671 0.00212
Tl1 -0.01161 -0.01127 -0.00567
Tl2 -0.00132 0.00009 -0.00158
Tl3 -0.00057 0.00127 -0.00151
Tl4 0.00318 -0.00033 0.00168
Tl5 0.00027 -0.00611 0.00028
Tl6 -0.00241 -0.00007 -0.00308
Tl7 0.00787 0.00181 -0.00629

K5 moved by 0.01500 0.00000 0.00000; energy -275434.987307
O1 0.00029 0.00028 0.00035
O2 -0.00149 -0.00030 -0.00110
O3 0.00017 0.00075 0.00101
O4 0.00477 -0.00126 0.00080
O5 -0.00035 -0.00087 -0.00148
O6 0.00048 0.00065 0.00134
O7 0.00031 -0.00076 0.00044
O8 -0.00208 -0.00013 -0.00337
O9 0.00495 -0.00061 -0.00049
O10 -0.00049 0.00101 -0.00088
O11 0.00232 0.00072 0.00081
O12 -0.00032 0.00037 -0.00008
O13 0.00058 -0.00099 0.00090
O14 -0.00027 -0.00004 0.00100
O15 0.00017 -0.00059 -0.00121
O16 -0.00206 -0.00072 0.00063
O17 -0.00107 0.00037 -0.00045
O18 0.00233 -0.00201 0.00077
Na1 0.00016 -0.00016 0.00012
Na2 0.00067 0.00016 0.00117
Na3 0.00190 0.00068 -0.00036
Na4 -0.00074 -0.00032 0.00081
Na5 -0.00038 0.00021 -0.00126
Na6 -0.00013 0.00034 0.00041
Na7 0.00050 -0.00018 -0.00041
K1 0.00044 -0.00013 0.00036
K2 0.00032 -0.00003 0.00022
K3 0.00533 0.00006 -0.00283
K4 -0.00036 0.00007 -0.00029
K5 -0.04236 0.00455 -0.01059
K6 -0.00022 -0.00016 0.00001
K7 0.00408 -0.00265 -0.00386
Ag1 -0.00011 0.00013 -0.00127
Ag2 0.00031 0.00067 -0.00128
Ag3 0.00041 0.00065 -0.00054
Ag4 0.00038 -0.00017 -0.00016
Ag5 0.00036 0.00027 0.00013
Ag6 -0.00032 0.00040 0.00038
Ag7 0.00025 -0.00031 0.00051
Hg1 0.00035 -0.00009 -0.00019
Hg2 0.00360 -0.00557 0.00588
Hg3 0.00093 -0.00141 -0.00003
Hg4 0.00056 0.00220 -0.00161
Hg5 0.00055 -0.00096 -0.00004
Hg6 -0.00042 -0.00016 0.00005
Hg7 -0.00065 -0.00034 -0.00070
Hg8 -0.00112 0.00123 -0.00037
Tl1 0.00015 0.00038 0.00221
Tl2 0.00895 0.01089 0.00725
Tl3 0.00681 -0.01217 0.00586
Tl4 0.00044 0.00118 0.00024
Tl5 -0.00010 -0.00030 -0.00032
Tl6 0.00362 0.00675 0.00486
Tl7 -0.00242 -0.00156 -0.00334

K5 moved by -0.01500 0.00000 0.00000; energy -275434.987311
O1 0.00079 0.00020 0.00036
O2 0.00138 0.00019 0.00109
O3 -0.00042 0.00044 0.00178
O4 -0.00438 -0.00005 0.00169
O5 -0.00127 -0.00113 -0.00169
O6 0.00010 0.00066 -0.00109
O7 0.00084 -0.00066 -0.00081
O8 0.00386 0.00142 0.00234
O9 -0.00516 -0.00037 -0.00010
O10 -0.00077 0.00137 -0.00061
O11 -0.00271 0.00030 0.00049
O12 -0.00226 -0.00207 0.00190
O13 0.00300 -0.00038 -0.00009
O14 0.00039 -0.00006 0.00056
O15 0.00031 -0.00016 0.00110
O16 0.00127 -0.00157 0.00014
O17 -0.00120 0.00045 0.00019
O18 -0.00306 0.00093 0.00074
Na1 0.00119 -0.00060 -0.00044
Na2 0.00081 -0.00012 0.00034
Na3 -0.00242 -0.00008 0.00026
Na4 0.00056 -0.00022 0.00014
Na5 -0.00014 0.00011 -0.00168
Na6 -0.00070 0.00083 0.00021
Na7 -0.00052 0.00036 0.00011
K1 -0.00002 0.00025 0.00034
K2 -0.00022 -0.00003 -0.00001
K3 -0.00575 0.00037 0.00354
K4 -0.00097 0.00017 -0.00029
K5 0.04239 -0.00405 0.01073
K6 -0.00002 -0.00043 -0.00022
K7 -0.00286 0.00290 0.00257
Ag1 0.00109 -0.00155 -0.00086
Ag2 0.00086 0.00079 -0.00164
Ag3 0.00038 0.00086 -0.00025
Ag4 0.00028 0.00009 0.00062
Ag5 0.00127 -0.00076 -0.00026
Ag6 0.00035 0.00030 0.00023
Ag7 -0.00040 -0.00024 0.00155
Hg1 -0.00009 -0.00001 -0.00041
Hg2 -0.00320 0.00548 -0.00609
Hg3 0.00165 -0.00124 -0.00021
Hg4 0.00188 -0.00360 0.00150
Hg5 -0.00003 -0.00107 -0.00035
Hg6 -0.00052 0.00050 0.00023
Hg7 -0.00055 0.00047 -0.00109
Hg8 -0.00062 0.00093 -0.00053
Tl1 -0.00321 0.00140 -0.00258
Tl2 -0.00970 -0.00990 -0.00671
Tl3 -0.00742 0.01603 -0.00699
Tl4 -0.00044 0.00169 0.00189
Tl5 -0.00048 -0.00119 0.00009
Tl6 -0.00579 -0.00730 -0.00313
Tl7 0.00262 -0.00061 0.00138

K5 moved by 0.00189 0.01488 0.00000; energy -275434.987299
O1 0.00059 0.00018 0.00058
O2 -0.00099 -0.00035 -0.00147
O3 0.00002 0.00035 0.00202
O4 -0.00061 0.00186 0.00211
O5 -0.00058 -0.00050 -0.00174
O6 0.00045 0.00160 0.00011
O7 0.00062 -0.00104 0.00012
O8 0.00099 0.00281 -0.00008
O9 0.00053 0.00246 -0.00004
O10 -0.00069 -0.00065 -0.00099
O11 -0.00143 0.00233 0.00230
O12 -0.00119 -0.00111 0.00111
O13 0.00150 -0.00001 0.00012
O14 0.00040 -0.00073 0.00119
O15 -0.00008 0.00080 -0.00148
O16 0.00135 -0.00148 0.00047
O17 -0.00111 0.00034 -0.00070
O18 -0.00083 0.00110 0.00076
Na1 0.00079 -0.00035 0.00105
Na2 0.00077 -0.00014 0.00114
Na3 0.00001 -0.00020 -0.00018
Na4 -0.00024 -0.00059 -0.00007
Na5 -0.00014 0.00036 -0.00167
Na6 -0.00041 0.00076 0.00023
Na7 -0.00004 0.00051 0.00005
K1 0.00004 0.00064 0.00025
K2 -0.00007 0.00009 -0.00007
K3 -0.00008 -0.00128 0.00007
K4 -0.00065 -0.00001 0.00001
K5 -0.00106 -0.04437 -0.00024
K6 -0.00004 0.00008 0.00006
K7 -0.00209 0.00014 0.00102
Ag1 0.00155 0.00106 -0.00239
Ag2 0.00049 0.00071 -0.00227
Ag3 0.00032 0.00110 -0.00037
Ag4 0.00043 0.00040 -0.00004
Ag5 0.00066 0.00018 0.00018
Ag6 0.00021 0.00065 0.00018
Ag7 -0.00050 0.00013 0.00044
Hg1 0.00000 -0.00003 -0.00025
Hg2 -0.00204 -0.00012 -0.00210
Hg3 0.00094 -0.00101 -0.00085
Hg4 0.00411 0.01109 -0.00676
Hg5 -0.00006 0.00265 0.00100
Hg6 -0.00067 -0.00017 0.00037
Hg7 -0.00059 0.00107 -0.00045
Hg8 -0.00104 0.00155 -0.00014
Tl1 -0.00127 -0.00022 0.00048
Tl2 0.01023 0.00469 0.00552
Tl3 -0.01303 0.01106 -0.00815
Tl4 0.00043 0.00093 0.00052
Tl5 -0.00045 -0.00096 -0.00042
Tl6 0.00563 0.00183 0.00448
Tl7 -0.00113 -0.00021 0.00497

K5 moved by -0.00189 -0.01488 0.00000; energy -275434.987282
O1 0.00049 0.00030 0.00012
O2 0.00087 0.00025 0.00147
O3 -0.00027 0.00084 0.00076
O4 0.00096 -0.00313 0.00043
O5 -0.00103 -0.00150 -0.00143
O6 0.00014 -0.00030 0.00015
O7 0.00052 -0.00038 -0.00049
O8 0.00059 -0.00151 -0.00095
O9 -0.00007 -0.00350 -0.00018
O10 -0.00056 0.00304 -0.00050
O11 0.00105 -0.00178 -0.00128
O12 -0.00140 -0.00060 0.00073
O13 0.00208 -0.00136 0.00068
O14 -0.00028 0.00063 0.00037
O15 0.00057 -0.00156 0.00137
O16 -0.00214 -0.00082 0.00030
O17 -0.00116 0.00048 0.00044
O18 0.00005 -0.00219 0.00070
Na1 0.00055 -0.00041 -0.00139
Na2 0.00071 0.00018 0.00037
Na3 -0.00055 0.00078 0.00009
Na4 0.00007 0.00005 0.00102
Na5 -0.00038 -0.00005 -0.00127
Na6 -0.00042 0.00040 0.00039
Na7 0.00001 -0.00034 -0.00034
K1 0.00039 -0.00052 0.00045
K2 0.00017 -0.00015 0.00027
K3 -0.00025 0.00171 0.00055
K4 -0.00068 0.00024 -0.00059
K5 0.00111 0.04580 0.00024
K6 -0.00021 -0.00067 -0.00026
K7 0.00330 0.00018 -0.00227
Ag1 -0.00057 -0.00242 0.00019
Ag2 0.00068 0.00075 -0.00064
Ag3 0.00047 0.00040 -0.00041
Ag4 0.00024 -0.00048 0.00049
Ag5 0.00097 -0.00067 -0.00031
Ag6 -0.00018 0.00004 0.00043
Ag7 0.00035 -0.00069 0.00162
Hg1 0.00027 -0.00008 -0.00034
Hg2 0.00237 0.00016 0.00176
Hg3 0.00165 -0.00164 0.00063
Hg4 -0.00184 -0.01300 0.00694
Hg5 0.00057 -0.00472 -0.00143
Hg6 -0.00026 0.00051 -0.00009
Hg7 -0.00061 -0.00094 -0.00134
Hg8 -0.00069 0.00060 -0.00076
Tl1 -0.00178 0.00200 -0.00083
Tl2 -0.01094 -0.00389 -0.00502
Tl3 0.01217 -0.00728 0.00697
Tl4 -0.00043 0.00194 0.00162
Tl5 -0.00013 -0.00053 0.00019
Tl6 -0.00785 -0.00227 -0.00273
Tl7 0.00131 -0.00196 -0.00687

K5 moved by 0.00200 0.00468 0.01411; energy -275434.987397
O1 0.00078 0.00016 -0.00003
O2 -0.00095 -0.00134 -0.00171
O3 -0.00024 0.00116 0.00089
O4 0.00006 -0.00025 0.00508
O5 -0.00071 -0.00106 -0.00290
O6 0.00156 0.00106 -0.00226
O7 0.00116 -0.00040 -0.00212
O8 -0.00019 0.00143 0.00173
O9 0.00129 0.00095 0.00231
O10 -0.00021 0.00010 -0.00083
O11 -0.00137 0.00027 0.00397
O12 -0.00104 0.00010 0.00020
O13 0.00186 -0.00051 0.00003
O14 0.00022 -0.00041 0.00103
O15 -0.00040 -0.00039 -0.00102
O16 -0.00124 -0.00096 0.00123
O17 -0.00120 0.00025 -0.00122
O18 -0.00100 -0.00189 0.00446
Na1 0.00099 0.00077 0.00214
Na2 0.00089 0.00023 0.00159
Na3 -0.00017 -0.00002 -0.00070
Na4 0.00015 -0.00124 0.00265
Na5 -0.00024 0.00000 -0.00103
Na6 -0.00037 0.00034 0.00044
Na7 0.00000 0.00047 -0.00025
K1 0.00014 0.00018 0.00025
K2 -0.00012 -0.00020 0.00017
K3 -0.00256 -0.00019 0.00000
K4 -0.00077 0.00033 0.00035
K5 -0.01459 -0.01224 -0.02665
K6 0.00007 -0.00010 0.00038
K7 -0.00274 0.00147 -0.00006
Ag1 0.00036 -0.00121 -0.00107
Ag2 0.00059 0.00029 -0.00152
Ag3 0.00049 0.00125 -0.00039
Ag4 0.00021 0.00007 -0.00001
Ag5 0.00049 0.00021 0.00000
Ag6 0.00030 0.00046 0.00073
Ag7 0.00005 0.00009 0.00016
Hg1 -0.00009 -0.00006 -0.00014
Hg2 0.00405 -0.00411 0.00170
Hg3 0.00107 -0.00155 0.00015
Hg4 0.00092 -0.00203 -0.00180
Hg5 0.00008 0.00200 0.00074
Hg6 -0.00056 -0.00028 0.00040
Hg7 -0.00043 0.00022 -0.00092
Hg8 -0.00119 0.00214 0.00053
Tl1 -0.00052 0.00025 0.00185
Tl2 0.01169 0.00876 0.00267
Tl3 0.00198 -0.00412 -0.00416
Tl4 -0.00113 0.00158 0.00319
Tl5 -0.00063 -0.00166 0.00040
Tl6 0.00607 0.00482 0.00220
Tl7 -0.00289 0.00478 0.00719

K5 moved by -0.00200 -0.00468 -0.01411; energy -275434.987395
O1 0.00029 0.00032 0.00073
O2 0.00084 0.00124 0.00171
O3 -0.00001 0.00003 0.00189
O4 0.00037 -0.00110 -0.00259
O5 -0.00091 -0.00095 -0.00027
O6 -0.00095 0.00025 0.00249
O7 -0.00001 -0.00102 0.00176
O8 0.00178 -0.00012 -0.00274
O9 -0.00110 -0.00198 -0.00266
O10 -0.00105 0.00229 -0.00066
O11 0.00099 0.00037 -0.00290
O12 -0.00155 -0.00181 0.00164
O13 0.00173 -0.00086 0.00077
O14 -0.00010 0.00030 0.00054
O15 0.00090 -0.00036 0.00088
O16 0.00044 -0.00133 -0.00046
O17 -0.00107 0.00057 0.00096
O18 0.00043 0.00092 -0.00246
Na1 0.00035 -0.00156 -0.00252
Na2 0.00060 -0.00020 -0.00007
Na3 -0.00038 0.00060 0.00061
Na4 -0.00032 0.00068 -0.00166
Na5 -0.00028 0.00031 -0.00191
Na6 -0.00046 0.00083 0.00018
Na7 -0.00002 -0.00029 -0.00005
K1 0.00028 -0.00006 0.00046
K2 0.00023 0.00014 0.00004
K3 0.00221 0.00061 0.00061
K4 -0.00056 -0.00010 -0.00092
K5 0.01410 0.01320 0.02621
K6 -0.00032 -0.00049 -0.00058
K7 0.00397 -0.00117 -0.00116
Ag1 0.00060 -0.00020 -0.00107
Ag2 0.00058 0.00118 -0.00139
Ag3 0.00031 0.00026 -0.00040
Ag4 0.00046 -0.00016 0.00046
Ag5 0.00114 -0.00069 -0.00013
Ag6 -0.00028 0.00024 -0.00012
Ag7 -0.00019 -0.00064 0.00190
Hg1 0.00036 -0.00005 -0.00045
Hg2 -0.00368 0.00408 -0.00206
Hg3 0.00151 -0.00110 -0.00038
Hg4 0.00149 0.00066 0.00167
Hg5 0.00042 -0.00406 -0.00115
Hg6 -0.00037 0.00062 -0.00012
Hg7 -0.00077 -0.00009 -0.00087
Hg8 -0.00054 0.00002 -0.00144
Tl1 -0.00255 0.00153 -0.00222
Tl2 -0.01238 -0.00788 -0.00229
Tl3 -0.00249 0.00768 0.00320
Tl4 0.00116 0.00131 -0.00108
Tl5 0.00005 0.00015 -0.00062
Tl6 -0.00828 -0.00531 -0.00035
Tl7 0.00301 -0.00681 -0.00897

K6 moved by 0.01500 0.00000 0.00000; energy -275434.987202
O1 0.01243 0.00137 -0.00057
O2 -0.00050 0.00013 -0.00022
O3 0.00224 -0.00084 0.00055
O4 0.00042 -0.00051 0.00112
O5 -0.00121 -0.00189 -0.00126
O6 0.00344 0.00157 -0.00172
O7 0.00033 -0.00056 -0.00003
O8 0.00062 0.00055 -0.00046
O9 0.00036 -0.00002 -0.00013
O10 -0.00265 0.00253 -0.00240
O11 0.00019 -0.00068 -0.00136
O12 -0.00157 -0.00042 0.00183
O13 0.00146 -0.00016 0.00064
O14 -0.00016 -0.00020 0.00062
O15 0.00251 -0.00319 -0.00030
O16 -0.00075 -0.00190 0.00077
O17 0.00612 0.00206 -0.00419
O18 0.00001 -0.00099 0.00123
Na1 0.00372 0.00627 0.00088
Na2 0.00160 0.00058 0.00010
Na3 -0.00018 0.00027 -0.00009
Na4 -0.00007 -0.00095 -0.00651
Na5 0.00353 -0.00442 -0.00346
Na6 -0.00005 0.00073 0.00038
Na7 0.00001 0.00006 -0.00019
K1 0.00340 0.00283 -0.00492
K2 0.00083 0.00041 0.00005
K3 -0.00005 0.00010 0.00058
K4 0.00258 -0.00486 0.00223
K5 -0.00029 0.00061 0.00021
K6 -0.05648 -0.00302 0.00343
K7 0.00144 -0.00003 -0.00100
Ag1 0.00017 -0.00160 -0.00070
Ag2 0.00037 0.00076 -0.00135
Ag3 0.00034 0.00072 -0.00041
Ag4 0.00041 0.00017 0.00040
Ag5 0.00078 -0.00027 0.00001
Ag6 -0.00019 0.00038 0.00019
Ag7 0.00043 -0.00051 0.00154
Hg1 0.01168 -0.00025 -0.00022
Hg2 0.00035 0.00019 -0.00048
Hg3 0.00126 -0.00164 -0.00042
Hg4 0.00122 -0.00070 0.00031
Hg5 0.00522 -0.00067 0.00622
Hg6 -0.00041 0.00009 -0.00006
Hg7 -0.00061 0.00001 -0.00081
Hg8 -0.00075 0.00097 -0.00062
Tl1 -0.00174 0.00025 -0.00019
Tl2 -0.00026 0.00042 0.00020
Tl3 -0.00068 0.00179 -0.00049
Tl4 0.00054 0.00147 0.00108
Tl5 0.00242 0.00519 0.01022
Tl6 -0.00301 -0.00042 0.00042
Tl7 -0.00088 -0.00178 -0.00064

K6 moved by -0.01500 0.00000 0.00000; energy -275434.987204
O1 -0.01292 -0.00115 0.00117
O2 0.00038 -0.00024 0.00021
O3 -0.00254 0.00214 0.00230
O4 0.00012 -0.00102 0.00128
O5 -0.00040 -0.00012 -0.00191
O6 -0.00290 -0.00026 0.00192
O7 0.00082 -0.00085 -0.00033
O8 0.00093 0.00075 -0.00059
O9 0.00007 -0.00100 -0.00009
O10 0.00137 -0.00012 0.00087
O11 -0.00056 0.00170 0.00262
O12 -0.00102 -0.00128 0.00002
O13 0.00211 -0.00121 0.00016
O14 0.00028 0.00009 0.00095
O15 -0.00199 0.00232 0.00017
O16 -0.00003 -0.00039 0.00000
O17 -0.00722 -0.00106 0.00355
O18 -0.00081 -0.00012 0.00021
Na1 -0.00240 -0.00697 -0.00120
Na2 -0.00011 -0.00053 0.00139
Na3 -0.00037 0.00031 0.00000
Na4 -0.00017 0.00041 0.00745
Na5 -0.00402 0.00466 0.00049
Na6 -0.00078 0.00044 0.00023
Na7 -0.00003 0.00012 -0.00010
K1 -0.00298 -0.00274 0.00570
K2 -0.00073 -0.00049 0.00016
K3 -0.00031 0.00032 0.00005
K4 -0.00390 0.00515 -0.00284
K5 -0.00009 0.00041 -0.00016
K6 0.05660 0.00260 -0.00307
K7 -0.00023 0.00033 -0.00023
Ag1 0.00080 0.00017 -0.00143
Ag2 0.00080 0.00072 -0.00158
Ag3 0.00045 0.00079 -0.00038
Ag4 0.00025 -0.00024 0.00005
Ag5 0.00085 -0.00022 -0.00014
Ag6 0.00022 0.00031 0.00042
Ag7 -0.00058 -0.00005 0.00053
Hg1 -0.01141 0.00011 -0.00043
Hg2 -0.00002 -0.00018 0.00014
Hg3 0.00131 -0.00100 0.00019
Hg4 0.00118 -0.00073 -0.00040
Hg5 -0.00457 -0.00135 -0.00644
Hg6 -0.00052 0.00026 0.00035
Hg7 -0.00059 0.00011 -0.00098
Hg8 -0.00098 0.00119 -0.00029
Tl1 -0.00130 0.00150 -0.00017
Tl2 -0.00063 0.00035 0.00017
Tl3 0.00009 0.00185 -0.00054
Tl4 -0.00054 0.00140 0.00106
Tl5 -0.00295 -0.00676 -0.01059
Tl6 0.00089 -0.00006 0.00135
Tl7 0.00105 -0.00038 -0.00128

K6 moved by 0.00189 0.01488 0.00000; energy -275434.987090
O1 0.00392 0.00299 0.00031
O2 0.00021 -0.00025 0.00043
O3 -0.00402 0.01439 0.01033
O4 0.00050 -0.00111 0.00279
O5 -0.00130 -0.00213 -0.00134
O6 0.00137 0.00474 0.00151
O7 0.00075 -0.00136 -0.00027
O8 0.00088 0.00058 -0.00083
O9 -0.00018 -0.00373 -0.00005
O10 0.00008 0.00208 0.00019
O11 -0.00186 0.00119 -0.00137
O12 -0.00107 -0.00054 0.00022
O13 0.00294 -0.00197 0.00027
O14 -0.00004 0.00010 0.00057
O15 -0.00213 0.02837 0.00343
O16 -0.00054 -0.00171 0.00067
O17 0.00053 0.00383 -0.00094
O18 -0.00062 -0.00058 0.00103
Na1 0.00805 0.00651 0.00113
Na2 0.00131 0.00014 0.00018
Na3 -0.00041 0.00058 0.00002
Na4 -0.00087 -0.00349 0.00149
Na5 -0.00425 0.00212 -0.00006
Na6 -0.00032 0.00084 0.00040
Na7 0.00000 0.00008 -0.00029
K1 0.00245 -0.00069 -0.00248
K2 0.00065 0.00055 0.00006
K3 -0.00020 0.00019 0.00055
K4 -0.00558 0.00298 -0.00296
K5 -0.00007 0.00088 0.00012
K6 -0.00995 -0.07079 -0.02893
K7 0.00022 0.00027 -0.00030
Ag1 0.00023 -0.00039 -0.00130
Ag2 0.00092 0.00418 -0.00282
Ag3 0.00050 0.00085 -0.00041
Ag4 0.00033 -0.00052 0.00029
Ag5 0.00086 -0.00019 -0.00005
Ag6 -0.00012 0.00050 0.00022
Ag7 -0.00002 -0.00032 0.00081
Hg1 0.00280 0.00058 -0.00001
Hg2 0.00028 -0.00033 0.00017
Hg3 0.00062 0.00060 0.00210
Hg4 0.00121 -0.00085 0.00035
Hg5 0.00144 -0.00434 0.00019
Hg6 -0.00053 0.00025 0.00021
Hg7 -0.00052 -0.00016 -0.00103
Hg8 -0.00087 0.00154 -0.00051
Tl1 -0.00202 0.00540 -0.00043
Tl2 -0.00045 0.00066 -0.00002
Tl3 0.00049 0.00290 -0.00090
Tl4 -0.00037 0.00212 0.00140
Tl5 0.00601 -0.00110 0.00922
Tl6 -0.00117 0.00389 0.00921
Tl7 -0.00008 -0.00036 -0.00259

K6 moved by -0.00189 -0.01488 0.00000; energy -275434.987105
O1 -0.00290 -0.00250 0.00037
O2 -0.00032 0.00015 -0.00043
O3 0.00398 -0.01429 -0.00840
O4 0.00005 -0.00041 -0.00040
O5 -0.00033 0.00013 -0.00183
O6 -0.00081 -0.00340 -0.00133
O7 0.00039 -0.00006 -0.00009
O8 0.00067 0.00071 -0.00022
O9 0.00062 0.00270 -0.00017
O10 -0.00136 0.00029 -0.00168
O11 0.00146 -0.00014 0.00263
O12 -0.00152 -0.00118 0.00161
O13 0.00064 0.00060 0.00053
O14 0.00017 -0.00021 0.00099
O15 0.00233 -0.02698 -0.00299
O16 -0.00023 -0.00059 0.00010
O17 -0.00274 -0.00301 0.00067
O18 -0.00018 -0.00052 0.00039
Na1 -0.00656 -0.00719 -0.00144
Na2 0.00018 -0.00011 0.00133
Na3 -0.00014 0.00001 -0.00011
Na4 0.00066 0.00297 -0.00044
Na5 0.00376 -0.00179 -0.00289
Na6 -0.00051 0.00033 0.00021
Na7 -0.00003 0.00010 -0.00001
K1 -0.00201 0.00085 0.00317
K2 -0.00055 -0.00061 0.00015
K3 -0.00016 0.00023 0.00009
K4 0.00420 -0.00276 0.00236
K5 -0.00031 0.00014 -0.00007
K6 0.00986 0.06895 0.02900
K7 0.00098 0.00002 -0.00094
Ag1 0.00076 -0.00103 -0.00082
Ag2 0.00025 -0.00281 -0.00009
Ag3 0.00030 0.00066 -0.00038
Ag4 0.00033 0.00043 0.00016
Ag5 0.00077 -0.00030 -0.00009
Ag6 0.00015 0.00019 0.00039
Ag7 -0.00013 -0.00024 0.00124
Hg1 -0.00253 -0.00068 -0.00059
Hg2 0.00005 0.00033 -0.00051
Hg3 0.00195 -0.00325 -0.00233
Hg4 0.00119 -0.00058 -0.00043
Hg5 -0.00095 0.00227 -0.00062
Hg6 -0.00041 0.00009 0.00008
Hg7 -0.00067 0.00029 -0.00076
Hg8 -0.00087 0.00062 -0.00040
Tl1 -0.00104 -0.00360 0.00009
Tl2 -0.00044 0.00012 0.00040
Tl3 -0.00109 0.00074 -0.00014
Tl4 0.00038 0.00075 0.00074
Tl5 -0.00663 -0.00031 -0.00950
Tl6 -0.00095 -0.00429 -0.00726
Tl7 0.00025 -0.00181 0.00066

K6 moved by 0.00200 0.00468 0.01411; energy -275434.987170
O1 0.00534 0.00153 0.00261
O2 -0.00030 0.00035 -0.00018
O3 -0.00359 0.01438 0.01257
O4 0.00014 -0.00030 -0.00004
O5 -0.00104 -0.00105 -0.00115
O6 -0.00029 0.00403 -0.00118
O7 0.00066 -0.00127 0.00001
O8 0.00094 0.00067 -0.00114
O9 -0.00006 -0.00356 0.00035
O10 -0.00118 0.00187 -0.00018
O11 -0.00166 0.00042 -0.00133
O12 -0.00081 -0.00107 -0.00033
O13 0.00250 -0.00124 0.00072
O14 -0.00003 0.00011 0.00022
O15 -0.00066 0.01291 0.00200
O16 -0.00036 -0.00072 0.00021
O17 -0.00330 0.00156 0.00232
O18 0.00049 0.00027 -0.00032
Na1 0.00442 0.00357 -0.00185
Na2 0.00052 -0.00040 0.00075
Na3 -0.00045 0.00044 0.00004
Na4 -0.00614 0.00007 0.00998
Na5 -0.00273 0.00189 -0.00201
Na6 -0.00013 0.00102 0.00052
Na7 0.00001 -0.00004 0.00001
K1 -0.00302 -0.00248 0.00197
K2 0.00032 0.00014 -0.00036
K3 0.00000 0.00018 0.00111
K4 0.00005 -0.00177 -0.00191
K5 -0.00005 0.00078 0.00049
K6 -0.00540 -0.05006 -0.04695
K7 0.00038 0.00047 -0.00056
Ag1 0.00041 -0.00122 -0.00115
Ag2 0.00085 0.00295 -0.00270
Ag3 0.00047 0.00042 -0.00031
Ag4 0.00037 -0.00056 0.00028
Ag5 0.00084 -0.00033 0.00019
Ag6 -0.00006 0.00030 0.00006
Ag7 -0.00007 -0.00045 0.00129
Hg1 0.00125 0.00062 0.00009
Hg2 -0.00003 -0.00028 0.00056
Hg3 0.00107 0.00057 0.00135
Hg4 0.00120 -0.00073 0.00053
Hg5 0.00544 -0.00247 0.00304
Hg6 -0.00047 0.00036 -0.00002
Hg7 -0.00078 0.00001 -0.00103
Hg8 -0.00087 0.00117 -0.00051
Tl1 -0.00208 0.00354 -0.00096
Tl2 -0.00079 0.00008 0.00066
Tl3 0.00007 0.00231 -0.00013
Tl4 -0.00012 0.00160 0.00090
Tl5 0.01130 0.00684 0.01270
Tl6 -0.00162 0.00647 0.00788
Tl7 -0.00096 -0.00390 0.00088

K6 moved by -0.00200 -0.00468 -0.01411; energy -275434.987170
O1 -0.00425 -0.00107 -0.00190
O2 0.00018 -0.00045 0.00017
O3 0.00351 -0.01423 -0.01030
O4 0.00041 -0.00123 0.00244
O5 -0.00058 -0.00094 -0.00202
O6 0.00080 -0.00268 0.00113
O7 0.00049 -0.00015 -0.00037
O8 0.00062 0.00063 0.00009
O9 0.00049 0.00250 -0.00057
O10 -0.00008 0.00052 -0.00129
O11 0.00125 0.00062 0.00260
O12 -0.00179 -0.00064 0.00217
O13 0.00108 -0.00013 0.00009
O14 0.00015 -0.00021 0.00134
O15 0.00107 -0.01315 -0.00215
O16 -0.00041 -0.00158 0.00056
O17 0.00097 -0.00075 -0.00254
O18 -0.00129 -0.00139 0.00175
Na1 -0.00307 -0.00434 0.00147
Na2 0.00097 0.00044 0.00076
Na3 -0.00009 0.00015 -0.00014
Na4 0.00610 -0.00059 -0.00915
Na5 0.00221 -0.00157 -0.00090
Na6 -0.00070 0.00015 0.00009
Na7 -0.00004 0.00022 -0.00031
K1 0.00342 0.00259 -0.00129
K2 -0.00022 -0.00020 0.00057
K3 -0.00036 0.00025 -0.00047
K4 -0.00135 0.00197 0.00136
K5 -0.00033 0.00025 -0.00044
K6 0.00532 0.05007 0.04778
K7 0.00082 -0.00018 -0.00069
Ag1 0.00057 -0.00020 -0.00098
Ag2 0.00032 -0.00150 -0.00022
Ag3 0.00032 0.00109 -0.00048
Ag4 0.00029 0.00047 0.00017
Ag5 0.00079 -0.00015 -0.00033
Ag6 0.00009 0.00039 0.00055
Ag7 -0.00008 -0.00011 0.00077
Hg1 -0.00099 -0.00072 -0.00067
Hg2 0.00036 0.00028 -0.00090
Hg3 0.00151 -0.00324 -0.00158
Hg4 0.00120 -0.00070 -0.00062
Hg5 -0.00477 0.00039 -0.00338
Hg6 -0.00047 -0.00002 0.00030
Hg7 -0.00041 0.00011 -0.00076
Hg8 -0.00086 0.00099 -0.00039
Tl1 -0.00098 -0.00177 0.00059
Tl2 -0.00009 0.00070 -0.00028
Tl3 -0.00066 0.00134 -0.00091
Tl4 0.00013 0.00127 0.00123
Tl5 -0.01222 -0.00852 -0.01325
Tl6 -0.00052 -0.00672 -0.00591
Tl7 0.00114 0.00175 -0.00281

K7 moved by 0.01500 0.00000 0.00000; energy -275434.987445
O1 0.00147 0.00108 0.00139
O2 0.00014 -0.00027 -0.00009
O3 -0.00033 0.00052 0.00145
O4 -0.00022 -0.00063 0.00109
O5 -0.00107 0.00066 -0.00353
O6 0.00002 0.00080 0.00039
O7 0.00133 -0.00069 -0.00103
O8 0.00394 0.00137 -0.00039
O9 -0.00264 -0.00214 -0.00012
O10 -0.00011 -0.00008 -0.00070
O11 0.00131 -0.00140 0.00180
O12 -0.00142 -0.00066 0.00053
O13 0.00636 0.00192 -0.00115
O14 0.00064 0.00030 0.00064
O15 -0.00371 -0.00101 0.00062
O16 -0.00036 -0.00153 0.00016
O17 -0.00106 -0.00012 -0.00093
O18 0.00003 -0.00058 0.00067
Na1 0.00460 -0.00012 0.00241
Na2 0.00069 0.00002 0.00109
Na3 0.00101 0.00743 0.00152
Na4 0.00001 -0.00023 0.00058
Na5 -0.00018 0.00025 -0.00124
Na6 -0.00050 0.00057 0.00029
Na7 -0.00002 0.00017 -0.00008
K1 -0.00004 -0.00165 0.00053
K2 -0.00023 0.00029 0.00000
K3 0.00026 0.00050 0.00091
K4 -0.00070 -0.00026 -0.00282
K5 0.00327 -0.00262 -0.00296
K6 0.00071 -0.00079 -0.00030
K7 -0.02480 -0.00968 -0.00038
Ag1 0.00083 -0.00061 -0.00133
Ag2 0.00075 0.00087 -0.00132
Ag3 0.00043 0.00070 -0.00034
Ag4 0.00000 -0.00046 0.00070
Ag5 0.00084 -0.00015 -0.00008
Ag6 0.00053 0.00012 0.00032
Ag7 -0.00042 0.00000 0.00071
Hg1 -0.00158 0.00043 -0.00014
Hg2 -0.00062 -0.00038 -0.00013
Hg3 0.00118 -0.00138 -0.00014
Hg4 0.00151 -0.00063 -0.00091
Hg5 0.00296 0.00717 0.00055
Hg6 -0.00088 0.00016 0.00008
Hg7 -0.00067 -0.00002 -0.00084
Hg8 -0.00117 0.00124 -0.00024
Tl1 0.00119 0.00327 -0.00202
Tl2 -0.00086 0.00074 0.00043
Tl3 0.00041 0.00258 -0.00022
Tl4 -0.00307 -0.00138 0.00320
Tl5 -0.00026 -0.00086 -0.00022
Tl6 0.01031 -0.00174 0.00271
Tl7 0.00013 -0.00105 -0.00110

K7 moved by -0.01500 0.00000 0.00000; energy -275434.987424
O1 -0.00039 -0.00061 -0.00069
O2 -0.00026 0.00018 0.00009
O3 0.00008 0.00067 0.00134
O4 0.00077 -0.00090 0.00130
O5 -0.00057 -0.00267 0.00037
O6 0.00057 0.00051 -0.00013
O7 -0.00018 -0.00073 0.00066
O8 -0.00241 -0.00007 -0.00063
O9 0.00305 0.00107 -0.00010
O10 -0.00116 0.00250 -0.00079
O11 -0.00239 0.00229 -0.00048
O12 -0.00117 -0.00106 0.00132
O13 -0.00272 -0.00308 0.00180
O14 -0.00052 -0.00040 0.00092
O15 0.00417 0.00025 -0.00073
O16 -0.00042 -0.00077 0.00061
O17 -0.00122 0.00095 0.00069
O18 -0.00084 -0.00052 0.00077
Na1 -0.00331 -0.00065 -0.00279
Na2 0.00079 0.00002 0.00042
Na3 -0.00161 -0.00681 -0.00160
Na4 -0.00018 -0.00032 0.00037
Na5 -0.00034 0.00006 -0.00170
Na6 -0.00034 0.00060 0.00032
Na7 -0.00001 0.00000 -0.00022
K1 0.00046 0.00178 0.00018
K2 0.00034 -0.00035 0.00021
K3 -0.00062 -0.00007 -0.00027
K4 -0.00064 0.00050 0.00224
K5 -0.00367 0.00369 0.00306
K6 -0.00096 0.00020 0.00009
K7 0.02659 0.01007 -0.00083
Ag1 0.00014 -0.00081 -0.00081
Ag2 0.00042 0.00059 -0.00160
Ag3 0.00036 0.00081 -0.00045
Ag4 0.00067 0.00037 -0.00024
Ag5 0.00079 -0.00034 -0.00006
Ag6 -0.00051 0.00057 0.00029
Ag7 0.00028 -0.00056 0.00136
Hg1 0.00187 -0.00054 -0.00045
Hg2 0.00096 0.00040 -0.00026
Hg3 0.00141 -0.00127 -0.00009
Hg4 0.00089 -0.00080 0.00084
Hg5 -0.00251 -0.00938 -0.00095
Hg6 -0.00005 0.00019 0.00019
Hg7 -0.00052 0.00015 -0.00096
Hg8 -0.00056 0.00092 -0.00066
Tl1 -0.00425 -0.00145 0.00162
Tl2 -0.00002 0.00001 -0.00007
Tl3 -0.00101 0.00108 -0.00082
Tl4 0.00313 0.00424 -0.00104
Tl5 -0.00032 -0.00063 -0.00001
Tl6 -0.01212 0.00123 -0.00080
Tl7 0.00005 -0.00111 -0.00082

K7 moved by 0.00189 0.01488 0.00000; energy -275434.987313
O1 0.00111 -0.00118 -0.00152
O2 -0.00010 0.00012 -0.00001
O3 0.00009 0.00005 0.00174
O4 0.00014 -0.00129 0.00078
O5 -0.00013 0.00001 -0.00076
O6 0.00033 0.00105 -0.00024
O7 0.00000 -0.00135 0.00194
O8 0.00281 0.00770 0.00300
O9 -0.00166 0.00008 -0.00016
O10 -0.00101 -0.00083 -0.00067
O11 -0.00106 0.00137 0.00119
O12 -0.00101 -0.00020 0.00023
O13 0.00768 0.00823 -0.00406
O14 0.00061 -0.00042 0.00122
O15 -0.00044 0.00128 -0.00034
O16 -0.00018 -0.00293 0.00027
O17 -0.00180 0.00047 -0.00076
O18 0.00015 -0.00095 -0.00005
Na1 0.00160 -0.00158 0.00049
Na2 0.00072 -0.00039 0.00114
Na3 0.00642 0.00980 0.00256
Na4 -0.00006 -0.00025 0.00079
Na5 -0.00007 0.00095 -0.00137
Na6 -0.00033 0.00069 0.00007
Na7 0.00001 0.00043 -0.00019
K1 -0.00124 0.00367 -0.00006
K2 0.00017 0.00103 0.00002
K3 0.00022 0.00021 0.00092
K4 -0.00077 -0.00111 -0.00014
K5 -0.00250 0.00043 0.00131
K6 -0.00019 -0.00020 0.00019
K7 -0.01258 -0.04094 0.00022
Ag1 0.00075 0.00019 -0.00059
Ag2 0.00024 0.00131 -0.00165
Ag3 0.00035 0.00089 -0.00049
Ag4 0.00028 0.00019 0.00045
Ag5 0.00091 0.00014 -0.00026
Ag6 -0.00010 0.00052 -0.00006
Ag7 -0.00038 0.00036 0.00080
Hg1 0.00096 0.00049 0.00087
Hg2 -0.00069 -0.00260 0.00166
Hg3 0.00081 -0.00138 -0.00017
Hg4 0.00144 -0.00074 -0.00053
Hg5 0.00502 0.00637 0.00033
Hg6 -0.00103 0.00068 -0.00079
Hg7 -0.00056 0.00029 -0.00060
Hg8 -0.00094 0.00066 -0.00116
Tl1 0.00177 0.00087 -0.00145
Tl2 -0.00087 0.00217 0.00124
Tl3 -0.00012 0.00238 -0.00048
Tl4 -0.00451 0.00779 -0.00616
Tl5 -0.00086 -0.00061 0.00050
Tl6 0.00081 -0.00285 0.00124
Tl7 -0.00021 -0.00110 -0.00044

K7 moved by -0.00189 -0.01488 0.00000; energy -275434.987310
O1 -0.00004 0.00166 0.00224
O2 -0.00001 -0.00022 0.00000
O3 -0.00034 0.00114 0.00105
O4 0.00040 -0.00024 0.00161
O5 -0.00149 -0.00198 -0.00242
O6 0.00026 0.00025 0.00049
O7 0.00114 -0.00007 -0.00229
O8 -0.00118 -0.00614 -0.00362
O9 0.00207 -0.00111 -0.00007
O10 -0.00024 0.00323 -0.00083
O11 0.00063 -0.00037 0.00010
O12 -0.00157 -0.00152 0.00160
O13 -0.00369 -0.00909 0.00437
O14 -0.00049 0.00031 0.00035
O15 0.00094 -0.00202 0.00020
O16 -0.00061 0.00063 0.00049
O17 -0.00046 0.00034 0.00051
O18 -0.00096 -0.00015 0.00149
Na1 -0.00024 0.00083 -0.00081
Na2 0.00076 0.00043 0.00037
Na3 -0.00682 -0.00907 -0.00259
Na4 -0.00011 -0.00030 0.00016
Na5 -0.00046 -0.00064 -0.00158
Na6 -0.00050 0.00048 0.00054
Na7 -0.00003 -0.00026 -0.00011
K1 0.00169 -0.00359 0.00077
K2 -0.00007 -0.00110 0.00018
K3 -0.00058 0.00021 -0.00028
K4 -0.00057 0.00135 -0.00040
K5 0.00213 0.00056 -0.00128
K6 -0.00005 -0.00038 -0.00040
K7 0.01350 0.04045 -0.00128
Ag1 0.00022 -0.00161 -0.00154
Ag2 0.00093 0.00016 -0.00127
Ag3 0.00045 0.00062 -0.00030
Ag4 0.00038 -0.00027 0.00000
Ag5 0.00072 -0.00064 0.00013
Ag6 0.00013 0.00017 0.00068
Ag7 0.00023 -0.00091 0.00126
Hg1 -0.00071 -0.00061 -0.00150
Hg2 0.00103 0.00261 -0.00204
Hg3 0.00178 -0.00127 -0.00006
Hg4 0.00096 -0.00068 0.00044
Hg5 -0.00470 -0.00854 -0.00073
Hg6 0.00009 -0.00038 0.00113
Hg7 -0.00063 -0.00016 -0.00119
Hg8 -0.00079 0.00149 0.00026
Tl1 -0.00482 0.00091 0.00106
Tl2 -0.00001 -0.00141 -0.00085
Tl3 -0.00046 0.00125 -0.00056
Tl4 0.00442 -0.00480 0.00813
Tl5 0.00029 -0.00089 -0.00073
Tl6 -0.00295 0.00240 0.00058
Tl7 0.00039 -0.00105 -0.00149

K7 moved by 0.00200 0.00468 0.01411; energy -275434.987407
O1 0.00147 -0.00187 -0.00142
O2 -0.00051 -0.00069 -0.00145
O3 0.00006 0.00015 0.00092
O4 0.00039 -0.00142 0.00125
O5 -0.00291 0.00252 -0.00485
O6 0.00091 0.00091 -0.00091
O7 0.00063 -0.00028 -0.00098
O8 0.00306 0.00733 0.00709
O9 -0.00054 -0.00073 0.00122
O10 -0.00106 0.00065 0.00037
O11 -0.00048 0.00100 0.00348
O12 -0.00044 0.00072 -0.00123
O13 0.00095 -0.00114 0.00475
O14 -0.00015 0.00021 0.00041
O15 0.00209 0.00015 0.00131
O16 -0.00081 -0.00174 0.00094
O17 -0.00221 -0.00016 -0.00076
O18 0.00117 -0.00202 -0.00084
Na1 0.00429 -0.00043 0.00092
Na2 0.00106 0.00018 0.00210
Na3 0.00325 0.00601 -0.00152
Na4 -0.00033 -0.00014 0.00125
Na5 0.00006 0.00060 -0.00100
Na6 -0.00021 0.00038 0.00067
Na7 0.00010 0.00013 -0.00007
K1 -0.00033 0.00139 -0.00084
K2 -0.00003 0.00027 -0.00009
K3 0.00065 0.00065 0.00116
K4 -0.00299 0.00037 0.00389
K5 -0.00363 0.00213 0.00047
K6 -0.00043 0.00004 -0.00003
K7 -0.00578 -0.01329 -0.02562
Ag1 0.00077 -0.00084 -0.00123
Ag2 0.00057 0.00053 -0.00160
Ag3 0.00047 0.00070 -0.00031
Ag4 0.00028 -0.00013 0.00061
Ag5 0.00059 -0.00004 0.00019
Ag6 0.00089 -0.00013 0.00087
Ag7 -0.00015 -0.00036 0.00035
Hg1 0.00116 0.00101 0.00083
Hg2 -0.00175 -0.00242 0.00856
Hg3 0.00100 -0.00137 0.00017
Hg4 0.00129 -0.00073 -0.00018
Hg5 0.00262 0.00199 -0.00168
Hg6 -0.00040 -0.00061 0.00082
Hg7 -0.00062 -0.00005 -0.00090
Hg8 -0.00142 0.00096 0.00059
Tl1 -0.00301 0.00010 -0.00064
Tl2 -0.00053 0.00395 0.00239
Tl3 -0.00010 0.00238 -0.00080
Tl4 0.00153 -0.00473 0.00229
Tl5 -0.00081 -0.00039 0.00094
Tl6 0.00099 -0.00084 -0.00141
Tl7 -0.00070 -0.00089 -0.00040

K7 moved by -0.00200 -0.00468 -0.01411; energy -275434.987428
O1 -0.00040 0.00237 0.00212
O2 0.00039 0.00058 0.00145
O3 -0.00031 0.00105 0.00186
O4 0.00016 -0.00011 0.00115
O5 0.00131 -0.00456 0.00169
O6 -0.00033 0.00040 0.00117
O7 0.00052 -0.00113 0.00060
O8 -0.00134 -0.00532 -0.00722
O9 0.00097 -0.00030 -0.00144
O10 -0.00019 0.00174 -0.00187
O11 0.00008 0.00001 -0.00218
O12 -0.00213 -0.00240 0.00304
O13 0.00266 -0.00016 -0.00395
O14 0.00028 -0.00032 0.00116
O15 -0.00159 -0.00091 -0.00145
O16 0.00003 -0.00056 -0.00017
O17 -0.00005 0.00099 0.00050
O18 -0.00195 0.00089 0.00228
Na1 -0.00298 -0.00033 -0.00124
Na2 0.00041 -0.00013 -0.00060
Na3 -0.00378 -0.00541 0.00137
Na4 0.00015 -0.00041 -0.00029
Na5 -0.00059 -0.00029 -0.00193
Na6 -0.00062 0.00078 -0.00005
Na7 -0.00012 0.00005 -0.00023
K1 0.00075 -0.00124 0.00156
K2 0.00014 -0.00034 0.00030
K3 -0.00099 -0.00022 -0.00051
K4 0.00170 -0.00014 -0.00449
K5 0.00322 -0.00112 -0.00045
K6 0.00018 -0.00062 -0.00017
K7 0.00682 0.01279 0.02326
Ag1 0.00021 -0.00058 -0.00090
Ag2 0.00060 0.00093 -0.00132
Ag3 0.00033 0.00081 -0.00048
Ag4 0.00038 0.00004 -0.00015
Ag5 0.00104 -0.00045 -0.00032
Ag6 -0.00087 0.00082 -0.00026
Ag7 0.00000 -0.00020 0.00171
Hg1 -0.00090 -0.00117 -0.00146
Hg2 0.00205 0.00242 -0.00866
Hg3 0.00158 -0.00128 -0.00040
Hg4 0.00111 -0.00070 0.00009
Hg5 -0.00212 -0.00400 0.00133
Hg6 -0.00054 0.00094 -0.00052
Hg7 -0.00057 0.00018 -0.00089
Hg8 -0.00031 0.00121 -0.00149
Tl1 -0.00007 0.00167 0.00029
Tl2 -0.00034 -0.00315 -0.00200
Tl3 -0.00049 0.00125 -0.00024
Tl4 -0.00151 0.00762 -0.00009
Tl5 0.00023 -0.00111 -0.00117
Tl6 -0.00312 0.00039 0.00321
Tl7 0.00087 -0.00126 -0.00153

Ag1 moved by 0.01500 0.00000 0.00000; energy -275434.986922
O1 -0.00069 0.00047 0.00059
O2 -0.00041 0.00014 0.00013
O3 0.00004 0.00078 0.00140
O4 0.00094 -0.00116 0.00534
O5 0.00091 0.00097 0.00117
O6 0.00018 0.00021 0.00055
O7 0.00048 -0.00077 0.00029
O8 0.00059 0.00076 -0.00027
O9 -0.00066 -0.00462 -0.00024
O10 0.02485 0.02473 -0.01132
O11 0.00055 -0.00040 -0.00030
O12 -0.00099 -0.00078 0.00099
O13 0.00115 -0.00083 0.00001
O14 -0.00051 0.00015 0.00096
O15 0.00036 -0.00120 -0.00026
O16 -0.00889 0.00207 0.00135
O17 -0.00077 -0.00012 0.00070
O18 0.00047 -0.00067 0.00071
Na1 0.00019 -0.00011 -0.00014
Na2 0.00054 0.00020 0.00044
Na3 0.00021 0.00044 -0.00008
Na4 -0.00039 -0.00038 0.00030
Na5 -0.00120 0.00045 -0.00421
Na6 -0.00024 0.00059 0.00023
Na7 0.00068 -0.00014 -0.00060
K1 0.00111 -0.00038 0.00067
K2 0.00239 -0.00063 -0.00046
K3 0.00015 0.00036 0.00004
K4 -0.00030 0.00028 -0.00026
K5 -0.00079 0.00165 -0.00040
K6 -0.00044 -0.00051 -0.00007
K7 0.00095 0.00037 -0.00045
Ag1 -0.09420 -0.03030 0.01751
Ag2 0.00865 0.00316 0.01057
Ag3 0.00033 0.00057 -0.00036
Ag4 0.00037 -0.00014 -0.00006
Ag5 0.00061 -0.00013 0.00033
Ag6 -0.00087 0.00084 0.00018
Ag7 0.01354 0.00063 0.01349
Hg1 0.00129 0.00045 -0.00095
Hg2 0.00023 0.00017 -0.00031
Hg3 0.00104 -0.00113 0.00022
Hg4 0.00110 -0.00072 0.00016
Hg5 -0.00083 0.00610 0.00265
Hg6 -0.00043 -0.00015 0.00011
Hg7 -0.00109 -0.00485 -0.00536
Hg8 -0.00077 0.00118 -0.00086
Tl1 -0.00042 0.00192 0.00070
Tl2 -0.00105 -0.00052 0.00014
Tl3 0.04936 0.01639 -0.02385
Tl4 0.00510 -0.01504 -0.00964
Tl5 0.00013 -0.00096 -0.00036
Tl6 -0.00189 0.00111 0.00119
Tl7 -0.00069 -0.00046 -0.00230

Ag1 moved by -0.01500 0.00000 0.00000; energy -275434.986898
O1 0.00176 0.00000 0.00010
O2 0.00030 -0.00023 -0.00013
O3 -0.00027 0.00040 0.00141
O4 -0.00039 -0.00038 -0.00291
O5 -0.00253 -0.00297 -0.00437
O6 0.00041 0.00109 -0.00029
O7 0.00067 -0.00065 -0.00066
O8 0.00096 0.00053 -0.00076
O9 0.00108 0.00353 0.00002
O10 -0.02506 -0.02072 0.00940
O11 -0.00094 0.00147 0.00159
O12 -0.00160 -0.00093 0.00085
O13 0.00244 -0.00054 0.00079
O14 0.00065 -0.00026 0.00061
O15 0.00012 0.00044 0.00013
O16 0.00797 -0.00433 -0.00054
O17 -0.00150 0.00093 -0.00096
O18 -0.00127 -0.00045 0.00074
Na1 0.00116 -0.00065 -0.00019
Na2 0.00095 -0.00016 0.00107
Na3 -0.00076 0.00016 -0.00001
Na4 0.00023 -0.00016 0.00066
Na5 0.00067 -0.00014 0.00126
Na6 -0.00059 0.00058 0.00038
Na7 -0.00070 0.00032 0.00029
K1 -0.00069 0.00049 0.00004
K2 -0.00222 0.00057 0.00065
K3 -0.00051 0.00007 0.00059
K4 -0.00102 -0.00005 -0.00032
K5 0.00041 -0.00064 0.00044
K6 0.00019 -0.00006 -0.00013
K7 0.00026 -0.00007 -0.00080
Ag1 0.09703 0.02840 -0.02054
Ag2 -0.00793 -0.00187 -0.01414
Ag3 0.00046 0.00094 -0.00041
Ag4 0.00028 0.00007 0.00051
Ag5 0.00102 -0.00036 -0.00046
Ag6 0.00090 -0.00014 0.00043
Ag7 -0.01308 -0.00099 -0.01086
Hg1 -0.00102 -0.00056 0.00036
Hg2 0.00010 -0.00016 -0.00004
Hg3 0.00153 -0.00152 -0.00046
Hg4 0.00130 -0.00070 -0.00025
Hg5 0.00136 -0.00810 -0.00303
Hg6 -0.00051 0.00049 0.00017
Hg7 -0.00009 0.00502 0.00361
Hg8 -0.00097 0.00097 -0.00004
Tl1 -0.00264 -0.00016 -0.00108
Tl2 0.00015 0.00129 0.00024
Tl3 -0.05281 -0.01364 0.02424
Tl4 -0.00520 0.01760 0.01166
Tl5 -0.00071 -0.00053 0.00014
Tl6 -0.00022 -0.00154 0.00064
Tl7 0.00088 -0.00169 0.00037

Ag1 moved by 0.00189 0.01488 0.00000; energy -275434.987100
O1 -0.00088 0.00038 0.00100
O2 0.00001 -0.00103 -0.00072
O3 0.00006 0.00189 0.00114
O4 0.00048 -0.00018 -0.00079
O5 -0.00346 -0.00513 -0.00622
O6 0.00023 0.00036 0.00027
O7 0.00166 0.00114 -0.00212
O8 0.00087 0.00050 -0.00045
O9 0.00145 0.00052 0.00052
O10 0.02100 0.02002 -0.01252
O11 0.00015 -0.00288 -0.00033
O12 -0.00094 -0.00049 0.00090
O13 0.00739 -0.00168 0.00059
O14 -0.00104 0.00038 -0.00008
O15 0.00081 -0.00127 0.00041
O16 -0.00414 0.00078 0.00045
O17 -0.00090 -0.00103 0.00143
O18 -0.00051 -0.00076 0.00074
Na1 0.00090 0.00079 -0.00064
Na2 0.00077 0.00061 0.00057
Na3 -0.00058 0.00004 -0.00050
Na4 -0.00031 -0.00039 0.00016
Na5 -0.00001 -0.00053 -0.00643
Na6 -0.00054 0.00033 0.00046
Na7 -0.00011 0.00000 0.00022
K1 0.00133 0.00006 0.00053
K2 0.00104 -0.00177 -0.00081
K3 -0.00028 0.00027 0.00042
K4 -0.00076 0.00065 -0.00026
K5 0.00056 0.00226 -0.00120
K6 -0.00105 0.00011 -0.00066
K7 0.00075 0.00107 -0.00104
Ag1 -0.04183 -0.06506 -0.01440
Ag2 0.00581 0.00086 0.00523
Ag3 0.00104 0.00078 -0.00100
Ag4 0.00068 -0.00046 0.00036
Ag5 0.00046 0.00001 0.00015
Ag6 0.00085 0.00016 0.00114
Ag7 0.00923 -0.00128 0.01110
Hg1 0.00145 0.00099 -0.00174
Hg2 0.00018 0.00019 -0.00016
Hg3 0.00181 -0.00167 0.00016
Hg4 0.00115 -0.00095 0.00052
Hg5 0.00070 0.01246 0.00263
Hg6 -0.00048 0.00006 0.00010
Hg7 -0.00429 0.00682 0.00937
Hg8 -0.00131 0.00180 0.00052
Tl1 -0.00276 0.00200 -0.00043
Tl2 -0.00005 0.00022 0.00114
Tl3 0.02128 0.00414 -0.01169
Tl4 -0.01638 0.02587 0.02233
Tl5 0.00022 -0.00103 -0.00054
Tl6 -0.00206 -0.00012 0.00050
Tl7 0.00033 -0.00082 -0.00035

Ag1 moved by -0.00189 -0.01488 0.00000; energy -275434.987125
O1 0.00195 0.00010 -0.00029
O2 -0.00013 0.00092 0.00070
O3 -0.00031 -0.00071 0.00165
O4 0.00006 -0.00136 0.00318
O5 0.00183 0.00308 0.00297
O6 0.00036 0.00095 -0.00003
O7 -0.00052 -0.00254 0.00177
O8 0.00069 0.00080 -0.00059
O9 -0.00102 -0.00156 -0.00074
O10 -0.02042 -0.01618 0.01050
O11 -0.00053 0.00384 0.00162
O12 -0.00165 -0.00122 0.00094
O13 -0.00373 0.00031 0.00019
O14 0.00112 -0.00048 0.00164
O15 -0.00031 0.00051 -0.00054
O16 0.00340 -0.00309 0.00031
O17 -0.00138 0.00183 -0.00168
O18 -0.00029 -0.00035 0.00070
Na1 0.00045 -0.00154 0.00030
Na2 0.00072 -0.00057 0.00094
Na3 0.00003 0.00053 0.00040
Na4 0.00014 -0.00015 0.00079
Na5 -0.00051 0.00082 0.00345
Na6 -0.00029 0.00083 0.00015
Na7 0.00009 0.00018 -0.00052
K1 -0.00090 0.00007 0.00017
K2 -0.00093 0.00170 0.00101
K3 -0.00008 0.00015 0.00022
K4 -0.00057 -0.00042 -0.00032
K5 -0.00095 -0.00130 0.00130
K6 0.00079 -0.00069 0.00044
K7 0.00046 -0.00076 -0.00021
Ag1 0.04051 0.06280 0.01311
Ag2 -0.00468 0.00067 -0.00820
Ag3 -0.00023 0.00072 0.00021
Ag4 -0.00003 0.00038 0.00009
Ag5 0.00117 -0.00050 -0.00027
Ag6 -0.00080 0.00052 -0.00052
Ag7 -0.00927 0.00066 -0.00893
Hg1 -0.00116 -0.00109 0.00113
Hg2 0.00015 -0.00018 -0.00018
Hg3 0.00077 -0.00099 -0.00039
Hg4 0.00125 -0.00048 -0.00060
Hg5 -0.00009 -0.01427 -0.00303
Hg6 -0.00045 0.00027 0.00018
Hg7 0.00292 -0.00644 -0.01069
Hg8 -0.00043 0.00035 -0.00141
Tl1 -0.00033 -0.00023 0.00007
Tl2 -0.00084 0.00055 -0.00076
Tl3 -0.02217 -0.00029 0.01080
Tl4 0.01716 -0.02408 -0.02111
Tl5 -0.00080 -0.00046 0.00031
Tl6 -0.00006 -0.00032 0.00132
Tl7 -0.00015 -0.00133 -0.00157

Ag1 moved by 0.00200 0.00468 0.01411; energy -275434.987127
O1 0.00030 0.00027 0.00072
O2 -0.00052 -0.00059 -0.00137
O3 -0.00052 0.00018 0.00168
O4 -0.00006 -0.00076 0.00309
O5 -0.00235 -0.00320 -0.00512
O6 0.00035 0.00067 0.00020
O7 0.00052 0.00031 -0.00025
O8 0.00082 0.00107 0.00001
O9 0.00050 0.00035 0.00029
O10 0.00564 0.00617 -0.00284
O11 -0.00033 -0.00104 0.00048
O12 -0.00093 -0.00070 0.00039
O13 0.00860 -0.00163 -0.00031
O14 -0.00083 0.00008 0.00038
O15 0.00069 -0.00056 -0.00005
O16 0.00085 -0.00102 0.00069
O17 -0.00090 0.00008 0.00021
O18 0.00035 0.00013 0.00001
Na1 0.00092 0.00021 -0.00030
Na2 0.00068 0.00022 0.00093
Na3 -0.00083 -0.00007 -0.00072
Na4 -0.00029 -0.00048 0.00049
Na5 -0.00198 -0.00217 0.00265
Na6 -0.00045 0.00057 0.00051
Na7 0.00028 -0.00004 0.00041
K1 0.00035 0.00049 0.00005
K2 -0.00033 -0.00078 -0.00025
K3 0.00003 0.00019 0.00040
K4 -0.00074 0.00031 -0.00011
K5 -0.00020 -0.00003 0.00002
K6 -0.00010 -0.00046 -0.00032
K7 0.00043 0.00093 -0.00103
Ag1 -0.00357 -0.03858 -0.05620
Ag2 0.01158 0.00345 0.00893
Ag3 0.00083 0.00066 -0.00104
Ag4 0.00105 -0.00079 0.00009
Ag5 0.00077 0.00033 0.00068
Ag6 0.00061 0.00023 0.00086
Ag7 0.01027 0.00080 0.00812
Hg1 0.00033 0.00016 -0.00066
Hg2 0.00017 -0.00004 -0.00010
Hg3 0.00144 -0.00108 0.00054
Hg4 0.00109 -0.00089 0.00010
Hg5 0.00135 0.00341 -0.00073
Hg6 -0.00040 0.00004 0.00045
Hg7 -0.00582 0.01111 0.01268
Hg8 -0.00148 0.00155 0.00069
Tl1 -0.00280 0.00174 0.00109
Tl2 -0.00041 -0.00153 0.00082
Tl3 -0.00779 -0.00366 0.00070
Tl4 -0.01533 0.02612 0.02254
Tl5 0.00008 -0.00102 -0.00021
Tl6 -0.00121 -0.00005 0.00070
Tl7 -0.00068 -0.00066 -0.00101

Ag1 moved by -0.00200 -0.00468 -0.01411; energy -275434.987158
O1 0.00079 0.00020 -0.00003
O2 0.00039 0.00048 0.00134
O3 0.00029 0.00101 0.00113
O4 0.00061 -0.00079 -0.00064
O5 0.00072 0.00115 0.00190
O6 0.00024 0.00064 0.00005
O7 0.00065 -0.00173 -0.00018
O8 0.00073 0.00023 -0.00106
O9 -0.00007 -0.00140 -0.00052
O10 -0.00697 -0.00379 0.00131
O11 -0.00005 0.00207 0.00082
O12 -0.00165 -0.00101 0.00144
O13 -0.00504 0.00026 0.00112
O14 0.00095 -0.00018 0.00119
O15 -0.00020 -0.00020 -0.00007
O16 -0.00171 -0.00125 0.00011
O17 -0.00138 0.00074 -0.00048
O18 -0.00114 -0.00123 0.00142
Na1 0.00043 -0.00097 -0.00004
Na2 0.00080 -0.00018 0.00059
Na3 0.00029 0.00065 0.00062
Na4 0.00012 -0.00005 0.00047
Na5 0.00153 0.00255 -0.00567
Na6 -0.00038 0.00059 0.00010
Na7 -0.00030 0.00022 -0.00072
K1 0.00007 -0.00038 0.00065
K2 0.00043 0.00073 0.00047
K3 -0.00039 0.00023 0.00024
K4 -0.00059 -0.00008 -0.00046
K5 -0.00018 0.00104 0.00003
K6 -0.00015 -0.00012 0.00011
K7 0.00077 -0.00064 -0.00022
Ag1 0.00448 0.03777 0.05469
Ag2 -0.01128 -0.00221 -0.01259
Ag3 -0.00004 0.00085 0.00026
Ag4 -0.00039 0.00070 0.00037
Ag5 0.00087 -0.00082 -0.00080
Ag6 -0.00057 0.00045 -0.00025
Ag7 -0.00983 -0.00121 -0.00580
Hg1 -0.00007 -0.00028 0.00007
Hg2 0.00016 0.00004 -0.00024
Hg3 0.00115 -0.00158 -0.00079
Hg4 0.00131 -0.00054 -0.00019
Hg5 -0.00080 -0.00550 0.00028
Hg6 -0.00053 0.00031 -0.00016
Hg7 0.00422 -0.01026 -0.01368
Hg8 -0.00026 0.00062 -0.00158
Tl1 -0.00026 0.00003 -0.00147
Tl2 -0.00048 0.00228 -0.00042
Tl3 0.00728 0.00733 -0.00188
Tl4 0.01609 -0.02442 -0.02101
Tl5 -0.00067 -0.00047 -0.00001
Tl6 -0.00089 -0.00039 0.00112
Tl7 0.00085 -0.00149 -0.00093

Ag2 moved by 0.01500 0.00000 0.00000; energy -275434.987286
O1 0.00001 0.00042 0.00003
O2 -0.00024 0.00011 -0.00015
O3 0.00917 0.01981 -0.01047
O4 0.00039 -0.00086 0.00190
O5 0.00111 -0.00131 -0.00109
O6 0.00024 0.00020 0.00010
O7 0.00061 -0.00045 0.00028
O8 0.00069 0.00064 -0.00063
O9 -0.00023 0.00057 0.00108
O10 0.00017 0.00109 -0.00045
O11 0.00035 0.00029 0.00086
O12 -0.00121 -0.00110 0.00119
O13 -0.00291 0.00106 0.00128
O14 -0.00010 -0.00007 0.00091
O15 0.00020 -0.00744 0.00304
O16 0.00009 -0.00128 -0.00009
O17 -0.00105 0.00020 -0.00010
O18 0.00011 -0.00078 0.00036
Na1 -0.00008 0.00003 -0.00015
Na2 0.00066 0.00005 0.00081
Na3 0.00022 0.00017 0.00012
Na4 0.00009 -0.00013 0.00047
Na5 0.00252 0.00238 -0.00229
Na6 -0.00039 0.00052 0.00018
Na7 0.00013 0.00007 -0.00013
K1 0.00042 0.00016 0.00011
K2 0.00734 -0.00129 -0.00130
K3 -0.00008 0.00024 0.00016
K4 -0.00013 0.00033 0.00000
K5 -0.00047 0.00045 0.00009
K6 -0.00034 0.00006 0.00008
K7 0.00077 -0.00023 -0.00054
Ag1 0.00898 0.00362 0.00882
Ag2 -0.04583 -0.03523 0.02025
Ag3 0.00033 0.00046 -0.00091
Ag4 0.00033 0.00010 0.00019
Ag5 0.00071 -0.00037 -0.00022
Ag6 -0.00192 -0.00164 0.00025
Ag7 -0.00037 -0.00020 0.00081
Hg1 0.00040 0.00003 -0.00034
Hg2 0.00007 0.00003 -0.00028
Hg3 0.00319 -0.00198 -0.00821
Hg4 0.00120 -0.00083 0.00004
Hg5 0.00021 -0.00062 -0.00006
Hg6 -0.00043 0.00012 0.00015
Hg7 -0.00065 0.00031 -0.00055
Hg8 -0.00078 0.00067 -0.00063
Tl1 0.01648 0.02398 -0.01010
Tl2 -0.00053 0.00008 0.00027
Tl3 -0.00036 0.00066 -0.00132
Tl4 0.00246 -0.00129 -0.00204
Tl5 -0.00070 -0.00075 0.00030
Tl6 -0.00130 -0.00043 -0.00105
Tl7 0.00043 -0.00063 -0.00105

Ag2 moved by -0.01500 0.00000 0.00000; energy -275434.987265
O1 0.00107 0.00004 0.00068
O2 0.00012 -0.00021 0.00014
O3 -0.00980 -0.01850 0.01310
O4 0.00016 -0.00067 0.00052
O5 -0.00274 -0.00069 -0.00208
O6 0.00034 0.00111 0.00015
O7 0.00056 -0.00098 -0.00064
O8 0.00086 0.00066 -0.00042
O9 0.00067 -0.00161 -0.00132
O10 -0.00142 0.00132 -0.00104
O11 -0.00073 0.00075 0.00042
O12 -0.00137 -0.00062 0.00065
O13 0.00621 -0.00240 -0.00042
O14 0.00023 -0.00004 0.00066
O15 0.00029 0.00671 -0.00315
O16 -0.00089 -0.00102 0.00085
O17 -0.00121 0.00063 -0.00016
O18 -0.00090 -0.00033 0.00107
Na1 0.00142 -0.00080 -0.00018
Na2 0.00082 -0.00001 0.00070
Na3 -0.00076 0.00041 -0.00021
Na4 -0.00027 -0.00042 0.00050
Na5 -0.00298 -0.00201 -0.00067
Na6 -0.00044 0.00065 0.00043
Na7 -0.00015 0.00011 -0.00017
K1 0.00000 -0.00003 0.00061
K2 -0.00751 0.00129 0.00156
K3 -0.00028 0.00019 0.00048
K4 -0.00119 -0.00010 -0.00058
K5 0.00008 0.00057 -0.00004
K6 0.00009 -0.00067 -0.00030
K7 0.00044 0.00051 -0.00071
Ag1 -0.00759 -0.00485 -0.01031
Ag2 0.04771 0.03727 -0.02391
Ag3 0.00046 0.00105 0.00012
Ag4 0.00033 -0.00018 0.00026
Ag5 0.00091 -0.00012 0.00009
Ag6 0.00193 0.00233 0.00040
Ag7 0.00022 -0.00035 0.00125
Hg1 -0.00014 -0.00014 -0.00026
Hg2 0.00026 -0.00004 -0.00005
Hg3 -0.00066 -0.00061 0.00796
Hg4 0.00120 -0.00061 -0.00012
Hg5 0.00032 -0.00142 -0.00033
Hg6 -0.00051 0.00022 0.00013
Hg7 -0.00054 -0.00018 -0.00125
Hg8 -0.00095 0.00149 -0.00027
Tl1 -0.01993 -0.02318 0.00986
Tl2 -0.00036 0.00069 0.00011
Tl3 -0.00020 0.00300 0.00030
Tl4 -0.00232 0.00407 0.00412
Tl5 0.00017 -0.00075 -0.00052
Tl6 -0.00081 -0.00002 0.00287
Tl7 -0.00026 -0.00152 -0.00089

Ag2 moved by 0.00189 0.01488 0.00000; energy -275434.986906
O1 0.00151 -0.00027 -0.00038
O2 0.00001 -0.00041 -0.00018
O3 0.01309 0.04910 -0.02092
O4 0.00038 -0.00066 0.00128
O5 -0.00136 -0.00062 -0.00244
O6 0.00009 -0.00152 0.00080
O7 -0.00005 0.00032 -0.00145
O8 0.00068 0.00029 0.00034
O9 0.00109 -0.00021 0.00177
O10 0.00004 0.00261 -0.00121
O11 -0.00005 -0.00003 0.00102
O12 -0.00196 -0.00099 0.00248
O13 -0.00263 -0.00122 0.00145
O14 -0.00005 0.00045 0.00078
O15 0.00118 -0.00658 0.00208
O16 -0.00067 -0.00057 0.00099
O17 -0.00165 -0.00053 -0.00054
O18 -0.00078 -0.00094 0.00123
Na1 0.00030 0.00050 -0.00001
Na2 0.00074 0.00057 0.00088
Na3 -0.00013 0.00020 -0.00104
Na4 0.00052 0.00098 -0.00038
Na5 0.00360 0.00066 -0.00137
Na6 -0.00054 0.00002 0.00041
Na7 -0.00007 0.00007 -0.00022
K1 0.00009 -0.00011 0.00058
K2 -0.00010 -0.00167 0.00052
K3 -0.00017 0.00044 -0.00025
K4 -0.00044 0.00131 0.00044
K5 -0.00028 0.00049 -0.00043
K6 -0.00013 0.00329 0.00111
K7 0.00076 0.00066 -0.00103
Ag1 0.00403 -0.00043 0.00286
Ag2 -0.04094 -0.09237 0.03272
Ag3 0.00042 0.00038 -0.00034
Ag4 0.00027 -0.00019 0.00002
Ag5 0.00054 -0.00062 -0.00007
Ag6 -0.00231 0.00946 0.00959
Ag7 0.00006 -0.00041 0.00107
Hg1 -0.00022 -0.00028 -0.00022
Hg2 0.00005 0.00079 -0.00087
Hg3 0.00620 -0.00978 -0.01099
Hg4 0.00115 -0.00034 -0.00039
Hg5 0.00041 -0.00098 -0.00010
Hg6 -0.00037 -0.00002 0.00008
Hg7 -0.00049 -0.00005 -0.00084
Hg8 -0.00098 0.00098 0.00031
Tl1 0.02605 0.04185 -0.01432
Tl2 -0.00015 0.00069 0.00022
Tl3 -0.00107 0.00053 -0.00369
Tl4 0.00004 0.00144 0.00376
Tl5 -0.00488 0.00317 -0.00310
Tl6 -0.00118 0.00063 -0.00061
Tl7 0.00034 -0.00006 -0.00144

Ag2 moved by -0.00189 -0.01488 0.00000; energy -275434.986880
O1 -0.00044 0.00076 0.00107
O2 -0.00013 0.00031 0.00018
O3 -0.01240 -0.04521 0.02130
O4 0.00015 -0.00085 0.00106
O5 -0.00025 -0.00139 -0.00076
O6 0.00049 0.00281 -0.00055
O7 0.00119 -0.00174 0.00108
O8 0.00088 0.00101 -0.00139
O9 -0.00066 -0.00083 -0.00196
O10 -0.00129 -0.00020 -0.00029
O11 -0.00032 0.00106 0.00027
O12 -0.00063 -0.00073 -0.00063
O13 0.00615 -0.00015 -0.00063
O14 0.00018 -0.00056 0.00079
O15 -0.00071 0.00571 -0.00214
O16 -0.00011 -0.00172 -0.00021
O17 -0.00063 0.00134 0.00028
O18 0.00000 -0.00017 0.00020
Na1 0.00103 -0.00127 -0.00031
Na2 0.00074 -0.00053 0.00063
Na3 -0.00041 0.00038 0.00094
Na4 -0.00069 -0.00151 0.00132
Na5 -0.00406 -0.00034 -0.00158
Na6 -0.00029 0.00115 0.00020
Na7 0.00005 0.00011 -0.00008
K1 0.00034 0.00023 0.00012
K2 0.00024 0.00160 -0.00031
K3 -0.00019 -0.00002 0.00089
K4 -0.00088 -0.00107 -0.00100
K5 -0.00010 0.00053 0.00047
K6 -0.00012 -0.00379 -0.00131
K7 0.00045 -0.00036 -0.00022
Ag1 -0.00304 -0.00105 -0.00497
Ag2 0.04284 0.09418 -0.03321
Ag3 0.00038 0.00112 -0.00045
Ag4 0.00039 0.00011 0.00043
Ag5 0.00108 0.00012 -0.00006
Ag6 0.00251 -0.00936 -0.00954
Ag7 -0.00021 -0.00014 0.00099
Hg1 0.00050 0.00017 -0.00038
Hg2 0.00027 -0.00079 0.00053
Hg3 -0.00361 0.00708 0.01073
Hg4 0.00124 -0.00108 0.00030
Hg5 0.00011 -0.00106 -0.00029
Hg6 -0.00057 0.00037 0.00020
Hg7 -0.00070 0.00018 -0.00096
Hg8 -0.00074 0.00118 -0.00121
Tl1 -0.03099 -0.04238 0.01459
Tl2 -0.00075 0.00008 0.00017
Tl3 0.00048 0.00310 0.00260
Tl4 0.00003 0.00141 -0.00158
Tl5 0.00424 -0.00460 0.00280
Tl6 -0.00093 -0.00108 0.00240
Tl7 -0.00016 -0.00211 -0.00050

Ag2 moved by 0.00200 0.00468 0.01411; energy -275434.987325
O1 0.00024 0.00022 0.00054
O2 -0.00018 -0.00009 -0.00060
O3 -0.00318 -0.01230 0.00509
O4 -0.00047 0.00108 -0.00755
O5 -0.00063 -0.00025 -0.00109
O6 0.00055 0.00177 -0.00075
O7 0.00053 -0.00113 -0.00008
O8 0.00064 0.00116 -0.00055
O9 0.00081 -0.00014 0.00333
O10 0.00024 0.00156 0.00031
O11 0.00014 0.00010 0.00067
O12 -0.00102 -0.00079 -0.00003
O13 -0.00387 -0.00029 0.00138
O14 0.00016 -0.00034 0.00056
O15 0.00031 -0.00345 0.00145
O16 0.00083 -0.00083 0.00144
O17 -0.00073 0.00067 0.00001
O18 -0.00043 0.00005 0.00034
Na1 0.00028 -0.00020 -0.00023
Na2 0.00077 0.00005 0.00103
Na3 -0.00006 -0.00003 -0.00044
Na4 -0.00039 -0.00083 0.00117
Na5 -0.00104 0.00016 -0.00200
Na6 -0.00033 0.00072 0.00046
Na7 -0.00025 0.00033 0.00011
K1 0.00009 0.00054 -0.00009
K2 -0.00001 -0.00026 -0.00073
K3 -0.00043 -0.00024 0.00038
K4 -0.00039 0.00034 0.00006
K5 -0.00007 -0.00030 0.00006
K6 -0.00004 -0.00046 -0.00053
K7 0.00080 0.00008 -0.00083
Ag1 0.01447 0.00480 0.00892
Ag2 0.00318 -0.00317 -0.04102
Ag3 0.00092 0.00080 -0.00057
Ag4 0.00016 0.00019 0.00037
Ag5 0.00066 -0.00013 0.00085
Ag6 -0.00202 0.01150 0.00881
Ag7 -0.00035 -0.00018 0.00086
Hg1 0.00030 0.00004 -0.00036
Hg2 0.00021 -0.00042 0.00017
Hg3 -0.00740 -0.00010 0.01605
Hg4 0.00113 -0.00021 -0.00007
Hg5 0.00033 -0.00051 -0.00060
Hg6 -0.00037 0.00018 0.00018
Hg7 -0.00092 0.00100 -0.00029
Hg8 -0.00101 0.00136 0.00011
Tl1 0.00199 0.00567 -0.00583
Tl2 -0.00019 -0.00016 0.00057
Tl3 -0.00710 -0.00236 0.00612
Tl4 0.00187 -0.00032 -0.00037
Tl5 0.00179 -0.00288 0.00141
Tl6 -0.00113 -0.00017 -0.00006
Tl7 0.00058 -0.00182 0.00184

Ag2 moved by -0.00200 -0.00468 -0.01411; energy -275434.987358
O1 0.00083 0.00026 0.00016
O2 0.00007 -0.00001 0.00059
O3 0.00290 0.01351 -0.00225
O4 0.00099 -0.00258 0.00977
O5 -0.00099 -0.00175 -0.00209
O6 0.00003 -0.00045 0.00099
O7 0.00060 -0.00029 -0.00028
O8 0.00091 0.00014 -0.00050
O9 -0.00037 -0.00089 -0.00359
O10 -0.00148 0.00085 -0.00179
O11 -0.00052 0.00094 0.00062
O12 -0.00158 -0.00094 0.00187
O13 0.00740 -0.00107 -0.00054
O14 -0.00004 0.00023 0.00101
O15 0.00020 0.00263 -0.00151
O16 -0.00161 -0.00147 -0.00064
O17 -0.00153 0.00015 -0.00027
O18 -0.00036 -0.00116 0.00108
Na1 0.00105 -0.00056 -0.00010
Na2 0.00071 -0.00001 0.00048
Na3 -0.00049 0.00061 0.00034
Na4 0.00021 0.00028 -0.00020
Na5 0.00049 0.00015 -0.00093
Na6 -0.00050 0.00045 0.00015
Na7 0.00023 -0.00015 -0.00041
K1 0.00033 -0.00041 0.00079
K2 0.00014 0.00020 0.00093
K3 0.00006 0.00066 0.00027
K4 -0.00093 -0.00010 -0.00063
K5 -0.00030 0.00131 -0.00002
K6 -0.00021 -0.00014 0.00032
K7 0.00041 0.00022 -0.00041
Ag1 -0.01256 -0.00597 -0.01031
Ag2 -0.00326 0.00508 0.03799
Ag3 -0.00014 0.00071 -0.00021
Ag4 0.00050 -0.00027 0.00009
Ag5 0.00097 -0.00036 -0.00100
Ag6 0.00222 -0.01165 -0.00868
Ag7 0.00020 -0.00038 0.00120
Hg1 -0.00003 -0.00015 -0.00024
Hg2 0.00012 0.00042 -0.00051
Hg3 0.01029 -0.00237 -0.01677
Hg4 0.00127 -0.00123 -0.00002
Hg5 0.00020 -0.00153 0.00021
Hg6 -0.00057 0.00017 0.00010
Hg7 -0.00028 -0.00085 -0.00148
Hg8 -0.00072 0.00079 -0.00101
Tl1 -0.00500 -0.00378 0.00527
Tl2 -0.00070 0.00093 -0.00019
Tl3 0.00634 0.00592 -0.00662
Tl4 -0.00184 0.00318 0.00251
Tl5 -0.00235 0.00139 -0.00162
Tl6 -0.00098 -0.00029 0.00186
Tl7 -0.00039 -0.00035 -0.00375

Ag3 moved by 0.01500 0.00000 0.00000; energy -275434.986873
O1 0.00043 0.00036 0.00050
O2 -0.00042 0.00023 0.00077
O3 0.00129 0.00033 0.00145
O4 0.00074 -0.00116 0.00046
O5 -0.00157 -0.00095 -0.00078
O6 0.00045 0.00088 0.00007
O7 -0.00128 -0.00062 -0.00077
O8 0.00077 0.00037 -0.00035
O9 0.00042 0.00074 -0.00084
O10 -0.00086 0.00077 -0.00126
O11 -0.00005 0.00048 0.00042
O12 -0.00335 -0.00262 0.00216
O13 0.00185 -0.00048 0.00016
O14 0.04953 -0.01829 0.02044
O15 0.00027 0.00022 -0.00059
O16 0.00028 -0.00186 -0.00054
O17 -0.00117 0.00041 -0.00024
O18 0.00007 -0.00094 0.00074
Na1 0.00071 -0.00061 0.00006
Na2 0.00084 -0.00009 0.00068
Na3 -0.00027 0.00038 0.00012
Na4 -0.00011 -0.00005 0.00035
Na5 0.00003 0.00058 -0.00108
Na6 0.00331 -0.00230 -0.00179
Na7 0.00518 0.00517 0.00386
K1 0.00025 0.00005 0.00116
K2 0.00000 0.00016 0.00027
K3 -0.00014 0.00022 0.00024
K4 -0.00069 -0.00014 -0.00022
K5 -0.00017 0.00044 0.00014
K6 -0.00018 -0.00018 -0.00005
K7 0.00064 0.00009 -0.00054
Ag1 0.00042 -0.00006 -0.00081
Ag2 0.00052 0.00076 -0.00089
Ag3 -0.10077 0.04004 -0.04781
Ag4 -0.00217 -0.00634 0.00539
Ag5 0.01700 -0.00403 -0.00824
Ag6 0.02328 -0.01258 0.02519
Ag7 0.00035 0.00009 0.00142
Hg1 0.00027 -0.00007 -0.00025
Hg2 -0.00011 0.00019 -0.00103
Hg3 0.00803 0.00884 0.00427
Hg4 0.00130 0.00051 -0.00094
Hg5 0.00024 -0.00091 0.00012
Hg6 0.00335 -0.00180 0.00210
Hg7 -0.00204 -0.00066 -0.00339
Hg8 0.00005 0.00096 -0.00155
Tl1 -0.00184 0.00008 0.00052
Tl2 0.00005 -0.00022 -0.00021
Tl3 -0.00111 0.00204 0.00014
Tl4 -0.00015 0.00118 0.00133
Tl5 -0.00081 -0.00053 -0.00022
Tl6 -0.00096 -0.00097 0.00158
Tl7 -0.00171 -0.00812 -0.00173

Ag3 moved by -0.01500 0.00000 0.00000; energy -275434.986855
O1 0.00065 0.00013 0.00021
O2 0.00029 -0.00034 -0.00078
O3 -0.00152 0.00086 0.00133
O4 -0.00019 -0.00039 0.00191
O5 0.00001 -0.00107 -0.00236
O6 0.00016 0.00046 0.00017
O7 0.00241 -0.00078 0.00041
O8 0.00078 0.00092 -0.00070
O9 0.00001 -0.00177 0.00062
O10 -0.00042 0.00163 -0.00023
O11 -0.00032 0.00054 0.00087
O12 0.00076 0.00089 -0.00032
O13 0.00175 -0.00088 0.00064
O14 -0.05284 0.02018 -0.02117
O15 0.00022 -0.00097 0.00045
O16 -0.00104 -0.00043 0.00131
O17 -0.00111 0.00041 -0.00002
O18 -0.00086 -0.00019 0.00069
Na1 0.00063 -0.00016 -0.00040
Na2 0.00064 0.00013 0.00084
Na3 -0.00028 0.00021 -0.00021
Na4 -0.00006 -0.00049 0.00060
Na5 -0.00054 -0.00026 -0.00186
Na6 -0.00420 0.00354 0.00245
Na7 -0.00531 -0.00513 -0.00428
K1 0.00017 0.00008 -0.00046
K2 0.00011 -0.00023 -0.00007
K3 -0.00022 0.00021 0.00040
K4 -0.00063 0.00038 -0.00036
K5 -0.00021 0.00059 -0.00010
K6 -0.00007 -0.00040 -0.00015
K7 0.00057 0.00020 -0.00071
Ag1 0.00055 -0.00136 -0.00132
Ag2 0.00065 0.00070 -0.00202
Ag3 0.10274 -0.04021 0.04855
Ag4 0.00285 0.00629 -0.00496
Ag5 -0.01410 0.00334 0.00758
Ag6 -0.02261 0.01265 -0.02337
Ag7 -0.00050 -0.00064 0.00064
Hg1 0.00001 -0.00003 -0.00035
Hg2 0.00044 -0.00018 0.00068
Hg3 -0.00494 -0.01103 -0.00428
Hg4 0.00109 -0.00194 0.00085
Hg5 0.00028 -0.00113 -0.00050
Hg6 -0.00427 0.00215 -0.00182
Hg7 0.00081 0.00078 0.00156
Hg8 -0.00176 0.00117 0.00067
Tl1 -0.00122 0.00170 -0.00089
Tl2 -0.00093 0.00098 0.00059
Tl3 0.00053 0.00160 -0.00117
Tl4 0.00015 0.00167 0.00080
Tl5 0.00023 -0.00096 -0.00001
Tl6 -0.00116 0.00053 0.00024
Tl7 0.00181 0.00607 -0.00018

Ag3 moved by 0.00189 0.01488 0.00000; energy -275434.987388
O1 0.00067 -0.00007 0.00043
O2 -0.00021 0.00102 0.00036
O3 0.00099 0.00068 0.00131
O4 0.00053 -0.00048 0.00042
O5 0.00021 -0.00097 -0.00139
O6 -0.00377 -0.00700 0.00180
O7 -0.00018 -0.00039 -0.00147
O8 0.00117 0.00050 -0.00098
O9 -0.00006 -0.00160 -0.00028
O10 -0.00036 0.00115 -0.00069
O11 -0.00035 0.00052 0.00073
O12 -0.00263 -0.00312 0.00194
O13 0.00170 -0.00052 0.00041
O14 -0.01983 0.00861 -0.00595
O15 0.00009 -0.00085 0.00154
O16 -0.00090 -0.00071 0.00023
O17 -0.00073 0.00011 0.00015
O18 0.00533 -0.00348 -0.00264
Na1 0.00052 -0.00033 -0.00062
Na2 -0.00007 0.00010 0.00049
Na3 -0.00018 0.00032 0.00003
Na4 -0.00038 0.00062 0.00040
Na5 -0.00021 0.00055 -0.00106
Na6 -0.00267 0.00210 0.00129
Na7 0.00466 0.00075 0.00271
K1 0.00022 -0.00010 -0.00009
K2 0.00021 0.00003 0.00016
K3 0.00035 0.00072 0.00059
K4 -0.00008 -0.00003 -0.00078
K5 -0.00029 0.00086 0.00045
K6 -0.00016 -0.00018 -0.00048
K7 0.00056 0.00028 -0.00071
Ag1 0.00029 -0.00058 -0.00113
Ag2 0.00028 0.00040 -0.00118
Ag3 0.02717 -0.03603 0.01459
Ag4 0.00032 0.00358 -0.00295
Ag5 -0.00015 -0.00262 -0.00024
Ag6 -0.01081 0.00407 -0.01038
Ag7 0.00001 -0.00034 0.00129
Hg1 0.00000 -0.00005 -0.00036
Hg2 -0.00045 0.00135 -0.00082
Hg3 0.00511 0.00322 0.00320
Hg4 0.00180 0.00073 -0.00083
Hg5 0.00018 -0.00116 -0.00048
Hg6 -0.00164 0.00075 0.00000
Hg7 -0.00020 -0.00167 -0.00234
Hg8 -0.00153 0.00002 -0.00038
Tl1 -0.00128 0.00084 -0.00069
Tl2 -0.00200 -0.00081 0.00169
Tl3 0.00013 0.00177 0.00117
Tl4 -0.00029 0.00095 0.00140
Tl5 -0.00002 0.00136 -0.00036
Tl6 -0.00050 0.00055 0.00024
Tl7 -0.00060 0.02457 0.00027

Ag3 moved by -0.00189 -0.01488 0.00000; energy -275434.987355
O1 0.00041 0.00055 0.00027
O2 0.00009 -0.00112 -0.00037
O3 -0.00122 0.00052 0.00149
O4 -0.00004 -0.00103 0.00187
O5 -0.00177 -0.00103 -0.00178
O6 0.00436 0.00825 -0.00156
O7 0.00131 -0.00102 0.00110
O8 0.00038 0.00080 -0.00006
O9 0.00050 0.00057 0.00006
O10 -0.00091 0.00124 -0.00080
O11 -0.00004 0.00051 0.00055
O12 0.00002 0.00138 -0.00009
O13 0.00188 -0.00084 0.00039
O14 0.01984 -0.00907 0.00751
O15 0.00040 0.00008 -0.00164
O16 0.00011 -0.00158 0.00054
O17 -0.00154 0.00071 -0.00041
O18 -0.00613 0.00235 0.00407
Na1 0.00082 -0.00043 0.00028
Na2 0.00155 -0.00006 0.00102
Na3 -0.00037 0.00026 -0.00013
Na4 0.00020 -0.00116 0.00056
Na5 -0.00031 -0.00023 -0.00187
Na6 0.00182 -0.00093 -0.00067
Na7 -0.00477 -0.00057 -0.00308
K1 0.00020 0.00022 0.00080
K2 -0.00010 -0.00009 0.00005
K3 -0.00071 -0.00030 0.00005
K4 -0.00124 0.00026 0.00020
K5 -0.00009 0.00016 -0.00041
K6 -0.00009 -0.00040 0.00027
K7 0.00065 0.00001 -0.00054
Ag1 0.00068 -0.00085 -0.00101
Ag2 0.00089 0.00106 -0.00173
Ag3 -0.02671 0.03936 -0.01580
Ag4 0.00034 -0.00366 0.00337
Ag5 0.00172 0.00215 0.00011
Ag6 0.01094 -0.00328 0.01123
Ag7 -0.00015 -0.00021 0.00077
Hg1 0.00027 -0.00006 -0.00023
Hg2 0.00077 -0.00134 0.00048
Hg3 -0.00226 -0.00576 -0.00334
Hg4 0.00060 -0.00215 0.00073
Hg5 0.00035 -0.00087 0.00010
Hg6 0.00072 -0.00042 0.00029
Hg7 -0.00099 0.00179 0.00058
Hg8 -0.00020 0.00213 -0.00052
Tl1 -0.00177 0.00094 0.00031
Tl2 0.00110 0.00158 -0.00130
Tl3 -0.00073 0.00188 -0.00223
Tl4 0.00029 0.00191 0.00074
Tl5 -0.00056 -0.00283 0.00014
Tl6 -0.00160 -0.00099 0.00158
Tl7 0.00105 -0.02837 -0.00195

Ag3 moved by 0.00200 0.00468 0.01411; energy -275434.987262
O1 0.00053 0.00017 0.00022
O2 -0.00054 -0.00003 0.00028
O3 0.00066 0.00122 0.00193
O4 0.00177 -0.00197 0.00220
O5 -0.00313 -0.00066 -0.00270
O6 -0.00076 -0.00133 0.00072
O7 -0.00037 -0.00023 -0.00050
O8 0.00067 0.00068 -0.00039
O9 0.00023 -0.00015 -0.00099
O10 -0.00119 0.00128 -0.00077
O11 -0.00002 0.00036 0.00061
O12 -0.00257 -0.00202 0.00182
O13 0.00231 -0.00053 0.00011
O14 0.02894 -0.00912 0.01526
O15 0.00042 0.00051 -0.00095
O16 -0.00114 -0.00137 -0.00003
O17 -0.00107 0.00044 -0.00024
O18 -0.00007 -0.00072 0.00068
Na1 0.00071 -0.00068 0.00003
Na2 0.00078 -0.00007 0.00062
Na3 -0.00018 0.00036 0.00008
Na4 -0.00021 -0.00013 0.00046
Na5 -0.00013 0.00047 -0.00117
Na6 -0.00152 0.00134 -0.00029
Na7 0.00660 0.00396 0.00293
K1 0.00034 0.00000 0.00085
K2 0.00003 0.00014 0.00024
K3 0.00006 0.00045 0.00028
K4 -0.00056 0.00002 -0.00050
K5 -0.00035 0.00065 0.00018
K6 -0.00016 -0.00026 -0.00012
K7 0.00064 0.00008 -0.00053
Ag1 0.00044 -0.00117 -0.00153
Ag2 -0.00001 0.00075 -0.00148
Ag3 -0.04616 0.01284 -0.04933
Ag4 0.00023 -0.00538 0.00325
Ag5 -0.00200 -0.00037 -0.00193
Ag6 0.01925 -0.01060 0.02041
Ag7 0.00015 -0.00006 0.00146
Hg1 0.00012 -0.00009 -0.00029
Hg2 0.00000 0.00011 -0.00069
Hg3 0.00560 0.00391 0.00111
Hg4 0.00083 -0.00117 -0.00059
Hg5 0.00062 -0.00078 -0.00011
Hg6 0.00153 -0.00030 0.00095
Hg7 -0.00474 0.00131 0.00880
Hg8 0.00025 0.00072 -0.00117
Tl1 -0.00261 0.00011 0.00073
Tl2 -0.00052 0.00038 0.00055
Tl3 -0.00020 0.00227 0.00047
Tl4 0.00007 0.00146 0.00135
Tl5 -0.00013 -0.00042 -0.00011
Tl6 -0.00129 -0.00036 0.00163
Tl7 -0.00222 0.00401 -0.00380

Ag3 moved by -0.00200 -0.00468 -0.01411; energy -275434.987266
O1 0.00055 0.00031 0.00048
O2 0.00043 -0.00007 -0.00028
O3 -0.00092 0.00000 0.00089
O4 -0.00126 0.00045 0.00013
O5 0.00151 -0.00137 -0.00049
O6 0.00133 0.00262 -0.00047
O7 0.00152 -0.00120 0.00016
O8 0.00088 0.00060 -0.00066
O9 0.00021 -0.00087 0.00073
O10 -0.00006 0.00110 -0.00074
O11 -0.00037 0.00070 0.00067
O12 -0.00002 0.00031 0.00002
O13 0.00131 -0.00083 0.00069
O14 -0.02966 0.00958 -0.01371
O15 0.00007 -0.00123 0.00081
O16 0.00040 -0.00094 0.00079
O17 -0.00120 0.00038 -0.00002
O18 -0.00071 -0.00042 0.00075
Na1 0.00064 -0.00009 -0.00036
Na2 0.00070 0.00011 0.00089
Na3 -0.00037 0.00023 -0.00017
Na4 0.00004 -0.00041 0.00049
Na5 -0.00039 -0.00016 -0.00178
Na6 0.00070 -0.00019 0.00088
Na7 -0.00680 -0.00385 -0.00327
K1 0.00008 0.00012 -0.00015
K2 0.00007 -0.00020 -0.00003
K3 -0.00043 -0.00003 0.00036
K4 -0.00077 0.00021 -0.00008
K5 -0.00002 0.00037 -0.00013
K6 -0.00009 -0.00032 -0.00009
K7 0.00056 0.00021 -0.00071
Ag1 0.00053 -0.00023 -0.00061
Ag2 0.00117 0.00072 -0.00147
Ag3 0.04659 -0.01137 0.04840
Ag4 0.00041 0.00532 -0.00277
Ag5 0.00362 -0.00010 0.00183
Ag6 -0.01838 0.01075 -0.01902
Ag7 -0.00031 -0.00049 0.00060
Hg1 0.00015 -0.00001 -0.00030
Hg2 0.00032 -0.00011 0.00035
Hg3 -0.00275 -0.00643 -0.00134
Hg4 0.00156 -0.00028 0.00051
Hg5 -0.00010 -0.00127 -0.00026
Hg6 -0.00244 0.00062 -0.00066
Hg7 0.00377 -0.00114 -0.01117
Hg8 -0.00197 0.00144 0.00026
Tl1 -0.00048 0.00162 -0.00109
Tl2 -0.00036 0.00040 -0.00018
Tl3 -0.00042 0.00137 -0.00152
Tl4 -0.00007 0.00142 0.00077
Tl5 -0.00043 -0.00109 -0.00011
Tl6 -0.00081 -0.00010 0.00020
Tl7 0.00245 -0.00614 0.00197

Ag4 moved by 0.01500 0.00000 0.00000; energy -275434.987220
O1 0.00061 0.00020 0.00038
O2 -0.00046 -0.00032 -0.00034
O3 -0.00024 0.00057 0.00131
O4 0.00060 -0.00094 0.00078
O5 -0.00072 -0.00097 -0.00128
O6 0.00034 0.00045 -0.00005
O7 0.00026 -0.00080 0.00032
O8 0.00109 0.00045 -0.00064
O9 -0.00033 -0.00054 -0.00019
O10 -0.00068 0.00092 -0.00079
O11 0.00219 0.00036 0.00078
O12 -0.00157 -0.00020 0.00075
O13 0.00184 -0.00074 0.00052
O14 0.01554 0.02816 -0.02435
O15 -0.00076 -0.00006 0.00109
O16 -0.00048 -0.00131 0.00003
O17 -0.00111 0.00037 -0.00016
O18 -0.00015 -0.00058 0.00022
Na1 0.00083 -0.00039 -0.00004
Na2 0.00072 0.00009 0.00078
Na3 -0.00026 0.00039 -0.00013
Na4 0.00007 -0.00012 0.00074
Na5 -0.00020 0.00008 -0.00151
Na6 0.00104 0.00035 -0.00276
Na7 0.00035 0.00122 0.00004
K1 0.00104 0.00258 0.00510
K2 -0.00001 -0.00009 -0.00007
K3 -0.00031 0.00058 0.00049
K4 -0.00071 0.00020 -0.00041
K5 -0.00014 0.00060 -0.00015
K6 -0.00004 -0.00030 -0.00006
K7 0.00027 0.00014 -0.00064
Ag1 0.00053 -0.00036 -0.00043
Ag2 0.00058 0.00066 -0.00162
Ag3 -0.00214 0.00109 -0.00026
Ag4 -0.05474 -0.04081 0.03809
Ag5 0.00076 -0.00136 0.00074
Ag6 0.00012 0.00016 0.00026
Ag7 -0.00036 -0.00043 0.00084
Hg1 -0.00001 -0.00004 -0.00033
Hg2 -0.00081 -0.00052 0.00008
Hg3 0.00185 -0.00164 0.00039
Hg4 0.01771 0.00363 0.00420
Hg5 0.00082 -0.00015 -0.00056
Hg6 0.00670 0.00028 0.00253
Hg7 0.00437 -0.00895 -0.00490
Hg8 -0.00041 0.00151 -0.00074
Tl1 -0.00162 0.00120 -0.00039
Tl2 -0.00034 0.00028 0.00071
Tl3 -0.00054 0.00193 0.00013
Tl4 -0.00011 0.00147 0.00078
Tl5 -0.00053 -0.00066 0.00018
Tl6 0.00925 0.01311 -0.01885
Tl7 0.00026 -0.00074 -0.00059

Ag4 moved by -0.01500 0.00000 0.00000; energy -275434.987215
O1 0.00046 0.00027 0.00031
O2 0.00032 0.00020 0.00031
O3 0.00000 0.00062 0.00147
O4 -0.00004 -0.00059 0.00162
O5 -0.00090 -0.00103 -0.00188
O6 0.00026 0.00087 0.00029
O7 0.00088 -0.00061 -0.00066
O8 0.00045 0.00086 -0.00040
O9 0.00078 -0.00040 -0.00002
O10 -0.00059 0.00146 -0.00069
O11 -0.00253 0.00067 0.00051
O12 -0.00103 -0.00151 0.00108
O13 0.00174 -0.00061 0.00028
O14 -0.01534 -0.02917 0.02660
O15 0.00125 -0.00066 -0.00137
O16 -0.00031 -0.00097 0.00074
O17 -0.00116 0.00044 -0.00010
O18 -0.00064 -0.00054 0.00121
Na1 0.00050 -0.00037 -0.00029
Na2 0.00076 -0.00004 0.00073
Na3 -0.00028 0.00019 0.00004
Na4 -0.00024 -0.00041 0.00023
Na5 -0.00032 0.00023 -0.00143
Na6 -0.00185 0.00080 0.00339
Na7 -0.00037 -0.00103 -0.00033
K1 -0.00058 -0.00248 -0.00443
K2 0.00012 0.00002 0.00027
K3 -0.00005 -0.00015 0.00015
K4 -0.00061 0.00004 -0.00016
K5 -0.00024 0.00042 0.00019
K6 -0.00021 -0.00027 -0.00013
K7 0.00094 0.00016 -0.00063
Ag1 0.00044 -0.00106 -0.00171
Ag2 0.00058 0.00079 -0.00131
Ag3 0.00287 0.00047 -0.00058
Ag4 0.05442 0.04138 -0.03803
Ag5 0.00089 0.00088 -0.00087
Ag6 -0.00009 0.00053 0.00036
Ag7 0.00021 -0.00012 0.00122
Hg1 0.00028 -0.00007 -0.00026
Hg2 0.00114 0.00055 -0.00042
Hg3 0.00075 -0.00103 -0.00060
Hg4 -0.01412 -0.00469 -0.00402
Hg5 -0.00029 -0.00188 0.00016
Hg6 -0.00793 -0.00003 -0.00222
Hg7 -0.00540 0.00868 0.00298
Hg8 -0.00131 0.00067 -0.00018
Tl1 -0.00143 0.00053 0.00004
Tl2 -0.00055 0.00049 -0.00032
Tl3 -0.00005 0.00169 -0.00115
Tl4 0.00013 0.00139 0.00135
Tl5 -0.00006 -0.00084 -0.00040
Tl6 -0.01158 -0.01335 0.02040
Tl7 -0.00009 -0.00141 -0.00134

Ag4 moved by 0.00189 0.01488 0.00000; energy -275434.986774
O1 0.00093 -0.00001 -0.00014
O2 -0.00069 -0.00086 -0.00038
O3 -0.00094 0.00098 0.00081
O4 0.00074 -0.00211 0.00110
O5 -0.00075 -0.00135 -0.00073
O6 0.00004 -0.00013 0.00050
O7 -0.00011 -0.00053 0.00076
O8 0.00064 0.00118 -0.00072
O9 0.00052 0.00008 -0.00093
O10 -0.00069 0.00115 -0.00056
O11 -0.00249 0.00139 0.00137
O12 -0.00223 -0.00017 0.00103
O13 0.00242 -0.00115 0.00052
O14 0.03214 0.06165 -0.04962
O15 0.00092 -0.00344 0.00600
O16 -0.00069 -0.00133 -0.00035
O17 -0.00110 0.00035 -0.00006
O18 0.00011 -0.00153 0.00039
Na1 0.00109 -0.00019 -0.00040
Na2 0.00076 0.00029 0.00067
Na3 -0.00011 0.00044 -0.00006
Na4 0.00007 -0.00004 0.00067
Na5 -0.00015 -0.00011 -0.00146
Na6 0.00057 -0.00105 -0.00102
Na7 0.00117 0.00256 -0.00011
K1 0.00311 0.00224 0.00789
K2 -0.00002 -0.00026 0.00004
K3 -0.00009 0.00196 0.00053
K4 -0.00093 0.00040 -0.00068
K5 -0.00032 0.00098 -0.00001
K6 0.00009 -0.00080 -0.00049
K7 0.00014 0.00043 -0.00075
Ag1 0.00039 -0.00107 -0.00162
Ag2 0.00072 0.00055 -0.00120
Ag3 -0.00614 0.00518 -0.00653
Ag4 -0.04681 -0.10817 0.07610
Ag5 0.00017 -0.00052 0.00034
Ag6 0.00002 -0.00002 0.00043
Ag7 0.00062 -0.00066 0.00071
Hg1 -0.00036 0.00000 -0.00035
Hg2 0.00117 -0.00032 -0.00036
Hg3 0.00176 -0.00177 -0.00011
Hg4 0.00701 -0.00135 0.00193
Hg5 0.00043 -0.00213 -0.00004
Hg6 0.00707 -0.00071 0.00233
Hg7 -0.00952 0.00833 0.00447
Hg8 0.00011 0.00179 -0.00136
Tl1 -0.00184 0.00316 0.00000
Tl2 -0.00040 0.00096 0.00052
Tl3 -0.00047 0.00189 -0.00017
Tl4 -0.00005 0.00141 0.00060
Tl5 0.00002 -0.00020 -0.00070
Tl6 0.01171 0.03244 -0.03738
Tl7 0.00017 0.00015 -0.00142

Ag4 moved by -0.00189 -0.01488 0.00000; energy -275434.986759
O1 0.00015 0.00047 0.00081
O2 0.00058 0.00074 0.00038
O3 0.00067 0.00023 0.00196
O4 -0.00020 0.00060 0.00131
O5 -0.00087 -0.00065 -0.00246
O6 0.00054 0.00143 -0.00025
O7 0.00126 -0.00088 -0.00112
O8 0.00091 0.00009 -0.00032
O9 -0.00008 -0.00105 0.00070
O10 -0.00055 0.00123 -0.00097
O11 0.00213 -0.00033 -0.00008
O12 -0.00035 -0.00153 0.00080
O13 0.00116 -0.00021 0.00028
O14 -0.03419 -0.06501 0.05483
O15 -0.00044 0.00270 -0.00619
O16 -0.00009 -0.00095 0.00114
O17 -0.00116 0.00047 -0.00020
O18 -0.00092 0.00039 0.00106
Na1 0.00025 -0.00058 0.00008
Na2 0.00072 -0.00025 0.00085
Na3 -0.00043 0.00015 -0.00003
Na4 -0.00024 -0.00050 0.00030
Na5 -0.00037 0.00042 -0.00147
Na6 -0.00141 0.00222 0.00163
Na7 -0.00122 -0.00244 -0.00019
K1 -0.00274 -0.00213 -0.00733
K2 0.00012 0.00020 0.00018
K3 -0.00026 -0.00147 0.00012
K4 -0.00039 -0.00016 0.00011
K5 -0.00007 0.00004 0.00005
K6 -0.00034 0.00022 0.00030
K7 0.00106 -0.00014 -0.00050
Ag1 0.00058 -0.00034 -0.00051
Ag2 0.00044 0.00090 -0.00172
Ag3 0.00702 -0.00373 0.00586
Ag4 0.04853 0.11089 -0.07734
Ag5 0.00147 0.00004 -0.00049
Ag6 0.00001 0.00072 0.00018
Ag7 -0.00078 0.00012 0.00136
Hg1 0.00061 -0.00011 -0.00024
Hg2 -0.00084 0.00033 0.00002
Hg3 0.00082 -0.00088 -0.00012
Hg4 -0.00447 -0.00012 -0.00199
Hg5 0.00009 0.00008 -0.00034
Hg6 -0.00811 0.00107 -0.00207
Hg7 0.00874 -0.00855 -0.00646
Hg8 -0.00184 0.00037 0.00045
Tl1 -0.00121 -0.00140 -0.00036
Tl2 -0.00048 -0.00017 -0.00015
Tl3 -0.00012 0.00173 -0.00088
Tl4 0.00005 0.00146 0.00155
Tl5 -0.00058 -0.00128 0.00047
Tl6 -0.01320 -0.03211 0.03755
Tl7 0.00000 -0.00231 -0.00052

Ag4 moved by 0.00200 0.00468 0.01411; energy -275434.987240
O1 0.00092 -0.00014 -0.00028
O2 0.00028 0.00017 0.00032
O3 -0.00100 0.00151 0.00070
O4 0.00033 -0.00041 0.00199
O5 -0.00088 -0.00103 -0.00194
O6 -0.00052 -0.00118 0.00067
O7 0.00079 -0.00046 -0.00048
O8 0.00040 0.00081 -0.00044
O9 0.00080 0.00661 -0.00157
O10 -0.00043 0.00114 -0.00112
O11 0.00122 -0.00005 0.00086
O12 -0.00101 -0.00142 0.00185
O13 0.00158 -0.00071 0.00014
O14 -0.01381 -0.02393 0.02744
O15 -0.00016 -0.00237 -0.00020
O16 -0.00038 -0.00051 0.00035
O17 -0.00093 0.00039 -0.00018
O18 -0.00071 -0.00092 0.00112
Na1 0.00072 -0.00035 0.00007
Na2 0.00072 0.00005 0.00067
Na3 0.00015 0.00011 0.00006
Na4 0.00009 -0.00023 0.00046
Na5 -0.00031 0.00012 -0.00136
Na6 -0.00328 0.00008 0.00392
Na7 -0.00010 -0.00014 -0.00048
K1 0.00519 0.00627 0.00977
K2 0.00000 -0.00020 0.00035
K3 -0.00024 0.00061 -0.00024
K4 -0.00074 0.00026 -0.00035
K5 -0.00060 0.00046 -0.00012
K6 0.00012 -0.00040 -0.00020
K7 0.00087 0.00040 -0.00040
Ag1 0.00020 -0.00063 -0.00135
Ag2 0.00059 0.00048 -0.00118
Ag3 0.00294 -0.00142 0.00117
Ag4 0.01602 0.02989 -0.06704
Ag5 0.00074 -0.00058 -0.00006
Ag6 -0.00014 0.00053 0.00049
Ag7 0.00046 -0.00026 0.00113
Hg1 -0.00053 -0.00002 -0.00038
Hg2 0.00085 0.00016 -0.00084
Hg3 0.00164 -0.00157 0.00010
Hg4 0.00683 0.00049 0.00023
Hg5 -0.00003 -0.00088 0.00008
Hg6 -0.00243 0.00050 -0.00019
Hg7 -0.00300 0.00347 0.00012
Hg8 -0.00108 0.00074 -0.00023
Tl1 -0.00142 0.00148 0.00118
Tl2 -0.00051 0.00051 -0.00030
Tl3 -0.00079 0.00016 -0.00134
Tl4 0.00006 0.00148 0.00135
Tl5 0.00052 0.00042 0.00002
Tl6 -0.01040 -0.01842 0.02710
Tl7 0.00037 -0.00105 -0.00143

Ag4 moved by -0.00200 -0.00468 -0.01411; energy -275434.987226
O1 0.00016 0.00060 0.00097
O2 -0.00041 -0.00029 -0.00034
O3 0.00073 -0.00032 0.00205
O4 0.00022 -0.00113 0.00041
O5 -0.00074 -0.00097 -0.00123
O6 0.00110 0.00246 -0.00042
O7 0.00035 -0.00095 0.00013
O8 0.00116 0.00049 -0.00060
O9 -0.00036 -0.00764 0.00136
O10 -0.00084 0.00124 -0.00036
O11 -0.00156 0.00108 0.00043
O12 -0.00159 -0.00028 -0.00002
O13 0.00199 -0.00064 0.00066
O14 0.01360 0.02323 -0.02613
O15 0.00064 0.00169 -0.00015
O16 -0.00042 -0.00178 0.00042
O17 -0.00133 0.00042 -0.00008
O18 -0.00008 -0.00018 0.00031
Na1 0.00061 -0.00042 -0.00039
Na2 0.00076 0.00000 0.00084
Na3 -0.00069 0.00046 -0.00016
Na4 -0.00026 -0.00031 0.00050
Na5 -0.00021 0.00019 -0.00158
Na6 0.00239 0.00106 -0.00326
Na7 0.00008 0.00033 0.00019
K1 -0.00496 -0.00639 -0.00939
K2 0.00010 0.00014 -0.00014
K3 -0.00011 -0.00016 0.00088
K4 -0.00058 -0.00002 -0.00022
K5 0.00021 0.00056 0.00016
K6 -0.00037 -0.00016 0.00001
K7 0.00034 -0.00010 -0.00085
Ag1 0.00078 -0.00080 -0.00080
Ag2 0.00057 0.00098 -0.00174
Ag3 -0.00219 0.00294 -0.00200
Ag4 -0.01540 -0.02987 0.06878
Ag5 0.00088 0.00009 -0.00006
Ag6 0.00017 0.00016 0.00013
Ag7 -0.00060 -0.00030 0.00092
Hg1 0.00079 -0.00009 -0.00022
Hg2 -0.00052 -0.00016 0.00051
Hg3 0.00096 -0.00109 -0.00033
Hg4 -0.00431 -0.00189 -0.00038
Hg5 0.00055 -0.00114 -0.00046
Hg6 0.00157 -0.00016 0.00051
Hg7 0.00187 -0.00341 -0.00188
Hg8 -0.00064 0.00143 -0.00069
Tl1 -0.00162 0.00024 -0.00154
Tl2 -0.00037 0.00026 0.00069
Tl3 0.00021 0.00346 0.00031
Tl4 -0.00005 0.00139 0.00079
Tl5 -0.00108 -0.00188 -0.00025
Tl6 0.00865 0.01874 -0.02577
Tl7 -0.00019 -0.00108 -0.00050

Ag5 moved by 0.01500 0.00000 0.00000; energy -275434.987239
O1 0.00049 0.00030 0.00045
O2 0.00180 -0.00257 0.00075
O3 -0.00070 -0.00070 0.00013
O4 0.00036 -0.00103 0.00135
O5 -0.00008 -0.00101 -0.00197
O6 0.00014 -0.00027 0.00014
O7 0.00166 -0.00048 0.00116
O8 0.00001 0.00313 -0.00022
O9 -0.00003 -0.00144 0.00021
O10 -0.00003 0.00023 -0.00085
O11 -0.00002 0.00097 0.00068
O12 -0.00063 -0.00003 0.00022
O13 0.00168 -0.00074 0.00035
O14 0.00006 0.00044 -0.00005
O15 0.00027 -0.00068 -0.00008
O16 -0.00012 -0.00161 0.00026
O17 -0.00122 0.00034 -0.00028
O18 0.00111 -0.00021 -0.00082
Na1 0.00062 -0.00031 -0.00017
Na2 0.00050 -0.00008 0.00112
Na3 0.00017 0.00016 -0.00044
Na4 -0.00024 -0.00028 0.00051
Na5 -0.00021 0.00006 -0.00145
Na6 -0.00010 0.00055 0.00050
Na7 0.00099 0.00007 -0.00036
K1 0.00081 -0.00012 0.00026
K2 0.00026 -0.00010 0.00002
K3 0.00018 0.00010 0.00026
K4 -0.00035 0.00004 -0.00021
K5 -0.00064 0.00042 -0.00022
K6 -0.00016 -0.00024 -0.00009
K7 0.00063 0.00024 -0.00089
Ag1 0.00028 -0.00104 -0.00098
Ag2 0.00049 0.00048 -0.00153
Ag3 0.01534 -0.00206 -0.00439
Ag4 0.00026 -0.00068 0.00038
Ag5 -0.05233 0.02347 0.01056
Ag6 0.00031 0.00099 -0.00337
Ag7 0.00372 -0.00104 -0.01128
Hg1 0.00024 -0.00011 -0.00023
Hg2 -0.00015 -0.00062 0.00043
Hg3 0.00006 -0.01141 -0.00890
Hg4 0.00071 -0.00164 -0.00003
Hg5 0.00005 -0.00093 0.00017
Hg6 0.00890 0.00884 -0.00294
Hg7 0.01461 -0.00165 0.01824
Hg8 0.00308 0.00136 0.00467
Tl1 -0.00127 0.00129 -0.00005
Tl2 0.00017 -0.01604 -0.00182
Tl3 0.00018 0.00183 -0.00121
Tl4 0.00018 0.00142 0.00138
Tl5 -0.00047 -0.00048 -0.00034
Tl6 -0.00126 0.00031 0.00101
Tl7 -0.00035 0.00258 -0.00004

Ag5 moved by -0.01500 0.00000 0.00000; energy -275434.987210
O1 0.00058 0.00018 0.00025
O2 -0.00187 0.00247 -0.00069
O3 0.00039 0.00198 0.00273
O4 0.00019 -0.00050 0.00106
O5 -0.00153 -0.00100 -0.00122
O6 0.00046 0.00162 0.00010
O7 -0.00050 -0.00095 -0.00153
O8 0.00155 -0.00193 -0.00083
O9 0.00046 0.00040 -0.00044
O10 -0.00124 0.00217 -0.00063
O11 -0.00036 0.00004 0.00059
O12 -0.00195 -0.00167 0.00163
O13 0.00190 -0.00063 0.00045
O14 0.00002 -0.00055 0.00161
O15 0.00022 -0.00007 -0.00005
O16 -0.00059 -0.00069 0.00050
O17 -0.00105 0.00048 0.00003
O18 -0.00192 -0.00089 0.00227
Na1 0.00072 -0.00046 -0.00017
Na2 0.00097 0.00011 0.00039
Na3 -0.00073 0.00043 0.00035
Na4 0.00007 -0.00028 0.00045
Na5 -0.00032 0.00025 -0.00150
Na6 -0.00073 0.00063 0.00011
Na7 -0.00100 0.00010 0.00005
K1 -0.00039 0.00024 0.00044
K2 -0.00015 0.00004 0.00020
K3 -0.00054 0.00032 0.00037
K4 -0.00097 0.00019 -0.00036
K5 0.00027 0.00061 0.00027
K6 -0.00009 -0.00035 -0.00012
K7 0.00058 0.00006 -0.00035
Ag1 0.00069 -0.00038 -0.00115
Ag2 0.00069 0.00100 -0.00140
Ag3 -0.01575 0.00378 0.00407
Ag4 0.00039 0.00061 0.00008
Ag5 0.05492 -0.02431 -0.00972
Ag6 -0.00025 -0.00028 0.00405
Ag7 -0.00389 0.00043 0.01300
Hg1 0.00003 0.00000 -0.00037
Hg2 0.00049 0.00063 -0.00079
Hg3 0.00279 0.00845 0.00838
Hg4 0.00169 0.00019 -0.00005
Hg5 0.00047 -0.00112 -0.00055
Hg6 -0.00944 -0.00799 0.00296
Hg7 -0.01644 0.00195 -0.02105
Hg8 -0.00452 0.00075 -0.00521
Tl1 -0.00179 0.00049 -0.00031
Tl2 -0.00121 0.01677 0.00210
Tl3 -0.00079 0.00181 0.00016
Tl4 -0.00018 0.00145 0.00077
Tl5 -0.00010 -0.00104 0.00012
Tl6 -0.00085 -0.00075 0.00081
Tl7 0.00054 -0.00480 -0.00189

Ag5 moved by 0.00189 0.01488 0.00000; energy -275434.986953
O1 0.00068 0.00016 0.00022
O2 -0.00145 0.00154 0.00043
O3 0.00147 -0.00339 -0.00186
O4 0.00019 -0.00049 0.00064
O5 -0.00121 -0.00069 -0.00197
O6 0.00000 -0.00066 0.00055
O7 0.00032 -0.00019 0.00032
O8 0.00180 -0.00632 -0.00131
O9 0.00037 -0.00083 -0.00013
O10 -0.00068 0.00160 -0.00098
O11 -0.00007 0.00003 0.00080
O12 -0.00145 -0.00079 0.00090
O13 0.00156 -0.00072 0.00029
O14 -0.00082 0.00088 -0.00032
O15 0.00026 -0.00031 0.00002
O16 0.00072 -0.00103 -0.00037
O17 -0.00123 0.00030 -0.00001
O18 -0.00041 0.00063 0.00096
Na1 0.00073 -0.00030 -0.00030
Na2 0.00082 0.00035 0.00025
Na3 -0.00076 0.00045 0.00062
Na4 0.00002 0.00014 0.00033
Na5 0.00013 0.00027 -0.00121
Na6 -0.00045 0.00049 0.00054
Na7 -0.00048 -0.00052 0.00000
K1 0.00024 -0.00014 -0.00005
K2 -0.00005 -0.00009 0.00014
K3 -0.00047 0.00047 0.00027
K4 -0.00071 0.00022 -0.00059
K5 0.00027 0.00086 0.00027
K6 -0.00015 -0.00023 -0.00021
K7 0.00070 0.00054 -0.00058
Ag1 0.00058 -0.00051 -0.00055
Ag2 0.00045 0.00035 -0.00122
Ag3 -0.00124 -0.00154 0.00007
Ag4 -0.00079 -0.00026 0.00009
Ag5 0.01715 -0.09261 -0.04979
Ag6 -0.00024 -0.00143 -0.00020
Ag7 -0.00321 -0.00242 0.00809
Hg1 0.00006 -0.00005 -0.00036
Hg2 0.00075 0.00125 -0.00209
Hg3 -0.00656 0.04765 0.04895
Hg4 -0.00025 0.00226 -0.00144
Hg5 0.00039 -0.00100 -0.00109
Hg6 0.01079 0.00741 -0.00322
Hg7 -0.00212 -0.00330 -0.00296
Hg8 -0.00078 -0.00064 -0.00156
Tl1 -0.00162 0.00161 0.00012
Tl2 -0.01253 0.04603 0.00808
Tl3 -0.00050 0.00220 0.00057
Tl4 0.00002 0.00155 0.00082
Tl5 -0.00028 -0.00010 -0.00029
Tl6 -0.00073 0.00003 0.00100
Tl7 0.00071 0.00127 -0.00069

Ag5 moved by -0.00189 -0.01488 0.00000; energy -275434.986956
O1 0.00039 0.00032 0.00048
O2 0.00136 -0.00163 -0.00040
O3 -0.00177 0.00462 0.00472
O4 0.00036 -0.00104 0.00176
O5 -0.00041 -0.00131 -0.00121
O6 0.00060 0.00200 -0.00030
O7 0.00083 -0.00125 -0.00069
O8 -0.00024 0.00760 0.00027
O9 0.00007 -0.00020 -0.00010
O10 -0.00059 0.00080 -0.00052
O11 -0.00031 0.00100 0.00049
O12 -0.00112 -0.00090 0.00093
O13 0.00203 -0.00065 0.00052
O14 0.00093 -0.00098 0.00188
O15 0.00023 -0.00044 -0.00015
O16 -0.00147 -0.00127 0.00114
O17 -0.00104 0.00052 -0.00025
O18 -0.00043 -0.00180 0.00053
Na1 0.00062 -0.00046 -0.00003
Na2 0.00066 -0.00033 0.00127
Na3 0.00021 0.00013 -0.00071
Na4 -0.00019 -0.00069 0.00063
Na5 -0.00066 0.00005 -0.00173
Na6 -0.00038 0.00068 0.00008
Na7 0.00045 0.00069 -0.00030
K1 0.00018 0.00026 0.00075
K2 0.00015 0.00003 0.00007
K3 0.00011 -0.00005 0.00037
K4 -0.00062 0.00001 0.00002
K5 -0.00064 0.00017 -0.00023
K6 -0.00010 -0.00036 0.00000
K7 0.00051 -0.00024 -0.00067
Ag1 0.00040 -0.00091 -0.00158
Ag2 0.00072 0.00112 -0.00171
Ag3 0.00215 0.00304 -0.00089
Ag4 0.00144 0.00018 0.00036
Ag5 -0.01673 0.09238 0.04827
Ag6 0.00027 0.00216 0.00081
Ag7 0.00302 0.00195 -0.00602
Hg1 0.00021 -0.00006 -0.00024
Hg2 -0.00041 -0.00124 0.00175
Hg3 0.00866 -0.04854 -0.04689
Hg4 0.00262 -0.00366 0.00132
Hg5 0.00013 -0.00105 0.00069
Hg6 -0.01114 -0.00668 0.00321
Hg7 0.00107 0.00336 0.00130
Hg8 -0.00096 0.00282 0.00066
Tl1 -0.00144 0.00017 -0.00048
Tl2 0.01257 -0.04773 -0.00856
Tl3 -0.00010 0.00144 -0.00160
Tl4 -0.00002 0.00132 0.00132
Tl5 -0.00029 -0.00140 0.00008
Tl6 -0.00138 -0.00047 0.00083
Tl7 -0.00054 -0.00347 -0.00123

Ag5 moved by 0.00200 0.00468 0.01411; energy -275434.986727
O1 0.00069 0.00016 -0.00006
O2 0.00135 -0.00015 0.00186
O3 0.00159 -0.00287 -0.00334
O4 0.00028 -0.00094 0.00244
O5 -0.00117 -0.00134 -0.00191
O6 0.00038 0.00105 0.00024
O7 0.00117 -0.00013 0.00057
O8 0.00100 -0.00196 -0.00052
O9 0.00012 -0.00103 -0.00060
O10 -0.00071 0.00099 -0.00052
O11 -0.00027 0.00084 0.00088
O12 -0.00170 -0.00102 0.00166
O13 0.00234 -0.00062 -0.00006
O14 0.00074 -0.00083 0.00248
O15 0.00025 -0.00034 -0.00060
O16 0.00132 -0.00132 0.00058
O17 -0.00123 0.00042 -0.00016
O18 -0.00181 -0.00072 0.00222
Na1 0.00074 -0.00056 0.00015
Na2 0.00081 -0.00027 0.00050
Na3 -0.00061 0.00062 0.00044
Na4 0.00024 0.00004 0.00030
Na5 0.00015 0.00044 -0.00116
Na6 -0.00051 0.00067 0.00003
Na7 -0.00026 0.00003 -0.00058
K1 0.00045 -0.00003 0.00073
K2 -0.00004 0.00003 0.00059
K3 -0.00045 0.00033 -0.00001
K4 -0.00072 0.00002 -0.00013
K5 0.00009 0.00082 0.00005
K6 -0.00007 -0.00026 0.00011
K7 0.00063 0.00009 -0.00031
Ag1 0.00086 -0.00053 -0.00026
Ag2 0.00039 0.00060 -0.00044
Ag3 -0.00610 0.00054 -0.00174
Ag4 0.00073 0.00013 -0.00001
Ag5 0.01098 -0.07606 -0.10420
Ag6 -0.00292 -0.00368 0.00890
Ag7 -0.01249 0.00474 0.02173
Hg1 -0.00001 -0.00008 -0.00026
Hg2 0.00062 0.00060 -0.00112
Hg3 -0.00776 0.06214 0.05447
Hg4 0.00088 -0.00064 -0.00147
Hg5 0.00025 -0.00170 0.00109
Hg6 -0.00197 -0.00166 -0.00096
Hg7 0.01843 -0.00368 0.01637
Hg8 0.00459 -0.00055 0.00310
Tl1 -0.00166 0.00064 0.00042
Tl2 -0.00805 0.02620 -0.00079
Tl3 -0.00042 0.00199 -0.00070
Tl4 0.00020 0.00168 0.00171
Tl5 -0.00066 -0.00043 0.00006
Tl6 -0.00117 0.00000 0.00127
Tl7 0.00047 -0.00241 -0.00302

Ag5 moved by -0.00200 -0.00468 -0.01411; energy -275434.986736
O1 0.00038 0.00032 0.00077
O2 -0.00148 0.00010 -0.00184
O3 -0.00190 0.00416 0.00617
O4 0.00027 -0.00058 -0.00004
O5 -0.00044 -0.00066 -0.00126
O6 0.00021 0.00027 0.00000
O7 0.00001 -0.00130 -0.00093
O8 0.00055 0.00322 -0.00052
O9 0.00032 -0.00002 0.00038
O10 -0.00056 0.00142 -0.00101
O11 -0.00011 0.00019 0.00041
O12 -0.00087 -0.00068 0.00016
O13 0.00124 -0.00074 0.00086
O14 -0.00062 0.00072 -0.00093
O15 0.00024 -0.00042 0.00048
O16 -0.00209 -0.00096 0.00019
O17 -0.00104 0.00041 -0.00009
O18 0.00101 -0.00040 -0.00076
Na1 0.00060 -0.00021 -0.00048
Na2 0.00067 0.00030 0.00102
Na3 0.00006 -0.00003 -0.00053
Na4 -0.00041 -0.00059 0.00066
Na5 -0.00068 -0.00012 -0.00178
Na6 -0.00032 0.00050 0.00059
Na7 0.00024 0.00014 0.00028
K1 -0.00003 0.00015 -0.00004
K2 0.00015 -0.00009 -0.00038
K3 0.00009 0.00009 0.00065
K4 -0.00060 0.00021 -0.00044
K5 -0.00047 0.00021 -0.00001
K6 -0.00018 -0.00033 -0.00032
K7 0.00058 0.00020 -0.00093
Ag1 0.00011 -0.00090 -0.00188
Ag2 0.00078 0.00087 -0.00247
Ag3 0.00691 0.00097 0.00092
Ag4 -0.00007 -0.00021 0.00046
Ag5 -0.00871 0.07302 0.10295
Ag6 0.00274 0.00422 -0.00784
Ag7 0.01318 -0.00565 -0.02108
Hg1 0.00028 -0.00003 -0.00034
Hg2 -0.00028 -0.00059 0.00077
Hg3 0.00965 -0.06139 -0.05212
Hg4 0.00152 -0.00080 0.00138
Hg5 0.00028 -0.00034 -0.00149
Hg6 0.00097 0.00196 0.00131
Hg7 -0.02069 0.00415 -0.01901
Hg8 -0.00601 0.00263 -0.00378
Tl1 -0.00140 0.00113 -0.00078
Tl2 0.00739 -0.02606 0.00122
Tl3 -0.00019 0.00164 -0.00036
Tl4 -0.00020 0.00119 0.00045
Tl5 0.00010 -0.00107 -0.00028
Tl6 -0.00094 -0.00044 0.00055
Tl7 -0.00028 0.00024 0.00110

Ag6 moved by 0.01500 0.00000 0.00000; energy -275434.986989
O1 -0.00025 0.00056 0.00042
O2 -0.00032 0.00043 0.00216
O3 0.00006 0.00022 0.00134
O4 -0.00080 -0.00021 -0.00207
O5 0.03684 -0.02613 0.02076
O6 -0.00059 -0.00140 0.00128
O7 0.00045 -0.00208 0.00089
O8 0.00086 0.00056 -0.00082
O9 0.00050 -0.00183 0.00248
O10 -0.00047 0.00078 -0.00136
O11 0.00044 0.00064 -0.00018
O12 -0.00108 -0.00092 0.00151
O13 -0.00450 -0.00153 -0.00006
O14 -0.00074 -0.00072 0.00236
O15 0.00060 -0.00073 -0.00097
O16 -0.00066 -0.00094 0.00008
O17 -0.00080 0.00192 -0.00012
O18 0.00173 -0.00149 0.00044
Na1 -0.00175 -0.00204 0.00159
Na2 0.00242 -0.00611 -0.00181
Na3 0.00029 0.00022 0.00002
Na4 -0.00029 -0.00017 0.00018
Na5 -0.00048 0.00030 -0.00161
Na6 -0.00022 0.00096 0.00013
Na7 0.00056 -0.00010 -0.00041
K1 0.00035 -0.00008 0.00044
K2 0.00065 -0.00017 0.00025
K3 0.00019 0.00036 0.00016
K4 0.00050 -0.00021 -0.00050
K5 -0.00053 0.00075 0.00030
K6 -0.00033 -0.00041 -0.00012
K7 0.00112 -0.00004 0.00030
Ag1 -0.00040 0.00024 -0.00063
Ag2 -0.00133 -0.00147 -0.00272
Ag3 0.02302 -0.01284 0.02036
Ag4 0.00044 -0.00005 0.00005
Ag5 0.00108 -0.00052 -0.00306
Ag6 -0.08533 0.01846 -0.04627
Ag7 0.00003 -0.00023 0.00130
Hg1 0.00106 -0.00055 -0.00005
Hg2 0.00014 0.00015 -0.00024
Hg3 0.00085 0.00694 -0.00291
Hg4 0.00125 -0.00099 0.00024
Hg5 0.00011 -0.00132 0.00032
Hg6 -0.00043 0.00038 -0.00007
Hg7 -0.00065 -0.00027 -0.00049
Hg8 0.00839 0.00327 -0.00665
Tl1 0.00561 0.00585 -0.00516
Tl2 -0.00152 -0.00022 -0.00047
Tl3 0.00016 0.00112 0.00054
Tl4 0.00907 0.00840 0.01044
Tl5 -0.00008 -0.00050 -0.00035
Tl6 -0.00133 0.00096 0.00107
Tl7 0.00607 0.01276 0.00773

Ag6 moved by -0.01500 0.00000 0.00000; energy -275434.986998
O1 0.00133 -0.00009 0.00028
O2 0.00021 -0.00056 -0.00217
O3 -0.00029 0.00095 0.00144
O4 0.00134 -0.00132 0.00439
O5 -0.03582 0.02243 -0.02190
O6 0.00118 0.00267 -0.00102
O7 0.00071 0.00069 -0.00123
O8 0.00069 0.00074 -0.00021
O9 -0.00007 0.00079 -0.00273
O10 -0.00079 0.00161 -0.00013
O11 -0.00082 0.00040 0.00145
O12 -0.00151 -0.00079 0.00034
O13 0.00807 0.00017 0.00088
O14 0.00082 0.00064 -0.00081
O15 -0.00010 -0.00003 0.00083
O16 -0.00012 -0.00136 0.00069
O17 -0.00148 -0.00108 -0.00015
O18 -0.00255 0.00041 0.00102
Na1 0.00309 0.00129 -0.00193
Na2 -0.00090 0.00604 0.00330
Na3 -0.00084 0.00036 -0.00011
Na4 0.00012 -0.00038 0.00078
Na5 -0.00004 0.00001 -0.00133
Na6 -0.00061 0.00021 0.00049
Na7 -0.00058 0.00028 0.00011
K1 0.00008 0.00020 0.00027
K2 -0.00054 0.00011 -0.00004
K3 -0.00055 0.00006 0.00048
K4 -0.00183 0.00044 -0.00007
K5 0.00014 0.00027 -0.00026
K6 0.00008 -0.00019 -0.00009
K7 0.00008 0.00033 -0.00154
Ag1 0.00137 -0.00165 -0.00151
Ag2 0.00252 0.00290 -0.00022
Ag3 -0.02287 0.01494 -0.02234
Ag4 0.00022 -0.00004 0.00040
Ag5 0.00052 0.00006 0.00284
Ag6 0.08355 -0.01637 0.04620
Ag7 -0.00018 -0.00032 0.00076
Hg1 -0.00078 0.00044 -0.00054
Hg2 0.00019 -0.00015 -0.00010
Hg3 0.00160 -0.00959 0.00266
Hg4 0.00115 -0.00043 -0.00033
Hg5 0.00041 -0.00072 -0.00070
Hg6 -0.00051 -0.00004 0.00036
Hg7 -0.00054 0.00040 -0.00130
Hg8 -0.00986 -0.00106 0.00561
Tl1 -0.00894 -0.00406 0.00513
Tl2 0.00063 0.00099 0.00084
Tl3 -0.00074 0.00252 -0.00156
Tl4 -0.00893 -0.00548 -0.00813
Tl5 -0.00049 -0.00099 0.00012
Tl6 -0.00078 -0.00141 0.00076
Tl7 -0.00605 -0.01523 -0.00997

Ag6 moved by 0.00189 0.01488 0.00000; energy -275434.987104
O1 0.00077 0.00001 0.00046
O2 -0.00034 -0.00021 -0.00100
O3 -0.00014 0.00238 0.00156
O4 -0.00132 0.00004 -0.00625
O5 -0.00943 0.01026 -0.00660
O6 -0.00029 -0.00198 0.00097
O7 0.00110 0.00055 -0.00021
O8 0.00077 0.00017 -0.00041
O9 0.00013 -0.00086 -0.00118
O10 -0.00055 0.00178 -0.00053
O11 -0.00049 0.00040 0.00179
O12 -0.00278 -0.00227 0.00114
O13 0.00467 -0.00029 0.00049
O14 -0.00068 0.00019 -0.00028
O15 0.00014 0.00070 0.00013
O16 -0.00083 -0.00095 0.00008
O17 -0.00106 -0.00029 -0.00001
O18 0.00030 -0.00056 0.00095
Na1 0.00037 0.00367 -0.00525
Na2 -0.00305 0.00547 0.00241
Na3 -0.00042 0.00043 0.00001
Na4 -0.00019 0.00019 0.00069
Na5 -0.00009 0.00026 -0.00116
Na6 -0.00012 0.00037 0.00044
Na7 0.00020 -0.00020 0.00009
K1 0.00016 0.00001 0.00026
K2 -0.00019 -0.00001 0.00006
K3 -0.00004 0.00066 0.00060
K4 -0.00092 0.00016 -0.00066
K5 -0.00018 0.00084 0.00006
K6 -0.00012 -0.00015 -0.00020
K7 0.00044 0.00033 -0.00105
Ag1 0.00086 -0.00083 -0.00111
Ag2 -0.00172 0.01041 0.00795
Ag3 -0.00926 0.00424 -0.00904
Ag4 0.00016 -0.00039 0.00054
Ag5 0.00148 -0.00217 -0.00410
Ag6 0.00668 -0.07180 0.01203
Ag7 0.00006 -0.00027 0.00126
Hg1 -0.00013 0.00009 -0.00036
Hg2 0.00008 0.00063 -0.00067
Hg3 0.01030 0.02797 -0.00907
Hg4 0.00134 -0.00137 0.00008
Hg5 0.00044 -0.00138 -0.00051
Hg6 0.00003 -0.00008 0.00026
Hg7 -0.00075 -0.00025 -0.00095
Hg8 -0.00062 -0.00112 0.00062
Tl1 -0.00161 -0.00102 -0.00016
Tl2 -0.00025 0.00048 0.00096
Tl3 -0.00020 0.00175 0.00149
Tl4 -0.00087 -0.00154 0.00036
Tl5 -0.00026 0.00001 0.00002
Tl6 -0.00072 0.00014 0.00041
Tl7 0.00911 0.01543 0.01255

Ag6 moved by -0.00189 -0.01488 0.00000; energy -275434.987102
O1 0.00031 0.00047 0.00024
O2 0.00022 0.00011 0.00098
O3 -0.00012 -0.00116 0.00128
O4 0.00186 -0.00158 0.00866
O5 0.00791 -0.01205 0.00345
O6 0.00086 0.00323 -0.00072
O7 0.00003 -0.00197 -0.00016
O8 0.00078 0.00113 -0.00064
O9 0.00031 -0.00019 0.00097
O10 -0.00072 0.00061 -0.00097
O11 0.00011 0.00064 -0.00051
O12 0.00018 0.00055 0.00069
O13 -0.00112 -0.00107 0.00032
O14 0.00077 -0.00030 0.00186
O15 0.00035 -0.00145 -0.00028
O16 0.00005 -0.00135 0.00069
O17 -0.00121 0.00111 -0.00024
O18 -0.00107 -0.00057 0.00046
Na1 0.00101 -0.00451 0.00505
Na2 0.00467 -0.00557 -0.00092
Na3 -0.00013 0.00015 -0.00010
Na4 0.00002 -0.00072 0.00027
Na5 -0.00043 0.00006 -0.00178
Na6 -0.00071 0.00080 0.00017
Na7 -0.00022 0.00038 -0.00040
K1 0.00027 0.00011 0.00044
K2 0.00030 -0.00005 0.00015
K3 -0.00032 -0.00024 0.00004
K4 -0.00042 0.00008 0.00009
K5 -0.00020 0.00018 -0.00002
K6 -0.00013 -0.00043 0.00000
K7 0.00076 -0.00003 -0.00020
Ag1 0.00011 -0.00058 -0.00102
Ag2 0.00270 -0.00836 -0.01030
Ag3 0.00996 -0.00279 0.00801
Ag4 0.00050 0.00031 -0.00010
Ag5 0.00016 0.00166 0.00390
Ag6 -0.00649 0.07077 -0.01024
Ag7 -0.00020 -0.00028 0.00079
Hg1 0.00040 -0.00020 -0.00024
Hg2 0.00024 -0.00062 0.00033
Hg3 -0.00714 -0.02875 0.00796
Hg4 0.00106 -0.00005 -0.00018
Hg5 0.00008 -0.00065 0.00012
Hg6 -0.00097 0.00043 0.00002
Hg7 -0.00044 0.00037 -0.00084
Hg8 -0.00114 0.00325 -0.00150
Tl1 -0.00141 0.00285 -0.00020
Tl2 -0.00065 0.00029 -0.00057
Tl3 -0.00039 0.00189 -0.00252
Tl4 0.00086 0.00435 0.00175
Tl5 -0.00032 -0.00149 -0.00025
Tl6 -0.00139 -0.00057 0.00143
Tl7 -0.00957 -0.01819 -0.01522

Ag6 moved by 0.00200 0.00468 0.01411; energy -275434.987075
O1 0.00010 0.00028 0.00081
O2 -0.00076 0.00109 0.00145
O3 -0.00002 0.00089 0.00221
O4 -0.00128 0.00009 -0.00598
O5 0.02315 -0.01370 0.01556
O6 -0.00112 -0.00322 0.00158
O7 0.00048 -0.00208 0.00069
O8 0.00089 0.00099 -0.00109
O9 -0.00007 -0.00008 -0.00237
O10 -0.00054 0.00051 -0.00118
O11 -0.00004 0.00081 -0.00032
O12 -0.00075 -0.00040 0.00113
O13 0.00575 0.00002 -0.00055
O14 -0.00206 0.00061 -0.00022
O15 0.00030 0.00012 -0.00028
O16 -0.00022 -0.00135 -0.00018
O17 -0.00094 0.00122 0.00007
O18 0.00079 -0.00023 0.00093
Na1 0.00051 -0.00460 0.00266
Na2 -0.00135 0.00156 -0.00053
Na3 -0.00028 0.00035 0.00051
Na4 -0.00036 -0.00013 0.00027
Na5 -0.00043 0.00038 -0.00179
Na6 -0.00023 0.00082 -0.00002
Na7 0.00044 0.00012 0.00003
K1 0.00020 0.00021 0.00058
K2 -0.00001 0.00050 0.00014
K3 0.00010 0.00027 0.00067
K4 0.00017 -0.00040 -0.00108
K5 -0.00015 0.00051 0.00052
K6 -0.00025 -0.00033 -0.00035
K7 0.00062 -0.00017 0.00001
Ag1 0.00041 0.00015 -0.00073
Ag2 -0.00046 0.01294 0.00729
Ag3 0.02191 -0.01229 0.01933
Ag4 0.00024 -0.00003 0.00046
Ag5 -0.00234 -0.00083 0.00704
Ag6 -0.04875 -0.00412 -0.07009
Ag7 -0.00016 -0.00018 0.00118
Hg1 0.00058 -0.00028 -0.00022
Hg2 0.00012 -0.00025 0.00021
Hg3 -0.00018 -0.00388 -0.00471
Hg4 0.00121 -0.00057 0.00037
Hg5 0.00012 -0.00097 0.00017
Hg6 -0.00044 0.00038 -0.00012
Hg7 -0.00069 -0.00018 0.00023
Hg8 0.00049 0.00152 -0.00351
Tl1 -0.00789 -0.00337 0.00537
Tl2 -0.00150 0.00017 0.00064
Tl3 -0.00027 0.00178 0.00122
Tl4 0.00495 0.00491 0.00664
Tl5 0.00006 -0.00012 -0.00071
Tl6 -0.00116 -0.00109 0.00162
Tl7 0.01108 0.02164 0.01450

Ag6 moved by -0.00200 -0.00468 -0.01411; energy -275434.987055
O1 0.00098 0.00020 -0.00010
O2 0.00063 -0.00119 -0.00145
O3 -0.00020 0.00030 0.00054
O4 0.00180 -0.00162 0.00828
O5 -0.02400 0.01115 -0.01879
O6 0.00171 0.00451 -0.00133
O7 0.00066 0.00066 -0.00105
O8 0.00066 0.00031 0.00005
O9 0.00049 -0.00096 0.00212
O10 -0.00072 0.00189 -0.00033
O11 -0.00034 0.00022 0.00160
O12 -0.00184 -0.00132 0.00072
O13 -0.00212 -0.00138 0.00135
O14 0.00217 -0.00070 0.00182
O15 0.00019 -0.00089 0.00014
O16 -0.00056 -0.00094 0.00094
O17 -0.00133 -0.00039 -0.00033
O18 -0.00155 -0.00091 0.00051
Na1 0.00085 0.00377 -0.00296
Na2 0.00287 -0.00155 0.00207
Na3 -0.00027 0.00024 -0.00060
Na4 0.00019 -0.00041 0.00069
Na5 -0.00009 -0.00007 -0.00115
Na6 -0.00060 0.00036 0.00063
Na7 -0.00045 0.00006 -0.00033
K1 0.00022 -0.00009 0.00013
K2 0.00011 -0.00056 0.00008
K3 -0.00046 0.00015 -0.00003
K4 -0.00151 0.00063 0.00051
K5 -0.00023 0.00052 -0.00048
K6 0.00000 -0.00026 0.00014
K7 0.00059 0.00046 -0.00125
Ag1 0.00057 -0.00156 -0.00139
Ag2 0.00144 -0.01071 -0.00971
Ag3 -0.02203 0.01443 -0.02098
Ag4 0.00042 -0.00005 -0.00001
Ag5 0.00417 0.00050 -0.00764
Ag6 0.04990 0.00525 0.07211
Ag7 0.00002 -0.00037 0.00087
Hg1 -0.00031 0.00018 -0.00037
Hg2 0.00021 0.00025 -0.00055
Hg3 0.00272 0.00106 0.00455
Hg4 0.00118 -0.00085 -0.00046
Hg5 0.00040 -0.00107 -0.00055
Hg6 -0.00049 -0.00004 0.00041
Hg7 -0.00050 0.00031 -0.00203
Hg8 -0.00224 0.00062 0.00262
Tl1 0.00457 0.00511 -0.00551
Tl2 0.00061 0.00060 -0.00028
Tl3 -0.00032 0.00185 -0.00222
Tl4 -0.00484 -0.00202 -0.00443
Tl5 -0.00064 -0.00137 0.00048
Tl6 -0.00095 0.00065 0.00021
Tl7 -0.01176 -0.02494 -0.01721

Ag7 moved by 0.01500 0.00000 0.00000; energy -275434.987085
O1 0.00148 -0.00043 0.00136
O2 0.00212 0.00047 0.00225
O3 -0.00051 0.00065 0.00203
O4 -0.00200 -0.00030 -0.00156
O5 -0.00078 -0.00033 -0.00096
O6 0.00014 0.00055 -0.00001
O7 0.00075 -0.00054 0.00063
O8 0.00142 -0.00056 -0.00135
O9 -0.00082 0.00214 0.00054
O10 -0.00200 0.00062 0.00366
O11 -0.00085 0.00224 0.00150
O12 -0.00142 -0.00129 0.00070
O13 0.00158 0.00030 0.00121
O14 0.00031 -0.00057 0.00008
O15 0.00006 0.00025 0.00001
O16 0.03612 -0.01291 -0.01333
O17 -0.00117 0.00094 -0.00083
O18 -0.00251 -0.00166 0.00146
Na1 0.00084 -0.00076 -0.00005
Na2 0.00089 -0.00001 0.00058
Na3 -0.00078 -0.00402 -0.00037
Na4 0.00003 -0.00015 0.00060
Na5 -0.00016 0.00050 -0.00082
Na6 -0.00043 0.00056 0.00028
Na7 0.00384 -0.00034 0.00603
K1 0.00620 0.00548 -0.00391
K2 -0.00082 0.00005 -0.00329
K3 -0.00031 -0.00031 0.00108
K4 -0.00084 0.00000 -0.00052
K5 0.00014 0.00004 0.00026
K6 0.00038 -0.00031 -0.00017
K7 0.00025 -0.00012 -0.00057
Ag1 0.01351 0.00681 0.00491
Ag2 0.00029 0.00091 -0.00177
Ag3 0.00082 0.00078 -0.00021
Ag4 0.00004 0.00069 0.00059
Ag5 0.00462 -0.00385 -0.01290
Ag6 0.00012 0.00046 0.00016
Ag7 -0.07265 0.00806 0.02015
Hg1 -0.00131 -0.00020 0.00009
Hg2 0.00026 0.00005 -0.00064
Hg3 0.00111 -0.00165 -0.00035
Hg4 0.00140 -0.00098 -0.00029
Hg5 0.00130 -0.00920 -0.00025
Hg6 -0.00048 0.00295 0.00146
Hg7 0.00336 -0.00061 -0.00133
Hg8 -0.00065 0.00003 -0.00106
Tl1 -0.00104 0.00038 -0.00103
Tl2 -0.00268 0.01025 -0.00570
Tl3 0.01145 -0.00323 -0.00014
Tl4 -0.00079 0.00161 0.00114
Tl5 -0.00019 -0.00068 -0.00005
Tl6 -0.00058 -0.00135 0.00083
Tl7 0.00091 -0.00144 -0.00010

Ag7 moved by -0.01500 0.00000 0.00000; energy -275434.987103
O1 -0.00039 0.00090 -0.00064
O2 -0.00223 -0.00058 -0.00227
O3 0.00025 0.00054 0.00077
O4 0.00252 -0.00121 0.00394
O5 -0.00083 -0.00167 -0.00222
O6 0.00044 0.00076 0.00027
O7 0.00040 -0.00089 -0.00099
O8 0.00015 0.00188 0.00028
O9 0.00124 -0.00317 -0.00076
O10 0.00069 0.00178 -0.00521
O11 0.00046 -0.00120 -0.00022
O12 -0.00117 -0.00042 0.00116
O13 0.00201 -0.00166 -0.00040
O14 -0.00016 0.00045 0.00147
O15 0.00042 -0.00100 -0.00014
O16 -0.03321 0.00908 0.01302
O17 -0.00110 -0.00011 0.00057
O18 0.00164 0.00048 0.00005
Na1 0.00051 0.00000 -0.00028
Na2 0.00059 0.00005 0.00093
Na3 0.00022 0.00456 0.00027
Na4 -0.00019 -0.00039 0.00035
Na5 -0.00036 -0.00018 -0.00212
Na6 -0.00041 0.00061 0.00033
Na7 -0.00374 0.00050 -0.00617
K1 -0.00565 -0.00523 0.00450
K2 0.00090 -0.00010 0.00349
K3 -0.00005 0.00073 -0.00043
K4 -0.00049 0.00023 -0.00005
K5 -0.00052 0.00098 -0.00021
K6 -0.00063 -0.00028 -0.00004
K7 0.00095 0.00041 -0.00068
Ag1 -0.01311 -0.00845 -0.00761
Ag2 0.00088 0.00056 -0.00115
Ag3 -0.00003 0.00073 -0.00057
Ag4 0.00062 -0.00079 -0.00013
Ag5 -0.00298 0.00340 0.01305
Ag6 -0.00009 0.00023 0.00045
Ag7 0.06936 -0.00717 -0.01670
Hg1 0.00157 0.00009 -0.00068
Hg2 0.00006 -0.00005 0.00032
Hg3 0.00148 -0.00101 0.00012
Hg4 0.00100 -0.00045 0.00021
Hg5 -0.00072 0.00716 -0.00017
Hg6 -0.00052 -0.00258 -0.00117
Hg7 -0.00479 0.00082 -0.00037
Hg8 -0.00109 0.00213 0.00016
Tl1 -0.00201 0.00139 0.00066
Tl2 0.00187 -0.00929 0.00598
Tl3 -0.01198 0.00684 -0.00091
Tl4 0.00080 0.00124 0.00099
Tl5 -0.00039 -0.00082 -0.00018
Tl6 -0.00152 0.00090 0.00099
Tl7 -0.00070 -0.00073 -0.00181

Ag7 moved by 0.00189 0.01488 0.00000; energy -275434.987177
O1 0.00029 0.00025 0.00039
O2 0.00146 0.00027 0.00180
O3 -0.00032 0.00129 0.00172
O4 0.00099 -0.00074 0.00194
O5 -0.00106 -0.00124 -0.00171
O6 0.00007 0.00026 0.00034
O7 0.00061 -0.00031 -0.00047
O8 0.00075 0.00083 -0.00103
O9 0.00046 -0.00170 -0.00011
O10 -0.00469 0.00443 -0.01739
O11 0.00008 -0.00052 0.00020
O12 -0.00103 -0.00184 0.00011
O13 0.00207 -0.00133 0.00019
O14 -0.00112 0.00124 0.00000
O15 0.00038 -0.00091 0.00040
O16 -0.00369 0.00079 0.00327
O17 -0.00100 0.00007 0.00003
O18 -0.00475 -0.00515 0.00414
Na1 0.00065 -0.00013 -0.00042
Na2 0.00076 0.00031 0.00028
Na3 -0.00219 0.00542 0.00094
Na4 -0.00026 0.00007 0.00041
Na5 -0.00043 -0.00018 -0.00156
Na6 -0.00016 0.00048 0.00092
Na7 -0.00109 -0.00104 -0.00105
K1 0.00491 0.00085 -0.00167
K2 -0.00019 -0.00078 0.00175
K3 -0.00032 0.00081 0.00019
K4 -0.00076 0.00028 -0.00045
K5 -0.00018 0.00087 0.00030
K6 -0.00029 -0.00030 -0.00026
K7 0.00084 0.00072 -0.00094
Ag1 0.00294 -0.00079 0.00099
Ag2 0.00062 0.00061 -0.00136
Ag3 0.00082 0.00065 -0.00016
Ag4 0.00013 -0.00031 0.00044
Ag5 0.00058 -0.00284 0.00456
Ag6 0.00007 0.00036 0.00038
Ag7 -0.00130 -0.05982 0.03150
Hg1 0.00040 0.00022 -0.00062
Hg2 -0.00038 0.00087 -0.00083
Hg3 0.00080 -0.00159 0.00033
Hg4 0.00111 -0.00062 0.00009
Hg5 -0.00279 0.00653 -0.00166
Hg6 0.00532 0.01059 0.00774
Hg7 -0.00150 -0.00020 -0.00065
Hg8 -0.00073 0.00018 -0.00073
Tl1 -0.00182 0.00146 -0.00011
Tl2 0.00868 0.03708 -0.03193
Tl3 -0.00327 0.00449 -0.00020
Tl4 -0.00016 0.00180 0.00132
Tl5 0.00002 -0.00058 -0.00002
Tl6 -0.00147 0.00058 0.00050
Tl7 0.00110 -0.00170 -0.00185

Ag7 moved by -0.00189 -0.01488 0.00000; energy -275434.987180
O1 0.00079 0.00022 0.00031
O2 -0.00157 -0.00035 -0.00179
O3 0.00007 -0.00010 0.00107
O4 -0.00046 -0.00078 0.00046
O5 -0.00055 -0.00074 -0.00145
O6 0.00051 0.00104 -0.00009
O7 0.00053 -0.00111 0.00011
O8 0.00082 0.00033 -0.00001
O9 -0.00003 0.00065 -0.00012
O10 0.00329 -0.00234 0.01563
O11 -0.00048 0.00159 0.00106
O12 -0.00156 0.00011 0.00173
O13 0.00151 -0.00003 0.00061
O14 0.00125 -0.00132 0.00154
O15 0.00010 0.00016 -0.00052
O16 0.00277 -0.00296 -0.00244
O17 -0.00126 0.00076 -0.00029
O18 0.00393 0.00399 -0.00263
Na1 0.00069 -0.00064 0.00009
Na2 0.00071 -0.00027 0.00122
Na3 0.00172 -0.00497 -0.00105
Na4 0.00009 -0.00060 0.00055
Na5 -0.00009 0.00050 -0.00137
Na6 -0.00067 0.00069 -0.00030
Na7 0.00104 0.00122 0.00073
K1 -0.00442 -0.00073 0.00234
K2 0.00030 0.00074 -0.00153
K3 -0.00004 -0.00039 0.00044
K4 -0.00057 -0.00005 -0.00013
K5 -0.00019 0.00016 -0.00025
K6 0.00004 -0.00028 0.00005
K7 0.00037 -0.00042 -0.00031
Ag1 -0.00202 -0.00057 -0.00319
Ag2 0.00055 0.00086 -0.00157
Ag3 -0.00001 0.00085 -0.00062
Ag4 0.00052 0.00024 0.00002
Ag5 0.00108 0.00226 -0.00470
Ag6 -0.00005 0.00033 0.00023
Ag7 0.00157 0.06028 -0.03154
Hg1 -0.00014 -0.00034 0.00003
Hg2 0.00071 -0.00085 0.00046
Hg3 0.00179 -0.00105 -0.00057
Hg4 0.00129 -0.00080 -0.00018
Hg5 0.00327 -0.00849 0.00124
Hg6 -0.00593 -0.00942 -0.00685
Hg7 0.00028 0.00030 -0.00111
Hg8 -0.00101 0.00197 -0.00017
Tl1 -0.00123 0.00032 -0.00025
Tl2 -0.01003 -0.03779 0.03410
Tl3 0.00263 -0.00084 -0.00082
Tl4 0.00019 0.00106 0.00082
Tl5 -0.00060 -0.00091 -0.00021
Tl6 -0.00062 -0.00102 0.00131
Tl7 -0.00089 -0.00047 -0.00008

Ag7 moved by 0.00200 0.00468 0.01411; energy -275434.987089
O1 0.00167 0.00024 -0.00057
O2 -0.00040 -0.00075 -0.00029
O3 -0.00059 0.00103 0.00157
O4 0.00079 -0.00104 0.00206
O5 -0.00101 -0.00092 -0.00240
O6 0.00073 0.00107 -0.00045
O7 0.00046 -0.00120 -0.00110
O8 0.00044 0.00128 -0.00019
O9 0.00000 -0.00089 0.00025
O10 0.00082 -0.00721 0.02360
O11 -0.00136 0.00291 0.00189
O12 -0.00075 -0.00160 -0.00144
O13 0.00201 -0.00125 0.00033
O14 -0.00123 0.00091 0.00000
O15 0.00005 -0.00060 0.00060
O16 -0.01398 0.00388 0.00486
O17 -0.00154 0.00129 -0.00172
O18 0.00193 0.00032 -0.00152
Na1 0.00089 -0.00070 0.00003
Na2 0.00092 -0.00016 0.00155
Na3 -0.00111 0.00278 -0.00075
Na4 -0.00024 -0.00023 0.00116
Na5 0.00002 0.00054 0.00029
Na6 0.00001 0.00052 0.00125
Na7 0.00356 -0.00078 0.00183
K1 -0.00117 -0.00104 -0.00116
K2 -0.00278 0.00166 0.00505
K3 -0.00002 0.00037 0.00037
K4 -0.00087 -0.00003 -0.00009
K5 -0.00065 0.00009 -0.00050
K6 0.00034 -0.00056 0.00012
K7 0.00034 0.00012 -0.00130
Ag1 0.01366 0.00792 0.00271
Ag2 0.00037 0.00078 -0.00161
Ag3 0.00094 0.00093 0.00000
Ag4 0.00006 -0.00034 0.00056
Ag5 -0.01074 0.00693 0.02122
Ag6 0.00029 0.00055 0.00037
Ag7 0.01105 0.00866 -0.08165
Hg1 -0.00080 -0.00080 0.00077
Hg2 -0.00024 -0.00019 -0.00043
Hg3 0.00014 -0.00189 0.00128
Hg4 0.00128 -0.00078 -0.00046
Hg5 0.00314 -0.01120 -0.00277
Hg6 0.00425 0.00899 0.00609
Hg7 -0.00110 -0.00021 -0.00103
Hg8 -0.00089 0.00123 0.00054
Tl1 -0.00176 0.00110 -0.00030
Tl2 -0.00508 -0.02468 0.01943
Tl3 -0.00064 0.00279 -0.00025
Tl4 -0.00018 0.00181 0.00239
Tl5 -0.00034 -0.00071 0.00071
Tl6 0.00005 0.00004 0.00008
Tl7 -0.00074 -0.00093 -0.00098

Ag7 moved by -0.00200 -0.00468 -0.01411; energy -275434.987065
O1 -0.00060 0.00024 0.00128
O2 0.00032 0.00064 0.00033
O3 0.00034 0.00018 0.00122
O4 -0.00023 -0.00049 0.00035
O5 -0.00061 -0.00109 -0.00078
O6 -0.00015 0.00023 0.00070
O7 0.00068 -0.00021 0.00074
O8 0.00111 -0.00003 -0.00085
O9 0.00043 -0.00018 -0.00048
O10 -0.00263 0.01050 -0.02664
O11 0.00099 -0.00188 -0.00059
O12 -0.00182 -0.00012 0.00325
O13 0.00157 -0.00011 0.00047
O14 0.00134 -0.00099 0.00154
O15 0.00044 -0.00016 -0.00071
O16 0.01321 -0.00612 -0.00376
O17 -0.00073 -0.00048 0.00147
O18 -0.00273 -0.00146 0.00298
Na1 0.00045 -0.00006 -0.00037
Na2 0.00056 0.00020 -0.00005
Na3 0.00058 -0.00219 0.00068
Na4 0.00007 -0.00030 -0.00020
Na5 -0.00055 -0.00023 -0.00323
Na6 -0.00084 0.00065 -0.00062
Na7 -0.00350 0.00092 -0.00210
K1 0.00155 0.00112 0.00189
K2 0.00296 -0.00174 -0.00494
K3 -0.00034 0.00006 0.00026
K4 -0.00045 0.00027 -0.00049
K5 0.00027 0.00094 0.00055
K6 -0.00059 -0.00003 -0.00033
K7 0.00087 0.00018 0.00005
Ag1 -0.01330 -0.00953 -0.00512
Ag2 0.00081 0.00069 -0.00129
Ag3 -0.00013 0.00058 -0.00079
Ag4 0.00059 0.00026 -0.00010
Ag5 0.01156 -0.00708 -0.01991
Ag6 -0.00027 0.00014 0.00024
Ag7 -0.00937 -0.01039 0.08334
Hg1 0.00107 0.00070 -0.00137
Hg2 0.00057 0.00021 0.00007
Hg3 0.00241 -0.00075 -0.00148
Hg4 0.00112 -0.00065 0.00038
Hg5 -0.00263 0.00916 0.00236
Hg6 -0.00495 -0.00795 -0.00549
Hg7 -0.00012 0.00034 -0.00076
Hg8 -0.00083 0.00091 -0.00144
Tl1 -0.00129 0.00068 -0.00007
Tl2 0.00407 0.02496 -0.01902
Tl3 -0.00004 0.00087 -0.00078
Tl4 0.00018 0.00104 -0.00026
Tl5 -0.00023 -0.00078 -0.00094
Tl6 -0.00216 -0.00046 0.00174
Tl7 0.00093 -0.00123 -0.00095

Hg1 moved by 0.01500 0.00000 0.00000; energy -275434.983480
O1 0.26015 -0.06194 0.05017
O2 0.00126 -0.00006 -0.00007
O3 -0.00617 0.00067 0.00063
O4 -0.00023 -0.00109 0.00080
O5 0.00007 0.00484 -0.00190
O6 -0.00557 -0.00395 0.00264
O7 0.00165 -0.00038 -0.00020
O8 0.00123 0.00105 -0.00095
O9 -0.00006 -0.00053 -0.00016
O10 0.00432 -0.00019 0.00286
O11 -0.00188 0.00255 0.00483
O12 -0.00063 -0.00368 -0.00385
O13 0.00230 -0.00108 0.00004
O14 0.00062 0.00067 0.00116
O15 -0.00360 -0.00088 -0.00033
O16 0.00039 0.00043 -0.00121
O17 0.24864 -0.05515 0.04221
O18 -0.00199 0.00119 -0.00258
Na1 0.00520 -0.00685 -0.00330
Na2 -0.00077 -0.00932 0.00956
Na3 -0.00048 0.00018 0.00019
Na4 0.00576 0.00114 0.00516
Na5 0.00864 0.02036 0.00193
Na6 -0.00181 -0.00013 -0.00045
Na7 -0.00011 0.00007 0.00006
K1 0.00228 -0.00271 0.00764
K2 -0.00248 -0.00593 0.00177
K3 -0.00048 0.00069 -0.00046
K4 0.00531 0.01263 -0.00393
K5 0.00003 0.00035 -0.00020
K6 0.01142 0.00093 -0.00095
K7 -0.00113 0.00120 0.00036
Ag1 0.00165 0.00046 -0.00141
Ag2 0.00085 0.00033 -0.00119
Ag3 0.00053 0.00060 -0.00038
Ag4 0.00019 -0.00051 -0.00030
Ag5 0.00092 -0.00033 -0.00021
Ag6 0.00094 -0.00004 0.00078
Ag7 -0.00152 0.00018 0.00008
Hg1 -0.55308 0.11322 -0.07254
Hg2 -0.00085 -0.00056 0.00171
Hg3 0.00212 -0.00139 -0.00034
Hg4 0.00107 -0.00063 -0.00084
Hg5 0.00388 -0.00272 -0.01983
Hg6 -0.00063 0.00057 0.00063
Hg7 -0.00071 0.00011 -0.00101
Hg8 -0.00131 0.00056 -0.00001
Tl1 -0.00108 0.00088 -0.00002
Tl2 -0.00120 -0.00017 0.00091
Tl3 0.00051 0.00152 -0.00032
Tl4 -0.00166 0.00057 0.00034
Tl5 0.01424 -0.00725 -0.01680
Tl6 0.00076 -0.00026 0.00081
Tl7 0.00252 -0.00023 -0.00153

Hg1 moved by -0.01500 0.00000 0.00000; energy -275434.983472
O1 -0.24070 0.05650 -0.04563
O2 -0.00137 -0.00003 0.00006
O3 0.00597 0.00055 0.00216
O4 0.00078 -0.00045 0.00160
O5 -0.00172 -0.00686 -0.00129
O6 0.00613 0.00524 -0.00235
O7 -0.00051 -0.00104 -0.00016
O8 0.00032 0.00025 -0.00009
O9 0.00049 -0.00052 -0.00007
O10 -0.00571 0.00241 -0.00418
O11 0.00149 -0.00149 -0.00355
O12 -0.00201 0.00197 0.00568
O13 0.00130 -0.00028 0.00076
O14 -0.00050 -0.00078 0.00040
O15 0.00407 0.00010 0.00018
O16 -0.00116 -0.00271 0.00197
O17 -0.26995 0.06150 -0.04620
O18 0.00119 -0.00231 0.00405
Na1 -0.00390 0.00617 0.00300
Na2 0.00234 0.00941 -0.00809
Na3 -0.00006 0.00040 -0.00028
Na4 -0.00599 -0.00168 -0.00427
Na5 -0.00927 -0.02050 -0.00495
Na6 0.00098 0.00131 0.00107
Na7 0.00009 0.00011 -0.00036
K1 -0.00185 0.00280 -0.00687
K2 0.00255 0.00587 -0.00156
K3 0.00012 -0.00027 0.00109
K4 -0.00654 -0.01211 0.00327
K5 -0.00041 0.00067 0.00024
K6 -0.01166 -0.00151 0.00076
K7 0.00232 -0.00092 -0.00162
Ag1 -0.00066 -0.00187 -0.00072
Ag2 0.00031 0.00113 -0.00172
Ag3 0.00027 0.00091 -0.00041
Ag4 0.00047 0.00043 0.00075
Ag5 0.00071 -0.00016 0.00007
Ag6 -0.00091 0.00073 -0.00016
Ag7 0.00136 -0.00073 0.00197
Hg1 0.55416 -0.11256 0.07179
Hg2 0.00118 0.00055 -0.00205
Hg3 0.00047 -0.00127 0.00010
Hg4 0.00132 -0.00080 0.00076
Hg5 -0.00340 0.00068 0.01974
Hg6 -0.00030 -0.00022 -0.00035
Hg7 -0.00048 0.00002 -0.00079
Hg8 -0.00042 0.00159 -0.00089
Tl1 -0.00198 0.00091 -0.00035
Tl2 0.00032 0.00095 -0.00054
Tl3 -0.00110 0.00212 -0.00072
Tl4 0.00165 0.00230 0.00181
Tl5 -0.01460 0.00559 0.01630
Tl6 -0.00286 -0.00018 0.00103
Tl7 -0.00234 -0.00191 -0.00040

Hg1 moved by 0.00189 0.01488 0.00000; energy -275434.986945
O1 -0.03376 0.03165 -0.00673
O2 -0.00012 -0.00072 0.00069
O3 -0.00029 0.00202 0.00186
O4 0.00029 -0.00092 0.00136
O5 -0.00036 -0.00361 -0.00154
O6 0.00052 0.00090 0.00014
O7 0.00016 -0.00180 -0.00060
O8 0.00077 0.00080 -0.00055
O9 0.00022 -0.00053 -0.00018
O10 -0.00113 0.00474 -0.00073
O11 -0.00026 0.00118 0.00032
O12 -0.00175 -0.00031 0.00046
O13 0.00170 -0.00113 0.00025
O14 0.00003 -0.00009 0.00095
O15 0.00023 -0.00048 -0.00019
O16 0.00011 -0.00154 0.00077
O17 -0.02153 0.02891 -0.00536
O18 -0.00021 -0.00084 0.00149
Na1 -0.00192 0.00179 0.00084
Na2 -0.00431 0.00816 -0.00814
Na3 -0.00026 0.00039 -0.00007
Na4 -0.00029 -0.00052 -0.00054
Na5 0.01353 0.01169 0.00217
Na6 -0.00048 0.00091 0.00067
Na7 0.00002 0.00015 -0.00029
K1 -0.00094 -0.00004 -0.00057
K2 -0.00235 0.00726 -0.00183
K3 -0.00015 0.00021 0.00016
K4 0.00787 0.00795 -0.00278
K5 -0.00020 0.00052 -0.00002
K6 0.00115 0.00052 0.00031
K7 0.00087 0.00078 0.00043
Ag1 0.00113 0.00042 -0.00127
Ag2 0.00070 0.00045 -0.00126
Ag3 0.00039 0.00074 -0.00043
Ag4 0.00033 -0.00005 0.00018
Ag5 0.00077 -0.00025 -0.00011
Ag6 -0.00037 0.00051 0.00012
Ag7 -0.00040 0.00008 0.00005
Hg1 0.04218 -0.09689 0.02118
Hg2 0.00017 -0.00045 -0.00008
Hg3 0.00157 -0.00150 -0.00034
Hg4 0.00117 -0.00074 -0.00003
Hg5 0.00242 -0.00649 -0.00155
Hg6 -0.00042 0.00020 0.00018
Hg7 -0.00068 0.00010 -0.00081
Hg8 -0.00063 0.00168 -0.00037
Tl1 -0.00151 0.00090 -0.00015
Tl2 -0.00037 0.00064 -0.00034
Tl3 -0.00047 0.00195 -0.00053
Tl4 0.00049 0.00206 0.00148
Tl5 -0.00249 -0.00028 0.00138
Tl6 -0.00115 -0.00026 0.00102
Tl7 -0.00005 -0.00079 -0.00105

Hg1 moved by -0.00189 -0.01488 0.00000; energy -275434.986946
O1 0.03444 -0.03051 0.00730
O2 0.00000 0.00062 -0.00069
O3 0.00006 -0.00084 0.00093
O4 0.00026 -0.00060 0.00103
O5 -0.00126 0.00158 -0.00163
O6 0.00006 0.00042 0.00010
O7 0.00098 0.00037 0.00025
O8 0.00078 0.00050 -0.00049
O9 0.00021 -0.00050 -0.00005
O10 -0.00022 -0.00245 -0.00059
O11 -0.00012 -0.00015 0.00097
O12 -0.00085 -0.00142 0.00135
O13 0.00188 -0.00023 0.00054
O14 0.00010 -0.00002 0.00061
O15 0.00025 -0.00026 0.00006
O16 -0.00089 -0.00077 0.00000
O17 0.01989 -0.02858 0.00523
O18 -0.00059 -0.00026 -0.00007
Na1 0.00323 -0.00256 -0.00116
Na2 0.00565 -0.00800 0.00943
Na3 -0.00028 0.00019 -0.00002
Na4 0.00012 -0.00001 0.00150
Na5 -0.01451 -0.01176 -0.00523
Na6 -0.00035 0.00027 -0.00004
Na7 -0.00004 0.00002 -0.00001
K1 0.00136 0.00018 0.00126
K2 0.00254 -0.00754 0.00212
K3 -0.00021 0.00021 0.00048
K4 -0.00892 -0.00750 0.00211
K5 -0.00018 0.00050 0.00006
K6 -0.00140 -0.00110 -0.00050
K7 0.00034 -0.00047 -0.00166
Ag1 -0.00017 -0.00184 -0.00086
Ag2 0.00047 0.00102 -0.00166
Ag3 0.00040 0.00077 -0.00036
Ag4 0.00033 -0.00003 0.00027
Ag5 0.00086 -0.00024 -0.00002
Ag6 0.00039 0.00019 0.00048
Ag7 0.00025 -0.00063 0.00202
Hg1 -0.04178 0.09691 -0.02155
Hg2 0.00015 0.00045 -0.00025
Hg3 0.00102 -0.00114 0.00010
Hg4 0.00123 -0.00069 -0.00006
Hg5 -0.00186 0.00447 0.00105
Hg6 -0.00052 0.00014 0.00010
Hg7 -0.00052 0.00003 -0.00098
Hg8 -0.00110 0.00048 -0.00053
Tl1 -0.00155 0.00087 -0.00021
Tl2 -0.00053 0.00013 0.00071
Tl3 -0.00013 0.00169 -0.00050
Tl4 -0.00047 0.00081 0.00067
Tl5 0.00189 -0.00116 -0.00155
Tl6 -0.00096 -0.00019 0.00081
Tl7 0.00023 -0.00137 -0.00087

Hg1 moved by 0.00200 0.00468 0.01411; energy -275434.987001
O1 0.05312 -0.00692 0.03229
O2 0.00012 0.00058 -0.00045
O3 -0.00147 0.00074 0.00182
O4 0.00018 -0.00062 0.00091
O5 -0.00069 0.00053 -0.00121
O6 -0.00015 -0.00014 0.00044
O7 0.00062 -0.00113 -0.00004
O8 0.00096 0.00124 -0.00100
O9 0.00025 -0.00043 -0.00006
O10 0.00039 -0.00351 0.00004
O11 -0.00051 0.00127 0.00151
O12 -0.00249 -0.00265 -0.00283
O13 0.00172 -0.00068 0.00045
O14 0.00026 0.00016 0.00066
O15 -0.00073 0.00008 0.00044
O16 -0.00058 -0.00066 -0.00004
O17 0.04847 -0.00363 0.02985
O18 -0.00120 0.00011 0.00002
Na1 -0.00008 -0.00077 -0.00110
Na2 0.00357 -0.00787 0.00528
Na3 -0.00034 0.00020 0.00006
Na4 0.00270 -0.00023 0.00202
Na5 0.00725 0.00971 -0.00319
Na6 -0.00097 0.00129 0.00070
Na7 -0.00008 0.00003 -0.00004
K1 0.00294 -0.00123 0.00428
K2 -0.00018 -0.00132 -0.00080
K3 -0.00041 0.00033 0.00028
K4 0.00010 0.00143 -0.00225
K5 -0.00007 0.00053 0.00012
K6 0.00147 0.00034 0.00023
K7 0.00067 0.00156 0.00057
Ag1 0.00019 -0.00153 -0.00102
Ag2 0.00061 0.00068 -0.00145
Ag3 0.00046 0.00067 -0.00038
Ag4 0.00028 -0.00013 0.00010
Ag5 0.00087 -0.00032 -0.00004
Ag6 0.00021 0.00027 0.00036
Ag7 0.00005 -0.00048 0.00176
Hg1 -0.10616 0.00902 -0.07631
Hg2 -0.00048 -0.00112 0.00162
Hg3 0.00192 -0.00097 -0.00030
Hg4 0.00111 -0.00069 -0.00001
Hg5 -0.00665 0.00260 0.00975
Hg6 -0.00053 0.00039 0.00013
Hg7 -0.00042 0.00026 -0.00115
Hg8 -0.00092 0.00084 -0.00042
Tl1 -0.00142 0.00062 -0.00018
Tl2 -0.00051 -0.00010 0.00058
Tl3 -0.00021 0.00166 -0.00048
Tl4 -0.00017 0.00121 0.00061
Tl5 -0.00251 -0.00002 -0.00180
Tl6 -0.00121 -0.00019 0.00059
Tl7 0.00062 -0.00102 -0.00092

Hg1 moved by -0.00200 -0.00468 -0.01411; energy -275434.987010
O1 -0.05207 0.00704 -0.03241
O2 -0.00024 -0.00069 0.00044
O3 0.00123 0.00044 0.00094
O4 0.00036 -0.00091 0.00149
O5 -0.00094 -0.00250 -0.00197
O6 0.00073 0.00143 -0.00021
O7 0.00053 -0.00029 -0.00033
O8 0.00059 0.00005 -0.00003
O9 0.00018 -0.00061 -0.00016
O10 -0.00170 0.00575 -0.00149
O11 0.00009 -0.00020 -0.00019
O12 -0.00008 0.00096 0.00471
O13 0.00186 -0.00067 0.00035
O14 -0.00014 -0.00026 0.00091
O15 0.00121 -0.00082 -0.00055
O16 -0.00020 -0.00163 0.00082
O17 -0.05080 0.00472 -0.02959
O18 0.00041 -0.00123 0.00142
Na1 0.00145 -0.00002 0.00075
Na2 -0.00211 0.00801 -0.00374
Na3 -0.00020 0.00038 -0.00016
Na4 -0.00291 -0.00030 -0.00105
Na5 -0.00785 -0.00948 0.00035
Na6 0.00015 -0.00014 -0.00008
Na7 0.00006 0.00014 -0.00027
K1 -0.00246 0.00133 -0.00357
K2 0.00027 0.00132 0.00100
K3 0.00005 0.00010 0.00036
K4 -0.00148 -0.00126 0.00170
K5 -0.00031 0.00049 -0.00008
K6 -0.00170 -0.00092 -0.00042
K7 0.00053 -0.00124 -0.00180
Ag1 0.00079 0.00011 -0.00112
Ag2 0.00056 0.00078 -0.00146
Ag3 0.00034 0.00084 -0.00041
Ag4 0.00038 0.00005 0.00035
Ag5 0.00075 -0.00017 -0.00009
Ag6 -0.00018 0.00042 0.00025
Ag7 -0.00020 -0.00008 0.00029
Hg1 0.10683 -0.00900 0.07556
Hg2 0.00082 0.00116 -0.00201
Hg3 0.00065 -0.00168 0.00007
Hg4 0.00129 -0.00074 -0.00008
Hg5 0.00699 -0.00463 -0.00994
Hg6 -0.00041 -0.00005 0.00015
Hg7 -0.00076 -0.00013 -0.00064
Hg8 -0.00081 0.00131 -0.00048
Tl1 -0.00164 0.00115 -0.00019
Tl2 -0.00038 0.00089 -0.00020
Tl3 -0.00038 0.00198 -0.00055
Tl4 0.00018 0.00165 0.00152
Tl5 0.00199 -0.00145 0.00161
Tl6 -0.00090 -0.00025 0.00123
Tl7 -0.00045 -0.00113 -0.00101

Hg2 moved by 0.01500 0.00000 0.00000; energy -275434.986914
O1 0.00116 -0.00008 0.00026
O2 -0.00004 -0.00067 -0.00094
O3 0.00038 0.00001 0.00073
O4 -0.00068 -0.00070 0.00064
O5 -0.00077 -0.00069 -0.00144
O6 -0.00121 0.00085 0.00030
O7 0.00042 -0.00270 0.00063
O8 0.03580 0.02421 -0.03525
O9 -0.00020 -0.00070 0.00019
O10 -0.00063 0.00094 -0.00015
O11 -0.00036 0.00053 0.00035
O12 0.03774 0.04043 -0.05203
O13 0.00162 -0.00095 0.00115
O14 0.00037 -0.00019 0.00067
O15 0.00021 -0.00029 0.00004
O16 -0.00042 -0.00119 0.00033
O17 -0.00081 0.00070 0.00165
O18 0.00437 0.00056 -0.00269
Na1 0.00073 -0.00055 -0.00036
Na2 -0.00019 -0.00110 0.00008
Na3 0.00114 0.00141 -0.00124
Na4 0.00979 -0.00165 -0.01091
Na5 0.00069 0.00048 -0.00199
Na6 -0.00082 -0.00137 0.00246
Na7 0.00018 0.00009 -0.00010
K1 0.00017 0.00008 0.00020
K2 -0.00007 0.00014 -0.00015
K3 0.00835 0.00494 0.00015
K4 -0.00064 0.00002 -0.00038
K5 0.00318 -0.00211 0.00448
K6 0.00006 -0.00020 -0.00037
K7 -0.00019 -0.00061 -0.00226
Ag1 0.00055 -0.00070 -0.00107
Ag2 0.00049 0.00063 -0.00137
Ag3 0.00012 0.00018 -0.00033
Ag4 -0.00065 0.00111 0.00073
Ag5 0.00050 0.00038 0.00025
Ag6 -0.00001 0.00027 0.00029
Ag7 0.00003 -0.00084 0.00077
Hg1 -0.00089 0.00008 -0.00090
Hg2 -0.09518 -0.06333 0.09090
Hg3 0.00157 -0.00092 -0.00080
Hg4 0.00327 -0.00073 0.00141
Hg5 0.00021 -0.00087 -0.00049
Hg6 -0.00175 0.00160 0.00157
Hg7 -0.00078 0.00005 -0.00078
Hg8 -0.00088 0.00156 0.00011
Tl1 -0.00132 0.00092 -0.00028
Tl2 -0.00761 0.00099 0.00734
Tl3 -0.00009 0.00185 -0.00030
Tl4 -0.00005 0.00149 0.00048
Tl5 0.00000 0.00008 -0.00013
Tl6 -0.00077 -0.00019 0.00047
Tl7 0.00389 -0.00325 -0.00193

Hg2 moved by -0.01500 0.00000 0.00000; energy -275434.986910
O1 -0.00008 0.00055 0.00043
O2 -0.00008 0.00057 0.00093
O3 -0.00064 0.00119 0.00206
O4 0.00123 -0.00083 0.00176
O5 -0.00085 -0.00131 -0.00174
O6 0.00181 0.00045 -0.00006
O7 0.00073 0.00124 -0.00097
O8 -0.03472 -0.02221 0.03358
O9 0.00063 -0.00035 -0.00042
O10 -0.00063 0.00145 -0.00134
O11 -0.00003 0.00049 0.00094
O12 -0.03967 -0.04297 0.05480
O13 0.00197 -0.00041 -0.00036
O14 -0.00023 0.00008 0.00090
O15 0.00028 -0.00046 -0.00016
O16 -0.00035 -0.00110 0.00044
O17 -0.00146 0.00013 -0.00190
O18 -0.00529 -0.00135 0.00420
Na1 0.00062 -0.00022 0.00003
Na2 0.00169 0.00112 0.00142
Na3 -0.00167 -0.00081 0.00112
Na4 -0.01010 0.00116 0.01215
Na5 -0.00121 -0.00017 -0.00095
Na6 -0.00006 0.00254 -0.00184
Na7 -0.00020 0.00009 -0.00021
K1 0.00025 0.00004 0.00051
K2 0.00017 -0.00020 0.00036
K3 -0.00848 -0.00435 0.00047
K4 -0.00069 0.00021 -0.00019
K5 -0.00363 0.00320 -0.00454
K6 -0.00031 -0.00038 0.00016
K7 0.00139 0.00092 0.00105
Ag1 0.00042 -0.00072 -0.00106
Ag2 0.00068 0.00083 -0.00155
Ag3 0.00067 0.00134 -0.00046
Ag4 0.00130 -0.00116 -0.00025
Ag5 0.00113 -0.00087 -0.00039
Ag6 0.00004 0.00042 0.00033
Ag7 -0.00017 0.00029 0.00129
Hg1 0.00114 -0.00019 0.00029
Hg2 0.09540 0.06287 -0.09181
Hg3 0.00107 -0.00172 0.00058
Hg4 -0.00091 -0.00071 -0.00151
Hg5 0.00031 -0.00118 0.00010
Hg6 0.00082 -0.00116 -0.00123
Hg7 -0.00042 0.00008 -0.00102
Hg8 -0.00084 0.00060 -0.00100
Tl1 -0.00175 0.00087 -0.00008
Tl2 0.00681 -0.00038 -0.00700
Tl3 -0.00051 0.00179 -0.00074
Tl4 0.00006 0.00138 0.00166
Tl5 -0.00057 -0.00156 -0.00009
Tl6 -0.00132 -0.00024 0.00135
Tl7 -0.00373 0.00112 0.00001

Hg2 moved by 0.00189 0.01488 0.00000; energy -275434.985609
O1 0.00093 0.00037 0.00071
O2 -0.00138 -0.00439 -0.00278
O3 -0.00164 -0.00078 0.00322
O4 0.00069 -0.00259 0.00200
O5 -0.00039 -0.00123 -0.00168
O6 0.00105 0.00322 -0.00165
O7 0.00017 -0.00389 0.00052
O8 0.03653 0.10274 -0.09521
O9 -0.00042 -0.00005 0.00139
O10 -0.00108 0.00059 -0.00041
O11 0.00016 0.00201 0.00051
O12 0.03784 0.10115 -0.11337
O13 0.00159 -0.00113 0.00211
O14 0.00180 -0.00206 0.00047
O15 0.00019 0.00024 -0.00041
O16 -0.00065 -0.00248 0.00111
O17 -0.00157 0.00282 0.00065
O18 -0.00014 0.00120 -0.00071
Na1 0.00060 -0.00074 -0.00023
Na2 0.00077 0.00139 0.00455
Na3 0.00106 0.00209 -0.00207
Na4 0.00084 -0.00625 0.00181
Na5 0.00030 0.00132 -0.00430
Na6 -0.00442 0.00760 -0.00378
Na7 0.00034 0.00127 -0.00037
K1 -0.00003 0.00020 0.00045
K2 -0.00007 0.00056 -0.00054
K3 0.00692 0.00173 0.00100
K4 -0.00049 -0.00024 0.00008
K5 -0.00525 0.00072 -0.00314
K6 0.00008 -0.00064 -0.00034
K7 0.00012 -0.00249 -0.00246
Ag1 0.00066 -0.00054 -0.00119
Ag2 0.00061 0.00151 -0.00216
Ag3 0.00055 0.00200 -0.00073
Ag4 -0.00032 -0.00015 0.00061
Ag5 0.00015 0.00117 0.00025
Ag6 0.00016 0.00094 -0.00018
Ag7 0.00000 0.00053 0.00050
Hg1 -0.00054 -0.00042 -0.00138
Hg2 -0.07416 -0.26207 0.21175
Hg3 0.00487 0.00280 -0.00101
Hg4 0.00399 -0.00059 0.00181
Hg5 0.00033 -0.00121 -0.00025
Hg6 -0.00008 0.01111 0.00796
Hg7 -0.00029 0.00040 -0.00061
Hg8 -0.00149 0.00372 0.00100
Tl1 -0.00092 0.00033 -0.00097
Tl2 0.00041 0.03640 -0.00418
Tl3 -0.00023 0.00243 -0.00177
Tl4 -0.00020 0.00161 0.00041
Tl5 -0.00078 -0.00229 -0.00015
Tl6 -0.00109 -0.00188 0.00070
Tl7 -0.00612 0.00196 0.00246

Hg2 moved by -0.00189 -0.01488 0.00000; energy -275434.985618
O1 0.00014 0.00011 0.00000
O2 0.00124 0.00426 0.00275
O3 0.00137 0.00195 -0.00041
O4 -0.00013 0.00107 0.00041
O5 -0.00123 -0.00077 -0.00151
O6 -0.00046 -0.00189 0.00190
O7 0.00099 0.00244 -0.00088
O8 -0.03297 -0.09739 0.08755
O9 0.00086 -0.00099 -0.00162
O10 -0.00020 0.00180 -0.00109
O11 -0.00054 -0.00098 0.00077
O12 -0.04262 -0.10583 0.12213
O13 0.00200 -0.00023 -0.00133
O14 -0.00170 0.00195 0.00110
O15 0.00029 -0.00098 0.00027
O16 -0.00013 0.00019 -0.00034
O17 -0.00071 -0.00199 -0.00092
O18 -0.00127 -0.00171 0.00238
Na1 0.00074 -0.00003 -0.00009
Na2 0.00072 -0.00134 -0.00300
Na3 -0.00160 -0.00150 0.00196
Na4 -0.00094 0.00568 -0.00091
Na5 -0.00083 -0.00102 0.00136
Na6 0.00367 -0.00650 0.00450
Na7 -0.00036 -0.00109 0.00007
K1 0.00046 -0.00008 0.00025
K2 0.00018 -0.00062 0.00075
K3 -0.00721 -0.00133 -0.00037
K4 -0.00085 0.00047 -0.00064
K5 0.00486 0.00028 0.00316
K6 -0.00033 0.00005 0.00013
K7 0.00110 0.00281 0.00125
Ag1 0.00032 -0.00087 -0.00095
Ag2 0.00056 -0.00004 -0.00076
Ag3 0.00025 -0.00049 -0.00006
Ag4 0.00099 0.00008 -0.00017
Ag5 0.00148 -0.00163 -0.00039
Ag6 -0.00013 -0.00025 0.00080
Ag7 -0.00013 -0.00103 0.00157
Hg1 0.00082 0.00031 0.00077
Hg2 0.07515 0.26017 -0.21231
Hg3 -0.00227 -0.00541 0.00081
Hg4 -0.00165 -0.00084 -0.00190
Hg5 0.00020 -0.00083 -0.00014
Hg6 -0.00090 -0.01126 -0.00790
Hg7 -0.00091 -0.00027 -0.00118
Hg8 -0.00025 -0.00155 -0.00189
Tl1 -0.00214 0.00145 0.00061
Tl2 -0.00127 -0.03488 0.00437
Tl3 -0.00037 0.00120 0.00072
Tl4 0.00021 0.00126 0.00173
Tl5 0.00020 0.00079 -0.00008
Tl6 -0.00102 0.00144 0.00113
Tl7 0.00627 -0.00411 -0.00438

Hg2 moved by 0.00200 0.00468 0.01411; energy -275434.986455
O1 -0.00022 0.00048 0.00017
O2 0.00003 -0.00025 0.00121
O3 0.00101 0.00150 0.00026
O4 0.00097 -0.00034 0.00218
O5 -0.00097 -0.00146 -0.00189
O6 0.00118 0.00003 0.00074
O7 0.00061 0.00110 -0.00167
O8 -0.02020 -0.03839 0.08548
O9 0.00084 0.00010 -0.00133
O10 -0.00030 0.00151 -0.00135
O11 -0.00075 -0.00072 0.00004
O12 -0.02509 -0.06075 0.10822
O13 0.00182 -0.00014 -0.00062
O14 0.00055 -0.00002 0.00196
O15 0.00022 -0.00021 -0.00100
O16 -0.00046 -0.00031 0.00023
O17 -0.00131 -0.00003 -0.00312
O18 -0.00483 0.00053 0.00755
Na1 0.00059 -0.00010 0.00032
Na2 0.00105 0.00350 0.00253
Na3 -0.00082 -0.00066 0.00185
Na4 -0.01140 0.00116 0.00734
Na5 -0.00048 -0.00055 0.00051
Na6 0.00125 -0.00222 0.00044
Na7 -0.00020 -0.00019 -0.00031
K1 0.00025 0.00022 0.00070
K2 0.00009 -0.00028 0.00052
K3 -0.00057 0.00003 -0.00185
K4 -0.00063 0.00036 -0.00008
K5 0.00415 -0.00220 0.00139
K6 -0.00034 -0.00004 0.00045
K7 0.00044 0.00100 0.00656
Ag1 0.00042 -0.00063 -0.00102
Ag2 0.00048 0.00032 -0.00110
Ag3 -0.00038 0.00058 -0.00073
Ag4 0.00027 -0.00018 -0.00024
Ag5 0.00115 -0.00164 -0.00033
Ag6 -0.00001 0.00006 0.00070
Ag7 -0.00049 -0.00064 0.00083
Hg1 0.00161 -0.00030 0.00093
Hg2 0.05415 0.10243 -0.20765
Hg3 -0.00403 -0.00521 0.00081
Hg4 0.00131 -0.00073 -0.00055
Hg5 0.00000 -0.00026 0.00040
Hg6 0.00016 0.00328 -0.00004
Hg7 -0.00052 0.00004 -0.00090
Hg8 -0.00061 0.00031 -0.00072
Tl1 -0.00167 0.00067 0.00054
Tl2 0.00576 -0.00293 -0.01025
Tl3 -0.00076 0.00130 -0.00032
Tl4 0.00011 0.00128 0.00170
Tl5 -0.00030 -0.00054 -0.00017
Tl6 -0.00124 -0.00020 0.00178
Tl7 -0.00193 0.00033 -0.00108

Hg2 moved by -0.00200 -0.00468 -0.01411; energy -275434.986462
O1 0.00128 0.00000 0.00054
O2 -0.00015 0.00017 -0.00120
O3 -0.00127 -0.00032 0.00256
O4 -0.00042 -0.00117 0.00022
O5 -0.00065 -0.00054 -0.00129
O6 -0.00058 0.00128 -0.00048
O7 0.00054 -0.00255 0.00133
O8 0.02287 0.04256 -0.08786
O9 -0.00040 -0.00115 0.00110
O10 -0.00096 0.00089 -0.00014
O11 0.00038 0.00175 0.00123
O12 0.02082 0.05537 -0.10389
O13 0.00176 -0.00123 0.00141
O14 -0.00044 -0.00008 -0.00042
O15 0.00026 -0.00055 0.00087
O16 -0.00032 -0.00197 0.00054
O17 -0.00097 0.00084 0.00283
O18 0.00388 -0.00141 -0.00614
Na1 0.00075 -0.00066 -0.00065
Na2 0.00044 -0.00342 -0.00100
Na3 0.00029 0.00126 -0.00196
Na4 0.01104 -0.00171 -0.00635
Na5 -0.00005 0.00083 -0.00344
Na6 -0.00209 0.00340 0.00015
Na7 0.00018 0.00036 0.00001
K1 0.00018 -0.00010 0.00000
K2 0.00002 0.00022 -0.00031
K3 0.00017 0.00038 0.00248
K4 -0.00069 -0.00013 -0.00050
K5 -0.00456 0.00325 -0.00134
K6 0.00008 -0.00055 -0.00065
K7 0.00078 -0.00069 -0.00801
Ag1 0.00055 -0.00079 -0.00111
Ag2 0.00069 0.00115 -0.00182
Ag3 0.00118 0.00093 -0.00006
Ag4 0.00040 0.00010 0.00070
Ag5 0.00049 0.00115 0.00020
Ag6 0.00004 0.00063 -0.00009
Ag7 0.00035 0.00009 0.00123
Hg1 -0.00131 0.00019 -0.00151
Hg2 -0.05296 -0.10174 0.20630
Hg3 0.00667 0.00261 -0.00104
Hg4 0.00110 -0.00069 0.00048
Hg5 0.00052 -0.00178 -0.00078
Hg6 -0.00112 -0.00300 0.00037
Hg7 -0.00068 0.00009 -0.00090
Hg8 -0.00112 0.00185 -0.00018
Tl1 -0.00139 0.00111 -0.00090
Tl2 -0.00664 0.00355 0.01061
Tl3 0.00017 0.00233 -0.00072
Tl4 -0.00009 0.00159 0.00043
Tl5 -0.00027 -0.00097 -0.00006
Tl6 -0.00087 -0.00023 0.00005
Tl7 0.00212 -0.00249 -0.00086

Hg3 moved by 0.01500 0.00000 0.00000; energy -275434.987402
O1 -0.00031 0.00060 0.00083
O2 0.00056 -0.00053 0.00028
O3 0.00809 -0.01701 -0.01198
O4 0.00053 -0.00136 0.00285
O5 0.00054 -0.00078 -0.00103
O6 0.00176 0.00462 -0.00067
O7 0.00003 0.00728 0.00032
O8 0.00065 -0.00194 0.00169
O9 0.00006 -0.00006 -0.00001
O10 -0.00032 0.00089 -0.00088
O11 -0.00003 0.00039 -0.00098
O12 -0.00237 -0.00450 0.00982
O13 0.00094 -0.00018 -0.00016
O14 -0.00045 0.00046 0.00155
O15 0.00003 0.00035 -0.00064
O16 -0.00003 -0.00139 0.00019
O17 -0.00068 0.00022 -0.00110
O18 0.00003 -0.00178 0.00125
Na1 0.00057 -0.00043 -0.00004
Na2 0.00078 0.00038 0.00103
Na3 -0.00002 0.00040 -0.00016
Na4 -0.00244 0.00038 0.00135
Na5 0.00289 0.00793 0.00977
Na6 0.00346 0.00034 -0.00035
Na7 0.00027 0.00022 -0.00014
K1 0.00017 0.00031 0.00025
K2 0.00081 0.00032 0.00057
K3 0.00025 0.00009 0.00037
K4 -0.00070 -0.00006 -0.00009
K5 -0.00055 0.00020 -0.00006
K6 -0.00015 -0.00096 -0.00012
K7 0.00049 -0.00033 -0.00076
Ag1 0.00024 -0.00015 -0.00107
Ag2 0.00253 0.00546 -0.01268
Ag3 0.00670 0.00349 0.00207
Ag4 0.00088 0.00037 0.00037
Ag5 -0.00070 -0.00765 -0.00655
Ag6 -0.00031 0.00918 -0.00411
Ag7 -0.00025 -0.00075 0.00001
Hg1 0.00096 0.00012 0.00021
Hg2 0.00043 0.00359 -0.00712
Hg3 -0.03122 0.00930 0.01475
Hg4 -0.00065 -0.00339 0.00515
Hg5 0.00021 -0.00027 0.00007
Hg6 0.00051 -0.00012 -0.00356
Hg7 0.00025 -0.00078 0.00106
Hg8 0.00130 -0.00681 -0.00377
Tl1 -0.00028 0.00136 -0.00036
Tl2 -0.00063 0.00164 -0.00013
Tl3 -0.00017 0.00172 0.00002
Tl4 -0.00118 -0.00028 0.00403
Tl5 0.00687 -0.00845 0.00007
Tl6 -0.00072 -0.00079 0.00106
Tl7 0.00038 -0.00085 -0.00243

Hg3 moved by -0.01500 0.00000 0.00000; energy -275434.987363
O1 0.00137 -0.00012 -0.00013
O2 -0.00066 0.00045 -0.00026
O3 -0.00824 0.01844 0.01510
O4 0.00001 -0.00015 -0.00047
O5 -0.00214 -0.00120 -0.00216
O6 -0.00120 -0.00336 0.00092
O7 0.00121 -0.00857 -0.00063
O8 0.00090 0.00320 -0.00272
O9 0.00037 -0.00098 -0.00021
O10 -0.00094 0.00149 -0.00061
O11 -0.00034 0.00064 0.00224
O12 0.00000 0.00293 -0.00789
O13 0.00262 -0.00117 0.00094
O14 0.00052 -0.00058 0.00002
O15 0.00045 -0.00109 0.00051
O16 -0.00076 -0.00091 0.00058
O17 -0.00157 0.00060 0.00083
O18 -0.00079 0.00065 0.00017
Na1 0.00077 -0.00034 -0.00029
Na2 0.00069 -0.00034 0.00048
Na3 -0.00052 0.00018 0.00008
Na4 0.00222 -0.00096 -0.00038
Na5 -0.00344 -0.00747 -0.01251
Na6 -0.00419 0.00084 0.00094
Na7 -0.00029 -0.00005 -0.00016
K1 0.00026 -0.00018 0.00045
K2 -0.00068 -0.00037 -0.00035
K3 -0.00060 0.00033 0.00028
K4 -0.00062 0.00029 -0.00049
K5 0.00016 0.00082 0.00011
K6 -0.00010 0.00036 -0.00009
K7 0.00072 0.00062 -0.00049
Ag1 0.00073 -0.00127 -0.00107
Ag2 -0.00132 -0.00394 0.00979
Ag3 -0.00628 -0.00229 -0.00306
Ag4 -0.00023 -0.00044 0.00007
Ag5 0.00203 0.00733 0.00658
Ag6 0.00044 -0.00848 0.00471
Ag7 0.00011 0.00020 0.00205
Hg1 -0.00068 -0.00022 -0.00080
Hg2 -0.00008 -0.00354 0.00669
Hg3 0.03382 -0.01229 -0.01555
Hg4 0.00312 0.00194 -0.00519
Hg5 0.00031 -0.00176 -0.00045
Hg6 -0.00145 0.00045 0.00382
Hg7 -0.00142 0.00091 -0.00286
Hg8 -0.00299 0.00875 0.00280
Tl1 -0.00276 0.00040 0.00000
Tl2 -0.00026 -0.00086 0.00051
Tl3 -0.00041 0.00191 -0.00106
Tl4 0.00116 0.00311 -0.00182
Tl5 -0.00746 0.00708 -0.00026
Tl6 -0.00139 0.00034 0.00077
Tl7 -0.00023 -0.00131 0.00054

Hg3 moved by 0.00189 0.01488 0.00000; energy -275434.986461
O1 0.00121 -0.00014 -0.00056
O2 0.00008 -0.00113 -0.00011
O3 -0.01054 0.05103 0.04277
O4 0.00022 -0.00121 0.00119
O5 -0.00027 -0.00054 -0.00094
O6 0.00026 -0.00188 0.00116
O7 0.00218 0.00094 0.00080
O8 0.00091 -0.00238 0.00150
O9 0.00022 -0.00016 -0.00022
O10 -0.00051 0.00090 -0.00200
O11 -0.00047 0.00068 0.00075
O12 -0.00181 0.00067 0.00957
O13 0.00172 -0.00086 0.00068
O14 -0.00036 0.00154 0.00039
O15 0.00045 -0.00105 -0.00094
O16 0.00013 -0.00125 0.00023
O17 -0.00181 -0.00114 -0.00133
O18 -0.00067 -0.00259 0.00165
Na1 0.00072 0.00029 -0.00014
Na2 0.00069 0.00130 0.00063
Na3 -0.00023 0.00044 -0.00023
Na4 0.00067 0.00912 -0.00001
Na5 0.00879 0.00300 0.00964
Na6 0.00011 -0.00147 0.00021
Na7 0.00002 0.00036 0.00014
K1 0.00015 0.00015 0.00120
K2 -0.00027 -0.00066 0.00045
K3 0.00008 0.00068 -0.00026
K4 -0.00090 0.00092 -0.00016
K5 -0.00032 0.00080 -0.00032
K6 -0.00045 0.00159 0.00131
K7 0.00053 0.00004 -0.00066
Ag1 0.00065 -0.00100 -0.00071
Ag2 0.00017 -0.00697 0.00113
Ag3 0.01089 0.00431 0.00283
Ag4 0.00009 -0.00039 0.00016
Ag5 -0.00895 0.04726 0.04803
Ag6 0.00789 0.02783 -0.01262
Ag7 -0.00042 -0.00057 0.00042
Hg1 0.00019 -0.00021 0.00021
Hg2 0.00062 0.00452 -0.00659
Hg3 0.00845 -0.15625 -0.08103
Hg4 -0.00299 0.00467 -0.01292
Hg5 0.00042 -0.00083 0.00033
Hg6 -0.00115 -0.00041 -0.00142
Hg7 -0.00007 0.00030 0.00023
Hg8 -0.00493 0.00455 -0.00069
Tl1 -0.00160 0.00149 -0.00109
Tl2 -0.00058 0.00329 0.00041
Tl3 -0.00050 0.00205 -0.00053
Tl4 -0.00036 0.00158 -0.00056
Tl5 -0.00849 0.00512 -0.00130
Tl6 -0.00134 -0.00027 0.00171
Tl7 0.00143 0.00193 -0.00242

Hg3 moved by -0.00189 -0.01488 0.00000; energy -275434.986486
O1 -0.00015 0.00063 0.00127
O2 -0.00019 0.00102 0.00011
O3 0.00916 -0.04838 -0.03745
O4 0.00033 -0.00031 0.00120
O5 -0.00137 -0.00148 -0.00224
O6 0.00033 0.00315 -0.00090
O7 -0.00104 -0.00240 -0.00115
O8 0.00065 0.00366 -0.00255
O9 0.00021 -0.00086 -0.00004
O10 -0.00075 0.00148 0.00050
O11 0.00009 0.00036 0.00052
O12 -0.00041 -0.00206 -0.00774
O13 0.00189 -0.00049 0.00012
O14 0.00050 -0.00167 0.00119
O15 0.00004 0.00033 0.00078
O16 -0.00090 -0.00106 0.00053
O17 -0.00047 0.00195 0.00105
O18 -0.00013 0.00148 -0.00020
Na1 0.00062 -0.00108 -0.00018
Na2 0.00080 -0.00127 0.00087
Na3 -0.00032 0.00014 0.00015
Na4 -0.00082 -0.00941 0.00097
Na5 -0.00920 -0.00271 -0.01241
Na6 -0.00094 0.00264 0.00040
Na7 -0.00005 -0.00019 -0.00045
K1 0.00028 -0.00002 -0.00050
K2 0.00038 0.00060 -0.00024
K3 -0.00044 -0.00027 0.00090
K4 -0.00042 -0.00070 -0.00041
K5 -0.00006 0.00022 0.00036
K6 0.00019 -0.00217 -0.00150
K7 0.00067 0.00025 -0.00058
Ag1 0.00032 -0.00041 -0.00142
Ag2 0.00105 0.00853 -0.00416
Ag3 -0.01046 -0.00290 -0.00377
Ag4 0.00056 0.00032 0.00028
Ag5 0.01110 -0.04954 -0.05063
Ag6 -0.00843 -0.02903 0.01415
Ag7 0.00027 0.00001 0.00163
Hg1 0.00010 0.00010 -0.00080
Hg2 -0.00024 -0.00449 0.00620
Hg3 -0.00476 0.15544 0.08021
Hg4 0.00529 -0.00609 0.01252
Hg5 0.00010 -0.00121 -0.00071
Hg6 0.00018 0.00076 0.00174
Hg7 -0.00111 -0.00017 -0.00202
Hg8 0.00328 -0.00241 -0.00022
Tl1 -0.00147 0.00025 0.00076
Tl2 -0.00030 -0.00254 -0.00007
Tl3 -0.00010 0.00159 -0.00051
Tl4 0.00038 0.00131 0.00271
Tl5 0.00783 -0.00661 0.00108
Tl6 -0.00077 -0.00019 0.00015
Tl7 -0.00128 -0.00413 0.00049

Hg3 moved by 0.00200 0.00468 0.01411; energy -275434.986218
O1 0.00160 -0.00021 0.00030
O2 0.00049 -0.00038 0.00045
O3 -0.01119 0.06427 0.05853
O4 -0.00007 -0.00099 -0.00041
O5 0.00053 -0.00182 0.00054
O6 -0.00094 -0.00382 0.00184
O7 -0.00012 0.00462 0.00247
O8 0.00113 -0.00137 -0.00052
O9 0.00041 0.00042 -0.00069
O10 -0.00079 0.00076 -0.00262
O11 0.00024 0.00014 -0.00148
O12 -0.00026 0.00084 0.00618
O13 0.00076 -0.00011 0.00022
O14 -0.00012 0.00048 0.00093
O15 0.00022 -0.00049 -0.00100
O16 0.00052 -0.00126 -0.00029
O17 -0.00207 -0.00117 -0.00061
O18 -0.00053 -0.00125 0.00112
Na1 0.00069 0.00000 -0.00017
Na2 0.00058 0.00067 0.00046
Na3 -0.00035 0.00031 0.00030
Na4 0.00086 0.00457 -0.00225
Na5 0.01401 0.01030 0.01155
Na6 -0.00037 -0.00008 -0.00063
Na7 -0.00004 0.00032 0.00011
K1 -0.00009 0.00022 0.00123
K2 -0.00035 -0.00015 0.00077
K3 -0.00006 0.00033 -0.00011
K4 -0.00063 0.00065 -0.00046
K5 -0.00017 -0.00014 0.00039
K6 -0.00051 0.00239 0.00114
K7 0.00055 0.00002 -0.00034
Ag1 0.00083 -0.00053 -0.00040
Ag2 -0.00713 -0.01072 0.01918
Ag3 0.00825 0.00467 0.00067
Ag4 0.00077 -0.00017 0.00038
Ag5 -0.01023 0.05900 0.05261
Ag6 -0.00004 0.00245 -0.00606
Ag7 -0.00042 0.00003 0.00199
Hg1 0.00002 -0.00027 -0.00019
Hg2 -0.00031 0.00096 -0.00152
Hg3 0.01524 -0.12819 -0.15917
Hg4 0.00577 -0.01264 0.01597
Hg5 -0.00011 0.00030 0.00096
Hg6 -0.00332 -0.00043 0.00206
Hg7 0.00094 0.00057 0.00173
Hg8 -0.00242 -0.00086 -0.00345
Tl1 -0.00184 -0.00063 -0.00053
Tl2 -0.00068 0.00203 -0.00006
Tl3 -0.00105 0.00181 0.00046
Tl4 0.00027 -0.00056 0.00180
Tl5 -0.00840 0.00508 -0.00499
Tl6 -0.00141 -0.00119 0.00167
Tl7 0.00134 0.00123 -0.00010

Hg3 moved by -0.00200 -0.00468 -0.01411; energy -275434.986234
O1 -0.00052 0.00068 0.00040
O2 -0.00060 0.00025 -0.00046
O3 0.00907 -0.05905 -0.05237
O4 0.00062 -0.00052 0.00281
O5 -0.00215 -0.00020 -0.00369
O6 0.00151 0.00508 -0.00158
O7 0.00137 -0.00604 -0.00272
O8 0.00042 0.00269 -0.00056
O9 0.00003 -0.00147 0.00048
O10 -0.00048 0.00164 0.00111
O11 -0.00062 0.00090 0.00280
O12 -0.00225 -0.00246 -0.00443
O13 0.00281 -0.00125 0.00059
O14 0.00025 -0.00059 0.00064
O15 0.00027 -0.00029 0.00090
O16 -0.00129 -0.00103 0.00107
O17 -0.00021 0.00197 0.00036
O18 -0.00029 0.00016 0.00031
Na1 0.00066 -0.00076 -0.00016
Na2 0.00091 -0.00062 0.00105
Na3 -0.00020 0.00027 -0.00039
Na4 -0.00102 -0.00510 0.00317
Na5 -0.01411 -0.00968 -0.01417
Na6 -0.00049 0.00124 0.00125
Na7 0.00001 -0.00015 -0.00041
K1 0.00052 -0.00010 -0.00052
K2 0.00045 0.00009 -0.00056
K3 -0.00031 0.00010 0.00074
K4 -0.00070 -0.00040 -0.00011
K5 -0.00020 0.00117 -0.00035
K6 0.00026 -0.00295 -0.00133
K7 0.00066 0.00028 -0.00090
Ag1 0.00014 -0.00089 -0.00172
Ag2 0.00801 0.01194 -0.02154
Ag3 -0.00773 -0.00331 -0.00149
Ag4 -0.00012 0.00009 0.00006
Ag5 0.01259 -0.06301 -0.05525
Ag6 0.00015 -0.00160 0.00657
Ag7 0.00027 -0.00060 0.00004
Hg1 0.00025 0.00016 -0.00040
Hg2 0.00067 -0.00099 0.00124
Hg3 -0.01138 0.12435 0.15793
Hg4 -0.00356 0.01176 -0.01666
Hg5 0.00064 -0.00235 -0.00135
Hg6 0.00244 0.00080 -0.00177
Hg7 -0.00216 -0.00044 -0.00358
Hg8 0.00063 0.00308 0.00254
Tl1 -0.00123 0.00241 0.00015
Tl2 -0.00019 -0.00129 0.00042
Tl3 0.00045 0.00183 -0.00152
Tl4 -0.00024 0.00341 0.00033
Tl5 0.00780 -0.00655 0.00475
Tl6 -0.00068 0.00076 0.00014
Tl7 -0.00115 -0.00340 -0.00181

Hg4 moved by 0.01500 0.00000 0.00000; energy -275434.987439
O1 0.00073 -0.00008 -0.00028
O2 0.00004 -0.00005 0.00027
O3 -0.00001 0.00059 0.00150
O4 0.00025 -0.00082 0.00140
O5 -0.00085 -0.00109 -0.00147
O6 0.00031 0.00034 0.00014
O7 0.00054 -0.00045 -0.00010
O8 0.00087 0.00018 -0.00072
O9 0.00026 0.00028 -0.00064
O10 -0.00062 0.00146 -0.00077
O11 0.00069 0.00107 -0.00042
O12 0.00092 -0.00135 0.00395
O13 0.00164 -0.00076 0.00044
O14 -0.00014 0.00040 0.00039
O15 0.00003 -0.00065 0.00067
O16 -0.00044 -0.00100 0.00023
O17 -0.00110 0.00038 0.00000
O18 -0.00048 -0.00035 0.00109
Na1 0.00060 -0.00027 -0.00028
Na2 0.00077 0.00008 0.00066
Na3 -0.00022 0.00034 0.00007
Na4 -0.00008 0.00058 0.00137
Na5 -0.00025 0.00011 -0.00138
Na6 -0.00015 0.00056 0.00027
Na7 0.00001 0.00008 -0.00016
K1 0.00061 0.00021 0.00079
K2 0.00005 -0.00011 0.00018
K3 0.00016 -0.00035 0.00008
K4 -0.00065 0.00021 -0.00032
K5 -0.00087 0.00358 -0.00120
K6 -0.00010 -0.00028 -0.00010
K7 0.00091 0.00035 -0.00064
Ag1 0.00039 -0.00075 -0.00116
Ag2 0.00058 0.00069 -0.00151
Ag3 0.00051 0.00134 -0.00099
Ag4 0.01562 0.00353 0.00250
Ag5 0.00032 -0.00163 0.00012
Ag6 0.00007 0.00048 0.00027
Ag7 0.00013 -0.00039 0.00112
Hg1 0.00001 -0.00007 -0.00037
Hg2 0.00231 0.00263 -0.00121
Hg3 -0.00065 -0.00525 0.00639
Hg4 -0.02609 -0.00175 -0.01305
Hg5 0.00029 -0.00245 -0.00179
Hg6 0.00358 -0.00205 -0.00053
Hg7 -0.00079 0.00191 0.00038
Hg8 -0.00080 0.00087 -0.00065
Tl1 -0.00142 0.00095 0.00007
Tl2 -0.00034 0.00039 -0.00020
Tl3 -0.00031 0.00159 -0.00055
Tl4 -0.00001 0.00148 0.00102
Tl5 0.00080 -0.00088 -0.00172
Tl6 0.00212 -0.00284 0.00816
Tl7 0.00021 -0.00099 -0.00132

Hg4 moved by -0.01500 0.00000 0.00000; energy -275434.987397
O1 0.00035 0.00056 0.00099
O2 -0.00016 -0.00005 -0.00028
O3 -0.00024 0.00060 0.00128
O4 0.00030 -0.00070 0.00101
O5 -0.00077 -0.00090 -0.00171
O6 0.00028 0.00098 0.00011
O7 0.00060 -0.00097 -0.00026
O8 0.00069 0.00112 -0.00033
O9 0.00016 -0.00134 0.00042
O10 -0.00065 0.00093 -0.00072
O11 -0.00109 -0.00005 0.00167
O12 -0.00344 -0.00037 -0.00202
O13 0.00195 -0.00060 0.00036
O14 0.00022 -0.00053 0.00118
O15 0.00046 -0.00009 -0.00081
O16 -0.00034 -0.00130 0.00054
O17 -0.00118 0.00044 -0.00027
O18 -0.00031 -0.00075 0.00035
Na1 0.00075 -0.00049 -0.00005
Na2 0.00072 -0.00004 0.00086
Na3 -0.00032 0.00025 -0.00016
Na4 -0.00011 -0.00113 -0.00041
Na5 -0.00027 0.00020 -0.00156
Na6 -0.00068 0.00061 0.00035
Na7 -0.00003 0.00009 -0.00014
K1 -0.00019 -0.00010 -0.00009
K2 0.00006 0.00005 0.00003
K3 -0.00053 0.00080 0.00056
K4 -0.00068 0.00003 -0.00025
K5 0.00045 -0.00259 0.00126
K6 -0.00015 -0.00030 -0.00010
K7 0.00029 -0.00006 -0.00061
Ag1 0.00058 -0.00067 -0.00098
Ag2 0.00058 0.00078 -0.00140
Ag3 0.00030 0.00016 0.00021
Ag4 -0.01621 -0.00400 -0.00234
Ag5 0.00130 0.00113 -0.00025
Ag6 -0.00004 0.00021 0.00034
Ag7 -0.00027 -0.00016 0.00093
Hg1 0.00026 -0.00004 -0.00022
Hg2 -0.00187 -0.00253 0.00087
Hg3 0.00313 0.00262 -0.00667
Hg4 0.02963 0.00070 0.01339
Hg5 0.00021 0.00043 0.00141
Hg6 -0.00433 0.00225 0.00077
Hg7 -0.00039 -0.00180 -0.00218
Hg8 -0.00093 0.00129 -0.00025
Tl1 -0.00164 0.00083 -0.00043
Tl2 -0.00055 0.00039 0.00058
Tl3 -0.00028 0.00205 -0.00050
Tl4 0.00002 0.00138 0.00112
Tl5 -0.00139 -0.00061 0.00154
Tl6 -0.00424 0.00246 -0.00650
Tl7 -0.00003 -0.00116 -0.00062

Hg4 moved by 0.00189 0.01488 0.00000; energy -275434.987407
O1 0.00060 0.00036 0.00046
O2 -0.00018 -0.00001 0.00000
O3 -0.00001 0.00019 0.00133
O4 0.00031 -0.00088 0.00142
O5 -0.00097 -0.00078 -0.00176
O6 0.00056 0.00198 0.00057
O7 0.00003 -0.00094 -0.00026
O8 0.00065 0.00133 -0.00070
O9 0.00008 -0.00110 -0.00023
O10 -0.00060 0.00158 -0.00097
O11 0.00021 0.00133 0.00116
O12 -0.00107 -0.00147 0.00180
O13 0.00197 -0.00084 0.00041
O14 0.00033 0.00048 0.00053
O15 0.00033 -0.00057 0.00050
O16 -0.00059 -0.00127 0.00047
O17 -0.00121 0.00054 -0.00016
O18 -0.00037 -0.00029 0.00081
Na1 0.00069 -0.00038 -0.00023
Na2 0.00081 -0.00004 0.00073
Na3 -0.00020 0.00039 -0.00008
Na4 0.00040 0.00063 0.00192
Na5 -0.00030 0.00019 -0.00148
Na6 -0.00039 0.00060 0.00015
Na7 0.00008 0.00014 -0.00020
K1 0.00042 0.00011 0.00066
K2 0.00009 0.00000 0.00018
K3 -0.00040 0.00054 0.00037
K4 -0.00071 0.00010 -0.00033
K5 0.00266 0.01280 -0.00597
K6 -0.00011 -0.00043 -0.00007
K7 0.00072 0.00013 -0.00064
Ag1 0.00047 -0.00094 -0.00118
Ag2 0.00048 0.00111 -0.00104
Ag3 0.00161 0.00210 -0.00152
Ag4 0.00638 -0.00067 0.00156
Ag5 -0.00013 0.00262 -0.00084
Ag6 -0.00025 -0.00026 0.00069
Ag7 -0.00030 -0.00017 0.00097
Hg1 0.00020 -0.00009 -0.00028
Hg2 0.00043 0.00045 -0.00036
Hg3 -0.00152 0.00387 -0.01346
Hg4 -0.00359 -0.02859 0.01278
Hg5 -0.00002 -0.00205 0.00115
Hg6 -0.00248 0.00014 0.00057
Hg7 0.00070 0.00445 0.00190
Hg8 -0.00059 0.00115 -0.00055
Tl1 -0.00156 0.00126 -0.00023
Tl2 -0.00030 0.00082 0.00063
Tl3 -0.00023 0.00188 -0.00116
Tl4 0.00013 0.00150 0.00135
Tl5 -0.00082 -0.00123 -0.00013
Tl6 -0.00230 -0.00078 0.00039
Tl7 -0.00014 -0.00100 -0.00162

Hg4 moved by -0.00189 -0.01488 0.00000; energy -275434.987424
O1 0.00048 0.00011 0.00024
O2 0.00007 -0.00009 0.00000
O3 -0.00024 0.00100 0.00143
O4 0.00024 -0.00066 0.00097
O5 -0.00064 -0.00122 -0.00141
O6 0.00002 -0.00067 -0.00030
O7 0.00111 -0.00049 -0.00010
O8 0.00090 -0.00004 -0.00034
O9 0.00035 0.00007 0.00000
O10 -0.00066 0.00080 -0.00052
O11 -0.00058 -0.00029 0.00009
O12 -0.00153 -0.00026 0.00003
O13 0.00162 -0.00052 0.00039
O14 -0.00021 -0.00061 0.00105
O15 0.00016 -0.00017 -0.00063
O16 -0.00019 -0.00102 0.00030
O17 -0.00106 0.00027 -0.00010
O18 -0.00043 -0.00081 0.00063
Na1 0.00066 -0.00038 -0.00010
Na2 0.00067 0.00008 0.00078
Na3 -0.00035 0.00019 -0.00001
Na4 -0.00055 -0.00116 -0.00091
Na5 -0.00022 0.00012 -0.00146
Na6 -0.00044 0.00057 0.00047
Na7 -0.00010 0.00004 -0.00010
K1 0.00001 0.00001 0.00004
K2 0.00002 -0.00006 0.00003
K3 0.00002 -0.00011 0.00027
K4 -0.00062 0.00013 -0.00024
K5 -0.00292 -0.01133 0.00574
K6 -0.00014 -0.00016 -0.00013
K7 0.00048 0.00016 -0.00061
Ag1 0.00051 -0.00047 -0.00095
Ag2 0.00069 0.00035 -0.00188
Ag3 -0.00085 -0.00062 0.00076
Ag4 -0.00588 0.00066 -0.00116
Ag5 0.00180 -0.00319 0.00073
Ag6 0.00028 0.00095 -0.00008
Ag7 0.00017 -0.00039 0.00109
Hg1 0.00006 -0.00001 -0.00031
Hg2 -0.00008 -0.00045 0.00002
Hg3 0.00424 -0.00657 0.01365
Hg4 0.00586 0.02700 -0.01294
Hg5 0.00053 0.00007 -0.00152
Hg6 0.00158 0.00021 -0.00029
Hg7 -0.00196 -0.00452 -0.00383
Hg8 -0.00114 0.00100 -0.00035
Tl1 -0.00149 0.00050 -0.00013
Tl2 -0.00058 -0.00005 -0.00027
Tl3 -0.00036 0.00176 0.00013
Tl4 -0.00013 0.00137 0.00079
Tl5 0.00026 -0.00027 -0.00011
Tl6 0.00024 0.00029 0.00148
Tl7 0.00031 -0.00116 -0.00030

Hg4 moved by 0.00200 0.00468 0.01411; energy -275434.987359
O1 0.00099 0.00002 -0.00001
O2 -0.00002 -0.00004 0.00013
O3 -0.00028 0.00079 0.00287
O4 0.00024 -0.00094 0.00187
O5 -0.00081 -0.00064 -0.00211
O6 0.00038 0.00068 0.00037
O7 0.00004 -0.00011 -0.00081
O8 0.00063 0.00051 0.00024
O9 -0.00015 0.00083 -0.00067
O10 -0.00022 -0.00030 -0.00104
O11 -0.00162 -0.00234 0.00380
O12 -0.00042 -0.00074 0.00187
O13 0.00157 -0.00042 0.00016
O14 0.00031 0.00021 0.00108
O15 -0.00067 0.00018 -0.00063
O16 -0.00057 -0.00104 0.00049
O17 -0.00092 0.00012 -0.00125
O18 -0.00052 -0.00097 0.00104
Na1 0.00077 -0.00073 0.00086
Na2 0.00079 0.00001 0.00094
Na3 -0.00011 0.00024 -0.00012
Na4 0.00126 0.00260 0.00401
Na5 -0.00011 0.00045 -0.00072
Na6 -0.00023 0.00035 0.00019
Na7 0.00010 0.00001 -0.00025
K1 0.00042 0.00030 0.00054
K2 -0.00003 0.00003 0.00031
K3 -0.00019 0.00033 -0.00008
K4 -0.00068 0.00017 -0.00007
K5 -0.00085 -0.00174 -0.00135
K6 0.00021 -0.00001 0.00032
K7 -0.00015 -0.00019 -0.00053
Ag1 0.00066 -0.00029 -0.00116
Ag2 0.00063 0.00050 -0.00125
Ag3 -0.00005 0.00061 -0.00104
Ag4 0.00752 0.00146 0.00020
Ag5 0.00048 -0.00077 -0.00128
Ag6 0.00021 0.00026 0.00077
Ag7 -0.00036 -0.00009 0.00059
Hg1 -0.00060 0.00004 -0.00019
Hg2 0.00183 0.00198 -0.00158
Hg3 0.00516 -0.01305 0.01634
Hg4 -0.01530 0.00447 -0.03715
Hg5 -0.00220 0.00538 0.00466
Hg6 -0.00061 -0.00022 -0.00015
Hg7 0.00032 0.00314 0.00070
Hg8 -0.00082 0.00070 -0.00052
Tl1 -0.00133 0.00023 0.00042
Tl2 -0.00015 0.00069 0.00021
Tl3 -0.00034 0.00134 -0.00075
Tl4 -0.00011 0.00120 0.00157
Tl5 -0.00195 0.00025 0.00218
Tl6 0.00778 -0.00461 0.00787
Tl7 0.00007 -0.00083 -0.00189

Hg4 moved by -0.00200 -0.00468 -0.01411; energy -275434.987363
O1 0.00008 0.00046 0.00071
O2 -0.00009 -0.00007 -0.00013
O3 0.00002 0.00043 -0.00004
O4 0.00031 -0.00059 0.00053
O5 -0.00081 -0.00137 -0.00105
O6 0.00022 0.00062 -0.00010
O7 0.00110 -0.00130 0.00045
O8 0.00092 0.00077 -0.00128
O9 0.00058 -0.00190 0.00044
O10 -0.00105 0.00273 -0.00046
O11 0.00134 0.00349 -0.00281
O12 -0.00217 -0.00096 -0.00001
O13 0.00201 -0.00095 0.00064
O14 -0.00018 -0.00033 0.00051
O15 0.00117 -0.00094 0.00050
O16 -0.00021 -0.00126 0.00028
O17 -0.00136 0.00070 0.00100
O18 -0.00028 -0.00015 0.00040
Na1 0.00057 -0.00003 -0.00121
Na2 0.00070 0.00003 0.00057
Na3 -0.00044 0.00034 0.00003
Na4 -0.00136 -0.00301 -0.00290
Na5 -0.00041 -0.00014 -0.00221
Na6 -0.00059 0.00081 0.00042
Na7 -0.00012 0.00018 -0.00005
K1 0.00001 -0.00018 0.00017
K2 0.00014 -0.00009 -0.00010
K3 -0.00017 0.00009 0.00072
K4 -0.00065 0.00007 -0.00050
K5 0.00045 0.00272 0.00144
K6 -0.00047 -0.00058 -0.00053
K7 0.00137 0.00049 -0.00072
Ag1 0.00031 -0.00114 -0.00097
Ag2 0.00054 0.00096 -0.00166
Ag3 0.00084 0.00091 0.00024
Ag4 -0.00704 -0.00157 0.00029
Ag5 0.00116 0.00029 0.00116
Ag6 -0.00018 0.00044 -0.00016
Ag7 0.00022 -0.00046 0.00148
Hg1 0.00089 -0.00015 -0.00040
Hg2 -0.00147 -0.00196 0.00121
Hg3 -0.00241 0.00978 -0.01602
Hg4 0.01776 -0.00539 0.03678
Hg5 0.00280 -0.00757 -0.00519
Hg6 -0.00034 0.00055 0.00042
Hg7 -0.00154 -0.00311 -0.00252
Hg8 -0.00092 0.00145 -0.00039
Tl1 -0.00172 0.00156 -0.00079
Tl2 -0.00074 0.00009 0.00016
Tl3 -0.00025 0.00231 -0.00029
Tl4 0.00012 0.00166 0.00057
Tl5 0.00130 -0.00173 -0.00235
Tl6 -0.01013 0.00430 -0.00620
Tl7 0.00012 -0.00131 -0.00004

Hg5 moved by 0.01500 0.00000 0.00000; energy -275434.987014
O1 0.00074 -0.00005 0.00097
O2 -0.00012 -0.00007 0.00010
O3 -0.00002 0.00021 0.00143
O4 0.00002 -0.00074 0.00125
O5 -0.00011 0.00017 -0.00046
O6 0.00013 0.00073 0.00017
O7 0.00056 -0.00061 0.00018
O8 0.00085 0.00079 -0.00031
O9 0.00061 -0.00070 -0.00033
O10 0.02974 -0.04141 -0.01907
O11 0.02966 -0.04320 -0.00779
O12 -0.00101 -0.00097 0.00095
O13 0.00044 -0.00031 0.00040
O14 -0.00078 0.00002 0.00062
O15 -0.00085 0.00123 -0.00018
O16 -0.00118 -0.00052 0.00045
O17 -0.00054 0.00017 -0.00247
O18 -0.00022 -0.00030 0.00085
Na1 0.00002 -0.00391 0.00329
Na2 0.00054 -0.00002 0.00067
Na3 -0.00020 0.00007 0.00009
Na4 -0.00015 -0.00026 0.00043
Na5 -0.00071 0.00031 -0.00223
Na6 -0.00037 0.00058 0.00026
Na7 0.00015 -0.00001 -0.00005
K1 0.00259 -0.00021 0.00049
K2 0.00110 -0.00087 -0.00040
K3 -0.00011 0.00014 0.00025
K4 -0.00046 0.00016 -0.00027
K5 0.00010 0.00015 -0.00009
K6 0.00472 0.00029 0.00438
K7 0.00336 0.00476 0.00000
Ag1 -0.00058 -0.00015 0.00005
Ag2 0.00053 0.00089 -0.00144
Ag3 0.00038 0.00067 0.00001
Ag4 0.00088 0.00007 -0.00018
Ag5 0.00061 -0.00008 -0.00011
Ag6 -0.00013 0.00054 0.00012
Ag7 0.00092 -0.00346 0.00498
Hg1 0.00375 0.00164 -0.00867
Hg2 0.00011 0.00007 -0.00046
Hg3 0.00124 -0.00114 -0.00057
Hg4 0.00125 -0.00099 -0.00264
Hg5 -0.08203 0.08568 0.03004
Hg6 0.00101 0.00051 0.00205
Hg7 0.00254 0.00332 -0.00396
Hg8 -0.00071 0.00108 -0.00067
Tl1 -0.00097 0.00011 -0.00009
Tl2 -0.00050 -0.00036 0.00042
Tl3 -0.00045 0.00154 -0.00032
Tl4 0.00064 0.00213 0.00001
Tl5 -0.00009 -0.00079 -0.00046
Tl6 0.00301 -0.00558 -0.00031
Tl7 0.00006 -0.00127 -0.00137

Hg5 moved by -0.01500 0.00000 0.00000; energy -275434.987008
O1 0.00038 0.00051 -0.00027
O2 0.00000 -0.00002 -0.00011
O3 -0.00022 0.00096 0.00134
O4 0.00053 -0.00076 0.00115
O5 -0.00151 -0.00215 -0.00273
O6 0.00046 0.00059 0.00008
O7 0.00058 -0.00083 -0.00056
O8 0.00070 0.00052 -0.00073
O9 -0.00020 -0.00031 0.00010
O10 -0.03130 0.04278 0.01712
O11 -0.02930 0.04472 0.00905
O12 -0.00158 -0.00074 0.00088
O13 0.00313 -0.00104 0.00040
O14 0.00090 -0.00013 0.00092
O15 0.00133 -0.00197 0.00006
O16 0.00038 -0.00177 0.00033
O17 -0.00174 0.00066 0.00222
O18 -0.00057 -0.00080 0.00058
Na1 0.00138 0.00310 -0.00357
Na2 0.00094 0.00005 0.00085
Na3 -0.00035 0.00051 -0.00018
Na4 -0.00002 -0.00028 0.00053
Na5 0.00020 0.00002 -0.00067
Na6 -0.00046 0.00060 0.00036
Na7 -0.00017 0.00019 -0.00025
K1 -0.00211 0.00033 0.00021
K2 -0.00100 0.00082 0.00060
K3 -0.00025 0.00028 0.00039
K4 -0.00087 0.00007 -0.00031
K5 -0.00048 0.00087 0.00012
K6 -0.00507 -0.00088 -0.00471
K7 -0.00211 -0.00435 -0.00124
Ag1 0.00161 -0.00123 -0.00218
Ag2 0.00064 0.00057 -0.00148
Ag3 0.00042 0.00084 -0.00082
Ag4 -0.00023 -0.00013 0.00065
Ag5 0.00103 -0.00040 -0.00003
Ag6 0.00016 0.00015 0.00050
Ag7 -0.00110 0.00291 -0.00298
Hg1 -0.00353 -0.00175 0.00798
Hg2 0.00021 -0.00007 0.00013
Hg3 0.00134 -0.00148 0.00033
Hg4 0.00117 -0.00043 0.00251
Hg5 0.08220 -0.08736 -0.02980
Hg6 -0.00196 -0.00016 -0.00174
Hg7 -0.00375 -0.00330 0.00225
Hg8 -0.00103 0.00108 -0.00023
Tl1 -0.00208 0.00166 -0.00027
Tl2 -0.00039 0.00114 -0.00004
Tl3 -0.00015 0.00208 -0.00073
Tl4 -0.00062 0.00074 0.00212
Tl5 -0.00049 -0.00070 0.00024
Tl6 -0.00518 0.00521 0.00216
Tl7 0.00012 -0.00089 -0.00054

Hg5 moved by 0.00189 0.01488 0.00000; energy -275434.984640
O1 0.00218 0.00074 -0.00141
O2 0.00046 0.00000 0.00097
O3 -0.00108 0.00020 -0.00027
O4 0.00065 -0.00188 0.00241
O5 -0.00199 -0.00347 -0.00091
O6 0.00047 0.00064 -0.00002
O7 -0.00018 -0.00189 -0.00079
O8 0.00068 -0.00121 -0.00217
O9 0.00123 -0.00688 0.00062
O10 -0.04112 0.16146 0.06005
O11 -0.03022 0.21209 0.03626
O12 -0.00177 -0.00044 0.00075
O13 0.00289 -0.00295 0.00132
O14 -0.00090 0.00106 0.00038
O15 0.00428 -0.00348 0.00336
O16 0.00306 -0.00301 0.00112
O17 -0.00312 0.00510 -0.00008
O18 -0.00118 -0.00159 0.00085
Na1 -0.00289 0.00853 -0.01215
Na2 0.00115 -0.00018 0.00034
Na3 -0.00057 0.00188 -0.00003
Na4 0.00021 -0.00011 0.00091
Na5 0.00042 0.00147 0.00311
Na6 -0.00059 0.00054 0.00055
Na7 -0.00030 -0.00008 -0.00062
K1 -0.00200 -0.00146 -0.00007
K2 -0.00150 0.00187 0.00155
K3 -0.00035 0.00085 0.00074
K4 -0.00098 -0.00010 -0.00096
K5 -0.00010 0.00416 0.00199
K6 0.00085 -0.00356 0.00003
K7 0.00927 0.00721 -0.00067
Ag1 0.00734 0.01173 -0.00136
Ag2 0.00098 0.00075 -0.00097
Ag3 0.00051 0.00058 -0.00005
Ag4 0.00126 -0.00125 0.00059
Ag5 0.00088 -0.00021 -0.00080
Ag6 -0.00031 0.00005 0.00049
Ag7 -0.00797 0.00777 -0.01078
Hg1 -0.00113 -0.00509 0.00446
Hg2 0.00031 -0.00021 0.00065
Hg3 0.00202 -0.00121 0.00109
Hg4 -0.00023 -0.00164 0.00697
Hg5 0.07590 -0.41084 -0.08859
Hg6 -0.00016 0.00012 -0.00031
Hg7 0.00588 0.00197 -0.00751
Hg8 -0.00040 0.00094 -0.00079
Tl1 -0.00243 0.00410 -0.00184
Tl2 0.00012 0.00335 -0.00049
Tl3 -0.00005 0.00470 -0.00144
Tl4 -0.00038 0.00338 0.00214
Tl5 -0.00040 -0.00039 0.00100
Tl6 -0.01891 0.00666 0.00222
Tl7 0.00019 -0.00081 -0.00185

Hg5 moved by -0.00189 -0.01488 0.00000; energy -275434.984689
O1 -0.00109 -0.00028 0.00212
O2 -0.00058 -0.00010 -0.00098
O3 0.00084 0.00098 0.00308
O4 -0.00012 0.00033 -0.00003
O5 0.00037 0.00145 -0.00223
O6 0.00012 0.00067 0.00026
O7 0.00132 0.00046 0.00044
O8 0.00087 0.00251 0.00110
O9 -0.00080 0.00587 -0.00086
O10 0.04398 -0.16965 -0.06652
O11 0.02581 -0.19643 -0.03116
O12 -0.00081 -0.00127 0.00108
O13 0.00069 0.00157 -0.00051
O14 0.00102 -0.00117 0.00121
O15 -0.00376 0.00273 -0.00348
O16 -0.00386 0.00072 -0.00035
O17 0.00086 -0.00428 -0.00027
O18 0.00040 0.00050 0.00056
Na1 0.00413 -0.00915 0.01156
Na2 0.00033 0.00020 0.00118
Na3 0.00003 -0.00130 -0.00006
Na4 -0.00038 -0.00043 0.00006
Na5 -0.00094 -0.00115 -0.00609
Na6 -0.00024 0.00063 0.00005
Na7 0.00029 0.00026 0.00032
K1 0.00242 0.00160 0.00077
K2 0.00161 -0.00194 -0.00135
K3 -0.00001 -0.00043 -0.00009
K4 -0.00035 0.00033 0.00038
K5 -0.00029 -0.00310 -0.00192
K6 -0.00106 0.00298 -0.00022
K7 -0.00784 -0.00676 -0.00057
Ag1 -0.00648 -0.01335 -0.00078
Ag2 0.00019 0.00073 -0.00195
Ag3 0.00029 0.00092 -0.00075
Ag4 -0.00060 0.00115 -0.00014
Ag5 0.00074 -0.00027 0.00067
Ag6 0.00033 0.00065 0.00012
Ag7 0.00800 -0.00851 0.01305
Hg1 0.00132 0.00501 -0.00503
Hg2 0.00001 0.00019 -0.00097
Hg3 0.00056 -0.00144 -0.00132
Hg4 0.00262 0.00019 -0.00702
Hg5 -0.07523 0.40482 0.08903
Hg6 -0.00077 0.00022 0.00062
Hg7 -0.00731 -0.00190 0.00598
Hg8 -0.00133 0.00122 -0.00012
Tl1 -0.00062 -0.00231 0.00147
Tl2 -0.00102 -0.00260 0.00089
Tl3 -0.00054 -0.00106 0.00043
Tl4 0.00039 -0.00052 -0.00002
Tl5 -0.00018 -0.00110 -0.00122
Tl6 0.01665 -0.00705 -0.00035
Tl7 -0.00002 -0.00134 -0.00007

Hg5 moved by 0.00200 0.00468 0.01411; energy -275434.986415
O1 0.00479 -0.00116 -0.00099
O2 0.00010 0.00043 -0.00032
O3 -0.00098 -0.00145 -0.00061
O4 0.00067 -0.00040 0.00205
O5 -0.00179 -0.00041 -0.00244
O6 0.00059 0.00154 -0.00112
O7 0.00027 -0.00152 -0.00094
O8 0.00084 0.00000 -0.00115
O9 0.00093 -0.00287 0.00030
O10 -0.02330 0.08602 0.05004
O11 -0.01691 0.11421 0.03522
O12 -0.00165 -0.00166 -0.00138
O13 0.00246 -0.00154 0.00103
O14 -0.00180 0.00056 -0.00035
O15 0.00147 0.00000 0.00290
O16 0.00233 -0.00249 0.00138
O17 0.00346 0.00204 -0.00060
O18 -0.00069 -0.00029 -0.00041
Na1 0.00242 -0.00691 -0.00140
Na2 0.00086 -0.00146 0.00211
Na3 -0.00049 0.00107 -0.00026
Na4 0.00101 0.00035 0.00241
Na5 0.00020 0.00398 0.00272
Na6 -0.00050 0.00091 0.00104
Na7 -0.00021 -0.00035 -0.00032
K1 -0.00119 -0.00039 -0.00135
K2 -0.00120 0.00193 0.00103
K3 -0.00033 0.00054 0.00073
K4 -0.00134 -0.00076 -0.00024
K5 0.00001 0.00276 0.00116
K6 0.00652 -0.00163 0.00283
K7 0.00425 0.00318 -0.00234
Ag1 0.00525 0.00564 -0.00272
Ag2 0.00083 0.00082 -0.00175
Ag3 0.00073 0.00038 -0.00011
Ag4 0.00033 -0.00022 0.00055
Ag5 0.00116 -0.00111 0.00124
Ag6 0.00038 -0.00009 0.00076
Ag7 -0.00256 0.00067 -0.00448
Hg1 -0.01828 -0.00035 0.01236
Hg2 -0.00007 -0.00006 0.00068
Hg3 0.00176 -0.00081 0.00118
Hg4 -0.00077 0.00044 0.00662
Hg5 0.04413 -0.20828 -0.10802
Hg6 0.00279 0.00059 0.00271
Hg7 -0.00271 -0.00293 -0.00117
Hg8 -0.00098 0.00086 -0.00011
Tl1 -0.00223 0.00205 -0.00100
Tl2 -0.00031 0.00134 0.00030
Tl3 0.00003 0.00354 -0.00060
Tl4 -0.00057 0.00201 0.00141
Tl5 -0.00087 -0.00004 0.00210
Tl6 -0.00913 0.00325 0.00028
Tl7 0.00026 -0.00190 -0.00097

Hg5 moved by -0.00200 -0.00468 -0.01411; energy -275434.986416
O1 -0.00376 0.00167 0.00168
O2 -0.00021 -0.00053 0.00033
O3 0.00075 0.00266 0.00340
O4 -0.00013 -0.00113 0.00037
O5 0.00017 -0.00161 -0.00076
O6 0.00000 -0.00024 0.00139
O7 0.00087 0.00010 0.00056
O8 0.00071 0.00128 0.00012
O9 -0.00052 0.00188 -0.00054
O10 0.02366 -0.08863 -0.05245
O11 0.01530 -0.10931 -0.03487
O12 -0.00093 -0.00005 0.00324
O13 0.00111 0.00018 -0.00023
O14 0.00189 -0.00066 0.00191
O15 -0.00101 -0.00075 -0.00306
O16 -0.00311 0.00020 -0.00061
O17 -0.00586 -0.00119 0.00007
O18 -0.00011 -0.00083 0.00187
Na1 -0.00108 0.00620 0.00116
Na2 0.00062 0.00152 -0.00062
Na3 -0.00005 -0.00048 0.00017
Na4 -0.00120 -0.00090 -0.00148
Na5 -0.00072 -0.00375 -0.00571
Na6 -0.00033 0.00026 -0.00043
Na7 0.00019 0.00052 0.00001
K1 0.00160 0.00051 0.00206
K2 0.00131 -0.00200 -0.00081
K3 -0.00003 -0.00011 -0.00010
K4 0.00002 0.00100 -0.00033
K5 -0.00040 -0.00173 -0.00114
K6 -0.00691 0.00107 -0.00308
K7 -0.00305 -0.00288 0.00107
Ag1 -0.00424 -0.00702 0.00058
Ag2 0.00034 0.00063 -0.00117
Ag3 0.00008 0.00113 -0.00068
Ag4 0.00032 0.00015 -0.00011
Ag5 0.00048 0.00061 -0.00137
Ag6 -0.00035 0.00078 -0.00014
Ag7 0.00234 -0.00110 0.00647
Hg1 0.01904 0.00023 -0.01327
Hg2 0.00040 0.00008 -0.00104
Hg3 0.00082 -0.00184 -0.00142
Hg4 0.00312 -0.00184 -0.00662
Hg5 -0.04423 0.20717 0.11014
Hg6 -0.00365 -0.00027 -0.00234
Hg7 0.00155 0.00301 -0.00069
Hg8 -0.00075 0.00130 -0.00079
Tl1 -0.00081 -0.00028 0.00066
Tl2 -0.00058 -0.00055 0.00006
Tl3 -0.00062 0.00009 -0.00043
Tl4 0.00057 0.00086 0.00075
Tl5 0.00030 -0.00146 -0.00235
Tl6 0.00714 -0.00370 0.00153
Tl7 -0.00007 -0.00025 -0.00096

Hg6 moved by 0.01500 0.00000 0.00000; energy -275434.987379
O1 0.00065 0.00008 0.00001
O2 0.00030 0.00005 -0.00009
O3 -0.00073 0.00143 0.00165
O4 -0.00008 -0.00026 0.00117
O5 -0.00058 -0.00113 -0.00191
O6 -0.00025 -0.00023 0.00038
O7 0.00142 -0.00064 -0.00081
O8 0.00091 0.00115 -0.00062
O9 0.00014 -0.00081 0.00006
O10 -0.00079 0.00193 0.00052
O11 -0.00042 -0.00074 0.00080
O12 -0.00042 -0.00112 0.00149
O13 0.00198 -0.00056 0.00029
O14 -0.00044 -0.00426 0.00672
O15 0.00022 -0.00045 0.00022
O16 0.00040 -0.00110 0.00078
O17 -0.00102 0.00049 -0.00013
O18 -0.00025 -0.00025 0.00048
Na1 0.00071 -0.00040 -0.00017
Na2 0.00069 -0.00004 0.00082
Na3 -0.00038 0.00026 -0.00009
Na4 -0.00005 -0.00050 0.00045
Na5 -0.00043 0.00025 -0.00161
Na6 0.00039 0.00239 0.00729
Na7 0.00068 -0.00414 -0.00016
K1 0.00324 -0.00198 -0.00674
K2 0.00006 0.00003 0.00026
K3 -0.00011 0.00023 0.00037
K4 -0.00063 0.00007 -0.00021
K5 -0.00013 0.00030 -0.00002
K6 -0.00006 -0.00036 -0.00009
K7 0.00018 -0.00038 -0.00031
Ag1 0.00053 -0.00072 -0.00100
Ag2 0.00062 0.00083 -0.00139
Ag3 0.00423 -0.00093 0.00175
Ag4 0.00788 0.00680 -0.00522
Ag5 0.00980 0.00938 -0.00606
Ag6 0.00005 0.00084 0.00017
Ag7 -0.00003 0.00537 0.00403
Hg1 -0.00004 0.00002 -0.00036
Hg2 -0.00112 0.00053 0.00052
Hg3 0.00227 -0.00211 -0.00302
Hg4 0.00507 -0.00320 0.00010
Hg5 0.00175 -0.00090 0.00295
Hg6 -0.03262 -0.01037 -0.00225
Hg7 0.00123 0.00035 -0.00050
Hg8 -0.00219 0.00083 0.00008
Tl1 -0.00163 0.00082 -0.00038
Tl2 -0.00061 0.00167 -0.00004
Tl3 0.00005 0.00184 -0.00099
Tl4 -0.00011 0.00125 0.00136
Tl5 0.00029 -0.00058 -0.00002
Tl6 -0.00061 0.00025 -0.00001
Tl7 -0.00004 -0.00125 -0.00051

Hg6 moved by -0.01500 0.00000 0.00000; energy -275434.987395
O1 0.00044 0.00039 0.00068
O2 -0.00041 -0.00015 0.00009
O3 0.00047 -0.00024 0.00113
O4 0.00063 -0.00126 0.00122
O5 -0.00104 -0.00087 -0.00127
O6 0.00083 0.00153 -0.00012
O7 -0.00027 -0.00079 0.00044
O8 0.00065 0.00017 -0.00043
O9 0.00029 -0.00023 -0.00029
O10 -0.00048 0.00043 -0.00203
O11 0.00000 0.00181 0.00048
O12 -0.00218 -0.00055 0.00037
O13 0.00162 -0.00080 0.00050
O14 0.00107 0.00388 -0.00475
O15 0.00026 -0.00030 -0.00034
O16 -0.00116 -0.00120 -0.00001
O17 -0.00125 0.00034 -0.00012
O18 -0.00057 -0.00084 0.00097
Na1 0.00064 -0.00037 -0.00016
Na2 0.00079 0.00007 0.00068
Na3 -0.00017 0.00033 0.00000
Na4 -0.00011 -0.00004 0.00051
Na5 -0.00009 0.00007 -0.00134
Na6 -0.00127 -0.00119 -0.00659
Na7 -0.00071 0.00424 -0.00014
K1 -0.00279 0.00206 0.00730
K2 0.00004 -0.00009 -0.00005
K3 -0.00026 0.00019 0.00027
K4 -0.00070 0.00016 -0.00036
K5 -0.00024 0.00072 0.00006
K6 -0.00018 -0.00023 -0.00012
K7 0.00101 0.00065 -0.00091
Ag1 0.00045 -0.00069 -0.00114
Ag2 0.00055 0.00064 -0.00153
Ag3 -0.00338 0.00242 -0.00251
Ag4 -0.00676 -0.00665 0.00556
Ag5 -0.00854 -0.01040 0.00623
Ag6 -0.00002 -0.00015 0.00045
Ag7 -0.00007 -0.00595 -0.00199
Hg1 0.00030 -0.00012 -0.00024
Hg2 0.00144 -0.00062 -0.00084
Hg3 0.00031 -0.00052 0.00286
Hg4 -0.00284 0.00189 -0.00018
Hg5 -0.00122 -0.00114 -0.00339
Hg6 0.03127 0.01134 0.00196
Hg7 -0.00245 -0.00024 -0.00131
Hg8 0.00046 0.00132 -0.00097
Tl1 -0.00143 0.00095 0.00002
Tl2 -0.00028 -0.00092 0.00040
Tl3 -0.00064 0.00179 -0.00004
Tl4 0.00011 0.00162 0.00078
Tl5 -0.00086 -0.00091 -0.00020
Tl6 -0.00148 -0.00067 0.00182
Tl7 0.00022 -0.00091 -0.00141

Hg6 moved by 0.00189 0.01488 0.00000; energy -275434.987342
O1 0.00034 0.00032 0.00022
O2 -0.00042 -0.00056 -0.00025
O3 0.00015 0.00045 0.00106
O4 0.00078 -0.00096 0.00185
O5 -0.00093 -0.00105 -0.00161
O6 0.00066 0.00124 0.00005
O7 0.00048 -0.00020 -0.00029
O8 0.00079 0.00258 -0.00055
O9 0.00025 0.00024 -0.00012
O10 0.00045 0.00169 0.00147
O11 -0.00110 0.00077 0.00010
O12 -0.00153 -0.00245 0.00477
O13 0.00200 -0.00048 0.00032
O14 0.00287 -0.00040 0.00252
O15 0.00020 -0.00017 -0.00068
O16 -0.00198 -0.00071 0.00104
O17 -0.00123 0.00020 -0.00053
O18 0.00098 -0.00109 -0.00045
Na1 0.00068 -0.00033 0.00002
Na2 0.00090 0.00024 0.00095
Na3 -0.00005 0.00022 -0.00029
Na4 -0.00054 -0.00020 0.00073
Na5 -0.00029 0.00001 -0.00106
Na6 0.00112 -0.00105 0.00237
Na7 -0.00204 0.00368 -0.00042
K1 -0.00145 0.00056 0.00306
K2 0.00013 -0.00008 0.00011
K3 0.00006 0.00023 0.00027
K4 -0.00074 0.00017 -0.00015
K5 -0.00051 0.00019 -0.00031
K6 -0.00020 -0.00021 0.00008
K7 0.00054 0.00063 -0.00160
Ag1 0.00018 -0.00078 -0.00114
Ag2 0.00054 0.00055 -0.00138
Ag3 -0.00109 0.00138 -0.00062
Ag4 0.00142 -0.00011 0.00018
Ag5 0.01001 0.00679 -0.00574
Ag6 0.00023 0.00013 0.00057
Ag7 0.00252 0.00965 0.00645
Hg1 0.00051 -0.00006 -0.00012
Hg2 0.00140 0.01136 -0.00053
Hg3 0.00114 -0.00197 -0.00092
Hg4 -0.00045 -0.00081 -0.00021
Hg5 0.00079 -0.00110 0.00065
Hg6 -0.01483 -0.03629 -0.00870
Hg7 0.00043 0.00066 -0.00072
Hg8 -0.00090 0.00158 -0.00155
Tl1 -0.00160 0.00073 0.00000
Tl2 0.00108 0.00351 0.00125
Tl3 -0.00026 0.00193 -0.00066
Tl4 -0.00002 0.00125 0.00105
Tl5 -0.00056 -0.00081 -0.00021
Tl6 -0.00067 -0.00037 0.00096
Tl7 -0.00024 -0.00073 -0.00128

Hg6 moved by -0.00189 -0.01488 0.00000; energy -275434.987334
O1 0.00073 0.00016 0.00048
O2 0.00031 0.00045 0.00025
O3 -0.00040 0.00074 0.00172
O4 -0.00024 -0.00057 0.00054
O5 -0.00068 -0.00095 -0.00156
O6 -0.00007 0.00006 0.00020
O7 0.00066 -0.00123 -0.00006
O8 0.00078 -0.00125 -0.00051
O9 0.00018 -0.00128 -0.00011
O10 -0.00173 0.00070 -0.00298
O11 0.00073 0.00025 0.00117
O12 -0.00109 0.00075 -0.00278
O13 0.00158 -0.00088 0.00049
O14 -0.00277 0.00029 -0.00099
O15 0.00029 -0.00058 0.00055
O16 0.00122 -0.00159 -0.00027
O17 -0.00105 0.00062 0.00028
O18 -0.00177 -0.00006 0.00190
Na1 0.00066 -0.00043 -0.00035
Na2 0.00058 -0.00021 0.00056
Na3 -0.00049 0.00036 0.00020
Na4 0.00036 -0.00034 0.00023
Na5 -0.00023 0.00031 -0.00189
Na6 -0.00197 0.00219 -0.00179
Na7 0.00211 -0.00359 0.00014
K1 0.00186 -0.00040 -0.00234
K2 -0.00003 0.00001 0.00010
K3 -0.00042 0.00019 0.00037
K4 -0.00058 0.00007 -0.00043
K5 0.00013 0.00084 0.00036
K6 -0.00005 -0.00038 -0.00028
K7 0.00067 -0.00029 0.00031
Ag1 0.00079 -0.00065 -0.00100
Ag2 0.00063 0.00091 -0.00154
Ag3 0.00187 0.00013 -0.00018
Ag4 -0.00074 0.00001 0.00028
Ag5 -0.00900 -0.00768 0.00597
Ag6 -0.00021 0.00057 0.00003
Ag7 -0.00299 -0.01109 -0.00500
Hg1 -0.00023 -0.00004 -0.00048
Hg2 -0.00102 -0.01080 0.00035
Hg3 0.00145 -0.00068 0.00068
Hg4 0.00281 -0.00064 0.00013
Hg5 -0.00025 -0.00094 -0.00103
Hg6 0.01478 0.03750 0.00903
Hg7 -0.00163 -0.00052 -0.00107
Hg8 -0.00083 0.00058 0.00067
Tl1 -0.00145 0.00104 -0.00037
Tl2 -0.00199 -0.00280 -0.00088
Tl3 -0.00032 0.00170 -0.00037
Tl4 0.00003 0.00162 0.00108
Tl5 -0.00001 -0.00068 -0.00002
Tl6 -0.00143 -0.00008 0.00087
Tl7 0.00042 -0.00142 -0.00063

Hg6 moved by 0.00200 0.00468 0.01411; energy -275434.987334
O1 0.00025 0.00045 0.00076
O2 0.00015 -0.00004 0.00039
O3 0.00018 0.00162 0.00164
O4 0.00006 -0.00076 0.00073
O5 -0.00042 -0.00116 -0.00157
O6 -0.00005 -0.00034 0.00056
O7 0.00093 0.00038 -0.00104
O8 0.00077 0.00009 -0.00011
O9 0.00027 -0.00079 -0.00017
O10 -0.00002 0.00342 0.00161
O11 0.00061 -0.00134 0.00031
O12 -0.00056 -0.00466 0.00456
O13 0.00171 -0.00071 0.00044
O14 0.00080 -0.00109 0.00499
O15 0.00034 -0.00033 -0.00019
O16 0.00012 -0.00086 0.00034
O17 -0.00120 0.00001 -0.00032
O18 0.00026 -0.00265 0.00089
Na1 0.00058 -0.00017 -0.00033
Na2 0.00067 0.00028 0.00068
Na3 -0.00021 0.00060 -0.00006
Na4 -0.00091 0.00015 0.00049
Na5 -0.00053 0.00000 -0.00081
Na6 0.00577 0.00185 0.01029
Na7 -0.00068 0.00005 -0.00093
K1 -0.00580 0.00242 0.00788
K2 0.00020 -0.00014 0.00035
K3 0.00018 0.00029 0.00036
K4 -0.00049 0.00011 -0.00042
K5 -0.00038 0.00062 0.00011
K6 -0.00034 -0.00018 -0.00021
K7 0.00050 -0.00065 0.00008
Ag1 0.00037 -0.00077 -0.00076
Ag2 0.00058 0.00063 -0.00137
Ag3 0.00213 0.00043 0.00040
Ag4 0.00359 0.00236 -0.00156
Ag5 0.00192 0.00030 -0.00235
Ag6 -0.00012 0.00047 0.00009
Ag7 0.00193 0.00991 0.00635
Hg1 0.00070 -0.00007 -0.00031
Hg2 0.00176 0.01105 -0.00310
Hg3 -0.00218 -0.00268 0.00213
Hg4 0.00045 -0.00050 -0.00044
Hg5 0.00229 -0.00168 0.00279
Hg6 -0.01025 -0.02039 -0.03331
Hg7 0.00049 -0.00007 -0.00065
Hg8 -0.00102 -0.00037 -0.00001
Tl1 -0.00144 0.00078 -0.00032
Tl2 -0.00073 0.00218 -0.00003
Tl3 -0.00067 0.00207 -0.00019
Tl4 -0.00025 0.00131 0.00121
Tl5 -0.00044 -0.00054 -0.00050
Tl6 -0.00141 -0.00021 0.00098
Tl7 -0.00049 -0.00066 -0.00033

Hg6 moved by -0.00200 -0.00468 -0.01411; energy -275434.987329
O1 0.00081 0.00003 -0.00004
O2 -0.00028 -0.00007 -0.00040
O3 -0.00042 -0.00041 0.00114
O4 0.00049 -0.00077 0.00165
O5 -0.00119 -0.00084 -0.00159
O6 0.00064 0.00163 -0.00031
O7 0.00021 -0.00178 0.00067
O8 0.00079 0.00121 -0.00093
O9 0.00016 -0.00024 -0.00006
O10 -0.00126 -0.00107 -0.00316
O11 -0.00099 0.00240 0.00097
O12 -0.00201 0.00297 -0.00252
O13 0.00187 -0.00065 0.00037
O14 -0.00050 0.00094 -0.00339
O15 0.00015 -0.00041 0.00006
O16 -0.00092 -0.00143 0.00043
O17 -0.00107 0.00081 0.00006
O18 -0.00104 0.00153 0.00054
Na1 0.00076 -0.00060 -0.00001
Na2 0.00082 -0.00024 0.00083
Na3 -0.00033 -0.00002 -0.00004
Na4 0.00072 -0.00069 0.00047
Na5 0.00000 0.00031 -0.00212
Na6 -0.00638 -0.00065 -0.00936
Na7 0.00065 0.00016 0.00064
K1 0.00645 -0.00237 -0.00739
K2 -0.00009 0.00008 -0.00015
K3 -0.00053 0.00013 0.00028
K4 -0.00083 0.00012 -0.00016
K5 -0.00001 0.00040 -0.00006
K6 0.00009 -0.00040 0.00000
K7 0.00072 0.00097 -0.00133
Ag1 0.00060 -0.00065 -0.00138
Ag2 0.00058 0.00084 -0.00155
Ag3 -0.00134 0.00109 -0.00119
Ag4 -0.00294 -0.00246 0.00201
Ag5 -0.00023 -0.00072 0.00218
Ag6 0.00014 0.00023 0.00051
Ag7 -0.00228 -0.01118 -0.00456
Hg1 -0.00042 -0.00004 -0.00028
Hg2 -0.00139 -0.01073 0.00270
Hg3 0.00468 -0.00001 -0.00233
Hg4 0.00196 -0.00094 0.00035
Hg5 -0.00188 -0.00032 -0.00331
Hg6 0.00901 0.02114 0.03377
Hg7 -0.00168 0.00020 -0.00113
Hg8 -0.00070 0.00251 -0.00090
Tl1 -0.00161 0.00099 -0.00005
Tl2 -0.00016 -0.00141 0.00043
Tl3 0.00009 0.00156 -0.00084
Tl4 0.00026 0.00155 0.00093
Tl5 -0.00014 -0.00095 0.00026
Tl6 -0.00071 -0.00024 0.00085
Tl7 0.00066 -0.00148 -0.00158

Hg7 moved by 0.01500 0.00000 0.00000; energy -275434.987272
O1 0.00057 0.00026 0.00050
O2 0.00004 -0.00014 0.00016
O3 -0.00034 0.00049 0.00164
O4 0.00069 -0.00178 0.00074
O5 -0.00064 -0.00099 -0.00141
O6 0.00035 0.00088 0.00026
O7 0.00065 -0.00054 0.00004
O8 0.00090 -0.00022 -0.00082
O9 -0.00005 -0.00121 -0.00039
O10 0.00201 -0.00112 -0.00491
O11 0.00005 0.00250 0.00032
O12 -0.00126 -0.00094 0.00081
O13 0.00182 -0.00074 0.00041
O14 0.00401 0.00208 -0.00178
O15 0.00012 -0.00010 0.00006
O16 -0.00178 -0.00071 0.00032
O17 -0.00122 0.00035 0.00000
O18 -0.00057 -0.00080 0.00093
Na1 0.00075 -0.00036 -0.00019
Na2 0.00075 0.00006 0.00071
Na3 -0.00028 0.00018 0.00006
Na4 -0.00013 -0.00024 0.00036
Na5 -0.00014 0.00016 -0.00157
Na6 -0.00025 0.00046 0.00025
Na7 0.00199 0.00077 -0.00070
K1 0.00436 -0.00076 0.00322
K2 0.00001 -0.00006 -0.00015
K3 -0.00003 0.00031 0.00037
K4 -0.00070 0.00009 -0.00039
K5 -0.00024 0.00053 0.00020
K6 -0.00013 -0.00022 -0.00032
K7 0.00053 0.00019 -0.00065
Ag1 -0.00005 -0.00431 -0.00518
Ag2 0.00053 0.00084 -0.00182
Ag3 -0.00100 0.00133 -0.00487
Ag4 0.00511 -0.00962 0.00025
Ag5 0.01667 -0.00393 0.02024
Ag6 -0.00004 0.00020 0.00026
Ag7 0.00414 -0.00175 0.00037
Hg1 0.00002 -0.00012 -0.00008
Hg2 -0.00002 0.00034 -0.00017
Hg3 0.00212 -0.00091 0.00128
Hg4 0.00099 0.00065 0.00051
Hg5 0.00345 0.00533 -0.00507
Hg6 0.00139 0.00099 0.00077
Hg7 -0.04674 0.00562 -0.01065
Hg8 -0.00093 0.00104 -0.00038
Tl1 -0.00152 0.00078 -0.00008
Tl2 0.00113 -0.00242 0.00158
Tl3 0.00401 0.00867 0.00526
Tl4 -0.00015 0.00155 0.00074
Tl5 -0.00034 -0.00071 -0.00027
Tl6 -0.00041 -0.00097 0.00110
Tl7 -0.00021 -0.00098 -0.00190

Hg7 moved by -0.01500 0.00000 0.00000; energy -275434.987293
O1 0.00050 0.00022 0.00020
O2 -0.00015 0.00004 -0.00017
O3 0.00011 0.00069 0.00112
O4 -0.00017 0.00023 0.00169
O5 -0.00097 -0.00102 -0.00178
O6 0.00024 0.00042 -0.00001
O7 0.00050 -0.00088 -0.00041
O8 0.00065 0.00152 -0.00022
O9 0.00048 0.00017 0.00016
O10 -0.00324 0.00350 0.00334
O11 -0.00042 -0.00147 0.00096
O12 -0.00133 -0.00078 0.00103
O13 0.00177 -0.00063 0.00039
O14 -0.00397 -0.00224 0.00340
O15 0.00038 -0.00066 -0.00020
O16 0.00093 -0.00155 0.00048
O17 -0.00105 0.00046 -0.00025
O18 -0.00023 -0.00031 0.00050
Na1 0.00059 -0.00040 -0.00014
Na2 0.00073 -0.00002 0.00080
Na3 -0.00026 0.00039 -0.00015
Na4 -0.00004 -0.00030 0.00060
Na5 -0.00038 0.00015 -0.00137
Na6 -0.00058 0.00071 0.00037
Na7 -0.00205 -0.00063 0.00043
K1 -0.00409 0.00092 -0.00264
K2 0.00010 0.00000 0.00036
K3 -0.00033 0.00011 0.00026
K4 -0.00063 0.00015 -0.00018
K5 -0.00014 0.00050 -0.00016
K6 -0.00011 -0.00037 0.00012
K7 0.00068 0.00011 -0.00059
Ag1 0.00096 0.00283 0.00298
Ag2 0.00064 0.00062 -0.00108
Ag3 0.00185 0.00017 0.00416
Ag4 -0.00465 0.01003 0.00030
Ag5 -0.01437 0.00324 -0.01931
Ag6 0.00007 0.00050 0.00035
Ag7 -0.00401 0.00109 0.00163
Hg1 0.00025 0.00001 -0.00052
Hg2 0.00035 -0.00033 -0.00017
Hg3 0.00045 -0.00174 -0.00150
Hg4 0.00139 -0.00208 -0.00061
Hg5 -0.00284 -0.00716 0.00449
Hg6 -0.00228 -0.00062 -0.00047
Hg7 0.04501 -0.00556 0.00807
Hg8 -0.00080 0.00112 -0.00052
Tl1 -0.00153 0.00099 -0.00028
Tl2 -0.00201 0.00313 -0.00118
Tl3 -0.00457 -0.00519 -0.00641
Tl4 0.00016 0.00131 0.00141
Tl5 -0.00023 -0.00079 0.00004
Tl6 -0.00172 0.00054 0.00074
Tl7 0.00039 -0.00116 -0.00004

Hg7 moved by 0.00189 0.01488 0.00000; energy -275434.987399
O1 0.00053 0.00023 0.00011
O2 -0.00048 0.00081 0.00030
O3 0.00035 0.00045 0.00013
O4 -0.00122 -0.00243 0.00251
O5 -0.00085 -0.00131 -0.00260
O6 0.00011 0.00018 0.00052
O7 0.00049 -0.00100 -0.00158
O8 0.00058 0.00130 -0.00011
O9 -0.00038 -0.00223 -0.00058
O10 0.00033 -0.00039 -0.00056
O11 -0.00019 0.00244 0.00068
O12 -0.00144 -0.00126 0.00089
O13 0.00243 -0.00097 0.00020
O14 0.00064 -0.00080 0.00171
O15 0.00033 -0.00123 0.00045
O16 -0.00210 -0.00089 0.00041
O17 -0.00119 0.00024 -0.00005
O18 0.00082 -0.00076 0.00048
Na1 0.00072 -0.00017 -0.00023
Na2 0.00056 0.00002 0.00087
Na3 -0.00008 0.00039 -0.00018
Na4 -0.00018 -0.00012 0.00047
Na5 -0.00038 0.00011 -0.00111
Na6 -0.00037 0.00071 0.00055
Na7 0.00156 -0.00046 -0.00104
K1 -0.00015 -0.00075 -0.00002
K2 0.00015 -0.00013 0.00038
K3 0.00028 0.00068 0.00015
K4 -0.00056 0.00012 -0.00021
K5 -0.00059 0.00156 -0.00009
K6 -0.00017 -0.00050 -0.00011
K7 0.00051 0.00039 -0.00081
Ag1 -0.00436 0.00599 0.00777
Ag2 0.00082 0.00060 -0.00052
Ag3 -0.00048 -0.00081 0.00093
Ag4 -0.00804 0.00845 0.00202
Ag5 0.00089 -0.00377 -0.00050
Ag6 -0.00032 0.00006 0.00018
Ag7 -0.00028 -0.00060 0.00082
Hg1 0.00017 -0.00003 -0.00008
Hg2 0.00013 0.00038 -0.00031
Hg3 0.00057 -0.00094 0.00060
Hg4 0.00306 0.00379 0.00171
Hg5 0.00403 0.00129 -0.00498
Hg6 0.00005 0.00082 -0.00014
Hg7 -0.00058 -0.03053 -0.01356
Hg8 -0.00105 0.00086 0.00000
Tl1 -0.00167 0.00134 0.00017
Tl2 -0.00221 0.00104 -0.00078
Tl3 0.01186 0.01374 0.00774
Tl4 -0.00013 0.00125 0.00228
Tl5 -0.00021 -0.00045 -0.00001
Tl6 -0.00152 0.00325 -0.00066
Tl7 -0.00081 0.00004 -0.00421

Hg7 moved by -0.00189 -0.01488 0.00000; energy -275434.987399
O1 0.00055 0.00025 0.00059
O2 0.00038 -0.00092 -0.00030
O3 -0.00060 0.00074 0.00266
O4 0.00178 0.00086 -0.00010
O5 -0.00076 -0.00069 -0.00057
O6 0.00047 0.00112 -0.00027
O7 0.00065 -0.00042 0.00123
O8 0.00098 -0.00004 -0.00094
O9 0.00082 0.00120 0.00038
O10 -0.00160 0.00278 -0.00097
O11 -0.00020 -0.00135 0.00061
O12 -0.00115 -0.00045 0.00095
O13 0.00116 -0.00039 0.00061
O14 -0.00052 0.00072 -0.00017
O15 0.00015 0.00046 -0.00057
O16 0.00136 -0.00141 0.00035
O17 -0.00109 0.00058 -0.00021
O18 -0.00165 -0.00036 0.00097
Na1 0.00063 -0.00059 -0.00010
Na2 0.00092 0.00002 0.00064
Na3 -0.00047 0.00020 0.00010
Na4 0.00001 -0.00042 0.00048
Na5 -0.00014 0.00020 -0.00183
Na6 -0.00046 0.00045 0.00007
Na7 -0.00160 0.00064 0.00075
K1 0.00059 0.00087 0.00074
K2 -0.00004 0.00007 -0.00017
K3 -0.00065 -0.00025 0.00049
K4 -0.00078 0.00011 -0.00037
K5 0.00023 -0.00055 0.00013
K6 -0.00007 -0.00008 -0.00010
K7 0.00070 -0.00010 -0.00043
Ag1 0.00556 -0.00761 -0.01030
Ag2 0.00035 0.00086 -0.00240
Ag3 0.00131 0.00233 -0.00180
Ag4 0.00822 -0.00818 -0.00138
Ag5 0.00054 0.00334 0.00018
Ag6 0.00035 0.00064 0.00044
Ag7 0.00011 0.00007 0.00125
Hg1 0.00010 -0.00007 -0.00051
Hg2 0.00020 -0.00038 -0.00004
Hg3 0.00203 -0.00173 -0.00083
Hg4 -0.00057 -0.00504 -0.00169
Hg5 -0.00334 -0.00332 0.00443
Hg6 -0.00099 -0.00049 0.00043
Hg7 -0.00008 0.03062 0.01259
Hg8 -0.00068 0.00129 -0.00090
Tl1 -0.00139 0.00045 -0.00055
Tl2 0.00136 -0.00026 0.00116
Tl3 -0.01289 -0.01051 -0.00912
Tl4 0.00014 0.00161 -0.00015
Tl5 -0.00037 -0.00104 -0.00021
Tl6 -0.00059 -0.00363 0.00244
Tl7 0.00102 -0.00221 0.00235

Hg7 moved by 0.00200 0.00468 0.01411; energy -275434.987170
O1 0.00065 0.00016 0.00009
O2 0.00040 -0.00022 0.00040
O3 -0.00050 0.00099 0.00067
O4 0.00017 -0.00069 0.00299
O5 -0.00117 -0.00176 -0.00258
O6 0.00025 0.00055 0.00027
O7 0.00089 -0.00023 -0.00061
O8 0.00078 -0.00019 -0.00039
O9 -0.00024 -0.00257 -0.00013
O10 -0.00344 0.00339 0.00138
O11 -0.00073 -0.00147 0.00100
O12 -0.00126 -0.00087 0.00085
O13 0.00310 -0.00108 0.00024
O14 -0.00307 -0.00001 0.00159
O15 0.00038 -0.00085 0.00032
O16 -0.00058 -0.00104 0.00038
O17 -0.00112 0.00041 -0.00002
O18 -0.00106 -0.00088 0.00138
Na1 0.00077 -0.00019 -0.00031
Na2 0.00082 0.00009 0.00068
Na3 -0.00041 0.00051 -0.00007
Na4 -0.00003 -0.00022 0.00049
Na5 -0.00040 -0.00002 -0.00117
Na6 -0.00082 0.00065 0.00061
Na7 -0.00050 -0.00057 -0.00054
K1 0.00276 -0.00117 0.00147
K2 -0.00016 -0.00009 0.00040
K3 -0.00020 0.00054 0.00031
K4 -0.00081 0.00018 -0.00029
K5 -0.00014 0.00124 -0.00018
K6 -0.00006 -0.00049 -0.00023
K7 0.00062 0.00050 -0.00079
Ag1 -0.00513 0.01076 0.01143
Ag2 0.00098 0.00071 -0.00066
Ag3 -0.00247 -0.00081 0.01062
Ag4 -0.00553 0.00736 0.00037
Ag5 0.02135 -0.00625 0.01861
Ag6 0.00028 0.00014 0.00138
Ag7 -0.00021 -0.00024 0.00074
Hg1 0.00003 0.00004 -0.00048
Hg2 0.00025 0.00041 -0.00031
Hg3 0.00300 -0.00032 0.00238
Hg4 0.00297 0.00343 0.00113
Hg5 -0.00120 -0.00570 0.00008
Hg6 0.00025 0.00058 0.00026
Hg7 -0.01425 -0.01967 -0.05535
Hg8 -0.00109 0.00091 -0.00023
Tl1 -0.00200 0.00107 0.00005
Tl2 0.00037 -0.00014 -0.00012
Tl3 0.00896 0.01312 0.00160
Tl4 -0.00034 0.00151 0.00212
Tl5 -0.00008 -0.00055 0.00014
Tl6 -0.00112 0.00135 -0.00023
Tl7 0.00004 -0.00231 -0.00172

Hg7 moved by -0.00200 -0.00468 -0.01411; energy -275434.987198
O1 0.00043 0.00032 0.00061
O2 -0.00051 0.00012 -0.00041
O3 0.00025 0.00020 0.00212
O4 0.00037 -0.00085 -0.00059
O5 -0.00044 -0.00023 -0.00059
O6 0.00034 0.00076 -0.00002
O7 0.00026 -0.00119 0.00025
O8 0.00077 0.00149 -0.00065
O9 0.00067 0.00153 -0.00010
O10 0.00223 -0.00103 -0.00291
O11 0.00035 0.00254 0.00029
O12 -0.00133 -0.00084 0.00099
O13 0.00048 -0.00028 0.00056
O14 0.00314 -0.00010 -0.00001
O15 0.00011 0.00010 -0.00045
O16 -0.00020 -0.00125 0.00040
O17 -0.00116 0.00041 -0.00024
O18 0.00025 -0.00022 0.00006
Na1 0.00057 -0.00058 -0.00001
Na2 0.00066 -0.00005 0.00083
Na3 -0.00013 0.00007 -0.00002
Na4 -0.00014 -0.00032 0.00047
Na5 -0.00012 0.00034 -0.00177
Na6 -0.00002 0.00052 0.00000
Na7 0.00048 0.00074 0.00023
K1 -0.00240 0.00131 -0.00078
K2 0.00027 0.00003 -0.00019
K3 -0.00016 -0.00011 0.00033
K4 -0.00052 0.00005 -0.00028
K5 -0.00024 -0.00022 0.00022
K6 -0.00019 -0.00009 0.00002
K7 0.00058 -0.00021 -0.00046
Ag1 0.00653 -0.01295 -0.01438
Ag2 0.00018 0.00075 -0.00227
Ag3 0.00302 0.00225 -0.01075
Ag4 0.00607 -0.00733 0.00001
Ag5 -0.01864 0.00541 -0.01792
Ag6 -0.00026 0.00055 -0.00075
Ag7 0.00005 -0.00031 0.00131
Hg1 0.00024 -0.00014 -0.00011
Hg2 0.00008 -0.00040 -0.00003
Hg3 -0.00039 -0.00231 -0.00256
Hg4 -0.00053 -0.00474 -0.00122
Hg5 0.00173 0.00372 -0.00041
Hg6 -0.00118 -0.00023 0.00002
Hg7 0.01213 0.02104 0.05291
Hg8 -0.00065 0.00124 -0.00067
Tl1 -0.00105 0.00070 -0.00042
Tl2 -0.00125 0.00090 0.00049
Tl3 -0.00979 -0.00981 -0.00266
Tl4 0.00036 0.00135 0.00001
Tl5 -0.00049 -0.00095 -0.00037
Tl6 -0.00099 -0.00181 0.00206
Tl7 0.00014 0.00013 -0.00021

Hg8 moved by 0.01500 0.00000 0.00000; energy -275434.987156
O1 0.00077 0.00032 0.00026
O2 0.02126 0.00188 0.00292
O3 -0.00048 0.00159 0.00198
O4 0.00007 -0.00062 0.00106
O5 0.00446 0.00701 -0.00566
O6 0.00008 0.00049 0.00023
O7 0.02014 -0.01198 -0.01362
O8 0.00102 0.00159 0.00038
O9 0.00009 -0.00082 0.00022
O10 -0.00059 0.00140 -0.00025
O11 -0.00046 0.00027 0.00104
O12 -0.00066 -0.00068 0.00080
O13 0.00154 -0.00083 -0.00105
O14 -0.00225 -0.00192 0.00273
O15 -0.00035 -0.00058 0.00018
O16 -0.00053 -0.00104 0.00098
O17 -0.00108 -0.00061 -0.00016
O18 0.00129 -0.00056 0.00009
Na1 0.00139 0.00030 -0.00078
Na2 0.00205 0.00701 0.00198
Na3 -0.00014 0.00040 -0.00034
Na4 -0.00019 -0.00039 0.00073
Na5 -0.00042 0.00042 -0.00147
Na6 0.00096 0.00858 -0.00068
Na7 0.00293 -0.00157 -0.00741
K1 0.00021 0.00000 0.00006
K2 0.00090 0.00054 0.00113
K3 0.00060 -0.00031 0.00004
K4 0.00191 -0.00562 0.00358
K5 -0.00044 0.00037 -0.00024
K6 -0.00001 -0.00031 -0.00012
K7 0.00030 0.00011 -0.00116
Ag1 0.00059 -0.00116 -0.00157
Ag2 0.00067 0.00060 -0.00158
Ag3 0.00129 -0.00004 0.00093
Ag4 0.00078 0.00089 -0.00038
Ag5 0.00450 -0.00063 0.00499
Ag6 0.00903 -0.00055 0.00077
Ag7 0.00014 -0.00017 0.00092
Hg1 -0.00031 0.00023 -0.00039
Hg2 0.00015 -0.00061 0.00030
Hg3 0.00345 -0.00569 -0.00056
Hg4 0.00126 -0.00045 -0.00008
Hg5 0.00042 -0.00058 -0.00049
Hg6 -0.00179 0.00031 0.00012
Hg7 -0.00065 -0.00012 -0.00106
Hg8 -0.06198 0.00453 0.02171
Tl1 -0.00039 0.00132 -0.00050
Tl2 -0.00436 0.00299 -0.00107
Tl3 -0.00004 0.00183 -0.00097
Tl4 -0.00621 -0.00575 -0.00890
Tl5 0.00011 -0.00093 0.00014
Tl6 -0.00091 -0.00009 0.00051
Tl7 -0.00020 -0.00037 -0.00026

Hg8 moved by -0.01500 0.00000 0.00000; energy -275434.987183
O1 0.00031 0.00016 0.00044
O2 -0.02117 -0.00199 -0.00294
O3 0.00024 -0.00043 0.00079
O4 0.00050 -0.00090 0.00134
O5 -0.00626 -0.00932 0.00294
O6 0.00053 0.00083 0.00002
O7 -0.01850 0.01051 0.01344
O8 0.00052 -0.00034 -0.00145
O9 0.00035 -0.00022 -0.00046
O10 -0.00069 0.00100 -0.00123
O11 0.00007 0.00076 0.00024
O12 -0.00194 -0.00103 0.00102
O13 0.00206 -0.00055 0.00186
O14 0.00233 0.00178 -0.00113
O15 0.00084 -0.00016 -0.00030
O16 -0.00023 -0.00125 -0.00021
O17 -0.00120 0.00144 -0.00009
O18 -0.00212 -0.00053 0.00136
Na1 -0.00005 -0.00107 0.00045
Na2 -0.00050 -0.00702 -0.00049
Na3 -0.00041 0.00019 0.00026
Na4 0.00003 -0.00015 0.00022
Na5 -0.00006 -0.00012 -0.00147
Na6 -0.00187 -0.00734 0.00133
Na7 -0.00299 0.00169 0.00702
K1 0.00021 0.00012 0.00064
K2 -0.00081 -0.00060 -0.00094
K3 -0.00098 0.00074 0.00061
K4 -0.00326 0.00576 -0.00412
K5 0.00006 0.00066 0.00028
K6 -0.00024 -0.00028 -0.00008
K7 0.00091 0.00018 -0.00008
Ag1 0.00039 -0.00025 -0.00055
Ag2 0.00050 0.00086 -0.00134
Ag3 -0.00052 0.00153 -0.00170
Ag4 -0.00012 -0.00096 0.00082
Ag5 -0.00311 0.00015 -0.00546
Ag6 -0.00922 0.00124 -0.00013
Ag7 -0.00029 -0.00039 0.00113
Hg1 0.00058 -0.00035 -0.00021
Hg2 0.00018 0.00063 -0.00066
Hg3 -0.00083 0.00312 0.00037
Hg4 0.00114 -0.00099 0.00000
Hg5 0.00010 -0.00148 0.00010
Hg6 0.00085 0.00004 0.00017
Hg7 -0.00052 0.00023 -0.00072
Hg8 0.05994 -0.00198 -0.02281
Tl1 -0.00268 0.00046 0.00015
Tl2 0.00361 -0.00220 0.00149
Tl3 -0.00057 0.00182 -0.00005
Tl4 0.00639 0.00870 0.01084
Tl5 -0.00070 -0.00055 -0.00037
Tl6 -0.00119 -0.00035 0.00132
Tl7 0.00037 -0.00182 -0.00168

Hg8 moved by 0.00189 0.01488 0.00000; energy -275434.985353
O1 0.00094 -0.00085 0.00034
O2 -0.01558 0.13539 0.05800
O3 0.00111 -0.00042 0.00092
O4 0.00155 -0.00033 -0.00008
O5 0.00136 0.01073 -0.00162
O6 0.00112 -0.00118 0.00050
O7 0.01374 0.13411 0.07409
O8 -0.00005 -0.00193 -0.00134
O9 0.00035 -0.00060 -0.00085
O10 -0.00036 0.00097 -0.00174
O11 -0.00013 0.00054 0.00115
O12 -0.00077 -0.00392 0.00377
O13 -0.00025 0.00232 -0.00053
O14 -0.00183 -0.00014 0.00419
O15 0.00044 0.00033 0.00075
O16 0.00020 -0.00097 -0.00150
O17 -0.00134 -0.00105 0.00064
O18 -0.00323 -0.00248 0.00001
Na1 0.00113 -0.00038 -0.00100
Na2 0.00956 0.01215 -0.00169
Na3 -0.00008 0.00044 0.00109
Na4 0.00012 0.00060 0.00026
Na5 -0.00141 0.00363 -0.00056
Na6 0.00793 0.01654 -0.00448
Na7 -0.00243 -0.00374 0.00270
K1 0.00031 0.00027 0.00041
K2 0.00152 0.00159 0.00275
K3 -0.00149 0.00230 0.00150
K4 -0.00810 0.00595 -0.00676
K5 -0.00007 0.00095 0.00093
K6 -0.00022 0.00018 -0.00015
K7 0.00072 -0.00029 -0.00070
Ag1 0.00061 -0.00005 -0.00089
Ag2 0.00019 0.00067 -0.00110
Ag3 0.00042 -0.00038 -0.00025
Ag4 0.00080 0.00073 -0.00049
Ag5 0.00161 -0.00208 -0.00053
Ag6 0.00331 -0.00222 0.00135
Ag7 -0.00109 -0.00102 0.00159
Hg1 -0.00043 0.00064 -0.00070
Hg2 0.00065 0.00250 -0.00185
Hg3 -0.00621 0.00259 -0.00264
Hg4 0.00100 -0.00058 -0.00045
Hg5 0.00028 -0.00111 -0.00042
Hg6 -0.00088 0.00072 -0.00153
Hg7 -0.00065 -0.00016 -0.00102
Hg8 -0.00582 -0.30569 -0.14691
Tl1 -0.00049 0.00020 0.00020
Tl2 0.01132 0.00653 0.01279
Tl3 -0.00036 0.00173 0.00108
Tl4 -0.00804 -0.01282 0.01213
Tl5 -0.00041 0.00082 -0.00007
Tl6 -0.00099 -0.00007 0.00081
Tl7 0.00040 -0.00166 -0.00208

Hg8 moved by -0.00189 -0.01488 0.00000; energy -275434.985317
O1 0.00013 0.00133 0.00036
O2 0.01677 -0.14426 -0.06434
O3 -0.00137 0.00162 0.00186
O4 -0.00101 -0.00119 0.00249
O5 -0.00325 -0.01280 -0.00118
O6 -0.00054 0.00248 -0.00024
O7 -0.01269 -0.12811 -0.06779
O8 0.00158 0.00320 0.00028
O9 0.00008 -0.00044 0.00062
O10 -0.00091 0.00143 0.00024
O11 -0.00025 0.00049 0.00013
O12 -0.00180 0.00217 -0.00190
O13 0.00384 -0.00369 0.00135
O14 0.00193 0.00003 -0.00261
O15 0.00004 -0.00109 -0.00089
O16 -0.00098 -0.00133 0.00227
O17 -0.00092 0.00188 -0.00092
O18 0.00244 0.00138 0.00144
Na1 0.00021 -0.00038 0.00067
Na2 -0.00833 -0.01242 0.00326
Na3 -0.00047 0.00014 -0.00118
Na4 -0.00029 -0.00114 0.00070
Na5 0.00089 -0.00331 -0.00235
Na6 -0.00848 -0.01487 0.00499
Na7 0.00239 0.00393 -0.00298
K1 0.00012 -0.00015 0.00030
K2 -0.00141 -0.00164 -0.00252
K3 0.00113 -0.00190 -0.00088
K4 0.00694 -0.00581 0.00632
K5 -0.00031 0.00007 -0.00089
K6 -0.00003 -0.00076 -0.00005
K7 0.00048 0.00059 -0.00055
Ag1 0.00037 -0.00137 -0.00124
Ag2 0.00098 0.00079 -0.00182
Ag3 0.00040 0.00189 -0.00054
Ag4 -0.00014 -0.00081 0.00093
Ag5 0.00005 0.00156 0.00042
Ag6 -0.00329 0.00292 -0.00073
Ag7 0.00094 0.00047 0.00047
Hg1 0.00071 -0.00076 0.00011
Hg2 -0.00031 -0.00249 0.00149
Hg3 0.00868 -0.00521 0.00239
Hg4 0.00140 -0.00085 0.00036
Hg5 0.00024 -0.00094 0.00003
Hg6 -0.00006 -0.00037 0.00179
Hg7 -0.00055 0.00030 -0.00078
Hg8 0.00309 0.30929 0.14528
Tl1 -0.00256 0.00158 -0.00056
Tl2 -0.01221 -0.00583 -0.01253
Tl3 -0.00023 0.00191 -0.00212
Tl4 0.00803 0.01561 -0.01001
Tl5 -0.00016 -0.00232 -0.00016
Tl6 -0.00112 -0.00037 0.00103
Tl7 -0.00022 -0.00048 0.00015

Hg8 moved by 0.00200 0.00468 0.01411; energy -275434.985524
O1 0.00027 -0.00018 0.00069
O2 -0.01409 0.10517 0.07121
O3 0.00081 0.00082 0.00268
O4 0.00177 -0.00061 -0.00031
O5 -0.00563 -0.00417 0.00673
O6 0.00093 -0.00087 0.00101
O7 0.00967 0.11906 0.09094
O8 0.00032 -0.00147 -0.00150
O9 -0.00003 -0.00036 -0.00172
O10 -0.00037 0.00019 -0.00263
O11 0.00039 0.00109 0.00005
O12 -0.00120 -0.00343 0.00436
O13 -0.00226 0.00135 -0.00389
O14 0.00195 0.00300 0.00034
O15 0.00030 0.00081 -0.00050
O16 0.00061 -0.00157 -0.00211
O17 -0.00116 0.00046 0.00054
O18 -0.00308 -0.00246 0.00048
Na1 -0.00006 -0.00136 -0.00009
Na2 0.00483 0.00301 -0.00445
Na3 0.00001 0.00062 0.00163
Na4 -0.00010 0.00034 0.00005
Na5 -0.00159 0.00283 -0.00087
Na6 0.00232 0.00352 -0.00502
Na7 -0.00750 0.00006 0.01105
K1 0.00038 0.00019 0.00088
K2 0.00179 0.00211 0.00279
K3 -0.00162 0.00220 0.00202
K4 0.00033 -0.00342 -0.00338
K5 -0.00010 0.00092 0.00117
K6 -0.00030 -0.00018 -0.00015
K7 0.00081 -0.00070 0.00055
Ag1 0.00015 0.00043 -0.00018
Ag2 0.00030 0.00145 -0.00103
Ag3 -0.00055 0.00052 -0.00086
Ag4 0.00026 -0.00053 0.00049
Ag5 0.00593 -0.00247 0.00350
Ag6 -0.00385 0.00119 -0.00215
Ag7 -0.00095 -0.00070 0.00233
Hg1 0.00033 0.00021 -0.00047
Hg2 0.00084 0.00203 -0.00143
Hg3 -0.00392 -0.00035 -0.00357
Hg4 0.00095 -0.00072 -0.00019
Hg5 0.00007 -0.00130 0.00017
Hg6 -0.00023 -0.00075 0.00036
Hg7 -0.00055 0.00040 -0.00088
Hg8 0.01291 -0.23699 -0.22153
Tl1 0.00155 -0.00038 0.00032
Tl2 0.00999 0.00829 0.01307
Tl3 -0.00062 0.00184 0.00092
Tl4 -0.00954 0.00287 0.03899
Tl5 -0.00032 0.00039 -0.00046
Tl6 -0.00131 -0.00073 0.00189
Tl7 0.00014 -0.00168 -0.00183

Hg8 moved by -0.00200 -0.00468 -0.01411; energy -275434.985543
O1 0.00081 0.00066 0.00002
O2 0.01497 -0.11259 -0.07405
O3 -0.00107 0.00037 0.00011
O4 -0.00123 -0.00090 0.00270
O5 0.00358 0.00184 -0.00969
O6 -0.00033 0.00219 -0.00076
O7 -0.00857 -0.11158 -0.08657
O8 0.00122 0.00274 0.00043
O9 0.00046 -0.00067 0.00149
O10 -0.00090 0.00220 0.00114
O11 -0.00077 -0.00005 0.00123
O12 -0.00139 0.00171 -0.00252
O13 0.00582 -0.00269 0.00468
O14 -0.00184 -0.00312 0.00121
O15 0.00019 -0.00155 0.00037
O16 -0.00138 -0.00073 0.00289
O17 -0.00111 0.00035 -0.00080
O18 0.00227 0.00136 0.00096
Na1 0.00140 0.00058 -0.00025
Na2 -0.00333 -0.00294 0.00598
Na3 -0.00055 -0.00004 -0.00170
Na4 -0.00007 -0.00089 0.00091
Na5 0.00108 -0.00251 -0.00207
Na6 -0.00318 -0.00241 0.00562
Na7 0.00769 0.00009 -0.01160
K1 0.00005 -0.00006 -0.00018
K2 -0.00167 -0.00214 -0.00256
K3 0.00125 -0.00180 -0.00138
K4 -0.00168 0.00366 0.00277
K5 -0.00028 0.00010 -0.00111
K6 0.00005 -0.00041 -0.00006
K7 0.00040 0.00098 -0.00179
Ag1 0.00082 -0.00182 -0.00194
Ag2 0.00087 0.00002 -0.00190
Ag3 0.00135 0.00099 0.00007
Ag4 0.00040 0.00045 -0.00004
Ag5 -0.00457 0.00204 -0.00383
Ag6 0.00390 -0.00051 0.00276
Ag7 0.00080 0.00014 -0.00029
Hg1 -0.00006 -0.00032 -0.00013
Hg2 -0.00050 -0.00203 0.00109
Hg3 0.00654 -0.00231 0.00333
Hg4 0.00145 -0.00072 0.00010
Hg5 0.00045 -0.00075 -0.00056
Hg6 -0.00071 0.00111 -0.00008
Hg7 -0.00064 -0.00026 -0.00091
Hg8 -0.01474 0.23805 0.21835
Tl1 -0.00457 0.00215 -0.00069
Tl2 -0.01098 -0.00772 -0.01285
Tl3 0.00004 0.00180 -0.00195
Tl4 0.00926 0.00003 -0.03604
Tl5 -0.00026 -0.00188 0.00023
Tl6 -0.00080 0.00028 -0.00006
Tl7 0.00004 -0.00048 -0.00010

Tl1 moved by 0.01500 0.00000 0.00000; energy -275434.986639
O1 0.00130 0.00013 0.00016
O2 -0.00055 -0.00062 -0.00119
O3 -0.00182 -0.00086 0.00392
O4 0.00042 -0.00140 0.00162
O5 -0.00535 -0.00329 -0.00411
O6 0.00122 0.00041 -0.00045
O7 -0.00155 0.00087 -0.00402
O8 0.00059 0.00057 0.00175
O9 0.01032 -0.00234 -0.00225
O10 -0.00128 0.00256 0.00015
O11 -0.00240 0.00245 0.00019
O12 -0.00179 -0.00088 0.00069
O13 0.05392 0.01289 -0.01464
O14 0.00081 0.00043 0.00047
O15 0.01101 0.00533 -0.00205
O16 0.00047 0.00036 0.00222
O17 -0.00210 0.00070 0.00002
O18 -0.00151 -0.00031 0.00107
Na1 0.00920 -0.00846 -0.00147
Na2 0.00145 0.00009 0.00090
Na3 0.00219 -0.00313 -0.01267
Na4 0.00014 -0.00022 0.00042
Na5 0.00038 -0.00055 -0.00121
Na6 -0.00091 0.00030 0.00077
Na7 -0.00039 0.00010 -0.00010
K1 -0.00035 -0.00024 0.00036
K2 0.00277 -0.01093 0.00039
K3 -0.00063 0.00046 0.00089
K4 0.00088 0.01004 0.00695
K5 0.00149 0.00055 0.00085
K6 -0.00034 -0.00076 -0.00050
K7 0.00330 0.00310 -0.00353
Ag1 0.00160 -0.00207 -0.00212
Ag2 0.01896 0.02757 -0.00921
Ag3 0.00008 0.00104 -0.00157
Ag4 0.00024 -0.00034 0.00044
Ag5 0.00107 -0.00037 -0.00020
Ag6 0.00735 -0.00068 -0.00715
Ag7 0.00041 -0.00063 0.00083
Hg1 0.00058 -0.00009 -0.00023
Hg2 0.00038 0.00058 -0.00054
Hg3 0.00253 -0.00155 -0.00055
Hg4 0.00131 -0.00077 0.00016
Hg5 0.00082 -0.00200 -0.00070
Hg6 -0.00057 0.00011 0.00027
Hg7 -0.00059 -0.00008 -0.00135
Hg8 0.00028 0.00197 0.00231
Tl1 -0.12905 -0.03151 0.02781
Tl2 0.00056 0.00037 0.00010
Tl3 -0.00169 0.00998 0.00503
Tl4 0.02040 -0.00211 0.00627
Tl5 -0.00063 -0.00031 0.00003
Tl6 -0.00482 -0.00453 0.00579
Tl7 -0.00012 -0.00193 -0.00102

Tl1 moved by -0.01500 0.00000 0.00000; energy -275434.986652
O1 -0.00023 0.00035 0.00054
O2 0.00044 0.00053 0.00121
O3 0.00155 0.00204 -0.00111
O4 0.00013 -0.00012 0.00078
O5 0.00376 0.00127 0.00097
O6 -0.00065 0.00090 0.00071
O7 0.00274 -0.00232 0.00372
O8 0.00096 0.00073 -0.00284
O9 -0.00992 0.00134 0.00196
O10 0.00002 -0.00018 -0.00166
O11 0.00205 -0.00140 0.00108
O12 -0.00079 -0.00083 0.00116
O13 -0.05709 -0.01486 0.01683
O14 -0.00070 -0.00055 0.00110
O15 -0.01057 -0.00554 0.00194
O16 -0.00128 -0.00267 -0.00148
O17 -0.00016 0.00013 -0.00028
O18 0.00073 -0.00081 0.00036
Na1 -0.00777 0.00749 0.00113
Na2 0.00003 -0.00006 0.00061
Na3 -0.00273 0.00377 0.01279
Na4 -0.00031 -0.00032 0.00054
Na5 -0.00091 0.00087 -0.00173
Na6 0.00009 0.00087 -0.00016
Na7 0.00038 0.00008 -0.00020
K1 0.00078 0.00037 0.00035
K2 -0.00271 0.01110 -0.00017
K3 0.00028 -0.00004 -0.00026
K4 -0.00218 -0.00997 -0.00764
K5 -0.00188 0.00047 -0.00080
K6 0.00010 0.00018 0.00030
K7 -0.00214 -0.00285 0.00234
Ag1 -0.00062 0.00067 -0.00001
Ag2 -0.01746 -0.02527 0.00605
Ag3 0.00071 0.00047 0.00079
Ag4 0.00042 0.00027 0.00001
Ag5 0.00055 -0.00012 0.00006
Ag6 -0.00720 0.00138 0.00747
Ag7 -0.00056 0.00008 0.00123
Hg1 -0.00032 -0.00002 -0.00036
Hg2 -0.00005 -0.00059 0.00021
Hg3 0.00005 -0.00110 0.00030
Hg4 0.00109 -0.00066 -0.00025
Hg5 -0.00030 -0.00003 0.00031
Hg6 -0.00037 0.00024 0.00002
Hg7 -0.00060 0.00020 -0.00044
Hg8 -0.00202 0.00017 -0.00327
Tl1 0.13260 0.03254 -0.02901
Tl2 -0.00146 0.00041 0.00027
Tl3 0.00105 -0.00640 -0.00606
Tl4 -0.02057 0.00500 -0.00410
Tl5 0.00005 -0.00119 -0.00026
Tl6 0.00267 0.00420 -0.00414
Tl7 0.00031 -0.00022 -0.00091

Tl1 moved by 0.00189 0.01488 0.00000; energy -275434.986106
O1 -0.00021 -0.00209 -0.00020
O2 -0.00063 0.00051 -0.00053
O3 0.00073 -0.00371 0.00397
O4 0.00089 -0.00008 0.00228
O5 -0.00384 0.00157 -0.00159
O6 0.00103 0.00068 -0.00231
O7 0.00151 -0.00025 0.00080
O8 0.00030 0.00178 -0.00007
O9 0.00146 0.01446 -0.00375
O10 -0.00063 -0.00097 -0.00075
O11 0.00440 -0.00162 0.00307
O12 -0.00100 -0.00111 0.00121
O13 0.02079 0.01456 -0.00571
O14 0.00096 -0.00158 0.00203
O15 0.00000 0.09269 -0.00043
O16 -0.00037 -0.00252 -0.00148
O17 0.00040 -0.00038 -0.00087
O18 -0.00157 0.00116 0.00124
Na1 -0.00715 0.00059 0.00167
Na2 0.00093 -0.00062 0.00128
Na3 -0.00213 -0.00290 0.00316
Na4 -0.00016 -0.00013 0.00088
Na5 0.00014 0.00112 -0.00164
Na6 -0.00062 0.00095 -0.00025
Na7 -0.00018 0.00031 0.00006
K1 0.00065 0.00190 -0.00006
K2 -0.00929 0.01241 0.00023
K3 -0.00030 -0.00035 0.00014
K4 0.00872 0.00734 0.01016
K5 -0.00049 -0.00053 -0.00013
K6 -0.00077 0.00419 0.00121
K7 0.00327 0.00021 -0.00203
Ag1 0.00167 0.00010 -0.00077
Ag2 0.02713 0.04429 -0.01409
Ag3 -0.00044 0.00084 -0.00123
Ag4 0.00065 0.00215 0.00013
Ag5 0.00124 0.00041 -0.00062
Ag6 0.00584 -0.00237 -0.00492
Ag7 -0.00051 0.00031 0.00109
Hg1 0.00018 -0.00004 -0.00057
Hg2 0.00022 -0.00049 -0.00027
Hg3 0.00193 -0.00080 -0.00204
Hg4 0.00127 -0.00035 -0.00085
Hg5 -0.00043 0.00215 -0.00001
Hg6 -0.00055 0.00002 0.00011
Hg7 -0.00070 0.00050 -0.00090
Hg8 -0.00029 0.00045 -0.00124
Tl1 -0.05095 -0.19770 0.03590
Tl2 -0.00003 -0.00019 0.00012
Tl3 0.00256 0.00544 0.00986
Tl4 0.00209 0.00179 0.00075
Tl5 -0.00077 0.00036 0.00018
Tl6 -0.00575 0.00833 -0.03309
Tl7 -0.00122 -0.00276 0.00092

Tl1 moved by -0.00189 -0.01488 0.00000; energy -275434.986055
O1 0.00129 0.00259 0.00091
O2 0.00052 -0.00062 0.00053
O3 -0.00095 0.00494 -0.00119
O4 -0.00034 -0.00143 0.00010
O5 0.00220 -0.00359 -0.00159
O6 -0.00045 0.00064 0.00260
O7 -0.00037 -0.00116 -0.00116
O8 0.00125 -0.00049 -0.00097
O9 -0.00098 -0.01555 0.00338
O10 -0.00063 0.00337 -0.00075
O11 -0.00482 0.00268 -0.00181
O12 -0.00158 -0.00060 0.00063
O13 -0.01724 -0.01568 0.00648
O14 -0.00085 0.00147 -0.00046
O15 0.00125 -0.10185 0.00129
O16 -0.00042 0.00024 0.00223
O17 -0.00269 0.00121 0.00061
O18 0.00079 -0.00227 0.00020
Na1 0.00859 -0.00137 -0.00200
Na2 0.00055 0.00066 0.00022
Na3 0.00164 0.00344 -0.00333
Na4 -0.00001 -0.00042 0.00008
Na5 -0.00066 -0.00081 -0.00131
Na6 -0.00021 0.00021 0.00087
Na7 0.00016 -0.00013 -0.00036
K1 -0.00023 -0.00177 0.00077
K2 0.00913 -0.01224 -0.00002
K3 -0.00006 0.00078 0.00049
K4 -0.01026 -0.00724 -0.01095
K5 0.00010 0.00155 0.00017
K6 0.00053 -0.00486 -0.00143
K7 -0.00209 0.00010 0.00081
Ag1 -0.00068 -0.00152 -0.00136
Ag2 -0.02428 -0.04066 0.01047
Ag3 0.00124 0.00067 0.00047
Ag4 0.00001 -0.00225 0.00034
Ag5 0.00039 -0.00090 0.00048
Ag6 -0.00583 0.00302 0.00556
Ag7 0.00036 -0.00086 0.00097
Hg1 0.00009 -0.00006 -0.00002
Hg2 0.00011 0.00049 -0.00008
Hg3 0.00066 -0.00186 0.00179
Hg4 0.00112 -0.00108 0.00076
Hg5 0.00096 -0.00421 -0.00037
Hg6 -0.00039 0.00033 0.00018
Hg7 -0.00049 -0.00038 -0.00090
Hg8 -0.00144 0.00172 0.00035
Tl1 0.04559 0.20573 -0.03682
Tl2 -0.00086 0.00096 0.00025
Tl3 -0.00312 -0.00180 -0.01069
Tl4 -0.00200 0.00106 0.00140
Tl5 0.00019 -0.00186 -0.00041
Tl6 0.00374 -0.00891 0.03547
Tl7 0.00140 0.00061 -0.00288

Tl1 moved by 0.00200 0.00468 0.01411; energy -275434.986941
O1 0.00053 -0.00034 0.00059
O2 -0.00052 -0.00049 -0.00123
O3 -0.00042 -0.00176 0.00379
O4 -0.00112 -0.00344 0.00030
O5 -0.00076 -0.00051 -0.00045
O6 0.00063 -0.00012 -0.00108
O7 0.00007 -0.00063 0.00021
O8 0.00203 0.00116 -0.00184
O9 -0.00017 -0.00181 0.02876
O10 -0.00063 0.00152 -0.00033
O11 -0.00124 0.00291 0.00137
O12 -0.00081 -0.00014 0.00050
O13 -0.00071 0.00170 0.01226
O14 0.00017 0.00013 -0.00017
O15 0.00265 0.01994 0.01282
O16 0.00068 -0.00467 -0.00062
O17 -0.00100 0.00019 -0.00006
O18 -0.00020 -0.00053 -0.00016
Na1 -0.00089 -0.00037 -0.00220
Na2 0.00078 0.00019 0.00105
Na3 -0.01227 0.00381 0.00961
Na4 -0.00010 -0.00024 0.00061
Na5 -0.00013 0.00007 -0.00158
Na6 -0.00042 0.00038 0.00054
Na7 -0.00003 0.00046 0.00056
K1 0.00015 0.00045 0.00011
K2 -0.00211 0.00204 -0.00255
K3 -0.00053 0.00023 0.00288
K4 0.00759 0.01106 0.00588
K5 0.00215 0.00052 0.00167
K6 -0.00036 0.00084 -0.00041
K7 -0.00001 -0.00053 -0.00126
Ag1 0.00181 -0.00093 0.00019
Ag2 0.00098 0.00401 -0.00609
Ag3 0.00077 0.00026 0.00023
Ag4 0.00022 0.00082 0.00154
Ag5 0.00109 0.00022 0.00024
Ag6 -0.00221 0.00005 0.00380
Ag7 -0.00097 0.00004 0.00097
Hg1 0.00035 -0.00004 -0.00040
Hg2 0.00011 -0.00084 0.00075
Hg3 0.00144 -0.00203 -0.00078
Hg4 0.00147 -0.00069 0.00032
Hg5 0.00018 -0.00169 -0.00050
Hg6 -0.00069 0.00031 -0.00003
Hg7 -0.00053 0.00052 -0.00083
Hg8 -0.00088 0.00137 -0.00001
Tl1 -0.00267 -0.03425 -0.08599
Tl2 -0.00058 0.00087 0.00105
Tl3 0.00937 0.02523 0.01118
Tl4 0.00003 0.00191 0.00130
Tl5 -0.00043 -0.00056 0.00003
Tl6 -0.00136 -0.02684 0.00179
Tl7 -0.00053 0.00025 0.00171

Tl1 moved by -0.00200 -0.00468 -0.01411; energy -275434.986961
O1 0.00054 0.00081 0.00011
O2 0.00041 0.00038 0.00122
O3 0.00016 0.00297 -0.00106
O4 0.00165 0.00190 0.00209
O5 -0.00088 -0.00149 -0.00275
O6 -0.00004 0.00145 0.00133
O7 0.00106 -0.00079 -0.00059
O8 -0.00047 0.00015 0.00079
O9 0.00105 0.00041 -0.02576
O10 -0.00064 0.00088 -0.00115
O11 0.00086 -0.00186 -0.00006
O12 -0.00178 -0.00157 0.00133
O13 0.00450 -0.00297 -0.01154
O14 -0.00005 -0.00025 0.00173
O15 -0.00206 -0.02057 -0.01263
O16 -0.00145 0.00232 0.00139
O17 -0.00126 0.00062 -0.00021
O18 -0.00060 -0.00059 0.00158
Na1 0.00219 -0.00038 0.00189
Na2 0.00070 -0.00016 0.00047
Na3 0.01146 -0.00318 -0.00953
Na4 -0.00007 -0.00030 0.00035
Na5 -0.00039 0.00024 -0.00136
Na6 -0.00041 0.00079 0.00008
Na7 0.00001 -0.00027 -0.00086
K1 0.00028 -0.00031 0.00058
K2 0.00224 -0.00217 0.00272
K3 0.00016 0.00019 -0.00221
K4 -0.00911 -0.01106 -0.00650
K5 -0.00249 0.00050 -0.00160
K6 0.00011 -0.00142 0.00021
K7 0.00123 0.00082 -0.00001
Ag1 -0.00081 -0.00050 -0.00234
Ag2 0.00020 -0.00263 0.00320
Ag3 0.00003 0.00127 -0.00102
Ag4 0.00044 -0.00089 -0.00107
Ag5 0.00053 -0.00071 -0.00037
Ag6 0.00243 0.00067 -0.00336
Ag7 0.00081 -0.00059 0.00109
Hg1 -0.00007 -0.00007 -0.00020
Hg2 0.00022 0.00083 -0.00108
Hg3 0.00114 -0.00061 0.00056
Hg4 0.00093 -0.00075 -0.00041
Hg5 0.00034 -0.00035 0.00011
Hg6 -0.00025 0.00003 0.00032
Hg7 -0.00066 -0.00039 -0.00097
Hg8 -0.00084 0.00080 -0.00087
Tl1 -0.00118 0.03636 0.08206
Tl2 -0.00031 -0.00009 -0.00067
Tl3 -0.00975 -0.02107 -0.01190
Tl4 0.00010 0.00093 0.00089
Tl5 -0.00015 -0.00093 -0.00025
Tl6 -0.00078 0.02609 -0.00010
Tl7 0.00072 -0.00245 -0.00367

Tl2 moved by 0.01500 0.00000 0.00000; energy -275434.986788
O1 0.00059 0.00029 0.00069
O2 0.02671 -0.01052 0.01468
O3 -0.00033 0.00038 0.00152
O4 -0.00678 0.00069 -0.00090
O5 0.00242 -0.00075 -0.00358
O6 -0.00401 -0.00078 0.00118
O7 0.00223 -0.00415 -0.00229
O8 0.01816 -0.00948 -0.00792
O9 -0.00147 -0.00068 0.00034
O10 -0.00007 0.00031 0.00041
O11 -0.00018 0.00002 0.00019
O12 -0.00049 -0.00190 0.00061
O13 0.00076 -0.00073 0.00048
O14 -0.00119 -0.00125 0.00129
O15 -0.00015 -0.00032 -0.00011
O16 0.00099 -0.00349 0.00096
O17 -0.00001 0.00000 0.00175
O18 0.03751 0.03971 -0.03196
Na1 0.00043 -0.00063 -0.00041
Na2 -0.00564 -0.00196 -0.00050
Na3 0.00244 -0.00156 -0.00733
Na4 0.00060 0.00211 -0.00113
Na5 -0.00072 0.00081 -0.00160
Na6 0.00002 0.00147 -0.00025
Na7 0.00770 0.00550 -0.00180
K1 0.00028 0.00036 0.00017
K2 0.00043 0.00025 0.00008
K3 0.00904 -0.00476 0.00099
K4 0.00074 -0.00053 0.00066
K5 0.00907 0.00988 0.00827
K6 0.00006 -0.00032 -0.00049
K7 0.00018 -0.00023 -0.00053
Ag1 -0.00010 -0.00023 -0.00110
Ag2 0.00050 0.00104 -0.00128
Ag3 0.00089 -0.00087 0.00000
Ag4 0.00044 -0.00001 0.00012
Ag5 0.00159 -0.01292 -0.00417
Ag6 -0.00106 0.00069 -0.00078
Ag7 -0.00247 0.00933 -0.00660
Hg1 -0.00063 0.00012 -0.00032
Hg2 -0.00701 0.00184 0.00679
Hg3 0.00111 -0.00144 -0.00030
Hg4 0.00130 -0.00059 0.00022
Hg5 0.00021 -0.00045 -0.00023
Hg6 -0.00064 0.00174 -0.00066
Hg7 0.00097 -0.00192 0.00040
Hg8 -0.00485 0.01348 0.00719
Tl1 -0.00052 0.00117 -0.00057
Tl2 -0.11133 -0.02451 0.03500
Tl3 0.00212 0.00140 0.00060
Tl4 -0.00053 0.00149 0.00258
Tl5 0.00025 -0.00024 -0.00035
Tl6 -0.00052 -0.00041 0.00084
Tl7 0.02087 -0.00647 -0.01082

Tl2 moved by -0.01500 0.00000 0.00000; energy -275434.986800
O1 0.00049 0.00018 0.00001
O2 -0.02558 0.01064 -0.01319
O3 0.00007 0.00081 0.00127
O4 0.00735 -0.00225 0.00330
O5 -0.00402 -0.00125 0.00038
O6 0.00457 0.00210 -0.00093
O7 -0.00109 0.00274 0.00194
O8 -0.01669 0.01035 0.00680
O9 0.00191 -0.00034 -0.00055
O10 -0.00121 0.00209 -0.00194
O11 -0.00020 0.00102 0.00110
O12 -0.00213 0.00015 0.00128
O13 0.00283 -0.00062 0.00031
O14 0.00131 0.00112 0.00028
O15 0.00063 -0.00042 -0.00002
O16 -0.00174 0.00116 -0.00016
O17 -0.00226 0.00083 -0.00201
O18 -0.03969 -0.04293 0.03541
Na1 0.00092 -0.00014 0.00008
Na2 0.00711 0.00199 0.00191
Na3 -0.00303 0.00209 0.00716
Na4 -0.00077 -0.00266 0.00209
Na5 0.00019 -0.00050 -0.00134
Na6 -0.00086 -0.00029 0.00086
Na7 -0.00755 -0.00517 0.00149
K1 0.00014 -0.00023 0.00053
K2 -0.00033 -0.00030 0.00012
K3 -0.00926 0.00505 -0.00034
K4 -0.00207 0.00075 -0.00122
K5 -0.00958 -0.00909 -0.00839
K6 -0.00031 -0.00026 0.00029
K7 0.00103 0.00053 -0.00069
Ag1 0.00109 -0.00118 -0.00103
Ag2 0.00067 0.00042 -0.00164
Ag3 -0.00009 0.00239 -0.00078
Ag4 0.00022 -0.00007 0.00032
Ag5 0.00021 0.01253 0.00401
Ag6 0.00109 0.00001 0.00139
Ag7 0.00208 -0.01010 0.00891
Hg1 0.00090 -0.00023 -0.00028
Hg2 0.00740 -0.00169 -0.00726
Hg3 0.00149 -0.00121 0.00008
Hg4 0.00110 -0.00085 -0.00030
Hg5 0.00032 -0.00161 -0.00015
Hg6 -0.00031 -0.00139 0.00094
Hg7 -0.00217 0.00207 -0.00220
Hg8 0.00312 -0.01125 -0.00803
Tl1 -0.00254 0.00060 0.00020
Tl2 0.11075 0.02780 -0.03818
Tl3 -0.00271 0.00223 -0.00168
Tl4 0.00054 0.00138 -0.00043
Tl5 -0.00082 -0.00126 0.00013
Tl6 -0.00160 -0.00004 0.00100
Tl7 -0.02094 0.00428 0.00917

Tl2 moved by 0.00189 0.01488 0.00000; energy -275434.985873
O1 0.00056 0.00006 0.00105
O2 0.00034 0.00557 -0.00312
O3 0.00030 -0.00115 0.00198
O4 -0.00198 0.00274 -0.00186
O5 0.00053 0.00002 -0.00204
O6 -0.00222 0.00056 0.00195
O7 0.00082 -0.00284 -0.00073
O8 -0.00982 0.04244 0.01469
O9 0.00031 0.00063 -0.00177
O10 0.00071 -0.00147 0.00296
O11 -0.00037 -0.00142 -0.00008
O12 -0.00353 -0.00620 0.00430
O13 0.00132 0.00037 -0.00129
O14 -0.00042 -0.00092 0.00054
O15 0.00002 0.00032 -0.00072
O16 -0.00591 -0.00043 0.00280
O17 -0.00043 -0.00003 0.00215
O18 0.04101 0.06098 -0.04288
Na1 0.00063 -0.00064 -0.00021
Na2 -0.00106 -0.00450 -0.00510
Na3 -0.00276 -0.00452 0.00327
Na4 0.00142 0.00152 -0.00141
Na5 -0.00019 0.00074 -0.00274
Na6 -0.00074 0.00199 -0.00010
Na7 0.00686 0.00248 -0.00016
K1 0.00069 0.00102 -0.00030
K2 0.00033 -0.00014 -0.00072
K3 -0.00432 -0.00154 -0.00101
K4 -0.00008 -0.00038 0.00023
K5 0.01119 0.00466 0.00734
K6 -0.00007 -0.00003 -0.00057
K7 0.00091 0.00184 0.00249
Ag1 -0.00048 -0.00070 -0.00293
Ag2 0.00027 0.00112 -0.00208
Ag3 -0.00014 -0.00057 0.00010
Ag4 0.00024 0.00055 0.00016
Ag5 -0.01587 0.04829 0.01346
Ag6 -0.00072 0.00056 -0.00003
Ag7 0.00953 0.03785 -0.04048
Hg1 -0.00052 0.00029 -0.00085
Hg2 -0.00002 0.03535 -0.01450
Hg3 0.00251 0.00143 0.00053
Hg4 0.00121 -0.00026 0.00016
Hg5 -0.00049 0.00213 -0.00012
Hg6 0.00081 0.00339 0.00075
Hg7 -0.00317 0.00082 -0.00123
Hg8 0.00124 0.00847 0.00668
Tl1 -0.00142 0.00035 0.00047
Tl2 -0.03923 -0.23064 0.06135
Tl3 0.00189 -0.00139 0.00111
Tl4 0.00069 0.00113 0.00180
Tl5 -0.00035 -0.00018 -0.00063
Tl6 -0.00102 -0.00011 0.00152
Tl7 0.01092 -0.00960 -0.00415

Tl2 moved by -0.00189 -0.01488 0.00000; energy -275434.985851
O1 0.00051 0.00041 -0.00034
O2 -0.00045 -0.00558 0.00306
O3 -0.00055 0.00234 0.00081
O4 0.00251 -0.00427 0.00424
O5 -0.00216 -0.00201 -0.00111
O6 0.00277 0.00073 -0.00169
O7 0.00032 0.00146 0.00039
O8 0.01270 -0.04481 -0.01753
O9 0.00013 -0.00166 0.00154
O10 -0.00196 0.00387 -0.00447
O11 0.00000 0.00246 0.00137
O12 0.00094 0.00450 -0.00241
O13 0.00226 -0.00172 0.00210
O14 0.00054 0.00081 0.00104
O15 0.00047 -0.00107 0.00060
O16 0.00502 -0.00184 -0.00200
O17 -0.00183 0.00084 -0.00240
O18 -0.04480 -0.06390 0.04709
Na1 0.00071 -0.00013 -0.00012
Na2 0.00254 0.00462 0.00650
Na3 0.00219 0.00515 -0.00330
Na4 -0.00161 -0.00206 0.00238
Na5 -0.00033 -0.00043 -0.00020
Na6 -0.00009 -0.00083 0.00072
Na7 -0.00679 -0.00231 -0.00012
K1 -0.00026 -0.00088 0.00100
K2 -0.00022 0.00007 0.00092
K3 0.00395 0.00200 0.00165
K4 -0.00126 0.00061 -0.00081
K5 -0.01179 -0.00369 -0.00741
K6 -0.00018 -0.00055 0.00036
K7 0.00030 -0.00156 -0.00376
Ag1 0.00146 -0.00072 0.00080
Ag2 0.00090 0.00035 -0.00084
Ag3 0.00092 0.00208 -0.00089
Ag4 0.00042 -0.00062 0.00028
Ag5 0.01652 -0.04640 -0.01282
Ag6 0.00075 0.00013 0.00064
Ag7 -0.00929 -0.03700 0.04059
Hg1 0.00079 -0.00040 0.00025
Hg2 0.00044 -0.03620 0.01432
Hg3 0.00007 -0.00405 -0.00074
Hg4 0.00118 -0.00116 -0.00025
Hg5 0.00101 -0.00417 -0.00028
Hg6 -0.00172 -0.00298 -0.00049
Hg7 0.00195 -0.00068 -0.00058
Hg8 -0.00291 -0.00635 -0.00752
Tl1 -0.00164 0.00142 -0.00084
Tl2 0.04065 0.23368 -0.06084
Tl3 -0.00245 0.00501 -0.00212
Tl4 -0.00069 0.00174 0.00032
Tl5 -0.00023 -0.00130 0.00040
Tl6 -0.00109 -0.00034 0.00032
Tl7 -0.01065 0.00741 0.00218

Tl2 moved by 0.00200 0.00468 0.01411; energy -275434.986734
O1 0.00015 0.00068 0.00012
O2 0.02315 -0.00969 0.02569
O3 -0.00034 0.00065 0.00144
O4 -0.00112 -0.00032 0.00405
O5 0.00113 -0.00275 -0.00554
O6 0.00078 0.00241 -0.00021
O7 0.00216 -0.00467 -0.00321
O8 -0.00711 0.02199 0.02082
O9 0.00076 -0.00025 -0.00153
O10 -0.00112 0.00052 -0.00128
O11 -0.00023 -0.00056 0.00004
O12 -0.00366 -0.00254 0.00529
O13 0.00120 -0.00053 -0.00209
O14 0.00000 -0.00246 0.00273
O15 -0.00007 -0.00025 -0.00139
O16 -0.00128 -0.00051 0.00072
O17 -0.00103 0.00166 -0.00116
O18 -0.01717 -0.01790 0.03033
Na1 0.00035 -0.00050 0.00063
Na2 -0.00152 -0.00647 0.02017
Na3 -0.00694 0.00094 0.00818
Na4 0.00017 -0.00178 0.00074
Na5 -0.00048 0.00057 -0.00200
Na6 -0.00058 0.00196 -0.00053
Na7 0.00216 0.00187 -0.00379
K1 -0.00022 0.00004 0.00072
K2 0.00033 0.00007 0.00091
K3 -0.00044 -0.00249 -0.00313
K4 0.00060 -0.00037 0.00170
K5 0.01077 0.00681 0.00329
K6 -0.00007 -0.00042 0.00025
K7 0.00090 0.00159 0.00221
Ag1 0.00009 0.00025 -0.00133
Ag2 0.00056 0.00090 -0.00127
Ag3 -0.00010 0.00165 -0.00026
Ag4 0.00079 0.00041 -0.00045
Ag5 -0.00615 0.02184 0.00019
Ag6 -0.00094 0.00125 0.00038
Ag7 -0.00278 -0.01792 0.01766
Hg1 0.00054 -0.00051 0.00001
Hg2 0.00614 0.00657 -0.01380
Hg3 0.00135 -0.00020 -0.00022
Hg4 0.00085 -0.00009 -0.00003
Hg5 0.00024 -0.00067 0.00014
Hg6 -0.00029 0.00235 -0.00028
Hg7 0.00006 -0.00099 -0.00099
Hg8 -0.00173 0.01684 0.01171
Tl1 -0.00147 0.00069 0.00087
Tl2 0.00989 -0.02105 -0.12147
Tl3 -0.00109 0.00111 -0.00100
Tl4 0.00078 0.00204 0.00392
Tl5 -0.00025 -0.00191 -0.00017
Tl6 -0.00084 -0.00021 0.00200
Tl7 -0.00687 0.00035 0.00019

Tl2 moved by -0.00200 -0.00468 -0.01411; energy -275434.986732
O1 0.00092 -0.00020 0.00059
O2 -0.02127 0.00976 -0.02401
O3 0.00008 0.00054 0.00136
O4 0.00161 -0.00120 -0.00168
O5 -0.00273 0.00073 0.00232
O6 -0.00024 -0.00111 0.00048
O7 -0.00102 0.00324 0.00286
O8 0.00927 -0.02238 -0.02236
O9 -0.00033 -0.00078 0.00131
O10 -0.00017 0.00190 -0.00028
O11 -0.00015 0.00160 0.00124
O12 0.00106 0.00079 -0.00342
O13 0.00237 -0.00083 0.00290
O14 0.00011 0.00235 -0.00117
O15 0.00056 -0.00049 0.00126
O16 0.00044 -0.00180 0.00010
O17 -0.00123 -0.00083 0.00090
O18 0.01610 0.01645 -0.02912
Na1 0.00099 -0.00027 -0.00096
Na2 0.00294 0.00629 -0.01822
Na3 0.00657 -0.00043 -0.00842
Na4 -0.00034 0.00125 0.00019
Na5 -0.00004 -0.00025 -0.00094
Na6 -0.00025 -0.00077 0.00114
Na7 -0.00217 -0.00168 0.00347
K1 0.00064 0.00009 -0.00002
K2 -0.00023 -0.00013 -0.00070
K3 0.00006 0.00291 0.00376
K4 -0.00191 0.00060 -0.00226
K5 -0.01134 -0.00591 -0.00324
K6 -0.00017 -0.00017 -0.00046
K7 0.00031 -0.00132 -0.00346
Ag1 0.00090 -0.00166 -0.00080
Ag2 0.00061 0.00057 -0.00165
Ag3 0.00089 -0.00015 -0.00051
Ag4 -0.00014 -0.00048 0.00091
Ag5 0.00758 -0.02176 -0.00042
Ag6 0.00095 -0.00055 0.00023
Ag7 0.00273 0.01792 -0.01570
Hg1 -0.00027 0.00040 -0.00060
Hg2 -0.00585 -0.00642 0.01346
Hg3 0.00122 -0.00244 -0.00001
Hg4 0.00155 -0.00134 -0.00005
Hg5 0.00029 -0.00139 -0.00053
Hg6 -0.00065 -0.00202 0.00057
Hg7 -0.00122 0.00109 -0.00078
Hg8 0.00012 -0.01445 -0.01239
Tl1 -0.00157 0.00109 -0.00124
Tl2 -0.01296 0.02269 0.12059
Tl3 0.00052 0.00252 -0.00001
Tl4 -0.00077 0.00083 -0.00179
Tl5 -0.00032 0.00042 -0.00007
Tl6 -0.00127 -0.00024 -0.00017
Tl7 0.00716 -0.00259 -0.00219

Tl3 moved by 0.01500 0.00000 0.00000; energy -275434.986170
O1 0.00038 0.00082 -0.00128
O2 -0.00050 0.00003 0.00069
O3 -0.00005 0.00019 0.00357
O4 0.00735 -0.00311 -0.00012
O5 -0.00151 -0.00090 -0.00149
O6 0.00096 0.00191 -0.00055
O7 -0.00041 -0.00119 -0.00073
O8 -0.00096 0.00017 0.00071
O9 0.01466 0.01315 -0.00227
O10 -0.00701 -0.00121 -0.00255
O11 0.00068 0.00031 0.00064
O12 -0.00191 -0.00103 0.00194
O13 0.00120 -0.00245 -0.00203
O14 0.00118 0.00032 0.00266
O15 0.00001 -0.00009 -0.00235
O16 0.07945 -0.01647 -0.00914
O17 -0.00144 0.00051 -0.00008
O18 -0.00260 -0.00120 0.00172
Na1 0.00051 -0.00053 0.00005
Na2 0.00097 -0.00010 0.00070
Na3 0.01477 0.01126 0.00082
Na4 0.00018 -0.00031 0.00045
Na5 0.00054 0.00049 -0.00224
Na6 -0.00048 0.00061 0.00022
Na7 0.00123 -0.00390 -0.01223
K1 0.00008 -0.00637 0.00290
K2 0.00269 -0.00076 0.00519
K3 -0.00117 0.00227 -0.00327
K4 -0.00081 0.00009 0.00004
K5 0.00693 -0.01321 0.00595
K6 -0.00051 0.00055 0.00006
K7 0.00132 0.00022 -0.00054
Ag1 0.05292 0.01519 -0.02215
Ag2 0.00048 -0.00004 -0.00835
Ag3 -0.00042 0.00129 -0.00034
Ag4 0.00008 -0.00019 -0.00023
Ag5 0.00129 -0.00050 -0.00017
Ag6 0.00046 0.00038 0.00025
Ag7 0.01162 -0.00473 0.00054
Hg1 0.00094 -0.00032 -0.00023
Hg2 0.00037 0.00003 -0.00070
Hg3 0.00142 -0.00155 -0.00086
Hg4 0.00119 -0.00065 -0.00012
Hg5 0.00010 -0.00074 0.00009
Hg6 -0.00012 0.00015 -0.00031
Hg7 0.00369 0.01208 0.00456
Hg8 -0.00061 0.00098 -0.00080
Tl1 -0.00284 0.00392 0.00919
Tl2 0.00196 0.00226 -0.00162
Tl3 -0.19311 -0.00843 0.03031
Tl4 0.00350 0.00004 -0.00068
Tl5 -0.00104 -0.00077 -0.00001
Tl6 -0.00045 0.00369 0.00171
Tl7 0.00283 -0.00217 0.00247

Tl3 moved by -0.01500 0.00000 0.00000; energy -275434.986155
O1 0.00068 -0.00035 0.00200
O2 0.00038 -0.00013 -0.00072
O3 -0.00019 0.00101 -0.00078
O4 -0.00684 0.00167 0.00216
O5 -0.00009 -0.00109 -0.00167
O6 -0.00038 -0.00062 0.00081
O7 0.00156 -0.00022 0.00040
O8 0.00253 0.00116 -0.00179
O9 -0.01416 -0.01452 0.00202
O10 0.00574 0.00355 0.00104
O11 -0.00104 0.00072 0.00064
O12 -0.00066 -0.00067 -0.00010
O13 0.00240 0.00112 0.00287
O14 -0.00108 -0.00044 -0.00109
O15 0.00047 -0.00067 0.00219
O16 -0.08752 0.01683 0.01057
O17 -0.00082 0.00030 -0.00017
O18 0.00184 0.00010 -0.00031
Na1 0.00083 -0.00024 -0.00038
Na2 0.00051 0.00014 0.00082
Na3 -0.01567 -0.01099 -0.00092
Na4 -0.00035 -0.00023 0.00050
Na5 -0.00107 -0.00017 -0.00072
Na6 -0.00035 0.00056 0.00039
Na7 -0.00121 0.00414 0.01208
K1 0.00035 0.00660 -0.00222
K2 -0.00264 0.00072 -0.00509
K3 0.00085 -0.00187 0.00392
K4 -0.00051 0.00015 -0.00061
K5 -0.00730 0.01400 -0.00581
K6 0.00026 -0.00114 -0.00027
K7 -0.00011 0.00006 -0.00070
Ag1 -0.04926 -0.01565 0.01862
Ag2 0.00064 0.00151 0.00541
Ag3 0.00122 0.00022 -0.00045
Ag4 0.00058 0.00010 0.00067
Ag5 0.00033 0.00002 0.00005
Ag6 -0.00044 0.00030 0.00035
Ag7 -0.01181 0.00420 0.00155
Hg1 -0.00067 0.00022 -0.00036
Hg2 -0.00005 -0.00005 0.00037
Hg3 0.00117 -0.00110 0.00062
Hg4 0.00121 -0.00078 0.00003
Hg5 0.00041 -0.00127 -0.00047
Hg6 -0.00082 0.00018 0.00058
Hg7 -0.00489 -0.01177 -0.00625
Hg8 -0.00113 0.00119 -0.00010
Tl1 -0.00010 -0.00214 -0.00950
Tl2 -0.00286 -0.00150 0.00202
Tl3 0.19742 0.00880 -0.03038
Tl4 -0.00347 0.00278 0.00277
Tl5 0.00047 -0.00072 -0.00022
Tl6 -0.00168 -0.00406 0.00014
Tl7 -0.00270 0.00004 -0.00446

Tl3 moved by 0.00189 0.01488 0.00000; energy -275434.986753
O1 0.00055 -0.00035 0.00151
O2 -0.00039 0.00068 -0.00009
O3 0.00074 0.00145 0.00134
O4 -0.00051 0.00880 -0.01138
O5 -0.00001 0.00043 -0.00041
O6 0.00072 0.00110 0.00003
O7 0.00040 -0.00066 0.00058
O8 -0.00046 0.00094 0.00076
O9 0.01423 0.03732 -0.00859
O10 0.00035 -0.00077 -0.00046
O11 0.00236 -0.00328 0.00006
O12 -0.00116 -0.00126 0.00112
O13 -0.00452 0.00068 -0.00139
O14 -0.00015 -0.00172 0.00091
O15 -0.00091 -0.00177 -0.00597
O16 -0.00290 0.00772 0.00184
O17 -0.00062 0.00017 -0.00006
O18 0.00051 0.00085 0.00076
Na1 -0.00040 0.00020 0.00087
Na2 0.00061 0.00002 0.00077
Na3 0.01203 0.00055 0.00061
Na4 -0.00019 -0.00026 0.00036
Na5 -0.00027 0.00031 -0.00200
Na6 -0.00030 0.00059 0.00022
Na7 -0.00347 -0.00102 0.00630
K1 -0.00532 0.01234 -0.00327
K2 -0.00046 -0.00103 -0.00137
K3 0.00193 0.00167 -0.00540
K4 -0.00017 0.00030 0.00019
K5 -0.01313 0.00966 -0.00700
K6 -0.00020 0.00090 0.00007
K7 0.00143 0.00062 -0.00028
Ag1 0.02193 0.00147 -0.01173
Ag2 -0.00058 -0.00051 -0.00614
Ag3 0.00051 0.00073 0.00009
Ag4 0.00042 0.00000 -0.00161
Ag5 0.00088 0.00011 -0.00003
Ag6 -0.00063 0.00036 0.00034
Ag7 -0.00356 0.00245 0.00159
Hg1 -0.00006 0.00007 -0.00047
Hg2 0.00022 0.00061 -0.00098
Hg3 0.00121 -0.00111 -0.00029
Hg4 0.00097 -0.00062 -0.00056
Hg5 -0.00003 0.00190 0.00073
Hg6 -0.00040 0.00029 0.00031
Hg7 0.00697 0.01300 0.00731
Hg8 -0.00083 0.00097 -0.00046
Tl1 0.00637 0.00383 0.02318
Tl2 -0.00055 -0.00251 0.00032
Tl3 -0.03309 -0.11423 0.01637
Tl4 0.00087 0.00118 0.00036
Tl5 -0.00028 -0.00073 -0.00056
Tl6 -0.00101 0.01760 0.00264
Tl7 0.00029 -0.00006 -0.00106

Tl3 moved by -0.00189 -0.01488 0.00000; energy -275434.986674
O1 0.00052 0.00083 -0.00080
O2 0.00027 -0.00078 0.00009
O3 -0.00101 -0.00027 0.00148
O4 0.00115 -0.01023 0.01359
O5 -0.00161 -0.00240 -0.00272
O6 -0.00014 0.00019 0.00024
O7 0.00074 -0.00077 -0.00090
O8 0.00203 0.00036 -0.00184
O9 -0.01534 -0.04341 0.00828
O10 -0.00159 0.00321 -0.00106
O11 -0.00276 0.00438 0.00122
O12 -0.00142 -0.00044 0.00072
O13 0.00814 -0.00204 0.00222
O14 0.00026 0.00161 0.00066
O15 0.00140 0.00104 0.00585
O16 0.00233 -0.01019 -0.00112
O17 -0.00165 0.00065 -0.00020
O18 -0.00129 -0.00198 0.00067
Na1 0.00175 -0.00099 -0.00122
Na2 0.00087 0.00002 0.00074
Na3 -0.01275 0.00007 -0.00070
Na4 0.00002 -0.00028 0.00059
Na5 -0.00025 0.00000 -0.00094
Na6 -0.00053 0.00058 0.00039
Na7 0.00347 0.00113 -0.00665
K1 0.00555 -0.01197 0.00390
K2 0.00057 0.00098 0.00160
K3 -0.00231 -0.00124 0.00613
K4 -0.00116 -0.00008 -0.00078
K5 0.01304 -0.00881 0.00725
K6 -0.00004 -0.00149 -0.00028
K7 -0.00023 -0.00034 -0.00096
Ag1 -0.02073 -0.00305 0.00945
Ag2 0.00176 0.00196 0.00325
Ag3 0.00028 0.00077 -0.00087
Ag4 0.00024 -0.00009 0.00206
Ag5 0.00073 -0.00059 -0.00012
Ag6 0.00065 0.00031 0.00025
Ag7 0.00348 -0.00303 0.00047
Hg1 0.00033 -0.00019 -0.00012
Hg2 0.00010 -0.00062 0.00066
Hg3 0.00138 -0.00154 0.00005
Hg4 0.00143 -0.00082 0.00048
Hg5 0.00055 -0.00399 -0.00112
Hg6 -0.00054 0.00006 -0.00003
Hg7 -0.00787 -0.01251 -0.00883
Hg8 -0.00091 0.00118 -0.00047
Tl1 -0.00954 -0.00211 -0.02398
Tl2 -0.00034 0.00331 0.00006
Tl3 0.03339 0.12297 -0.01693
Tl4 -0.00088 0.00170 0.00176
Tl5 -0.00030 -0.00076 0.00033
Tl6 -0.00114 -0.01825 -0.00080
Tl7 -0.00015 -0.00206 -0.00098

Tl3 moved by 0.00200 0.00468 0.01411; energy -275434.986715
O1 0.00046 0.00039 -0.00020
O2 0.00151 -0.00140 -0.00187
O3 -0.00067 0.00312 0.00196
O4 -0.00337 -0.01356 0.06297
O5 -0.00148 -0.00171 -0.00312
O6 0.00135 0.00444 -0.00280
O7 0.00078 -0.00100 -0.00074
O8 0.00052 0.00113 0.00043
O9 0.00602 0.01066 0.00263
O10 -0.00008 0.00226 -0.00056
O11 0.00104 -0.00039 0.00065
O12 -0.00082 -0.00035 0.00074
O13 -0.00130 -0.00102 -0.00018
O14 -0.00024 -0.00341 0.00141
O15 -0.00023 -0.00198 -0.00177
O16 -0.00518 0.00382 0.01096
O17 -0.00127 0.00074 -0.00051
O18 -0.00468 0.00100 0.00073
Na1 0.00025 0.00007 0.00076
Na2 0.00126 -0.00011 0.00121
Na3 0.00513 0.00150 -0.00347
Na4 0.00003 -0.00122 0.00073
Na5 -0.00058 -0.00014 -0.00132
Na6 -0.00066 0.00058 0.00038
Na7 -0.01132 0.00707 0.01165
K1 -0.00030 0.00024 -0.00184
K2 0.00306 -0.00138 0.00243
K3 -0.00337 -0.00435 0.00135
K4 -0.00079 0.00042 0.00084
K5 0.00239 -0.00581 -0.00361
K6 -0.00016 -0.00021 0.00048
K7 0.00122 0.00030 -0.00083
Ag1 -0.01068 -0.00632 0.00084
Ag2 -0.00049 -0.00255 0.00361
Ag3 0.00098 0.00234 0.00017
Ag4 0.00095 0.00022 -0.00140
Ag5 0.00023 0.00096 -0.00052
Ag6 0.00084 0.00213 0.00130
Ag7 0.00033 0.00039 0.00128
Hg1 0.00034 -0.00008 -0.00032
Hg2 0.00041 -0.00102 0.00010
Hg3 0.00179 -0.00135 0.00070
Hg4 0.00110 -0.00129 -0.00024
Hg5 0.00035 -0.00100 0.00031
Hg6 -0.00087 0.00013 0.00056
Hg7 0.00773 0.01262 0.00107
Hg8 -0.00126 0.00261 0.00049
Tl1 0.00596 0.01099 0.01575
Tl2 0.00083 0.00106 -0.00106
Tl3 -0.00083 -0.02313 -0.12231
Tl4 -0.00046 0.00302 0.00191
Tl5 -0.00029 -0.00234 0.00056
Tl6 -0.00166 0.00716 0.00176
Tl7 0.00616 -0.00426 0.01594

Tl3 moved by -0.00200 -0.00468 -0.01411; energy -275434.986737
O1 0.00062 0.00010 0.00088
O2 -0.00159 0.00129 0.00185
O3 0.00039 -0.00194 0.00082
O4 0.00449 0.01071 -0.05490
O5 -0.00013 -0.00028 -0.00004
O6 -0.00077 -0.00312 0.00304
O7 0.00036 -0.00043 0.00041
O8 0.00103 0.00017 -0.00148
O9 -0.00566 -0.01228 -0.00260
O10 -0.00118 0.00019 -0.00096
O11 -0.00142 0.00144 0.00063
O12 -0.00176 -0.00136 0.00111
O13 0.00489 -0.00033 0.00097
O14 0.00037 0.00325 0.00017
O15 0.00072 0.00127 0.00159
O16 0.00465 -0.00621 -0.01023
O17 -0.00101 0.00008 0.00025
O18 0.00384 -0.00211 0.00071
Na1 0.00110 -0.00085 -0.00109
Na2 0.00022 0.00015 0.00030
Na3 -0.00564 -0.00086 0.00343
Na4 -0.00020 0.00067 0.00023
Na5 0.00006 0.00046 -0.00161
Na6 -0.00017 0.00060 0.00023
Na7 0.01100 -0.00676 -0.01173
K1 0.00076 -0.00022 0.00255
K2 -0.00300 0.00136 -0.00221
K3 0.00298 0.00473 -0.00071
K4 -0.00054 -0.00020 -0.00141
K5 -0.00280 0.00682 0.00359
K6 -0.00009 -0.00039 -0.00068
K7 -0.00001 -0.00002 -0.00041
Ag1 0.01153 0.00494 -0.00284
Ag2 0.00179 0.00414 -0.00702
Ag3 -0.00018 -0.00081 -0.00094
Ag4 -0.00028 -0.00030 0.00183
Ag5 0.00139 -0.00143 0.00037
Ag6 -0.00081 -0.00144 -0.00070
Ag7 -0.00039 -0.00099 0.00076
Hg1 -0.00006 -0.00003 -0.00027
Hg2 -0.00008 0.00100 -0.00043
Hg3 0.00080 -0.00130 -0.00094
Hg4 0.00129 -0.00015 0.00015
Hg5 0.00018 -0.00108 -0.00069
Hg6 -0.00008 0.00022 -0.00029
Hg7 -0.00872 -0.01223 -0.00287
Hg8 -0.00048 -0.00045 -0.00139
Tl1 -0.00922 -0.00960 -0.01641
Tl2 -0.00170 -0.00025 0.00141
Tl3 -0.00034 0.02863 0.11576
Tl4 0.00047 -0.00016 0.00022
Tl5 -0.00028 0.00084 -0.00078
Tl6 -0.00045 -0.00757 0.00009
Tl7 -0.00595 0.00209 -0.01772

Tl4 moved by 0.01500 0.00000 0.00000; energy -275434.986804
O1 0.00136 -0.00005 0.00067
O2 0.00158 -0.00005 -0.00067
O3 -0.00023 -0.00015 0.00054
O4 -0.00010 -0.00088 0.00046
O5 0.01067 0.01725 0.00739
O6 -0.00028 0.00076 0.00063
O7 0.01758 0.00841 -0.01144
O8 0.00154 0.00029 -0.00186
O9 -0.00380 -0.00101 -0.00219
O10 0.00099 0.00265 -0.00113
O11 -0.00132 0.00051 0.00175
O12 -0.00109 -0.00131 0.00143
O13 0.04311 -0.02283 0.00263
O14 -0.00012 0.00026 0.00081
O15 -0.00366 0.00248 -0.00062
O16 -0.00048 -0.00277 -0.00139
O17 -0.00131 -0.00110 -0.00022
O18 -0.00073 -0.00079 0.00031
Na1 0.00410 0.00379 -0.00083
Na2 0.00062 0.00083 0.00178
Na3 0.00136 0.00152 0.00550
Na4 0.00005 -0.00013 0.00062
Na5 -0.00161 -0.00009 -0.00044
Na6 0.00019 0.00110 -0.00079
Na7 0.00000 0.00012 -0.00004
K1 0.00023 0.00014 0.00056
K2 0.01096 0.01428 0.00106
K3 -0.00006 0.00026 0.00061
K4 0.00000 -0.00279 -0.00284
K5 0.00024 0.00089 -0.00137
K6 0.00042 -0.00074 -0.00016
K7 -0.00252 -0.00397 0.00280
Ag1 0.00570 -0.01815 -0.01260
Ag2 0.00293 0.00047 0.00025
Ag3 0.00025 0.00048 -0.00021
Ag4 0.00021 -0.00008 0.00031
Ag5 0.00100 -0.00024 0.00012
Ag6 0.00900 -0.00168 0.00487
Ag7 -0.00087 -0.00036 0.00097
Hg1 -0.00153 0.00064 -0.00048
Hg2 0.00011 -0.00021 0.00002
Hg3 0.00013 -0.00155 0.00039
Hg4 0.00119 -0.00059 -0.00020
Hg5 0.00090 -0.00150 -0.00073
Hg6 -0.00058 0.00016 -0.00011
Hg7 -0.00075 -0.00006 -0.00121
Hg8 -0.00721 -0.00618 -0.00706
Tl1 0.01902 0.00031 -0.00294
Tl2 -0.00098 0.00116 0.00084
Tl3 0.00318 0.00228 -0.00163
Tl4 -0.11049 0.01139 0.01410
Tl5 -0.00011 -0.00091 -0.00001
Tl6 0.00073 -0.00169 0.00261
Tl7 0.00043 -0.00056 -0.00082

Tl4 moved by -0.01500 0.00000 0.00000; energy -275434.986828
O1 -0.00027 0.00052 0.00004
O2 -0.00170 -0.00010 0.00065
O3 -0.00004 0.00135 0.00226
O4 0.00065 -0.00065 0.00194
O5 -0.01218 -0.01960 -0.01078
O6 0.00087 0.00056 -0.00037
O7 -0.01637 -0.00967 0.01071
O8 0.00002 0.00100 0.00078
O9 0.00423 -0.00003 0.00194
O10 -0.00225 -0.00025 -0.00037
O11 0.00093 0.00058 -0.00047
O12 -0.00150 -0.00039 0.00040
O13 -0.03519 0.01947 -0.00120
O14 0.00025 -0.00036 0.00074
O15 0.00415 -0.00321 0.00047
O16 -0.00033 0.00045 0.00214
O17 -0.00096 0.00192 -0.00003
O18 -0.00008 -0.00031 0.00112
Na1 -0.00277 -0.00463 0.00048
Na2 0.00086 -0.00080 -0.00027
Na3 -0.00185 -0.00092 -0.00548
Na4 -0.00022 -0.00042 0.00033
Na5 0.00109 0.00035 -0.00248
Na6 -0.00102 0.00007 0.00140
Na7 -0.00003 0.00007 -0.00025
K1 0.00020 -0.00002 0.00015
K2 -0.01059 -0.01395 -0.00086
K3 -0.00030 0.00016 0.00004
K4 -0.00132 0.00298 0.00222
K5 -0.00063 0.00013 0.00144
K6 -0.00066 0.00015 -0.00004
K7 0.00368 0.00424 -0.00403
Ag1 -0.00460 0.01695 0.01060
Ag2 -0.00184 0.00107 -0.00322
Ag3 0.00054 0.00104 -0.00058
Ag4 0.00045 -0.00001 0.00014
Ag5 0.00064 -0.00024 -0.00026
Ag6 -0.00899 0.00235 -0.00433
Ag7 0.00072 -0.00021 0.00108
Hg1 0.00178 -0.00074 -0.00012
Hg2 0.00021 0.00020 -0.00034
Hg3 0.00247 -0.00111 -0.00063
Hg4 0.00121 -0.00085 0.00012
Hg5 -0.00036 -0.00056 0.00034
Hg6 -0.00036 0.00018 0.00039
Hg7 -0.00044 0.00018 -0.00059
Hg8 0.00539 0.00842 0.00629
Tl1 -0.02195 0.00141 0.00259
Tl2 0.00009 -0.00037 -0.00045
Tl3 -0.00379 0.00140 0.00063
Tl4 0.10568 -0.00685 -0.01221
Tl5 -0.00047 -0.00058 -0.00022
Tl6 -0.00283 0.00122 -0.00076
Tl7 -0.00025 -0.00160 -0.00111

Tl4 moved by 0.00189 0.01488 0.00000; energy -275434.986556
O1 0.00114 -0.00074 0.00047
O2 0.00093 0.00134 -0.00178
O3 0.00037 0.00059 0.00189
O4 0.00013 -0.00090 0.00021
O5 0.01790 0.06614 0.03795
O6 0.00023 -0.00015 -0.00001
O7 0.01147 0.01886 -0.01263
O8 0.00047 0.00090 -0.00048
O9 0.00097 -0.00023 0.00046
O10 0.00071 0.00356 -0.00036
O11 -0.00153 0.00006 0.00227
O12 -0.00087 -0.00172 0.00191
O13 -0.01612 0.01727 0.00000
O14 -0.00038 0.00043 0.00088
O15 -0.00099 0.00044 0.00045
O16 -0.00083 -0.00127 -0.00062
O17 -0.00111 -0.00184 -0.00011
O18 -0.00030 -0.00076 -0.00022
Na1 0.00515 0.00398 -0.00135
Na2 0.00073 0.00195 0.00289
Na3 0.00134 -0.00087 0.00098
Na4 -0.00001 0.00008 0.00062
Na5 -0.00147 0.00628 -0.00322
Na6 0.00029 0.00112 -0.00083
Na7 0.00005 0.00004 0.00007
K1 0.00022 0.00054 0.00038
K2 0.01335 0.00919 0.00107
K3 -0.00010 0.00026 0.00038
K4 -0.00295 0.00166 0.00095
K5 -0.00039 0.00008 0.00017
K6 -0.00002 0.00033 -0.00016
K7 -0.00253 0.00623 -0.00842
Ag1 -0.01547 0.02459 0.01796
Ag2 -0.00179 0.00104 -0.00284
Ag3 0.00014 0.00027 -0.00017
Ag4 0.00035 -0.00008 0.00029
Ag5 0.00083 -0.00013 0.00018
Ag6 0.00801 -0.00372 0.00482
Ag7 0.00001 0.00006 0.00129
Hg1 -0.00093 0.00077 -0.00067
Hg2 0.00021 0.00015 -0.00038
Hg3 -0.00054 -0.00101 -0.00203
Hg4 0.00125 -0.00064 -0.00033
Hg5 0.00103 0.00080 -0.00036
Hg6 -0.00067 0.00001 0.00007
Hg7 -0.00050 -0.00014 -0.00080
Hg8 -0.00884 -0.01312 0.00569
Tl1 -0.00253 0.00163 0.00023
Tl2 -0.00046 0.00016 0.00100
Tl3 -0.00122 0.00177 0.00124
Tl4 -0.00380 -0.14459 -0.04913
Tl5 -0.00039 -0.00021 0.00003
Tl6 -0.00062 -0.00027 0.00046
Tl7 0.00002 -0.00017 -0.00036

Tl4 moved by -0.00189 -0.01488 0.00000; energy -275434.986504
O1 -0.00007 0.00121 0.00024
O2 -0.00103 -0.00144 0.00177
O3 -0.00061 0.00060 0.00090
O4 0.00042 -0.00062 0.00218
O5 -0.02129 -0.07126 -0.04458
O6 0.00035 0.00145 0.00026
O7 -0.01004 -0.01998 0.01143
O8 0.00109 0.00039 -0.00053
O9 -0.00053 -0.00080 -0.00066
O10 -0.00193 -0.00114 -0.00116
O11 0.00116 0.00096 -0.00101
O12 -0.00172 0.00001 -0.00006
O13 0.02012 -0.01843 0.00076
O14 0.00050 -0.00054 0.00069
O15 0.00152 -0.00123 -0.00057
O16 0.00006 -0.00102 0.00138
O17 -0.00116 0.00266 -0.00014
O18 -0.00050 -0.00034 0.00166
Na1 -0.00391 -0.00482 0.00102
Na2 0.00074 -0.00194 -0.00142
Na3 -0.00194 0.00143 -0.00111
Na4 -0.00016 -0.00062 0.00033
Na5 0.00092 -0.00582 0.00019
Na6 -0.00111 0.00006 0.00143
Na7 -0.00007 0.00014 -0.00037
K1 0.00020 -0.00041 0.00033
K2 -0.01289 -0.00912 -0.00086
K3 -0.00026 0.00016 0.00025
K4 0.00166 -0.00143 -0.00154
K5 0.00002 0.00094 -0.00015
K6 -0.00023 -0.00091 -0.00004
K7 0.00383 -0.00604 0.00736
Ag1 0.01563 -0.02505 -0.01907
Ag2 0.00292 0.00042 -0.00010
Ag3 0.00066 0.00124 -0.00062
Ag4 0.00030 0.00000 0.00016
Ag5 0.00081 -0.00036 -0.00031
Ag6 -0.00802 0.00443 -0.00422
Ag7 -0.00016 -0.00061 0.00078
Hg1 0.00121 -0.00087 0.00008
Hg2 0.00012 -0.00014 0.00003
Hg3 0.00312 -0.00165 0.00178
Hg4 0.00115 -0.00079 0.00025
Hg5 -0.00050 -0.00282 -0.00001
Hg6 -0.00027 0.00033 0.00022
Hg7 -0.00070 0.00028 -0.00099
Hg8 0.00708 0.01533 -0.00647
Tl1 -0.00065 0.00014 -0.00057
Tl2 -0.00043 0.00060 -0.00063
Tl3 0.00062 0.00183 -0.00227
Tl4 0.00547 0.14901 0.05449
Tl5 -0.00019 -0.00128 -0.00027
Tl6 -0.00149 -0.00016 0.00136
Tl7 0.00016 -0.00198 -0.00156

Tl4 moved by 0.00200 0.00468 0.01411; energy -275434.986332
O1 0.00096 -0.00028 0.00095
O2 -0.00058 -0.00221 -0.00457
O3 0.00040 -0.00138 0.00407
O4 0.00004 -0.00039 -0.00218
O5 0.01821 0.06508 0.05026
O6 0.00036 0.00007 0.00015
O7 -0.01070 -0.00909 0.03223
O8 0.00082 0.00076 -0.00291
O9 0.00029 0.00021 -0.00045
O10 -0.00135 -0.00095 -0.00175
O11 0.00035 0.00066 0.00070
O12 -0.00144 0.00019 -0.00071
O13 -0.00359 0.00243 0.00963
O14 0.00093 0.00134 -0.00160
O15 -0.00186 0.00170 0.00007
O16 -0.00003 -0.00203 -0.00099
O17 -0.00108 -0.00210 0.00063
O18 -0.00076 -0.00071 -0.00040
Na1 0.00302 0.00122 -0.00264
Na2 0.00118 0.00242 0.00264
Na3 0.00396 -0.00004 0.00457
Na4 0.00019 -0.00001 0.00052
Na5 0.00078 -0.00044 -0.00392
Na6 -0.00148 -0.00087 0.00146
Na7 -0.00060 0.00025 0.00141
K1 0.00044 0.00043 0.00046
K2 0.00532 0.00469 -0.00397
K3 -0.00043 0.00045 0.00090
K4 -0.00306 0.00166 -0.00093
K5 -0.00100 -0.00002 0.00235
K6 -0.00003 0.00017 -0.00040
K7 0.00131 -0.00536 0.00044
Ag1 -0.01429 0.02791 0.01986
Ag2 -0.00280 0.00368 -0.00371
Ag3 0.00055 0.00086 -0.00015
Ag4 0.00006 -0.00047 0.00071
Ag5 0.00112 -0.00048 0.00071
Ag6 0.01201 -0.00289 0.00699
Ag7 -0.00005 0.00005 0.00235
Hg1 -0.00104 0.00074 -0.00095
Hg2 -0.00038 -0.00054 0.00069
Hg3 0.00335 -0.00314 0.00031
Hg4 0.00117 -0.00041 0.00027
Hg5 -0.00043 0.00066 -0.00021
Hg6 -0.00027 0.00007 0.00021
Hg7 -0.00090 0.00118 -0.00019
Hg8 -0.01307 0.00758 0.03536
Tl1 0.00495 0.00015 -0.00049
Tl2 0.00091 0.00092 0.00299
Tl3 -0.00190 0.00138 0.00116
Tl4 0.00197 -0.09327 -0.15338
Tl5 -0.00071 -0.00040 -0.00057
Tl6 -0.00113 -0.00112 0.00149
Tl7 0.00028 -0.00032 0.00057

Tl4 moved by -0.00200 -0.00468 -0.01411; energy -275434.986260
O1 0.00012 0.00076 -0.00025
O2 0.00047 0.00208 0.00460
O3 -0.00067 0.00261 -0.00133
O4 0.00051 -0.00113 0.00456
O5 -0.02209 -0.07185 -0.05656
O6 0.00023 0.00125 0.00010
O7 0.01252 0.00871 -0.03389
O8 0.00073 0.00055 0.00183
O9 0.00016 -0.00125 0.00025
O10 0.00008 0.00333 0.00024
O11 -0.00073 0.00040 0.00058
O12 -0.00114 -0.00190 0.00254
O13 0.00687 -0.00363 -0.00879
O14 -0.00081 -0.00146 0.00317
O15 0.00236 -0.00248 -0.00019
O16 -0.00077 -0.00027 0.00176
O17 -0.00120 0.00293 -0.00088
O18 -0.00003 -0.00040 0.00183
Na1 -0.00168 -0.00198 0.00232
Na2 0.00030 -0.00242 -0.00115
Na3 -0.00438 0.00061 -0.00460
Na4 -0.00036 -0.00054 0.00044
Na5 -0.00130 0.00072 0.00100
Na6 0.00066 0.00206 -0.00085
Na7 0.00058 -0.00007 -0.00172
K1 -0.00001 -0.00030 0.00025
K2 -0.00522 -0.00478 0.00410
K3 0.00007 -0.00004 -0.00026
K4 0.00176 -0.00144 0.00037
K5 0.00059 0.00102 -0.00226
K6 -0.00022 -0.00076 0.00019
K7 -0.00009 0.00561 -0.00171
Ag1 0.01455 -0.02814 -0.02149
Ag2 0.00403 -0.00226 0.00080
Ag3 0.00024 0.00066 -0.00065
Ag4 0.00060 0.00039 -0.00026
Ag5 0.00051 0.00000 -0.00084
Ag6 -0.01218 0.00359 -0.00648
Ag7 -0.00009 -0.00061 -0.00028
Hg1 0.00132 -0.00085 0.00035
Hg2 0.00070 0.00052 -0.00102
Hg3 -0.00078 0.00050 -0.00054
Hg4 0.00123 -0.00102 -0.00035
Hg5 0.00095 -0.00269 -0.00017
Hg6 -0.00067 0.00027 0.00007
Hg7 -0.00030 -0.00105 -0.00160
Hg8 0.01169 -0.00547 -0.03713
Tl1 -0.00806 0.00164 0.00013
Tl2 -0.00181 -0.00014 -0.00260
Tl3 0.00127 0.00224 -0.00219
Tl4 0.00043 0.09873 0.16036
Tl5 0.00014 -0.00110 0.00035
Tl6 -0.00098 0.00069 0.00033
Tl7 -0.00010 -0.00184 -0.00249

Tl5 moved by 0.01500 0.00000 0.00000; energy -275434.986955
O1 0.00004 0.00175 0.00111
O2 -0.00018 0.00063 -0.00026
O3 0.02468 0.00576 0.01524
O4 0.00076 -0.00126 0.00186
O5 -0.00118 -0.00039 -0.00165
O6 0.02325 0.02656 -0.00033
O7 -0.00075 -0.00101 -0.00024
O8 0.00066 0.00109 -0.00041
O9 0.00035 0.00001 -0.00043
O10 -0.00209 0.00015 0.00036
O11 -0.00034 0.00074 0.00074
O12 -0.00342 -0.00109 0.00116
O13 0.00176 -0.00046 0.00034
O14 -0.00053 -0.00111 -0.00013
O15 0.00053 -0.00033 -0.00068
O16 -0.00004 -0.00190 0.00079
O17 -0.00675 0.00060 -0.00092
O18 -0.00155 -0.00070 0.00101
Na1 0.00119 -0.00080 -0.00020
Na2 0.00149 -0.00078 0.00134
Na3 -0.00029 0.00031 -0.00004
Na4 0.01367 0.00489 -0.00113
Na5 0.00232 0.00084 -0.00103
Na6 0.00912 0.00873 0.00302
Na7 -0.00005 0.00040 -0.00019
K1 -0.00022 0.00062 -0.00027
K2 0.00085 0.00205 -0.00170
K3 -0.00216 -0.00252 0.00285
K4 -0.00200 -0.00160 -0.00012
K5 0.00000 0.00033 -0.00031
K6 0.00255 0.00578 0.01008
K7 0.00063 -0.00044 -0.00099
Ag1 0.00091 -0.00025 -0.00088
Ag2 0.00015 -0.00383 0.00233
Ag3 -0.00012 0.00109 -0.00027
Ag4 0.00010 0.00029 0.00100
Ag5 0.00063 -0.00021 -0.00045
Ag6 0.00022 0.00035 0.00065
Ag7 0.00003 0.00003 0.00086
Hg1 0.01449 -0.00405 -0.00333
Hg2 0.00044 -0.00052 -0.00007
Hg3 0.00853 -0.01057 -0.00677
Hg4 0.00230 -0.00141 -0.00171
Hg5 0.00046 -0.00115 -0.00079
Hg6 0.00010 -0.00018 0.00000
Hg7 -0.00065 0.00016 -0.00070
Hg8 -0.00046 0.00090 -0.00049
Tl1 -0.00187 0.00045 -0.00014
Tl2 0.00009 0.00026 0.00020
Tl3 -0.00105 0.00192 -0.00045
Tl4 0.00018 0.00131 0.00063
Tl5 -0.08964 -0.03363 -0.01737
Tl6 -0.00062 -0.00068 0.00118
Tl7 0.00347 0.00289 -0.00230

Tl5 moved by -0.01500 0.00000 0.00000; energy -275434.986973
O1 0.00100 -0.00133 -0.00040
O2 0.00006 -0.00073 0.00025
O3 -0.02325 -0.00519 -0.01137
O4 -0.00021 -0.00026 0.00051
O5 -0.00043 -0.00162 -0.00153
O6 -0.02244 -0.02414 0.00045
O7 0.00193 -0.00038 -0.00012
O8 0.00089 0.00020 -0.00063
O9 0.00008 -0.00105 0.00020
O10 0.00083 0.00225 -0.00187
O11 -0.00004 0.00029 0.00051
O12 0.00085 -0.00060 0.00072
O13 0.00183 -0.00090 0.00046
O14 0.00066 0.00102 0.00173
O15 -0.00004 -0.00043 0.00054
O16 -0.00074 -0.00039 -0.00002
O17 0.00445 0.00021 0.00064
O18 0.00077 -0.00043 0.00043
Na1 0.00016 0.00004 -0.00013
Na2 -0.00001 0.00084 0.00016
Na3 -0.00026 0.00028 -0.00005
Na4 -0.01350 -0.00527 0.00203
Na5 -0.00283 -0.00054 -0.00189
Na6 -0.01022 -0.00787 -0.00252
Na7 0.00003 -0.00022 -0.00011
K1 0.00065 -0.00050 0.00099
K2 -0.00075 -0.00213 0.00195
K3 0.00184 0.00291 -0.00216
K4 0.00069 0.00182 -0.00047
K5 -0.00038 0.00069 0.00035
K6 -0.00282 -0.00628 -0.01016
K7 0.00057 0.00073 -0.00026
Ag1 0.00006 -0.00117 -0.00125
Ag2 0.00102 0.00525 -0.00521
Ag3 0.00092 0.00041 -0.00052
Ag4 0.00057 -0.00037 -0.00055
Ag5 0.00100 -0.00027 0.00032
Ag6 -0.00019 0.00035 -0.00004
Ag7 -0.00017 -0.00058 0.00120
Hg1 -0.01435 0.00403 0.00287
Hg2 -0.00012 0.00054 -0.00031
Hg3 -0.00581 0.00771 0.00643
Hg4 0.00011 -0.00004 0.00160
Hg5 0.00006 -0.00088 0.00042
Hg6 -0.00105 0.00052 0.00026
Hg7 -0.00054 -0.00003 -0.00109
Hg8 -0.00127 0.00125 -0.00042
Tl1 -0.00119 0.00133 -0.00023
Tl2 -0.00098 0.00052 0.00019
Tl3 0.00046 0.00171 -0.00058
Tl4 -0.00018 0.00155 0.00151
Tl5 0.08707 0.03199 0.01606
Tl6 -0.00148 0.00024 0.00066
Tl7 -0.00333 -0.00508 0.00041

Tl5 moved by 0.00189 0.01488 0.00000; energy -275434.986890
O1 0.00308 0.00993 0.00816
O2 0.00131 -0.00225 0.00037
O3 0.00340 0.00202 0.00023
O4 0.00068 -0.00292 0.00518
O5 -0.00056 -0.00192 -0.00182
O6 0.02430 0.04666 0.00211
O7 0.00035 -0.00205 -0.00013
O8 0.00119 0.00174 -0.00047
O9 0.00012 -0.00059 0.00066
O10 -0.00013 0.00181 -0.00126
O11 -0.00015 0.00053 -0.00052
O12 -0.00286 -0.00043 0.00034
O13 0.00198 -0.00163 0.00002
O14 0.00001 -0.00175 0.00030
O15 -0.00027 -0.00227 -0.00217
O16 -0.00026 -0.00126 0.00077
O17 -0.00194 0.00070 -0.00070
O18 -0.00450 -0.00134 0.00296
Na1 0.00096 0.00010 0.00030
Na2 0.00078 0.00036 0.00078
Na3 -0.00044 0.00034 -0.00035
Na4 0.00762 -0.00273 0.00003
Na5 -0.00061 -0.00047 -0.00179
Na6 0.00959 0.00794 0.00303
Na7 -0.00013 0.00078 -0.00032
K1 0.00013 -0.00029 0.00089
K2 0.00156 0.00077 -0.00230
K3 -0.00361 0.00349 -0.00823
K4 -0.00257 0.00681 0.00339
K5 0.00028 0.00021 -0.00095
K6 0.00616 -0.00072 0.00886
K7 0.00049 0.00022 -0.00032
Ag1 0.00033 -0.00091 -0.00122
Ag2 0.00053 0.00405 -0.00452
Ag3 0.00055 0.00286 -0.00074
Ag4 0.00039 0.00053 0.00134
Ag5 0.00107 0.00038 -0.00002
Ag6 0.00028 0.00107 0.00074
Ag7 0.00001 -0.00008 0.00098
Hg1 -0.00436 0.00067 0.00056
Hg2 0.00102 -0.00172 0.00051
Hg3 -0.00546 0.00437 0.00401
Hg4 0.00119 -0.00126 0.00097
Hg5 0.00025 -0.00068 0.00036
Hg6 -0.00024 0.00004 0.00035
Hg7 -0.00056 0.00037 -0.00076
Hg8 -0.00101 0.00266 0.00025
Tl1 -0.00113 0.00189 -0.00039
Tl2 0.00013 0.00087 -0.00128
Tl3 -0.00042 0.00186 -0.00220
Tl4 -0.00014 0.00198 0.00123
Tl5 -0.04525 -0.09331 -0.01256
Tl6 -0.00089 -0.00066 0.00185
Tl7 0.00774 0.01329 -0.00646

Tl5 moved by -0.00189 -0.01488 0.00000; energy -275434.986939
O1 -0.00205 -0.00937 -0.00728
O2 -0.00140 0.00213 -0.00036
O3 -0.00360 -0.00087 0.00254
O4 -0.00013 0.00137 -0.00276
O5 -0.00106 -0.00007 -0.00136
O6 -0.02120 -0.04077 -0.00246
O7 0.00079 0.00062 -0.00024
O8 0.00037 -0.00042 -0.00058
O9 0.00031 -0.00045 -0.00088
O10 -0.00115 0.00058 -0.00022
O11 -0.00024 0.00051 0.00181
O12 0.00025 -0.00129 0.00148
O13 0.00162 0.00026 0.00077
O14 0.00011 0.00164 0.00127
O15 0.00075 0.00151 0.00200
O16 -0.00051 -0.00104 0.00001
O17 -0.00043 0.00014 0.00043
O18 0.00367 0.00022 -0.00151
Na1 0.00040 -0.00087 -0.00063
Na2 0.00071 -0.00033 0.00074
Na3 -0.00010 0.00024 0.00026
Na4 -0.00771 0.00213 0.00093
Na5 0.00010 0.00079 -0.00115
Na6 -0.01066 -0.00684 -0.00247
Na7 0.00011 -0.00060 0.00002
K1 0.00030 0.00042 -0.00019
K2 -0.00147 -0.00081 0.00253
K3 0.00319 -0.00298 0.00866
K4 0.00119 -0.00644 -0.00387
K5 -0.00065 0.00081 0.00099
K6 -0.00637 0.00005 -0.00897
K7 0.00071 0.00006 -0.00093
Ag1 0.00065 -0.00051 -0.00092
Ag2 0.00064 -0.00257 0.00161
Ag3 0.00025 -0.00136 -0.00005
Ag4 0.00027 -0.00060 -0.00090
Ag5 0.00056 -0.00087 -0.00011
Ag6 -0.00025 -0.00037 -0.00013
Ag7 -0.00016 -0.00047 0.00107
Hg1 0.00474 -0.00081 -0.00115
Hg2 -0.00068 0.00170 -0.00083
Hg3 0.00813 -0.00701 -0.00424
Hg4 0.00118 -0.00016 -0.00104
Hg5 0.00028 -0.00137 -0.00076
Hg6 -0.00071 0.00030 -0.00006
Hg7 -0.00063 -0.00023 -0.00103
Hg8 -0.00073 -0.00049 -0.00114
Tl1 -0.00192 -0.00011 0.00003
Tl2 -0.00102 -0.00009 0.00165
Tl3 -0.00018 0.00179 0.00115
Tl4 0.00014 0.00089 0.00092
Tl5 0.04224 0.08706 0.01288
Tl6 -0.00121 0.00021 -0.00001
Tl7 -0.00748 -0.01527 0.00450

Tl5 moved by 0.00200 0.00468 0.01411; energy -275434.987015
O1 0.00803 0.00999 0.02555
O2 -0.00006 -0.00003 0.00069
O3 0.01314 0.00444 0.01644
O4 0.00058 -0.00072 0.00108
O5 -0.00046 -0.00214 -0.00092
O6 0.01073 0.01926 0.00801
O7 -0.00004 -0.00109 0.00085
O8 0.00054 0.00085 -0.00099
O9 0.00023 -0.00062 -0.00067
O10 0.00088 0.00226 -0.00315
O11 0.00026 0.00011 -0.00174
O12 -0.00270 -0.00063 0.00194
O13 0.00163 -0.00106 0.00021
O14 0.00036 -0.00002 -0.00018
O15 -0.00009 -0.00259 -0.00202
O16 -0.00039 -0.00048 -0.00029
O17 0.00279 -0.00072 0.00059
O18 -0.00079 -0.00042 0.00146
Na1 0.00059 0.00061 0.00029
Na2 0.00055 0.00080 -0.00034
Na3 -0.00026 0.00018 0.00031
Na4 0.00095 -0.00071 -0.00326
Na5 0.00006 -0.00110 -0.00202
Na6 0.00658 0.00592 0.00131
Na7 0.00007 0.00023 0.00001
K1 0.00006 -0.00064 0.00345
K2 -0.00082 -0.00216 -0.00013
K3 0.00077 -0.00643 0.00549
K4 -0.00122 0.00465 -0.00040
K5 -0.00022 0.00014 0.00031
K6 0.01206 0.00789 0.01286
K7 0.00047 0.00071 0.00031
Ag1 0.00024 -0.00110 -0.00104
Ag2 0.00092 -0.00149 0.00033
Ag3 0.00030 0.00121 -0.00040
Ag4 0.00059 -0.00042 0.00092
Ag5 0.00066 -0.00020 0.00016
Ag6 -0.00010 0.00073 -0.00015
Ag7 0.00002 -0.00011 0.00178
Hg1 -0.01561 0.00320 -0.00092
Hg2 0.00044 -0.00061 0.00001
Hg3 -0.00003 -0.00151 -0.00392
Hg4 -0.00021 -0.00077 0.00252
Hg5 -0.00005 0.00016 0.00183
Hg6 -0.00026 0.00000 -0.00016
Hg7 -0.00073 0.00028 -0.00060
Hg8 -0.00063 0.00157 -0.00062
Tl1 -0.00130 0.00143 -0.00021
Tl2 -0.00044 0.00006 -0.00013
Tl3 -0.00030 0.00140 -0.00024
Tl4 0.00007 0.00172 0.00056
Tl5 -0.03798 -0.04263 -0.06714
Tl6 -0.00110 -0.00048 0.00270
Tl7 0.00123 0.00108 -0.00030

Tl5 moved by -0.00200 -0.00468 -0.01411; energy -275434.987038
O1 -0.00743 -0.00886 -0.02293
O2 -0.00006 -0.00007 -0.00070
O3 -0.01292 -0.00355 -0.01347
O4 -0.00005 -0.00080 0.00129
O5 -0.00116 0.00014 -0.00226
O6 -0.01011 -0.01776 -0.00801
O7 0.00119 -0.00033 -0.00122
O8 0.00102 0.00045 -0.00006
O9 0.00021 -0.00044 0.00045
O10 -0.00213 0.00015 0.00165
O11 -0.00064 0.00092 0.00305
O12 0.00014 -0.00108 -0.00011
O13 0.00196 -0.00031 0.00060
O14 -0.00025 -0.00007 0.00176
O15 0.00057 0.00179 0.00189
O16 -0.00040 -0.00181 0.00106
O17 -0.00505 0.00153 -0.00084
O18 0.00003 -0.00069 -0.00004
Na1 0.00076 -0.00137 -0.00062
Na2 0.00093 -0.00075 0.00184
Na3 -0.00028 0.00040 -0.00040
Na4 -0.00122 0.00013 0.00420
Na5 -0.00058 0.00140 -0.00092
Na6 -0.00753 -0.00483 -0.00066
Na7 -0.00009 -0.00006 -0.00030
K1 0.00037 0.00075 -0.00269
K2 0.00091 0.00207 0.00035
K3 -0.00112 0.00697 -0.00487
K4 -0.00012 -0.00437 -0.00020
K5 -0.00016 0.00089 -0.00027
K6 -0.01196 -0.00827 -0.01276
K7 0.00073 -0.00042 -0.00155
Ag1 0.00073 -0.00032 -0.00110
Ag2 0.00026 0.00297 -0.00326
Ag3 0.00050 0.00027 -0.00038
Ag4 0.00006 0.00034 -0.00051
Ag5 0.00097 -0.00030 -0.00029
Ag6 0.00013 -0.00003 0.00075
Ag7 -0.00017 -0.00045 0.00027
Hg1 0.01568 -0.00324 0.00034
Hg2 -0.00011 0.00062 -0.00035
Hg3 0.00259 -0.00107 0.00374
Hg4 0.00265 -0.00067 -0.00265
Hg5 0.00058 -0.00222 -0.00222
Hg6 -0.00069 0.00035 0.00045
Hg7 -0.00046 -0.00015 -0.00120
Hg8 -0.00111 0.00059 -0.00028
Tl1 -0.00175 0.00036 -0.00016
Tl2 -0.00045 0.00071 0.00052
Tl3 -0.00028 0.00224 -0.00079
Tl4 -0.00007 0.00115 0.00158
Tl5 0.03749 0.04033 0.06471
Tl6 -0.00101 0.00005 -0.00088
Tl7 -0.00111 -0.00331 -0.00156

Tl6 moved by 0.01500 0.00000 0.00000; energy -275434.987118
O1 -0.00069 -0.00006 -0.00039
O2 -0.00006 -0.00052 0.00002
O3 0.00007 0.00120 0.00137
O4 0.00075 -0.00097 0.00120
O5 -0.00100 -0.00199 -0.00014
O6 0.00029 0.00027 0.00000
O7 0.00037 -0.00034 0.00075
O8 -0.00112 0.00141 0.00019
O9 0.00995 0.01135 -0.00018
O10 -0.00119 0.00744 -0.00059
O11 0.01367 0.01474 -0.00647
O12 -0.00030 -0.00096 0.00198
O13 -0.00065 0.00179 -0.00152
O14 -0.00219 -0.00019 0.00054
O15 0.00992 0.00058 -0.00478
O16 -0.00045 -0.00156 0.00023
O17 -0.00141 0.00103 0.00218
O18 -0.00082 -0.00070 0.00068
Na1 0.00413 0.00060 -0.01010
Na2 0.00081 0.00029 0.00029
Na3 0.00129 -0.00361 -0.00023
Na4 -0.00026 -0.00053 0.00006
Na5 -0.00047 -0.00029 -0.00210
Na6 -0.00043 0.00063 0.00028
Na7 -0.00010 -0.00001 -0.00012
K1 0.00171 0.00196 0.00058
K2 0.00046 -0.00051 -0.00005
K3 -0.00101 -0.00067 -0.00077
K4 0.00030 0.00037 0.00096
K5 0.00454 0.00678 0.00497
K6 -0.00208 -0.00014 -0.00045
K7 0.01171 0.00064 -0.00021
Ag1 -0.00036 -0.00162 -0.00081
Ag2 0.00034 0.00063 -0.00148
Ag3 0.00050 0.00129 -0.00084
Ag4 0.01076 0.01113 -0.01500
Ag5 0.00061 0.00011 -0.00028
Ag6 -0.00026 0.00072 0.00011
Ag7 0.00040 -0.00077 0.00231
Hg1 0.00196 -0.00038 -0.00061
Hg2 0.00044 -0.00008 -0.00037
Hg3 0.00162 -0.00164 -0.00045
Hg4 0.00436 -0.00243 0.00966
Hg5 0.00445 -0.01963 -0.00334
Hg6 -0.00004 0.00050 -0.00041
Hg7 0.00005 -0.00048 -0.00089
Hg8 -0.00073 0.00112 -0.00077
Tl1 -0.00522 -0.00354 0.00157
Tl2 0.00010 0.00036 0.00035
Tl3 0.00030 0.00174 -0.00126
Tl4 0.00179 0.00165 0.00066
Tl5 0.00015 -0.00064 -0.00026
Tl6 -0.06708 -0.02519 0.02460
Tl7 0.00009 -0.00088 -0.00066

Tl6 moved by -0.01500 0.00000 0.00000; energy -275434.987160
O1 0.00175 0.00053 0.00109
O2 -0.00006 0.00042 -0.00003
O3 -0.00031 0.00000 0.00141
O4 -0.00018 -0.00054 0.00122
O5 -0.00061 -0.00002 -0.00302
O6 0.00030 0.00102 0.00024
O7 0.00077 -0.00108 -0.00110
O8 0.00266 -0.00013 -0.00126
O9 -0.00964 -0.01266 -0.00002
O10 -0.00010 -0.00499 -0.00091
O11 -0.01185 -0.01369 0.00739
O12 -0.00227 -0.00074 -0.00014
O13 0.00418 -0.00318 0.00236
O14 0.00229 -0.00001 0.00109
O15 -0.00953 -0.00139 0.00523
O16 -0.00036 -0.00070 0.00054
O17 -0.00086 -0.00020 -0.00240
O18 0.00003 -0.00042 0.00074
Na1 -0.00277 -0.00135 0.00960
Na2 0.00067 -0.00024 0.00122
Na3 -0.00181 0.00423 0.00014
Na4 0.00008 -0.00001 0.00090
Na5 -0.00005 0.00060 -0.00085
Na6 -0.00040 0.00053 0.00034
Na7 0.00008 0.00018 -0.00018
K1 -0.00128 -0.00187 0.00012
K2 -0.00034 0.00044 0.00026
K3 0.00066 0.00109 0.00138
K4 -0.00161 -0.00013 -0.00153
K5 -0.00487 -0.00562 -0.00484
K6 0.00181 -0.00041 0.00026
K7 -0.01072 -0.00030 -0.00108
Ag1 0.00131 0.00019 -0.00131
Ag2 0.00082 0.00083 -0.00145
Ag3 0.00030 0.00022 0.00005
Ag4 -0.01006 -0.01132 0.01564
Ag5 0.00102 -0.00060 0.00014
Ag6 0.00028 -0.00003 0.00051
Ag7 -0.00054 0.00021 -0.00023
Hg1 -0.00166 0.00027 0.00002
Hg2 -0.00012 0.00007 0.00005
Hg3 0.00096 -0.00099 0.00020
Hg4 -0.00200 0.00094 -0.00960
Hg5 -0.00375 0.01726 0.00290
Hg6 -0.00090 -0.00015 0.00068
Hg7 -0.00126 0.00062 -0.00092
Hg8 -0.00101 0.00103 -0.00014
Tl1 0.00227 0.00507 -0.00174
Tl2 -0.00098 0.00042 0.00003
Tl3 -0.00093 0.00177 0.00020
Tl4 -0.00178 0.00123 0.00147
Tl5 -0.00071 -0.00085 0.00003
Tl6 0.06298 0.02569 -0.02344
Tl7 0.00008 -0.00126 -0.00127

Tl6 moved by 0.00189 0.01488 0.00000; energy -275434.986342
O1 -0.00012 -0.00027 -0.00005
O2 0.00019 -0.00036 -0.00013
O3 0.00009 -0.00076 0.00252
O4 -0.00136 -0.00371 -0.00310
O5 -0.00105 -0.00050 -0.00086
O6 0.00018 0.00152 -0.00088
O7 0.00084 -0.00115 0.00112
O8 0.00175 0.00245 -0.00187
O9 0.00865 0.07888 0.00088
O10 -0.00094 -0.00026 -0.00086
O11 0.00958 0.00803 -0.00048
O12 -0.00062 -0.00088 0.00145
O13 0.00617 -0.00032 0.00294
O14 0.00004 -0.00432 0.00164
O15 0.00025 0.01667 -0.01941
O16 0.00263 -0.00575 0.00006
O17 -0.00090 0.00058 -0.00054
O18 -0.00118 0.00005 0.00014
Na1 0.00181 -0.00373 -0.00184
Na2 0.00078 -0.00030 0.00085
Na3 -0.00584 0.00383 0.00065
Na4 -0.00011 -0.00064 0.00039
Na5 -0.00017 0.00058 -0.00172
Na6 -0.00011 0.00094 -0.00038
Na7 -0.00022 0.00102 0.00041
K1 0.00263 0.00496 0.00074
K2 -0.00033 0.00103 -0.00040
K3 -0.00153 0.00032 0.00515
K4 -0.00045 -0.00073 -0.00001
K5 0.00743 0.00246 0.00464
K6 -0.00054 0.00384 0.00543
K7 0.00056 -0.00224 -0.00020
Ag1 0.00170 -0.00088 -0.00102
Ag2 0.00035 0.00161 -0.00166
Ag3 -0.00034 0.00169 -0.00077
Ag4 0.01452 0.03158 -0.03263
Ag5 0.00131 -0.00001 0.00000
Ag6 0.00116 0.00060 -0.00088
Ag7 -0.00114 0.00061 0.00130
Hg1 0.00032 -0.00013 -0.00029
Hg2 0.00023 -0.00168 0.00037
Hg3 0.00077 -0.00133 -0.00112
Hg4 -0.00106 -0.00112 -0.00312
Hg5 -0.00456 0.00423 0.00133
Hg6 0.00004 0.00001 0.00009
Hg7 -0.00126 0.00351 -0.00030
Hg8 -0.00072 0.00121 -0.00109
Tl1 -0.00638 0.00955 -0.03058
Tl2 -0.00056 0.00053 0.00020
Tl3 0.00364 0.01932 0.00082
Tl4 -0.00123 0.00159 0.00022
Tl5 -0.00069 -0.00111 -0.00022
Tl6 -0.03444 -0.16921 0.07176
Tl7 0.00016 -0.00180 0.00130

Tl6 moved by -0.00189 -0.01488 0.00000; energy -275434.986388
O1 0.00120 0.00074 0.00076
O2 -0.00031 0.00025 0.00011
O3 -0.00034 0.00195 0.00027
O4 0.00190 0.00214 0.00549
O5 -0.00056 -0.00148 -0.00232
O6 0.00041 -0.00021 0.00111
O7 0.00031 -0.00028 -0.00147
O8 -0.00017 -0.00113 0.00080
O9 -0.00766 -0.07184 -0.00129
O10 -0.00032 0.00261 -0.00064
O11 -0.00992 -0.00709 0.00180
O12 -0.00197 -0.00082 0.00038
O13 -0.00254 -0.00101 -0.00210
O14 0.00006 0.00419 0.00001
O15 0.00016 -0.01765 0.01978
O16 -0.00341 0.00344 0.00072
O17 -0.00136 0.00023 0.00027
O18 0.00037 -0.00116 0.00128
Na1 -0.00052 0.00292 0.00156
Na2 0.00070 0.00034 0.00066
Na3 0.00520 -0.00317 -0.00073
Na4 -0.00006 0.00010 0.00058
Na5 -0.00035 -0.00026 -0.00122
Na6 -0.00072 0.00023 0.00099
Na7 0.00019 -0.00083 -0.00071
K1 -0.00229 -0.00493 -0.00007
K2 0.00044 -0.00108 0.00060
K3 0.00115 0.00013 -0.00441
K4 -0.00087 0.00095 -0.00055
K5 -0.00770 -0.00143 -0.00453
K6 0.00031 -0.00442 -0.00571
K7 0.00067 0.00252 -0.00105
Ag1 -0.00072 -0.00052 -0.00111
Ag2 0.00082 -0.00013 -0.00126
Ag3 0.00113 -0.00018 -0.00002
Ag4 -0.01437 -0.03247 0.03445
Ag5 0.00031 -0.00047 -0.00014
Ag6 -0.00112 0.00009 0.00148
Ag7 0.00098 -0.00115 0.00076
Hg1 -0.00006 0.00002 -0.00031
Hg2 0.00010 0.00167 -0.00071
Hg3 0.00181 -0.00132 0.00088
Hg4 0.00339 -0.00029 0.00296
Hg5 0.00511 -0.00618 -0.00173
Hg6 -0.00098 0.00033 0.00020
Hg7 0.00008 -0.00342 -0.00150
Hg8 -0.00101 0.00094 0.00018
Tl1 0.00323 -0.00770 0.02967
Tl2 -0.00033 0.00026 0.00018
Tl3 -0.00421 -0.01555 -0.00188
Tl4 0.00121 0.00128 0.00191
Tl5 0.00011 -0.00039 0.00000
Tl6 0.03248 0.16157 -0.07118
Tl7 0.00002 -0.00036 -0.00320

Tl6 moved by 0.00200 0.00468 0.01411; energy -275434.986505
O1 -0.00043 -0.00196 -0.00085
O2 -0.00049 -0.00035 -0.00157
O3 0.00046 -0.00088 0.00046
O4 -0.00033 -0.00216 0.00031
O5 -0.00013 0.00031 -0.00262
O6 0.00036 0.00030 -0.00293
O7 0.00026 -0.00061 -0.00094
O8 0.00231 0.00087 -0.00126
O9 0.00351 0.01278 0.01237
O10 -0.00077 0.00131 0.00042
O11 0.00025 0.00335 0.00819
O12 -0.00103 -0.00054 0.00004
O13 -0.00330 0.00378 0.00154
O14 0.00068 0.00106 -0.00198
O15 -0.00307 0.00294 0.09328
O16 0.00020 -0.00225 0.00088
O17 0.00081 -0.00059 -0.00067
O18 0.00000 -0.00068 -0.00058
Na1 -0.00833 -0.00172 0.00512
Na2 0.00068 -0.00005 0.00164
Na3 -0.00228 0.00135 -0.00178
Na4 -0.00021 0.00003 0.00158
Na5 -0.00033 0.00053 -0.00126
Na6 -0.00050 0.00057 0.00077
Na7 -0.00009 0.00021 0.00016
K1 0.00131 0.00231 -0.00099
K2 0.00003 -0.00026 -0.00030
K3 -0.00156 0.00422 0.00640
K4 0.00180 -0.00002 0.00353
K5 0.00643 0.00467 0.00168
K6 -0.00087 0.00880 0.00588
K7 0.00328 -0.00045 -0.00301
Ag1 0.00105 -0.00126 -0.00113
Ag2 -0.00135 -0.00018 -0.00182
Ag3 0.00080 0.00038 0.00031
Ag4 -0.01276 -0.02241 0.02843
Ag5 0.00104 -0.00007 0.00025
Ag6 0.00049 -0.00004 0.00077
Ag7 -0.00044 -0.00042 0.00054
Hg1 0.00026 0.00001 -0.00067
Hg2 -0.00021 -0.00069 0.00096
Hg3 0.00130 -0.00063 0.00004
Hg4 0.00777 -0.00243 0.00647
Hg5 -0.00204 0.00030 -0.00089
Hg6 -0.00113 0.00030 0.00021
Hg7 -0.00058 -0.00039 -0.00138
Hg8 -0.00119 0.00107 0.00037
Tl1 0.00128 -0.02977 0.00174
Tl2 -0.00051 0.00101 0.00112
Tl3 0.00172 0.00881 0.00005
Tl4 0.00136 0.00088 0.00133
Tl5 -0.00013 -0.00001 0.00131
Tl6 0.00493 0.00995 -0.16235
Tl7 -0.00035 -0.00128 0.00090

Tl6 moved by -0.00200 -0.00468 -0.01411; energy -275434.986448
O1 0.00153 0.00246 0.00156
O2 0.00038 0.00023 0.00156
O3 -0.00071 0.00209 0.00233
O4 0.00087 0.00062 0.00210
O5 -0.00149 -0.00232 -0.00055
O6 0.00022 0.00101 0.00319
O7 0.00088 -0.00081 0.00058
O8 -0.00074 0.00043 0.00022
O9 -0.00306 -0.01373 -0.01283
O10 -0.00048 0.00105 -0.00193
O11 -0.00059 -0.00238 -0.00694
O12 -0.00156 -0.00117 0.00181
O13 0.00692 -0.00519 -0.00076
O14 -0.00055 -0.00115 0.00353
O15 0.00350 -0.00258 -0.10153
O16 -0.00099 -0.00004 -0.00011
O17 -0.00311 0.00142 0.00041
O18 -0.00080 -0.00043 0.00201
Na1 0.00980 0.00100 -0.00549
Na2 0.00080 0.00009 -0.00013
Na3 0.00174 -0.00077 0.00168
Na4 0.00005 -0.00058 -0.00063
Na5 -0.00019 -0.00022 -0.00167
Na6 -0.00033 0.00060 -0.00016
Na7 0.00007 -0.00003 -0.00046
K1 -0.00091 -0.00221 0.00171
K2 0.00007 0.00020 0.00052
K3 0.00116 -0.00367 -0.00563
K4 -0.00315 0.00026 -0.00415
K5 -0.00672 -0.00360 -0.00166
K6 0.00064 -0.00955 -0.00626
K7 -0.00208 0.00075 0.00180
Ag1 -0.00008 -0.00014 -0.00100
Ag2 0.00254 0.00166 -0.00109
Ag3 -0.00001 0.00113 -0.00110
Ag4 0.01314 0.02170 -0.02773
Ag5 0.00058 -0.00041 -0.00039
Ag6 -0.00047 0.00073 -0.00015
Ag7 0.00029 -0.00013 0.00151
Hg1 0.00000 -0.00012 0.00008
Hg2 0.00053 0.00068 -0.00130
Hg3 0.00129 -0.00201 -0.00029
Hg4 -0.00522 0.00094 -0.00647
Hg5 0.00255 -0.00224 0.00056
Hg6 0.00019 0.00004 0.00007
Hg7 -0.00062 0.00052 -0.00042
Hg8 -0.00054 0.00109 -0.00127
Tl1 -0.00434 0.03181 -0.00214
Tl2 -0.00038 -0.00023 -0.00074
Tl3 -0.00233 -0.00522 -0.00110
Tl4 -0.00137 0.00199 0.00081
Tl5 -0.00045 -0.00150 -0.00154
Tl6 -0.00703 -0.01120 0.17239
Tl7 0.00053 -0.00086 -0.00283

Tl7 moved by 0.01500 0.00000 0.00000; energy -275434.986767
O1 -0.00125 0.00021 0.00172
O2 -0.00705 -0.00053 -0.00145
O3 0.00120 -0.00127 0.00158
O4 0.01860 0.00234 0.02189
O5 0.00026 -0.00098 -0.00092
O6 0.01651 0.01387 -0.00371
O7 0.00082 -0.00092 -0.00005
O8 -0.00322 0.00190 0.00317
O9 0.00000 -0.00105 -0.00182
O10 -0.00057 0.00099 -0.00045
O11 0.00000 0.00080 0.00054
O12 -0.00057 0.00258 -0.00122
O13 0.00239 -0.00023 0.00097
O14 0.00110 -0.00116 0.00145
O15 0.00081 0.00001 0.00119
O16 -0.00328 -0.00080 0.00094
O17 -0.00217 0.00168 -0.00257
O18 0.02938 -0.03239 -0.00649
Na1 0.00044 -0.00037 0.00029
Na2 0.00883 -0.00013 0.00624
Na3 0.00050 0.00036 -0.00034
Na4 -0.00305 -0.00697 0.00362
Na5 -0.00049 0.00001 -0.00119
Na6 0.00040 0.00069 0.00077
Na7 0.00398 -0.00305 0.00213
K1 0.00039 -0.00003 0.00006
K2 0.00048 0.00017 -0.00013
K3 0.00991 0.00787 0.00769
K4 0.00618 -0.00018 -0.00928
K5 -0.00273 -0.00039 -0.00245
K6 -0.00110 -0.00034 -0.00107
K7 0.00064 -0.00016 -0.00136
Ag1 -0.00030 -0.00036 -0.00189
Ag2 0.00092 0.00094 -0.00105
Ag3 -0.00133 0.00005 -0.00241
Ag4 0.00050 0.00002 0.00049
Ag5 0.00036 0.00045 0.00016
Ag6 0.00612 0.00918 0.00887
Ag7 0.00074 0.00064 -0.00028
Hg1 0.00258 -0.00051 0.00008
Hg2 0.00399 -0.00676 -0.00063
Hg3 0.00159 0.00001 0.00072
Hg4 0.00132 -0.00096 -0.00001
Hg5 0.00023 -0.00091 -0.00005
Hg6 -0.00060 -0.00015 -0.00034
Hg7 -0.00090 -0.00083 -0.00061
Hg8 -0.00115 0.00146 -0.00046
Tl1 -0.00174 -0.00041 -0.00039
Tl2 0.02065 0.00862 -0.01311
Tl3 0.00248 0.00169 0.00561
Tl4 0.00034 0.00132 0.00127
Tl5 0.00311 0.00651 -0.00176
Tl6 -0.00105 -0.00015 0.00042
Tl7 -0.11522 -0.00240 -0.01438

Tl7 moved by -0.01500 0.00000 0.00000; energy -275434.986778
O1 0.00230 0.00027 -0.00100
O2 0.00698 0.00037 0.00143
O3 -0.00143 0.00244 0.00119
O4 -0.01796 -0.00378 -0.02038
O5 -0.00186 -0.00105 -0.00226
O6 -0.01604 -0.01344 0.00427
O7 0.00032 -0.00052 -0.00032
O8 0.00477 -0.00059 -0.00422
O9 0.00042 -0.00001 0.00159
O10 -0.00069 0.00140 -0.00105
O11 -0.00038 0.00024 0.00073
O12 -0.00202 -0.00428 0.00306
O13 0.00119 -0.00113 -0.00017
O14 -0.00103 0.00107 0.00007
O15 -0.00032 -0.00076 -0.00132
O16 0.00246 -0.00149 -0.00017
O17 -0.00012 -0.00084 0.00227
O18 -0.02769 0.02901 0.00699
Na1 0.00090 -0.00040 -0.00060
Na2 -0.00711 0.00011 -0.00460
Na3 -0.00104 0.00022 0.00024
Na4 0.00282 0.00638 -0.00266
Na5 -0.00004 0.00030 -0.00174
Na6 -0.00121 0.00048 -0.00016
Na7 -0.00403 0.00330 -0.00249
K1 0.00004 0.00015 0.00065
K2 -0.00036 -0.00023 0.00034
K3 -0.01040 -0.00763 -0.00720
K4 -0.00760 0.00038 0.00891
K5 0.00232 0.00142 0.00250
K6 0.00084 -0.00025 0.00086
K7 0.00056 0.00046 0.00011
Ag1 0.00127 -0.00105 -0.00026
Ag2 0.00024 0.00053 -0.00185
Ag3 0.00218 0.00126 0.00165
Ag4 0.00015 -0.00011 -0.00003
Ag5 0.00126 -0.00092 -0.00030
Ag6 -0.00600 -0.00809 -0.00795
Ag7 -0.00087 -0.00116 0.00232
Hg1 -0.00228 0.00039 -0.00067
Hg2 -0.00363 0.00670 0.00030
Hg3 0.00097 -0.00264 -0.00096
Hg4 0.00108 -0.00047 -0.00008
Hg5 0.00029 -0.00113 -0.00033
Hg6 -0.00033 0.00048 0.00063
Hg7 -0.00029 0.00094 -0.00117
Hg8 -0.00058 0.00075 -0.00042
Tl1 -0.00131 0.00218 0.00002
Tl2 -0.02117 -0.00780 0.01319
Tl3 -0.00305 0.00195 -0.00656
Tl4 -0.00033 0.00155 0.00089
Tl5 -0.00369 -0.00797 0.00152
Tl6 -0.00106 -0.00029 0.00140
Tl7 0.11254 0.00332 0.01377

Tl7 moved by 0.00189 0.01488 0.00000; energy -275434.986476
O1 -0.00115 -0.00057 0.00326
O2 0.00071 0.00380 0.00066
O3 0.00244 -0.00423 0.00304
O4 0.00462 0.00517 0.01116
O5 -0.00362 -0.00007 -0.00327
O6 0.01376 0.04055 -0.00913
O7 0.00023 -0.00155 -0.00037
O8 0.00123 0.00047 -0.00242
O9 0.00044 0.00188 -0.00099
O10 -0.00134 0.00050 0.00043
O11 -0.00009 0.00014 0.00034
O12 -0.00191 -0.00302 0.00031
O13 0.00242 -0.00005 0.00030
O14 0.00241 -0.00213 0.00257
O15 0.00066 0.00216 0.00093
O16 0.00089 -0.00173 0.00068
O17 0.00031 0.00046 0.00182
O18 -0.01755 0.03142 0.00564
Na1 0.00059 -0.00164 -0.00017
Na2 0.00019 -0.00275 0.00004
Na3 -0.00056 -0.00001 0.00054
Na4 -0.00765 0.01245 -0.00336
Na5 -0.00024 0.00119 -0.00177
Na6 0.00001 0.00193 0.00077
Na7 -0.00284 0.00040 -0.00159
K1 0.00022 0.00051 -0.00042
K2 0.00014 0.00076 -0.00050
K3 0.00898 0.00242 0.00742
K4 0.00153 -0.00436 -0.00317
K5 -0.00097 0.00134 0.00556
K6 -0.00094 0.00051 -0.00335
K7 0.00064 0.00008 -0.00051
Ag1 0.00099 -0.00049 -0.00088
Ag2 0.00107 0.00174 -0.00256
Ag3 -0.00706 0.02887 -0.00346
Ag4 0.00068 0.00116 -0.00017
Ag5 0.00445 0.00176 -0.00260
Ag6 0.01499 0.01680 0.01939
Ag7 -0.00032 -0.00073 0.00126
Hg1 0.00127 0.00007 -0.00037
Hg2 -0.00152 0.00247 0.00047
Hg3 0.00159 0.00187 0.00139
Hg4 0.00130 -0.00067 0.00018
Hg5 0.00007 -0.00073 -0.00111
Hg6 -0.00066 0.00051 0.00041
Hg7 -0.00055 0.00106 -0.00254
Hg8 -0.00018 0.00045 -0.00096
Tl1 -0.00240 -0.00084 0.00186
Tl2 -0.00317 -0.00640 0.00345
Tl3 -0.00104 0.00295 -0.00330
Tl4 0.00056 0.00226 0.00155
Tl5 0.00407 0.01386 -0.00311
Tl6 -0.00087 -0.00096 0.00086
Tl7 -0.01686 -0.15105 -0.02421

Tl7 moved by -0.00189 -0.01488 0.00000; energy -275434.986498
O1 0.00224 0.00106 -0.00258
O2 -0.00081 -0.00392 -0.00065
O3 -0.00271 0.00546 -0.00026
O4 -0.00383 -0.00654 -0.00816
O5 0.00197 -0.00193 0.00008
O6 -0.01532 -0.04323 0.01117
O7 0.00092 0.00012 0.00003
O8 0.00035 0.00084 0.00135
O9 0.00000 -0.00294 0.00077
O10 0.00008 0.00190 -0.00194
O11 -0.00030 0.00090 0.00094
O12 -0.00066 0.00134 0.00154
O13 0.00118 -0.00132 0.00049
O14 -0.00226 0.00201 -0.00097
O15 -0.00018 -0.00293 -0.00111
O16 -0.00169 -0.00056 0.00008
O17 -0.00261 0.00036 -0.00209
O18 0.01770 -0.03285 -0.00441
Na1 0.00076 0.00087 -0.00015
Na2 0.00128 0.00280 0.00144
Na3 0.00001 0.00059 -0.00063
Na4 0.00768 -0.01329 0.00443
Na5 -0.00027 -0.00089 -0.00117
Na6 -0.00085 -0.00076 -0.00016
Na7 0.00280 -0.00023 0.00128
K1 0.00020 -0.00039 0.00113
K2 -0.00003 -0.00082 0.00071
K3 -0.00948 -0.00198 -0.00688
K4 -0.00287 0.00462 0.00261
K5 0.00061 -0.00030 -0.00556
K6 0.00069 -0.00112 0.00320
K7 0.00057 0.00021 -0.00072
Ag1 -0.00003 -0.00092 -0.00126
Ag2 0.00010 -0.00026 -0.00034
Ag3 0.00748 -0.02570 0.00249
Ag4 -0.00003 -0.00123 0.00061
Ag5 -0.00276 -0.00223 0.00244
Ag6 -0.01431 -0.01547 -0.01794
Ag7 0.00018 0.00018 0.00080
Hg1 -0.00100 -0.00018 -0.00023
Hg2 0.00186 -0.00246 -0.00080
Hg3 0.00106 -0.00447 -0.00165
Hg4 0.00110 -0.00075 -0.00026
Hg5 0.00045 -0.00132 0.00073
Hg6 -0.00029 -0.00015 -0.00014
Hg7 -0.00064 -0.00094 0.00073
Hg8 -0.00154 0.00172 0.00005
Tl1 -0.00065 0.00264 -0.00222
Tl2 0.00221 0.00717 -0.00304
Tl3 0.00046 0.00071 0.00230
Tl4 -0.00055 0.00062 0.00060
Tl5 -0.00470 -0.01552 0.00293
Tl6 -0.00124 0.00051 0.00099
Tl7 0.01767 0.15096 0.01939

Tl7 moved by 0.00200 0.00468 0.01411; energy -275434.986570
O1 0.00023 0.00020 -0.00017
O2 0.00017 0.00254 0.00358
O3 0.00035 0.00118 -0.00102
O4 0.02509 0.00966 0.05590
O5 -0.00225 -0.00137 -0.00302
O6 0.00577 0.01173 0.00716
O7 0.00040 -0.00049 -0.00141
O8 0.00037 -0.00036 -0.00088
O9 -0.00096 -0.00337 -0.00412
O10 -0.00003 0.00156 -0.00143
O11 -0.00012 0.00003 0.00089
O12 -0.00261 -0.00338 0.00199
O13 0.00221 -0.00121 -0.00045
O14 0.00137 -0.00053 0.00269
O15 0.00033 -0.00168 -0.00224
O16 -0.00385 0.00059 -0.00188
O17 -0.00227 0.00122 -0.00052
O18 -0.01164 0.01622 0.01402
Na1 0.00120 -0.00037 0.00130
Na2 0.00522 -0.00148 0.00032
Na3 0.00037 0.00074 0.00083
Na4 0.00013 -0.00071 -0.00253
Na5 -0.00028 0.00022 -0.00099
Na6 -0.00069 0.00070 0.00027
Na7 0.00285 -0.00336 -0.00117
K1 0.00049 -0.00083 0.00060
K2 0.00033 -0.00011 0.00098
K3 0.01045 0.00746 0.00234
K4 -0.00749 -0.00114 0.00438
K5 -0.00286 0.00651 0.00789
K6 -0.00017 -0.00163 0.00110
K7 0.00049 0.00061 -0.00024
Ag1 -0.00068 0.00013 -0.00119
Ag2 0.00069 0.00064 0.00118
Ag3 -0.00279 0.01045 -0.00473
Ag4 0.00081 -0.00013 -0.00023
Ag5 0.00275 0.00058 -0.00306
Ag6 0.01393 0.01888 0.01798
Ag7 0.00073 -0.00127 0.00116
Hg1 0.00020 -0.00008 -0.00015
Hg2 -0.00093 0.00350 -0.00110
Hg3 0.00003 -0.00139 0.00189
Hg4 0.00091 -0.00131 -0.00065
Hg5 -0.00019 -0.00171 -0.00015
Hg6 -0.00012 -0.00011 0.00086
Hg7 -0.00148 -0.00269 -0.00102
Hg8 -0.00001 -0.00022 -0.00120
Tl1 -0.00188 0.00206 0.00256
Tl2 -0.00872 -0.00277 0.00312
Tl3 0.00297 0.00174 0.01558
Tl4 0.00035 0.00224 0.00257
Tl5 0.00014 -0.00047 0.00127
Tl6 -0.00071 0.00164 0.00199
Tl7 -0.02866 -0.06887 -0.12086

Tl7 moved by -0.00200 -0.00468 -0.01411; energy -275434.986588
O1 0.00084 0.00028 0.00087
O2 -0.00025 -0.00266 -0.00361
O3 -0.00061 -0.00001 0.00380
O4 -0.02690 -0.01055 -0.05865
O5 0.00060 -0.00063 -0.00017
O6 -0.00503 -0.00998 -0.00691
O7 0.00074 -0.00094 0.00107
O8 0.00121 0.00166 -0.00020
O9 0.00141 0.00232 0.00396
O10 -0.00123 0.00083 -0.00007
O11 -0.00027 0.00103 0.00039
O12 0.00005 0.00168 -0.00014
O13 0.00138 -0.00016 0.00124
O14 -0.00125 0.00038 -0.00112
O15 0.00016 0.00093 0.00205
O16 0.00309 -0.00291 0.00266
O17 -0.00002 -0.00038 0.00026
O18 0.01122 -0.01740 -0.01245
Na1 0.00016 -0.00041 -0.00160
Na2 -0.00371 0.00149 0.00115
Na3 -0.00093 -0.00015 -0.00093
Na4 -0.00033 0.00024 0.00346
Na5 -0.00024 0.00010 -0.00195
Na6 -0.00015 0.00047 0.00033
Na7 -0.00294 0.00360 0.00087
K1 -0.00007 0.00096 0.00011
K2 -0.00022 0.00005 -0.00077
K3 -0.01102 -0.00715 -0.00171
K4 0.00603 0.00132 -0.00490
K5 0.00255 -0.00563 -0.00802
K6 -0.00008 0.00102 -0.00130
K7 0.00072 -0.00032 -0.00100
Ag1 0.00166 -0.00155 -0.00095
Ag2 0.00047 0.00085 -0.00409
Ag3 0.00357 -0.00887 0.00384
Ag4 -0.00015 0.00005 0.00068
Ag5 -0.00117 -0.00109 0.00294
Ag6 -0.01308 -0.01711 -0.01665
Ag7 -0.00088 0.00073 0.00090
Hg1 0.00008 -0.00003 -0.00044
Hg2 0.00124 -0.00350 0.00078
Hg3 0.00260 -0.00123 -0.00213
Hg4 0.00149 -0.00012 0.00057
Hg5 0.00072 -0.00034 -0.00022
Hg6 -0.00082 0.00046 -0.00059
Hg7 0.00030 0.00285 -0.00077
Hg8 -0.00171 0.00240 0.00029
Tl1 -0.00118 -0.00022 -0.00289
Tl2 0.00785 0.00356 -0.00269
Tl3 -0.00360 0.00197 -0.01684
Tl4 -0.00034 0.00064 -0.00042
Tl5 -0.00070 -0.00100 -0.00148
Tl6 -0.00140 -0.00211 -0.00014
Tl7 0.03012 0.06455 0.12358
```

The force constants are Φ(iα, jβ) = −ΔF(jβ)/Δu(iα), with the forces at rest taken off. In the first cell the force on O1 changes by -0.27823 eV/Å along its shift, so its spring that way is 0.27823/0.015 = 18.549 eV/Å² from this one sense. The two senses are averaged, and symmetry supplies the other atoms.

An exact Φ is symmetric, and each row sums to zero over the atoms, since moving the whole crystal costs nothing. The raw one is asymmetric by 0.00034 eV/Å² in root mean square and 0.011 at most, and its sums miss zero by up to 0.00086. Both faults were taken out. That repair, weighted by the masses and applied to a mode's eigenvector, measures the mode's noise, which is taken as no less than the root-mean-square asymmetry divided by the mode's mean mass, weighted by the squared displacements. For the lowest mode its size is 1.27e-05 eV/Å²/amu, which is worth 521.47 × √1.27e-05 = 1.9 cm⁻¹. A mode whose frequency is under its own noise can't be told from zero.

Each site's own block of Φ gives the springs that hold it when all other atoms stand still, and the frequencies at which it would rattle alone:

| Site | Atoms | Principal springs (eV/Å²) | Lone frequencies (cm⁻¹) |
| --- | --- | --- | --- |
| O1 | 1 | 1.61 4.51 20.67 | 165 277 593 |
| O2 | 1 | 3.90 4.68 12.79 | 258 282 466 |
| O3 | 1 | 4.70 5.77 9.59 | 283 313 404 |
| O4 | 1 | 2.66 3.63 10.32 | 213 248 419 |
| O5 | 1 | 4.83 5.80 11.04 | 287 314 433 |
| O6 | 1 | 2.61 4.51 7.73 | 211 277 362 |
| O7 | 1 | 2.21 8.26 13.23 | 194 375 474 |
| O8 | 1 | 2.44 6.37 17.42 | 204 329 544 |
| O9 | 1 | 3.35 4.57 10.30 | 239 279 418 |
| O10 | 1 | 3.27 5.07 14.55 | 236 294 497 |
| O11 | 1 | 3.01 3.80 16.03 | 226 254 522 |
| O12 | 1 | 1.71 5.75 18.15 | 170 313 555 |
| O13 | 1 | 2.90 4.19 8.42 | 222 267 378 |
| O14 | 1 | 4.63 6.01 9.59 | 281 320 404 |
| O15 | 1 | 4.24 9.10 10.41 | 269 393 421 |
| O16 | 1 | 2.76 5.46 10.32 | 217 305 419 |
| O17 | 1 | 3.90 4.25 20.81 | 257 269 595 |
| O18 | 1 | 4.09 6.20 12.22 | 264 325 456 |
| Na1 | 1 | 2.82 4.01 7.16 | 183 218 291 |
| Na2 | 1 | 2.68 4.74 6.16 | 178 237 270 |
| Na3 | 1 | 3.15 5.32 6.05 | 193 251 267 |
| Na4 | 1 | 2.75 4.24 5.55 | 180 224 256 |
| Na5 | 1 | 2.21 2.62 5.40 | 162 176 253 |
| Na6 | 1 | 2.93 4.33 6.47 | 186 226 277 |
| Na7 | 1 | 2.80 3.45 4.72 | 182 202 236 |
| K1 | 1 | 1.31 3.40 4.34 | 96 154 174 |
| K2 | 1 | 2.01 2.63 3.26 | 118 135 151 |
| K3 | 1 | 1.30 2.85 4.10 | 95 141 169 |
| K4 | 1 | 1.97 2.47 3.00 | 117 131 144 |
| K5 | 1 | 1.43 2.83 3.42 | 100 140 154 |
| K6 | 1 | 1.47 3.80 5.90 | 101 163 203 |
| K7 | 1 | 1.37 1.75 2.99 | 98 110 144 |
| Ag1 | 1 | 1.70 4.89 7.58 | 65 111 138 |
| Ag2 | 1 | 1.66 2.50 8.61 | 65 79 147 |
| Ag3 | 1 | 1.39 1.72 10.03 | 59 66 159 |
| Ag4 | 1 | 2.01 2.23 13.19 | 71 75 182 |
| Ag5 | 1 | 2.46 3.71 10.15 | 79 97 160 |
| Ag6 | 1 | 2.20 4.30 9.05 | 75 104 151 |
| Ag7 | 1 | 2.53 5.01 7.97 | 80 112 142 |
| Hg1 | 1 | 4.12 6.14 39.50 | 75 91 231 |
| Hg2 | 1 | 3.74 5.61 34.02 | 71 87 215 |
| Hg3 | 1 | 2.03 4.51 15.73 | 52 78 146 |
| Hg4 | 1 | 0.88 1.94 3.71 | 35 51 71 |
| Hg5 | 1 | 3.70 4.66 31.21 | 71 80 206 |
| Hg6 | 1 | 1.40 2.02 3.26 | 44 52 67 |
| Hg7 | 1 | 1.50 3.10 4.05 | 45 65 74 |
| Hg8 | 1 | 3.48 6.31 27.44 | 69 92 193 |
| Tl1 | 1 | 5.66 8.23 15.07 | 87 105 142 |
| Tl2 | 1 | 5.96 8.94 18.07 | 89 109 155 |
| Tl3 | 1 | 7.37 8.57 13.98 | 99 107 136 |
| Tl4 | 1 | 6.35 7.09 13.76 | 92 97 135 |
| Tl5 | 1 | 3.48 4.04 8.43 | 68 73 106 |
| Tl6 | 1 | 3.89 7.50 17.46 | 72 100 152 |
| Tl7 | 1 | 6.70 8.19 10.90 | 94 104 120 |

### The modes

Dividing Φ by the square roots of the two masses gives the dynamical matrix, whose eigenvalues are the squared frequencies. Three are the crystal's rigid translations, which leaves 159 optical modes. The matrix was first split by the point group's representations, so that each mode has a label however close two frequencies lie. By symmetry the optical modes are 159A, allowed in both Raman and infrared spectra.

For the highest mode the eigenvalue is 1.4380 eV/Å²/amu, and 521.47 × √1.4380 = 625.3 cm⁻¹. These are transverse frequencies, without the field of a long polar wave. The number of atoms that take part is the inverse of the sum of the squares of their shares of the kinetic energy.

| Mode | cm⁻¹ | THz | Symmetry | Allowed in | Atoms taking part | Kinetic energy and motion |
| --- | --- | --- | --- | --- | --- | --- |
| 1 | 21.9 | 0.66 | A | Raman and infrared | 4.4 | Hg 69%, Ag 20% |
| 2 | 23.6 | 0.71 | A | Raman and infrared | 6.2 | Hg 69% |
| 3 | 27.5 | 0.82 | A | Raman and infrared | 14.1 | Hg 48%, Ag 23%, Tl 20% |
| 4 | 29.6 | 0.89 | A | Raman and infrared | 10.6 | Hg 59%, Ag 20%, Tl 17% |
| 5 | 31.0 | 0.93 | A | Raman and infrared | 8.2 | Hg 56%, Ag 21%, Tl 16% |
| 6 | 32.4 | 0.97 | A | Raman and infrared | 11.3 | Hg 51%, Tl 28% |
| 7 | 34.3 | 1.03 | A | Raman and infrared | 13.1 | Hg 53%, Tl 27% |
| 8 | 36.4 | 1.09 | A | Raman and infrared | 11.2 | Hg 50%, Ag 20%, Tl 16% |
| 9 | 36.7 | 1.10 | A | Raman and infrared | 10.2 | Hg 61%, Ag 19% |
| 10 | 38.7 | 1.16 | A | Raman and infrared | 16.3 | Ag 44%, Hg 31%, Tl 17% |
| 11 | 39.9 | 1.20 | A | Raman and infrared | 11.2 | Hg 42%, Tl 36% |
| 12 | 41.0 | 1.23 | A | Raman and infrared | 11.5 | Hg 50%, Ag 26%, Tl 16% |
| 13 | 42.8 | 1.28 | A | Raman and infrared | 12.1 | Hg 56%, Tl 19%, Ag 16% |
| 14 | 44.3 | 1.33 | A | Raman and infrared | 17.5 | Hg 35%, Ag 31%, Tl 25% |
| 15 | 44.6 | 1.34 | A | Raman and infrared | 17.9 | Hg 33%, Tl 31%, Ag 21% |
| 16 | 46.4 | 1.39 | A | Raman and infrared | 11.9 | Hg 52%, Ag 20% |
| 17 | 48.2 | 1.44 | A | Raman and infrared | 16.2 | Hg 41%, Tl 31%, Ag 17% |
| 18 | 49.6 | 1.49 | A | Raman and infrared | 17.2 | Hg 38%, Tl 34%, Ag 16% |
| 19 | 50.7 | 1.52 | A | Raman and infrared | 13.6 | Hg 47%, Tl 21%, Ag 19% |
| 20 | 51.5 | 1.55 | A | Raman and infrared | 11.7 | Ag 33%, Tl 31%, Hg 24% |
| 21 | 53.4 | 1.60 | A | Raman and infrared | 17.3 | Hg 42%, Tl 28%, Ag 22% |
| 22 | 54.6 | 1.64 | A | Raman and infrared | 15.0 | Tl 42%, Hg 34% |
| 23 | 55.0 | 1.65 | A | Raman and infrared | 14.9 | Tl 40%, Ag 26%, Hg 23% |
| 24 | 56.4 | 1.69 | A | Raman and infrared | 18.9 | Hg 37%, Tl 23%, Ag 21% |
| 25 | 57.9 | 1.74 | A | Raman and infrared | 16.1 | Ag 36%, Hg 28%, Tl 27% |
| 26 | 58.1 | 1.74 | A | Raman and infrared | 11.3 | Ag 39%, Tl 33%, Hg 19% |
| 27 | 60.5 | 1.81 | A | Raman and infrared | 14.1 | Tl 50%, Hg 23% |
| 28 | 62.2 | 1.86 | A | Raman and infrared | 14.3 | Tl 40%, Ag 28%, Hg 23% |
| 29 | 62.7 | 1.88 | A | Raman and infrared | 16.3 | Hg 35%, Tl 33%, Ag 23% |
| 30 | 63.7 | 1.91 | A | Raman and infrared | 12.9 | Hg 43%, Tl 31%, Ag 16% |
| 31 | 64.1 | 1.92 | A | Raman and infrared | 10.3 | Hg 56%, Tl 22% |
| 32 | 65.0 | 1.95 | A | Raman and infrared | 20.1 | Hg 33%, Ag 31%, Tl 19% |
| 33 | 66.5 | 1.99 | A | Raman and infrared | 13.9 | Hg 41%, Tl 34% |
| 34 | 66.8 | 2.00 | A | Raman and infrared | 19.3 | Ag 31%, Tl 29%, Hg 28% |
| 35 | 68.6 | 2.06 | A | Raman and infrared | 14.9 | Ag 35%, Hg 28%, Tl 21% |
| 36 | 69.7 | 2.09 | A | Raman and infrared | 8.0 | Hg 49%, Tl 32% |
| 37 | 71.1 | 2.13 | A | Raman and infrared | 17.1 | Ag 35%, Tl 34%, Hg 15% |
| 38 | 71.4 | 2.14 | A | Raman and infrared | 17.8 | Hg 40%, Tl 25%, Ag 21% |
| 39 | 73.7 | 2.21 | A | Raman and infrared | 14.2 | Ag 36%, Tl 25%, Hg 21% |
| 40 | 73.9 | 2.22 | A | Raman and infrared | 15.7 | Tl 40%, Hg 35%, Ag 15% |
| 41 | 75.5 | 2.26 | A | Raman and infrared | 16.8 | Ag 29%, K 25%, Hg 23% |
| 42 | 76.3 | 2.29 | A | Raman and infrared | 17.9 | Ag 29%, Tl 29%, Hg 21% |
| 43 | 77.4 | 2.32 | A | Raman and infrared | 18.2 | Ag 39%, Tl 24%, Hg 21% |
| 44 | 79.9 | 2.39 | A | Raman and infrared | 10.9 | Tl 33%, K 32%, Ag 15% |
| 45 | 80.3 | 2.41 | A | Raman and infrared | 5.6 | Hg 70% |
| 46 | 83.3 | 2.50 | A | Raman and infrared | 14.0 | Hg 46%, Tl 24%, Ag 18% |
| 47 | 85.2 | 2.55 | A | Raman and infrared | 7.1 | Ag 45%, Hg 30% |
| 48 | 86.2 | 2.58 | A | Raman and infrared | 17.7 | Ag 33%, Hg 29%, Tl 24% |
| 49 | 87.9 | 2.63 | A | Raman and infrared | 13.8 | Tl 36%, K 35% |
| 50 | 89.5 | 2.68 | A | Raman and infrared | 11.3 | Ag 42%, Tl 20%, Hg 17% |
| 51 | 92.5 | 2.77 | A | Raman and infrared | 19.6 | Hg 26%, K 24%, Ag 22% |
| 52 | 93.2 | 2.79 | A | Raman and infrared | 16.6 | Tl 34%, Ag 27%, K 23% |
| 53 | 96.2 | 2.88 | A | Raman and infrared | 18.6 | K 33%, Ag 22%, Tl 21% |
| 54 | 96.9 | 2.91 | A | Raman and infrared | 8.4 | K 59%, Tl 20% |
| 55 | 98.9 | 2.96 | A | Raman and infrared | 15.5 | Tl 29%, Hg 25%, Ag 23% |
| 56 | 101.1 | 3.03 | A | Raman and infrared | 17.2 | K 36%, Ag 23%, Tl 18% |
| 57 | 102.3 | 3.07 | A | Raman and infrared | 12.1 | K 43%, Ag 20% |
| 58 | 103.7 | 3.11 | A | Raman and infrared | 13.9 | K 39%, Ag 26%, Tl 16% |
| 59 | 104.1 | 3.12 | A | Raman and infrared | 20.1 | K 36%, Tl 21%, Ag 20% |
| 60 | 107.4 | 3.22 | A | Raman and infrared | 18.5 | K 38%, Ag 20%, Hg 17% |
| 61 | 109.7 | 3.29 | A | Raman and infrared | 22.4 | K 42%, Ag 15% |
| 62 | 110.4 | 3.31 | A | Raman and infrared | 14.1 | K 46%, Ag 18% |
| 63 | 114.1 | 3.42 | A | Raman and infrared | 12.7 | K 43%, Ag 30% |
| 64 | 115.3 | 3.46 | A | Raman and infrared | 18.5 | K 42%, Ag 21% |
| 65 | 117.7 | 3.53 | A | Raman and infrared | 11.4 | K 37%, Ag 32% |
| 66 | 118.9 | 3.57 | A | Raman and infrared | 10.4 | Ag 35%, K 29% |
| 67 | 122.2 | 3.66 | A | Raman and infrared | 19.6 | K 28%, Ag 27%, Tl 19% |
| 68 | 122.8 | 3.68 | A | Raman and infrared | 21.5 | O 31%, Na 21%, Ag 16% |
| 69 | 124.7 | 3.74 | A | Raman and infrared | 19.9 | Ag 33%, K 22% |
| 70 | 128.7 | 3.86 | A | Raman and infrared | 7.8 | K 38%, Ag 32%, Tl 16% |
| 71 | 130.8 | 3.92 | A | Raman and infrared | 17.4 | K 30%, Ag 22%, Na 16% |
| 72 | 133.7 | 4.01 | A | Raman and infrared | 22.2 | K 34%, Na 23%, O 19% |
| 73 | 135.5 | 4.06 | A | Raman and infrared | 22.1 | K 30%, O 20%, Na 18% |
| 74 | 137.2 | 4.11 | A | Raman and infrared | 17.1 | Na 31%, K 21%, Ag 16% |
| 75 | 137.3 | 4.12 | A | Raman and infrared | 12.5 | K 40%, Na 22%, Ag 16% |
| 76 | 138.7 | 4.16 | A | Raman and infrared | 15.2 | Ag 33%, K 29%, Tl 18% |
| 77 | 140.3 | 4.21 | A | Raman and infrared | 12.9 | Ag 40%, K 20%, O 15% |
| 78 | 140.8 | 4.22 | A | Raman and infrared | 10.3 | K 30%, Tl 24%, Ag 21% |
| 79 | 143.2 | 4.29 | A | Raman and infrared | 8.1 | K 50%, Ag 22% |
| 80 | 146.6 | 4.40 | A | Raman and infrared | 22.2 | Na 32%, O 25%, K 23% |
| 81 | 149.3 | 4.48 | A | Raman and infrared | 15.7 | K 40%, O 19%, Na 16% |
| 82 | 151.2 | 4.53 | A | Raman and infrared | 16.4 | K 39%, O 23%, Na 21% |
| 83 | 153.4 | 4.60 | A | Raman and infrared | 19.2 | K 28%, Na 24%, Tl 18% |
| 84 | 153.7 | 4.61 | A | Raman and infrared | 13.6 | Na 35%, K 30%, O 25% |
| 85 | 155.2 | 4.65 | A | Raman and infrared | 18.1 | K 40%, Na 22% |
| 86 | 158.4 | 4.75 | A | Raman and infrared | 11.6 | K 57%, Na 18% |
| 87 | 159.9 | 4.80 | A | Raman and infrared | 16.6 | K 37%, Na 27%, O 19% |
| 88 | 165.0 | 4.95 | A | Raman and infrared | 12.4 | Na 43%, K 28%, O 21% |
| 89 | 165.7 | 4.97 | A | Raman and infrared | 16.3 | Na 34%, O 25%, K 24% |
| 90 | 168.2 | 5.04 | A | Raman and infrared | 9.1 | K 41%, O 24%, Na 20% |
| 91 | 169.3 | 5.07 | A | Raman and infrared | 7.6 | Na 39%, K 38% |
| 92 | 173.3 | 5.19 | A | Raman and infrared | 16.9 | K 37%, O 28%, Na 24% |
| 93 | 176.4 | 5.29 | A | Raman and infrared | 18.5 | Na 36%, O 25%, K 21% |
| 94 | 180.6 | 5.41 | A | Raman and infrared | 13.5 | Na 43%, K 22%, O 20% |
| 95 | 184.3 | 5.53 | A | Raman and infrared | 7.5 | Ag 39%, Na 21%, O 17% |
| 96 | 187.4 | 5.62 | A | Raman and infrared | 15.8 | Na 44%, O 32% |
| 97 | 188.6 | 5.66 | A | Raman and infrared | 10.7 | Na 54%, O 18% |
| 98 | 189.4 | 5.68 | A | Raman and infrared | 16.9 | Na 46%, O 26%, K 16% |
| 99 | 194.0 | 5.82 | A | Raman and infrared | 7.3 | Na 45%, O 29% |
| 100 | 197.2 | 5.91 | A | Raman and infrared | 8.4 | K 31%, O 31%, Na 30% |
| 101 | 202.2 | 6.06 | A | Raman and infrared | 10.3 | Na 49%, O 37% |
| 102 | 205.3 | 6.16 | A | Raman and infrared | 8.2 | O 50%, Na 32% |
| 103 | 212.8 | 6.38 | A | Raman and infrared | 8.8 | O 64%, Na 23% |
| 104 | 215.7 | 6.47 | A | Raman and infrared | 6.7 | Na 58%, O 33% |
| 105 | 216.6 | 6.49 | A | Raman and infrared | 8.0 | O 60%, Na 26% |
| 106 | 218.7 | 6.56 | A | Raman and infrared | 19.4 | O 58%, Na 26% |
| 107 | 222.5 | 6.67 | A | Raman and infrared | 13.6 | Na 45%, O 42% |
| 108 | 224.0 | 6.72 | A | Raman and infrared | 7.8 | Na 46%, O 40% |
| 109 | 229.6 | 6.88 | A | Raman and infrared | 11.3 | O 59%, Na 29% |
| 110 | 230.8 | 6.92 | A | Raman and infrared | 5.0 | O 69%, Na 20% |
| 111 | 233.1 | 6.99 | A | Raman and infrared | 10.8 | Na 56%, O 34% |
| 112 | 238.1 | 7.14 | A | Raman and infrared | 5.7 | Na 58%, O 28% |
| 113 | 245.5 | 7.36 | A | Raman and infrared | 7.8 | O 66%, Na 25% |
| 114 | 249.9 | 7.49 | A | Raman and infrared | 7.2 | O 55%, Na 37% |
| 115 | 252.4 | 7.57 | A | Raman and infrared | 9.0 | O 52%, Na 40% |
| 116 | 258.6 | 7.75 | A | Raman and infrared | 7.9 | O 71%, Na 21% |
| 117 | 261.0 | 7.82 | A | Raman and infrared | 9.9 | O 70%, Na 25% |
| 118 | 266.5 | 7.99 | A | Raman and infrared | 7.2 | O 75%, Na 20% |
| 119 | 275.9 | 8.27 | A | Raman and infrared | 5.0 | O 72%, Na 25% |
| 120 | 278.5 | 8.35 | A | Raman and infrared | 6.4 | O 73%, Na 24% |
| 121 | 284.9 | 8.54 | A | Raman and infrared | 9.6 | O 79%, Na 15% |
| 122 | 289.0 | 8.66 | A | Raman and infrared | 12.2 | O 71%, Na 26% |
| 123 | 294.3 | 8.82 | A | Raman and infrared | 8.9 | O 80%, Na 16% |
| 124 | 294.9 | 8.84 | A | Raman and infrared | 9.1 | O 82% |
| 125 | 298.7 | 8.95 | A | Raman and infrared | 10.7 | O 84% |
| 126 | 304.1 | 9.12 | A | Raman and infrared | 10.8 | O 78%, Na 18% |
| 127 | 306.3 | 9.18 | A | Raman and infrared | 12.0 | O 67%, Na 30% |
| 128 | 309.2 | 9.27 | A | Raman and infrared | 9.1 | O 77%, Na 17% |
| 129 | 313.1 | 9.39 | A | Raman and infrared | 10.3 | O 85% |
| 130 | 316.6 | 9.49 | A | Raman and infrared | 14.2 | O 79%, Na 16% |
| 131 | 318.2 | 9.54 | A | Raman and infrared | 9.8 | O 78%, Na 19% |
| 132 | 321.5 | 9.64 | A | Raman and infrared | 7.5 | O 80% |
| 133 | 330.5 | 9.91 | A | Raman and infrared | 10.9 | O 75%, Na 21% |
| 134 | 334.9 | 10.04 | A | Raman and infrared | 3.6 | O 81% |
| 135 | 338.9 | 10.16 | A | Raman and infrared | 7.9 | O 81%, Na 15% |
| 136 | 343.8 | 10.31 | A | Raman and infrared | 2.9 | O 74%, Na 22% |
| 137 | 353.2 | 10.59 | A | Raman and infrared | 6.4 | O 85% |
| 138 | 360.1 | 10.80 | A | Raman and infrared | 3.5 | O 60%, Na 38% |
| 139 | 366.6 | 10.99 | A | Raman and infrared | 9.7 | O 91% |
| 140 | 374.0 | 11.21 | A | Raman and infrared | 6.7 | O 89% |
| 141 | 376.8 | 11.29 | A | Raman and infrared | 7.1 | O 78%, Na 19% |
| 142 | 386.5 | 11.59 | A | Raman and infrared | 4.9 | O 92% |
| 143 | 398.1 | 11.94 | A | Raman and infrared | 3.0 | O 87% |
| 144 | 408.8 | 12.26 | A | Raman and infrared | 4.3 | O 95% |
| 145 | 419.8 | 12.58 | A | Raman and infrared | 6.7 | O 93% |
| 146 | 423.3 | 12.69 | A | Raman and infrared | 3.3 | O 91%; stretches Ag–O |
| 147 | 435.6 | 13.06 | A | Raman and infrared | 8.9 | O 92% |
| 148 | 446.1 | 13.37 | A | Raman and infrared | 2.1 | O 96% |
| 149 | 453.2 | 13.59 | A | Raman and infrared | 3.0 | O 93% |
| 150 | 466.1 | 13.97 | A | Raman and infrared | 6.5 | O 97% |
| 151 | 471.5 | 14.14 | A | Raman and infrared | 7.7 | O 96% |
| 152 | 479.9 | 14.39 | A | Raman and infrared | 2.7 | O 96% |
| 153 | 502.3 | 15.06 | A | Raman and infrared | 2.2 | O 98%; stretches Hg–O |
| 154 | 511.4 | 15.33 | A | Raman and infrared | 3.0 | O 89%; stretches Hg–O |
| 155 | 553.1 | 16.58 | A | Raman and infrared | 2.1 | O 98%; stretches Hg–O |
| 156 | 556.8 | 16.69 | A | Raman and infrared | 2.3 | O 89%; stretches Hg–O |
| 157 | 590.3 | 17.70 | A | Raman and infrared | 2.2 | O 89%; stretches Hg–O |
| 158 | 604.4 | 18.12 | A | Raman and infrared | 2.1 | O 100%; stretches Hg–O |
| 159 | 625.3 | 18.75 | A | Raman and infrared | 2.5 | O 88%; stretches Hg–O |

The eigenvectors of the lowest and highest modes follow, weighted by mass and of unit length, with one partner of any degenerate set:

| Atom | 22 cm⁻¹ (A) | 24 cm⁻¹ (A) | 28 cm⁻¹ (A) | 604 cm⁻¹ (A) | 625 cm⁻¹ (A) |
| --- | --- | --- | --- | --- | --- |
| O1 | -0.011 0.024 -0.005 | -0.028 -0.028 -0.028 | -0.003 -0.025 -0.044 | -0.697 0.163 -0.134 | -0.596 0.140 -0.132 |
| O2 | -0.009 0.002 -0.018 | -0.009 0.014 0.012 | -0.047 0.018 -0.030 | 0.000 0.001 0.006 | -0.003 -0.002 0.004 |
| O3 | -0.032 -0.004 0.006 | -0.028 0.010 0.007 | 0.011 -0.017 0.028 | 0.007 -0.033 -0.025 | 0.027 0.008 -0.009 |
| O4 | 0.012 0.023 -0.022 | -0.006 0.024 0.004 | -0.036 -0.036 0.043 | -0.001 0.002 -0.004 | 0.004 -0.001 0.013 |
| O5 | 0.000 -0.012 -0.003 | -0.015 0.006 0.005 | 0.009 -0.011 0.006 | 0.012 -0.004 0.005 | -0.011 -0.026 -0.006 |
| O6 | -0.002 -0.005 -0.017 | -0.018 0.013 0.003 | -0.011 -0.016 0.020 | -0.009 0.005 -0.012 | 0.028 0.018 -0.004 |
| O7 | 0.016 -0.015 -0.006 | -0.013 0.007 0.026 | -0.034 0.009 -0.012 | 0.002 0.014 0.004 | -0.002 0.000 -0.001 |
| O8 | 0.016 0.025 -0.016 | -0.022 0.010 0.020 | -0.039 0.022 -0.017 | -0.012 -0.021 0.026 | -0.005 -0.009 0.012 |
| O9 | 0.006 0.010 -0.002 | -0.030 -0.003 0.024 | -0.002 -0.004 0.021 | 0.000 0.004 -0.001 | 0.000 -0.001 -0.001 |
| O10 | 0.033 0.010 -0.003 | -0.054 -0.013 -0.020 | 0.031 0.004 -0.011 | 0.021 0.022 -0.039 | -0.006 0.011 -0.001 |
| O11 | 0.028 0.005 0.000 | -0.005 -0.006 -0.008 | -0.018 -0.009 -0.012 | 0.013 -0.031 -0.008 | 0.003 -0.009 -0.014 |
| O12 | 0.032 -0.001 -0.039 | 0.006 0.036 0.050 | 0.012 0.013 -0.009 | -0.005 -0.040 0.064 | -0.012 -0.006 0.025 |
| O13 | 0.005 -0.005 -0.001 | -0.028 -0.014 0.016 | 0.005 0.037 0.000 | -0.007 0.000 -0.002 | 0.001 -0.001 -0.001 |
| O14 | 0.002 -0.003 -0.006 | -0.007 0.012 0.022 | 0.006 -0.009 0.014 | -0.001 -0.001 0.002 | -0.001 -0.004 0.001 |
| O15 | -0.002 -0.021 0.020 | -0.023 0.009 0.013 | -0.021 0.002 0.011 | -0.007 0.030 0.011 | 0.016 -0.007 -0.011 |
| O16 | 0.011 0.022 -0.010 | -0.020 0.009 -0.002 | 0.038 0.012 -0.012 | -0.004 -0.003 0.000 | 0.000 -0.008 0.004 |
| O17 | -0.020 -0.014 -0.025 | -0.023 0.020 0.009 | -0.001 0.004 -0.015 | 0.648 -0.150 0.098 | -0.660 0.161 -0.126 |
| O18 | -0.005 -0.002 -0.021 | -0.021 0.030 0.010 | -0.020 0.006 -0.006 | 0.011 0.010 -0.011 | -0.010 -0.017 0.028 |
| Na1 | 0.000 -0.022 -0.003 | -0.023 0.018 0.005 | -0.017 -0.001 -0.006 | -0.014 0.009 0.004 | 0.003 0.005 0.006 |
| Na2 | -0.007 -0.006 -0.019 | -0.018 0.015 0.007 | -0.013 0.005 -0.019 | -0.012 0.003 -0.005 | 0.012 0.016 -0.013 |
| Na3 | 0.008 0.030 -0.017 | -0.040 0.005 0.012 | 0.009 0.023 0.013 | 0.003 0.002 -0.001 | 0.001 0.002 -0.001 |
| Na4 | -0.002 -0.025 -0.034 | -0.018 0.022 0.000 | -0.001 -0.016 -0.014 | -0.017 -0.001 -0.009 | 0.000 -0.002 -0.003 |
| Na5 | -0.006 -0.049 -0.090 | -0.035 0.011 0.033 | 0.003 0.012 0.026 | -0.016 -0.002 -0.004 | 0.001 -0.019 0.000 |
| Na6 | 0.020 -0.007 0.006 | -0.020 0.010 0.027 | -0.008 -0.004 0.003 | 0.000 0.000 -0.003 | 0.003 0.001 0.000 |
| Na7 | -0.007 0.000 -0.024 | -0.010 0.013 0.013 | -0.011 -0.004 0.006 | 0.001 0.000 -0.001 | 0.000 0.001 -0.001 |
| K1 | -0.038 0.062 0.016 | 0.108 -0.023 -0.053 | 0.065 -0.013 -0.089 | 0.005 -0.001 0.018 | 0.001 0.001 0.007 |
| K2 | 0.023 0.014 -0.013 | -0.054 0.016 0.010 | 0.022 -0.025 -0.025 | 0.005 -0.003 0.002 | 0.005 0.005 -0.001 |
| K3 | 0.019 0.018 -0.050 | -0.020 0.027 -0.006 | -0.079 0.000 0.059 | 0.001 -0.001 0.000 | 0.000 -0.001 0.000 |
| K4 | 0.003 -0.016 0.004 | -0.051 0.014 0.008 | -0.035 0.053 0.011 | 0.008 0.000 0.001 | -0.001 -0.005 0.002 |
| K5 | 0.023 0.029 -0.044 | -0.022 0.020 0.043 | -0.068 -0.109 0.085 | 0.000 0.000 0.001 | 0.000 0.000 -0.001 |
| K6 | 0.007 -0.034 0.017 | -0.049 0.051 -0.064 | -0.014 0.042 -0.067 | 0.010 0.002 0.009 | 0.018 0.002 0.001 |
| K7 | 0.038 0.008 0.000 | -0.025 -0.018 0.054 | -0.031 0.048 -0.025 | 0.001 0.002 0.003 | 0.002 -0.001 0.000 |
| Ag1 | 0.137 0.001 0.039 | -0.114 -0.024 -0.028 | 0.137 -0.023 0.170 | -0.004 -0.003 0.001 | -0.001 -0.001 0.000 |
| Ag2 | 0.105 -0.015 0.202 | -0.156 0.022 -0.048 | 0.171 -0.047 0.181 | 0.000 0.002 -0.002 | -0.001 -0.001 0.001 |
| Ag3 | -0.123 -0.211 0.012 | 0.047 0.079 0.009 | 0.027 -0.062 -0.026 | 0.000 0.000 0.000 | 0.000 0.001 0.000 |
| Ag4 | 0.123 0.020 0.082 | 0.189 -0.055 0.059 | -0.155 0.046 0.005 | 0.000 0.001 0.000 | 0.000 0.001 0.000 |
| Ag5 | -0.060 -0.029 0.052 | 0.151 0.153 -0.003 | 0.024 0.180 -0.144 | 0.000 0.000 0.000 | 0.000 0.000 0.000 |
| Ag6 | -0.094 -0.078 0.108 | 0.007 0.046 -0.007 | -0.023 -0.053 0.028 | -0.002 0.000 -0.001 | -0.001 0.001 0.000 |
| Ag7 | 0.052 0.099 0.058 | -0.041 0.048 -0.037 | 0.163 0.067 -0.010 | 0.002 -0.001 0.004 | 0.001 -0.001 0.001 |
| Hg1 | -0.070 -0.019 -0.059 | -0.084 -0.009 -0.053 | 0.007 -0.019 -0.140 | 0.011 -0.012 0.009 | 0.334 -0.085 0.055 |
| Hg2 | 0.120 0.068 -0.052 | -0.031 0.071 0.117 | -0.032 0.056 -0.044 | 0.007 0.017 -0.020 | 0.004 0.005 -0.008 |
| Hg3 | -0.660 -0.090 0.011 | 0.015 0.092 0.046 | 0.038 -0.117 0.194 | -0.003 0.003 0.004 | -0.001 0.000 0.001 |
| Hg4 | 0.332 0.015 -0.147 | 0.456 -0.225 -0.257 | -0.083 -0.371 0.065 | 0.000 0.000 0.000 | 0.000 0.000 0.000 |
| Hg5 | 0.104 0.021 -0.011 | -0.118 -0.037 -0.072 | 0.042 0.010 -0.103 | -0.002 0.010 0.002 | 0.000 -0.001 0.007 |
| Hg6 | -0.005 -0.016 0.243 | 0.405 -0.040 -0.134 | 0.236 0.082 -0.146 | 0.000 0.000 -0.001 | 0.000 0.000 0.000 |
| Hg7 | 0.034 0.084 -0.052 | 0.016 -0.320 0.124 | -0.040 0.318 -0.142 | 0.000 0.000 0.000 | 0.000 0.000 0.000 |
| Hg8 | -0.016 -0.008 -0.045 | -0.037 0.044 0.064 | -0.164 0.046 -0.083 | 0.000 -0.003 -0.002 | 0.001 0.001 -0.001 |
| Tl1 | 0.008 -0.060 0.001 | -0.122 0.016 0.045 | 0.047 0.030 0.094 | 0.002 -0.004 0.001 | 0.000 0.001 0.000 |
| Tl2 | -0.018 0.028 -0.058 | -0.052 0.095 0.042 | -0.238 0.093 -0.102 | -0.002 -0.002 0.001 | 0.003 0.003 -0.003 |
| Tl3 | 0.041 0.071 -0.072 | -0.107 -0.051 -0.008 | 0.148 -0.038 0.185 | 0.000 0.000 0.000 | -0.001 0.001 -0.001 |
| Tl4 | 0.030 -0.022 -0.047 | -0.077 -0.023 0.072 | -0.029 0.026 -0.018 | 0.000 0.000 0.000 | 0.001 0.003 0.002 |
| Tl5 | -0.116 0.098 -0.009 | -0.041 0.014 -0.122 | 0.061 -0.142 -0.026 | 0.004 0.001 0.003 | -0.006 0.000 0.009 |
| Tl6 | 0.054 0.028 0.068 | 0.006 -0.018 0.044 | -0.057 -0.008 0.032 | -0.001 -0.001 -0.003 | -0.001 0.000 0.002 |
| Tl7 | 0.001 -0.063 -0.034 | -0.082 0.083 0.054 | -0.078 -0.050 0.110 | 0.000 -0.002 0.001 | -0.003 0.000 -0.002 |

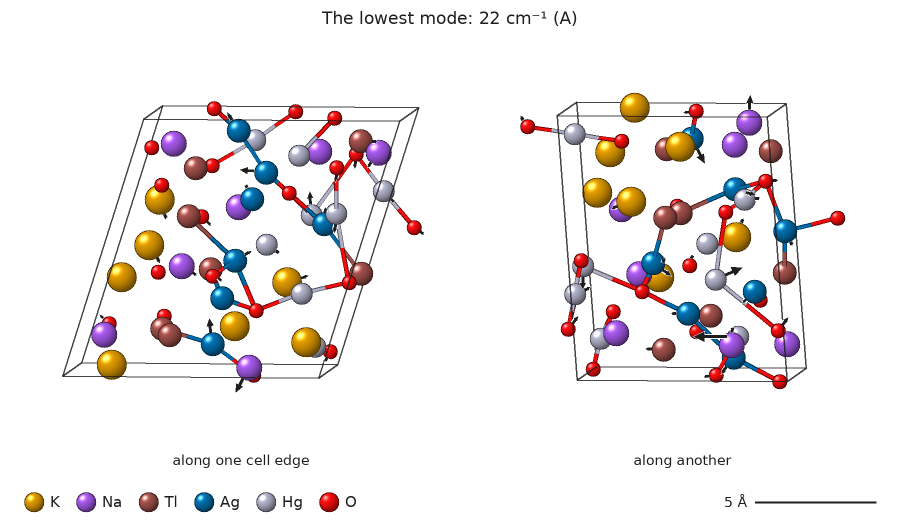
The lowest mode of polymorph F1 of K7Na7Tl7Ag7Hg8O18, at 22 cm⁻¹ (A). Its kinetic energy and motion: Hg 69%, Ag 20%. The arrows give the atoms' displacements, much enlarged and seen along two edges of the cell. Those under 15% of the largest are left out.

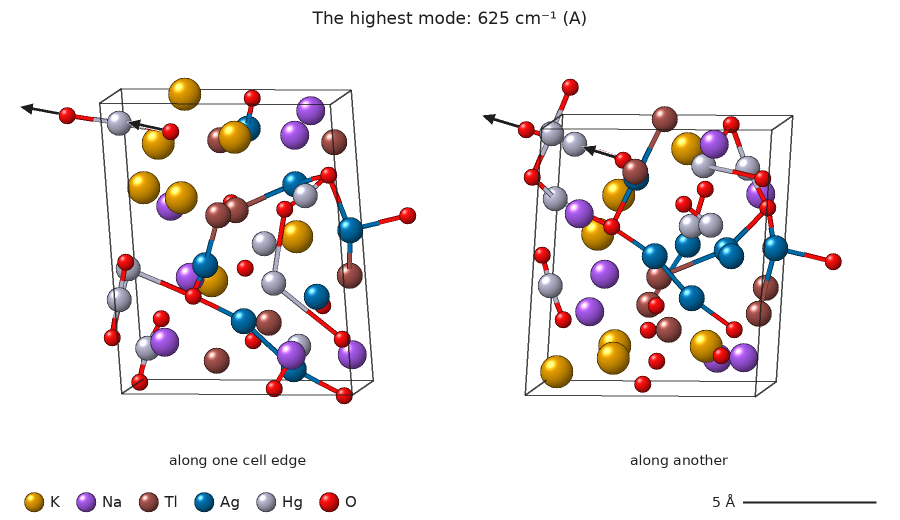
The highest mode of polymorph F1 of K7Na7Tl7Ag7Hg8O18, at 625 cm⁻¹ (A). Its kinetic energy and motion: O 88%; stretches Hg–O. The arrows give the atoms' displacements, much enlarged and seen along two edges of the cell. Those under 15% of the largest are left out.

### Convergence and error bars

To test the settings, a mode was frozen in, by 0.03 Å for the atom that moves most, in both senses. The table has its normal coordinate Q in Å √amu, and the returned forces projected on it, in eV/(Å √amu). The frequency is 521.47 times the root of (F₋ − F₊)/2Q.

| Mode | k-mesh | Cutoff (eV) | Q | F₊ | F₋ | cm⁻¹ |
| --- | --- | --- | --- | --- | --- | --- |
| 285 cm⁻¹ (A) | 4×3×3 | 500 | 0.26051 | -0.076635 | 0.079114 | 285.11 |
| 285 cm⁻¹ (A) | 5×5×4 | 500 | 0.26051 | -0.076605 | 0.079148 | 285.11 |
| 285 cm⁻¹ (A) | 4×3×3 | 650 | 0.26051 | -0.076582 | 0.079139 | 285.08 |
| 625 cm⁻¹ (A) | 4×3×3 | 500 | 0.17354 | -0.247586 | 0.252998 | 626.26 |
| 625 cm⁻¹ (A) | 5×5×4 | 500 | 0.17354 | -0.247590 | 0.252994 | 626.26 |
| 625 cm⁻¹ (A) | 4×3×3 | 650 | 0.17354 | -0.247427 | 0.252669 | 625.95 |

So the mode at 285 cm⁻¹ (A) moves by 0.00 for the finer mesh, 0.03 for the higher cutoff, 0.22 for freezing the mode in place of single atoms and 0.07 for the noise in the force constants, which add in quadrature to ±0.3 cm⁻¹.

So the mode at 625 cm⁻¹ (A) moves by 0.00 for the finer mesh, 0.31 for the higher cutoff, 0.92 for freezing the mode in place of single atoms and 0.05 for the noise in the force constants, which add in quadrature to ±1.0 cm⁻¹.

The error bars are numerical, and rounded up. They leave out the functional's own error, which is usually the larger, and all effects of temperature.

### Against the learned potential

The search for structures calculated the same modes in its learned interatomic potential, which is neither PET-MAD nor PET-OMat, and returned the frequencies in the last column.

| Place | DFT (cm⁻¹) | Potential (cm⁻¹) |
| --- | --- | --- |
| 1 | 22 | 19 |
| 2 | 24 | 24 |
| 3 | 28 | 27 |
| 4 | 30 | 30 |
| 5 | 31 | 31 |
| 6 | 32 | 32 |
| 7 | 34 | 35 |
| 8 | 36 | 38 |
| 9 | 37 | 38 |
| 10 | 39 | 40 |
| 11 | 40 | 42 |
| 12 | 41 | 42 |
| 13 | 43 | 43 |
| 14 | 44 | 45 |
| 15 | 45 | 45 |
| 16 | 46 | 47 |
| 17 | 48 | 48 |
| 18 | 50 | 49 |
| 19 | 51 | 51 |
| 20 | 52 | 52 |
| 21 | 53 | 54 |
| 22 | 55 | 55 |
| 23 | 55 | 56 |
| 24 | 56 | 56 |
| 25 | 58 | 58 |
| 26 | 58 | 59 |
| 27 | 60 | 61 |
| 28 | 62 | 63 |
| 29 | 63 | 63 |
| 30 | 64 | 64 |
| 31 | 64 | 65 |
| 32 | 65 | 66 |
| 33 | 66 | 66 |
| 34 | 67 | 66 |
| 35 | 69 | 68 |
| 36 | 70 | 69 |
| 37 | 71 | 72 |
| 38 | 71 | 72 |
| 39 | 74 | 74 |
| 40 | 74 | 74 |
| 41 | 75 | 75 |
| 42 | 76 | 76 |
| 43 | 77 | 78 |
| 44 | 80 | 79 |
| 45 | 80 | 80 |
| 46 | 83 | 83 |
| 47 | 85 | 85 |
| 48 | 86 | 87 |
| 49 | 88 | 88 |
| 50 | 90 | 89 |
| 51 | 92 | 93 |
| 52 | 93 | 94 |
| 53 | 96 | 96 |
| 54 | 97 | 97 |
| 55 | 99 | 100 |
| 56 | 101 | 101 |
| 57 | 102 | 102 |
| 58 | 104 | 104 |
| 59 | 104 | 105 |
| 60 | 107 | 108 |
| 61 | 110 | 110 |
| 62 | 110 | 112 |
| 63 | 114 | 114 |
| 64 | 115 | 116 |
| 65 | 118 | 117 |
| 66 | 119 | 119 |
| 67 | 122 | 122 |
| 68 | 123 | 124 |
| 69 | 125 | 125 |
| 70 | 129 | 129 |
| 71 | 131 | 131 |
| 72 | 134 | 133 |
| 73 | 135 | 135 |
| 74 | 137 | 135 |
| 75 | 137 | 139 |
| 76 | 139 | 140 |
| 77 | 140 | 141 |
| 78 | 141 | 143 |
| 79 | 143 | 144 |
| 80 | 147 | 147 |
| 81 | 149 | 150 |
| 82 | 151 | 152 |
| 83 | 153 | 153 |
| 84 | 154 | 155 |
| 85 | 155 | 157 |
| 86 | 158 | 158 |
| 87 | 160 | 162 |
| 88 | 165 | 164 |
| 89 | 166 | 166 |
| 90 | 168 | 170 |
| 91 | 169 | 171 |
| 92 | 173 | 175 |
| 93 | 176 | 178 |
| 94 | 181 | 181 |
| 95 | 184 | 185 |
| 96 | 187 | 187 |
| 97 | 189 | 190 |
| 98 | 189 | 191 |
| 99 | 194 | 195 |
| 100 | 197 | 198 |
| 101 | 202 | 203 |
| 102 | 205 | 206 |
| 103 | 213 | 211 |
| 104 | 216 | 213 |
| 105 | 217 | 218 |
| 106 | 219 | 220 |
| 107 | 223 | 223 |
| 108 | 224 | 224 |
| 109 | 230 | 231 |
| 110 | 231 | 232 |
| 111 | 233 | 235 |
| 112 | 238 | 239 |
| 113 | 246 | 246 |
| 114 | 250 | 252 |
| 115 | 252 | 253 |
| 116 | 259 | 258 |
| 117 | 261 | 261 |
| 118 | 266 | 264 |
| 119 | 276 | 271 |
| 120 | 278 | 280 |
| 121 | 285 | 281 |
| 122 | 289 | 286 |
| 123 | 294 | 291 |
| 124 | 295 | 296 |
| 125 | 299 | 298 |
| 126 | 304 | 301 |
| 127 | 306 | 302 |
| 128 | 309 | 308 |
| 129 | 313 | 311 |
| 130 | 317 | 315 |
| 131 | 318 | 317 |
| 132 | 322 | 321 |
| 133 | 331 | 328 |
| 134 | 335 | 333 |
| 135 | 339 | 338 |
| 136 | 344 | 349 |
| 137 | 353 | 352 |
| 138 | 360 | 356 |
| 139 | 367 | 368 |
| 140 | 374 | 374 |
| 141 | 377 | 386 |
| 142 | 386 | 395 |
| 143 | 398 | 404 |
| 144 | 409 | 420 |
| 145 | 420 | 425 |
| 146 | 423 | 439 |
| 147 | 436 | 449 |
| 148 | 446 | 459 |
| 149 | 453 | 462 |
| 150 | 466 | 479 |
| 151 | 472 | 483 |
| 152 | 480 | 494 |
| 153 | 502 | 519 |
| 154 | 511 | 523 |
| 155 | 553 | 566 |
| 156 | 557 | 569 |
| 157 | 590 | 600 |
| 158 | 604 | 611 |
| 159 | 625 | 636 |

Paired in order of frequency, the learned potential's 159 optical modes differ from DFT's by 4 cm⁻¹ in root mean square, and by 17 at most. Above 100 cm⁻¹ the potential is 0.4% higher at the median. Its lowest is 19 cm⁻¹ and its highest 636. Each method is on its own relaxed cell.

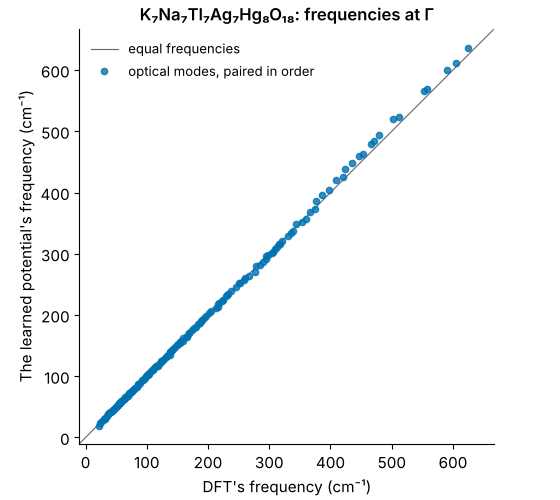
The optical frequencies at Γ of polymorph F1 of K7Na7Tl7Ag7Hg8O18, in the learned potential against DFT, paired in order of frequency and not by symmetry. An imaginary frequency is drawn as negative.

```
Our DFT code, r²SCAN+rVV10, a relaxation of the cell and the atoms: 54 atoms (P1 at rest), 4×3×3 k-points, 500 eV, 16 s on one NVIDIA H100 GPU
Our DFT code, r²SCAN+rVV10, the forces and stress at rest: 54 atoms (P1 at rest), 4×3×3 k-points, 500 eV, 7 s on one NVIDIA H100 GPU
Our DFT code, r²SCAN+rVV10, the forces of a displaced cell: 54 atoms (P1 at rest), 4×3×3 k-points, 500 eV, 7 s (median of 324 runs) on one NVIDIA H100 GPU
Our DFT code, r²SCAN+rVV10, the forces of a frozen mode: 54 atoms (P1 at rest), 4×3×3 k-points, 500 eV, 7 s (median of 4 runs) on one NVIDIA H100 GPU
Our DFT code, r²SCAN+rVV10, the forces of a frozen mode: 54 atoms (P1 at rest), 5×5×4 k-points, 500 eV, 12 s (median of 4 runs) on one NVIDIA H100 GPU
Our DFT code, r²SCAN+rVV10, the forces of a frozen mode: 54 atoms (P1 at rest), 4×3×3 k-points, 650 eV, 7 s (median of 4 runs) on one NVIDIA H100 GPU
```

### Limits

Only Γ was calculated, so these modes say nothing of distortions that enlarge the cell. They are harmonic, at 0 K.

## Permittivity and Born charges: polymorph F1 of K7Na7Tl7Ag7Hg8O18

The state of this polymorph that was run is F1-1.

### The electrons' response

A steady field polarises the electrons while the nuclei stay where they are. Density-functional perturbation theory gives that response, local fields included, here in r²SCAN in our DFT code, starting from a mesh of 3×3×3 k-points. The cell is the one that was relaxed for the vibrations, in r²SCAN+rVV10, and the axes are its Cartesian ones. The gap in this run is 0.93 eV.

It returned the following, as our script lays it out, with the sites numbered from 0 in the order O1, O2, O3, O4, O5, O6, O7, O8, O9, O10, O11, O12, O13, O14, O15, O16, O17, O18, Na1, Na2, Na3, Na4, Na5, Na6, Na7, K1, K2, K3, K4, K5, K6, K7, Ag1, Ag2, Ag3, Ag4, Ag5, Ag6, Ag7, Hg1, Hg2, Hg3, Hg4, Hg5, Hg6, Hg7, Hg8, Tl1, Tl2, Tl3, Tl4, Tl5, Tl6, Tl7.

```
  ε∞ (high-frequency dielectric tensor):
        7.450106     0.328890    -0.139295
        0.328890     7.698269     0.507368
       -0.139295     0.507368     7.495808
  Born effective charges Z* (e; rows j = field, columns β = displacement):
    site 0:
         -2.753455     0.632455     0.517391
          0.323734    -1.255945    -0.158854
          0.493724    -0.444421    -2.436508
    site 1:
         -1.956191     0.409456    -0.469262
          0.077087    -1.884504    -0.478569
         -0.533582    -0.503441    -2.094434
    site 2:
         -1.713655     0.666174    -0.184122
          1.126232    -2.728565    -0.475836
          0.444441    -0.155349    -3.621160
    site 3:
         -1.658214    -0.185437    -1.195003
         -0.352982    -1.632661    -0.986491
         -0.797150     0.598318    -4.908231
    site 4:
         -2.103105    -0.085079    -0.539445
         -0.079283    -2.264469    -0.495133
         -0.472174    -0.527979    -3.189299
    site 5:
         -2.053356    -1.849644     0.469023
         -1.765531    -5.797314     0.838002
          0.459058     0.857808    -1.760264
    site 6:
         -1.670323    -0.480766    -0.493295
         -0.198016    -1.392941    -0.360052
         -0.034985    -0.078490    -3.144288
    site 7:
         -1.467048     0.340144     0.666410
          0.170050    -4.236652     0.506527
          0.275410     0.025065    -1.496863
    site 8:
         -1.413219    -0.678004    -0.152148
         -0.533440    -5.345755     0.452920
         -0.266972     0.153704    -2.787639
    site 9:
         -1.802483     0.029300     0.360585
         -0.262507    -2.091732    -0.146234
          0.650321    -0.315387    -2.423998
    site 10:
         -1.819417     0.358930     0.456403
          0.711940    -2.722434     0.297244
          0.315939     0.170842    -1.886425
    site 11:
         -2.081315    -0.788445    -0.095808
         -1.176113    -2.544054     0.439480
          0.041067     0.094819    -1.938222
    site 12:
         -5.996468     0.410076     0.316218
          0.921464    -1.518181     0.201489
          0.320918     0.321038    -1.550848
    site 13:
         -4.281228     0.254837    -0.407264
          0.171248    -1.648956     0.238092
         -0.041520     0.476254    -1.502810
    site 14:
         -1.319189     0.150125    -0.295667
          0.181226    -3.632571     1.712176
          0.002152     0.673175    -3.491277
    site 15:
         -5.064447     1.043543     0.650370
          1.109661    -1.464130    -0.203280
          0.673621    -0.081844    -1.362817
    site 16:
         -2.151749     0.187917    -0.178654
          0.466365    -1.571741     0.319901
         -0.037586    -0.051401    -1.928806
    site 17:
         -2.068065     0.106497     0.671103
          0.596355    -3.873342     0.143729
          0.702256     0.073640    -1.536586
    site 18:
          0.754788    -0.188060    -0.112572
         -0.078717     1.394660    -0.404112
         -0.100414    -0.224187     1.234752
    site 19:
          0.702195    -0.142468     0.177553
         -0.075600     1.379953    -0.198084
          0.113406    -0.182323     1.099106
    site 20:
          1.275291    -0.028445    -0.143358
         -0.162445     1.025711     0.023737
         -0.084165     0.045194     1.125292
    site 21:
          0.822167     0.232280     0.190995
         -0.004036     1.529757     0.006763
          0.040749     0.096881     1.095324
    site 22:
          0.843994     0.253752     0.132139
          0.233461     1.105979     0.156052
          0.081811     0.201499     1.577238
    site 23:
          1.486314     0.186631    -0.004844
          0.316369     0.906243     0.152034
          0.074437     0.005844     0.866389
    site 24:
          1.534886     0.015978    -0.166516
         -0.082724     0.762322     0.124217
         -0.089538     0.027904     0.770672
    site 25:
          1.335806    -0.053795     0.102825
         -0.031359     0.947411    -0.171854
          0.036926    -0.082159     1.260839
    site 26:
          1.404697     0.020149     0.054776
          0.021733     1.065696     0.072976
          0.038288     0.125760     1.414873
    site 27:
          1.453191    -0.044256     0.022799
         -0.000036     1.492472     0.085396
         -0.116493    -0.073351     0.966705
    site 28:
          1.441316    -0.162266     0.048505
         -0.022109     1.343085    -0.019756
          0.094990     0.123869     1.365332
    site 29:
          0.878873     0.084665     0.143310
          0.066255     1.743223     0.167152
          0.202925    -0.044236     0.970208
    site 30:
          1.235781     0.094881     0.045371
         -0.154100     1.396633     0.006735
          0.250391     0.271622     1.399596
    site 31:
          1.370246     0.109429    -0.138884
          0.309335     1.490633    -0.300242
         -0.028851    -0.204997     1.379524
    site 32:
          0.998251     0.087297    -0.449515
          0.409104     0.691582     0.126919
         -0.191232     0.435360     0.352538
    site 33:
          0.419182     0.174661     0.569046
          0.403638     0.581687     0.211515
         -0.011060    -0.962636     1.710449
    site 34:
          1.350473    -0.031012     0.560658
         -0.068374     1.183298    -0.150118
          0.325421    -0.129841     0.729187
    site 35:
          0.343304     0.287431    -0.387753
          0.048001     0.537418    -0.268563
         -0.228582    -0.234513     0.414827
    site 36:
          0.525049    -0.048903    -0.385176
          0.042045     0.552836     0.091548
          0.132576    -0.067743     0.703440
    site 37:
          0.762149    -0.125989     0.077782
          0.074729     0.554740     0.060418
          0.172907     0.061357     1.295146
    site 38:
          1.644430    -0.646600     0.181434
         -0.292638     0.739388    -0.067843
         -0.377969     0.037159     0.713210
    site 39:
          2.941863    -0.487884     0.293513
         -0.524048     0.439121    -0.286897
         -0.488627    -0.201396     0.637426
    site 40:
          0.683807     0.107037    -0.720958
          0.000196     2.933454    -2.018659
         -0.344706    -0.572753     1.003106
    site 41:
          0.393247    -0.160517     0.104453
         -0.461535     1.135808     0.840494
         -0.481008     0.737441     1.380887
    site 42:
          0.174544    -0.035996     0.086897
         -0.016667    -0.008048    -0.102728
          0.057392     0.216650     0.634270
    site 43:
          0.379991    -0.615907    -0.398773
         -0.594444     2.351873     0.191992
         -0.258948     0.492387     1.584330
    site 44:
          1.772739    -0.586831     0.661287
          0.079061    -0.096799     0.483286
          0.036627     0.183709    -0.028968
    site 45:
          0.085500     0.262402    -0.283238
          0.092588     0.611257     0.478645
         -0.191368     0.619717     0.343095
    site 46:
          1.054735     0.139629    -0.272829
         -0.055471     1.436542     0.742858
         -0.490175     0.868718     1.888164
    site 47:
          3.133952     0.186403    -0.457734
         -0.452046     2.047711    -0.862425
         -0.115107    -1.416419     1.794149
    site 48:
          1.531033     0.381453    -0.282037
          0.258439     2.833639    -0.107846
          0.054237    -0.421889     1.299545
    site 49:
          2.614020    -0.173703     0.226350
         -0.103102     2.117772    -0.018749
         -0.269037    -0.179836     1.695584
    site 50:
          2.389232    -0.044496     0.459188
         -0.290330     0.819165     0.639774
          0.041473     0.280103     2.425209
    site 51:
          1.361111     0.106280    -0.560134
         -0.254583     2.561304    -0.298205
         -0.118879     0.027270     1.484467
    site 52:
          0.787334    -0.045316     0.187239
         -0.438881     2.974320    -1.407018
         -0.225145    -0.826616     2.277101
    site 53:
          1.487439     0.370005     0.341362
          0.320803     3.024101     0.175479
          0.261810    -0.319900     2.197462
  Z* charge neutrality: 0.03192584 e pre-enforcement
  ε∞ is read to err by 0.039552, Z* by 0.017623 e
```

This build chooses its own k-points for the field. Its relative estimates, times the values, put the error of ε∞ at 0.0396 and that of the charges at 0.0176 e.

The principal values of the electronic permittivity ε∞ are 6.893, 7.592 and 8.159, with a mean of 7.548. Their square roots, 2.625, 2.755 and 2.856, are the refractive indices well below the gap and above the vibrations.

### Born charges

A Born charge Z*(αβ) is the dipole along α that appears for each Å that the atom moves along β, which is also the force along β in a field along α. The charges have to sum to zero over the cell. Our DFT code's raw ones missed that by 0.032 e, which it took off itself. The printed tensors come to the following in e, for one atom of each site:

| Site | Atoms | Mean | Principal values of the symmetric part |
| --- | --- | --- | --- |
| O1 | 1 | -2.149 | -3.28 -2.07 -1.10 |
| O2 | 1 | -1.978 | -2.62 -2.16 -1.15 |
| O3 | 1 | -2.688 | -3.82 -3.05 -1.19 |
| O4 | 1 | -2.733 | -5.21 -1.73 -1.26 |
| O5 | 1 | -2.519 | -3.58 -2.12 -1.85 |
| O6 | 1 | -3.204 | -6.71 -1.62 -1.28 |
| O7 | 1 | -2.069 | -3.23 -1.81 -1.16 |
| O8 | 1 | -2.400 | -4.28 -1.95 -0.97 |
| O9 | 1 | -3.182 | -5.46 -2.80 -1.28 |
| O10 | 1 | -2.106 | -2.74 -2.13 -1.45 |
| O11 | 1 | -2.143 | -2.97 -2.20 -1.25 |
| O12 | 1 | -2.188 | -3.35 -1.96 -1.25 |
| O13 | 1 | -3.022 | -6.11 -1.79 -1.17 |
| O14 | 1 | -2.478 | -4.32 -1.90 -1.21 |
| O15 | 1 | -2.814 | -4.77 -2.37 -1.30 |
| O16 | 1 | -2.630 | -5.47 -1.27 -1.15 |
| O17 | 1 | -1.884 | -2.36 -1.88 -1.41 |
| O18 | 1 | -2.493 | -3.94 -2.50 -1.04 |
| Na1 | 1 | 1.128 | 0.67 1.08 1.64 |
| Na2 | 1 | 1.060 | 0.65 1.02 1.51 |
| Na3 | 1 | 1.142 | 0.99 1.07 1.37 |
| Na4 | 1 | 1.149 | 0.77 1.12 1.56 |
| Na5 | 1 | 1.176 | 0.70 1.15 1.68 |
| Na6 | 1 | 1.086 | 0.77 0.90 1.59 |
| Na7 | 1 | 1.023 | 0.69 0.82 1.56 |
| K1 | 1 | 1.181 | 0.90 1.24 1.40 |
| K2 | 1 | 1.295 | 1.04 1.37 1.48 |
| K3 | 1 | 1.304 | 0.96 1.45 1.50 |
| K4 | 1 | 1.383 | 1.23 1.41 1.51 |
| K5 | 1 | 1.197 | 0.74 1.09 1.76 |
| K6 | 1 | 1.344 | 1.11 1.36 1.56 |
| K7 | 1 | 1.413 | 1.15 1.29 1.80 |
| Ag1 | 1 | 0.681 | 0.03 0.84 1.17 |
| Ag2 | 1 | 0.904 | 0.07 0.79 1.85 |
| Ag3 | 1 | 1.088 | 0.48 1.17 1.61 |
| Ag4 | 1 | 0.432 | 0.06 0.31 0.92 |
| Ag5 | 1 | 0.594 | 0.46 0.55 0.77 |
| Ag6 | 1 | 0.871 | 0.54 0.74 1.33 |
| Ag7 | 1 | 1.032 | 0.52 0.72 1.85 |
| Hg1 | 1 | 1.339 | 0.19 0.79 3.04 |
| Hg2 | 1 | 1.540 | 0.03 0.98 3.61 |
| Hg3 | 1 | 0.970 | 0.26 0.52 2.13 |
| Hg4 | 1 | 0.267 | -0.02 0.17 0.65 |
| Hg5 | 1 | 1.439 | 0.17 1.46 2.69 |
| Hg6 | 1 | 0.549 | -0.48 0.27 1.86 |
| Hg7 | 1 | 0.347 | -0.31 0.31 1.04 |
| Hg8 | 1 | 1.460 | 0.64 1.19 2.55 |
| Tl1 | 1 | 2.325 | 0.74 3.01 3.22 |
| Tl2 | 1 | 1.888 | 1.24 1.47 2.96 |
| Tl3 | 1 | 2.142 | 1.67 2.11 2.65 |
| Tl4 | 1 | 1.878 | 0.67 2.28 2.69 |
| Tl5 | 1 | 1.802 | 1.06 1.76 2.58 |
| Tl6 | 1 | 2.013 | 0.74 1.49 3.81 |
| Tl7 | 1 | 2.236 | 1.31 2.31 3.10 |

The mean Born charges are -2.48 on O (nominally -2), +1.11 on Na (nominally +1), +1.30 on K (nominally +1), +0.80 on Ag (nominally +1), +0.99 on Hg (nominally +1) and +2.04 on Tl (nominally +1). A Born charge differs from the ion's own charge because electrons shift along the bonds as their lengths change. The nominal charges are only those assumed for the formula, and needn't be the ions' own.

### The lattice's part

In a slow field the ions move too, along the modes that were calculated for the vibrations at Γ. A mode with the mass-weighted eigenvector e has the dipole p(α) = Σ Z*(αβ) e(β)/√m, summed over the atoms, and adds 4π(e²/4πε₀) p(α) p(β)/(V ω²) to the permittivity, where e²/4πε₀ = 14.400 eV Å.

For the mode that adds most, at 285 cm⁻¹ (A), |p|² is 1.84688 e²/amu, ω² is 0.29846 eV/Å²/amu and V is 1024.20 Å³. So it adds 4π × 14.400 × 1.84688/(1024.20 × 0.29846) = 1.093 to the trace, or 0.364 to the mean. All the real modes that carry a dipole follow.

| cm⁻¹ | Symmetry | Dipole p (e/√amu) | Δε xx | yy | zz | yz | xz | xy | Mean |
| --- | --- | --- | --- | --- | --- | --- | --- | --- | --- |
| 21.9 | A | -0.0199 -0.0024 0.0572 | 0.040 | 0.001 | 0.330 | -0.014 | -0.115 | 0.005 | 0.123 |
| 23.6 | A | 0.0612 -0.0141 -0.0757 | 0.324 | 0.017 | 0.495 | 0.092 | -0.400 | -0.074 | 0.279 |
| 27.5 | A | 0.0366 0.0223 0.0158 | 0.085 | 0.032 | 0.016 | 0.022 | 0.037 | 0.052 | 0.044 |
| 29.6 | A | 0.0230 0.0097 0.0029 | 0.029 | 0.005 | 0.000 | 0.002 | 0.004 | 0.012 | 0.012 |
| 31.0 | A | -0.0721 0.0338 0.0251 | 0.260 | 0.057 | 0.032 | 0.042 | -0.091 | -0.122 | 0.116 |
| 32.4 | A | 0.0293 -0.0655 0.0676 | 0.039 | 0.197 | 0.210 | -0.203 | 0.091 | -0.088 | 0.149 |
| 34.3 | A | 0.1328 0.0193 0.0352 | 0.720 | 0.015 | 0.051 | 0.028 | 0.191 | 0.105 | 0.262 |
| 36.4 | A | -0.0332 -0.0503 -0.0174 | 0.040 | 0.092 | 0.011 | 0.032 | 0.021 | 0.061 | 0.048 |
| 36.7 | A | 0.0634 0.0828 0.0097 | 0.143 | 0.244 | 0.003 | 0.029 | 0.022 | 0.187 | 0.130 |
| 38.7 | A | 0.0896 0.0906 0.0745 | 0.257 | 0.264 | 0.178 | 0.217 | 0.214 | 0.261 | 0.233 |
| 39.9 | A | -0.0881 0.0094 -0.0082 | 0.234 | 0.003 | 0.002 | -0.002 | 0.022 | -0.025 | 0.080 |
| 41.0 | A | -0.0500 -0.1104 -0.0415 | 0.071 | 0.348 | 0.049 | 0.131 | 0.059 | 0.158 | 0.156 |
| 42.8 | A | -0.0484 0.0164 -0.0167 | 0.062 | 0.007 | 0.007 | -0.007 | 0.021 | -0.021 | 0.025 |
| 44.3 | A | 0.0001 0.0607 -0.0051 | 0.000 | 0.090 | 0.001 | -0.008 | 0.000 | 0.000 | 0.030 |
| 44.6 | A | 0.0052 -0.0366 0.0918 | 0.001 | 0.032 | 0.203 | -0.081 | 0.011 | -0.005 | 0.079 |
| 46.4 | A | -0.0055 -0.0782 -0.0490 | 0.001 | 0.136 | 0.054 | 0.086 | 0.006 | 0.010 | 0.064 |
| 48.2 | A | 0.0203 -0.0330 -0.1315 | 0.009 | 0.023 | 0.358 | 0.090 | -0.055 | -0.014 | 0.130 |
| 49.6 | A | 0.1249 0.0719 -0.0480 | 0.305 | 0.101 | 0.045 | -0.067 | -0.117 | 0.175 | 0.150 |
| 50.7 | A | 0.0526 0.0429 -0.0110 | 0.052 | 0.034 | 0.002 | -0.009 | -0.011 | 0.042 | 0.030 |
| 51.5 | A | -0.0200 0.0074 0.0298 | 0.007 | 0.001 | 0.016 | 0.004 | -0.011 | -0.003 | 0.008 |
| 53.4 | A | -0.0199 -0.0016 -0.0387 | 0.007 | 0.000 | 0.025 | 0.001 | 0.013 | 0.001 | 0.011 |
| 54.6 | A | 0.0787 0.0202 -0.0464 | 0.100 | 0.007 | 0.035 | -0.015 | -0.059 | 0.026 | 0.047 |
| 55.0 | A | -0.0418 0.0730 -0.0274 | 0.028 | 0.085 | 0.012 | -0.032 | 0.018 | -0.048 | 0.041 |
| 56.4 | A | 0.0937 0.0279 -0.0377 | 0.133 | 0.012 | 0.021 | -0.016 | -0.053 | 0.039 | 0.055 |
| 57.9 | A | 0.0397 -0.0133 -0.0587 | 0.023 | 0.003 | 0.049 | 0.011 | -0.033 | -0.008 | 0.025 |
| 58.1 | A | -0.0642 0.0777 0.0506 | 0.059 | 0.086 | 0.036 | 0.056 | -0.046 | -0.071 | 0.060 |
| 60.5 | A | -0.0518 -0.0297 0.0606 | 0.035 | 0.012 | 0.048 | -0.024 | -0.041 | 0.020 | 0.032 |
| 62.2 | A | 0.0831 0.0087 0.0340 | 0.086 | 0.001 | 0.014 | 0.004 | 0.035 | 0.009 | 0.034 |
| 62.7 | A | 0.0156 0.0326 -0.0587 | 0.003 | 0.013 | 0.042 | -0.023 | -0.011 | 0.006 | 0.019 |
| 63.7 | A | -0.0240 0.0591 0.0472 | 0.007 | 0.041 | 0.026 | 0.033 | -0.013 | -0.017 | 0.025 |
| 64.1 | A | -0.0543 -0.0203 -0.0110 | 0.035 | 0.005 | 0.001 | 0.003 | 0.007 | 0.013 | 0.014 |
| 65.0 | A | -0.0060 0.0170 0.0059 | 0.000 | 0.003 | 0.000 | 0.001 | 0.000 | -0.001 | 0.001 |
| 66.5 | A | -0.0396 0.0101 0.0197 | 0.017 | 0.001 | 0.004 | 0.002 | -0.008 | -0.004 | 0.007 |
| 66.8 | A | -0.0075 0.0809 -0.0586 | 0.001 | 0.070 | 0.037 | -0.051 | 0.005 | -0.007 | 0.036 |
| 68.6 | A | 0.0549 0.0405 -0.1289 | 0.031 | 0.017 | 0.169 | -0.053 | -0.072 | 0.023 | 0.072 |
| 69.7 | A | -0.0398 0.0311 0.0169 | 0.016 | 0.010 | 0.003 | 0.005 | -0.007 | -0.012 | 0.009 |
| 71.1 | A | -0.0390 -0.0780 0.0141 | 0.014 | 0.058 | 0.002 | -0.010 | -0.005 | 0.029 | 0.025 |
| 71.4 | A | -0.0368 0.0508 -0.0108 | 0.013 | 0.024 | 0.001 | -0.005 | 0.004 | -0.018 | 0.013 |
| 73.7 | A | -0.0430 0.0271 -0.0753 | 0.016 | 0.007 | 0.050 | -0.018 | 0.029 | -0.010 | 0.024 |
| 73.9 | A | 0.0643 0.0221 -0.0662 | 0.036 | 0.004 | 0.039 | -0.013 | -0.037 | 0.012 | 0.026 |
| 75.5 | A | 0.0956 -0.0707 -0.0939 | 0.077 | 0.042 | 0.074 | 0.056 | -0.076 | -0.057 | 0.065 |
| 76.3 | A | 0.0464 0.0383 0.0598 | 0.018 | 0.012 | 0.029 | 0.019 | 0.023 | 0.015 | 0.020 |
| 77.4 | A | 0.0718 0.1659 0.0052 | 0.041 | 0.221 | 0.000 | 0.007 | 0.003 | 0.096 | 0.087 |
| 79.9 | A | 0.0846 -0.0888 -0.1009 | 0.054 | 0.059 | 0.077 | 0.068 | -0.064 | -0.057 | 0.063 |
| 80.3 | A | -0.0085 -0.0302 -0.0117 | 0.001 | 0.007 | 0.001 | 0.003 | 0.001 | 0.002 | 0.003 |
| 83.3 | A | 0.0408 0.0308 0.0180 | 0.012 | 0.007 | 0.002 | 0.004 | 0.005 | 0.009 | 0.007 |
| 85.2 | A | -0.0562 0.0978 0.0893 | 0.021 | 0.063 | 0.053 | 0.058 | -0.033 | -0.036 | 0.046 |
| 86.2 | A | -0.1259 0.0084 -0.0376 | 0.102 | 0.000 | 0.009 | -0.002 | 0.031 | -0.007 | 0.037 |
| 87.9 | A | -0.0050 -0.0099 0.0889 | 0.000 | 0.001 | 0.049 | -0.005 | -0.003 | 0.000 | 0.017 |
| 89.5 | A | 0.0334 -0.0457 -0.0801 | 0.007 | 0.013 | 0.038 | 0.022 | -0.016 | -0.009 | 0.019 |
| 92.5 | A | 0.1246 0.0650 0.0916 | 0.087 | 0.024 | 0.047 | 0.033 | 0.064 | 0.045 | 0.053 |
| 93.2 | A | 0.0143 -0.0141 -0.0316 | 0.001 | 0.001 | 0.006 | 0.002 | -0.003 | -0.001 | 0.003 |
| 96.2 | A | 0.1778 -0.0305 0.0052 | 0.164 | 0.005 | 0.000 | -0.001 | 0.005 | -0.028 | 0.056 |
| 96.9 | A | -0.0691 -0.0498 -0.1236 | 0.024 | 0.013 | 0.078 | 0.031 | 0.044 | 0.018 | 0.038 |
| 98.9 | A | 0.0235 0.0043 0.0069 | 0.003 | 0.000 | 0.000 | 0.000 | 0.001 | 0.000 | 0.001 |
| 101.1 | A | 0.0717 0.0203 -0.0664 | 0.024 | 0.002 | 0.021 | -0.006 | -0.022 | 0.007 | 0.016 |
| 102.3 | A | -0.0974 0.0407 -0.0593 | 0.044 | 0.008 | 0.016 | -0.011 | 0.027 | -0.018 | 0.022 |
| 103.7 | A | 0.0822 -0.0550 0.0207 | 0.030 | 0.014 | 0.002 | -0.005 | 0.008 | -0.020 | 0.015 |
| 104.1 | A | -0.0416 -0.0022 -0.0584 | 0.008 | 0.000 | 0.015 | 0.001 | 0.011 | 0.000 | 0.008 |
| 107.4 | A | -0.0421 -0.2320 0.0478 | 0.007 | 0.224 | 0.010 | -0.046 | -0.008 | 0.041 | 0.080 |
| 109.7 | A | 0.1198 0.1335 0.1417 | 0.057 | 0.071 | 0.080 | 0.075 | 0.068 | 0.064 | 0.070 |
| 110.4 | A | -0.0720 -0.0162 -0.0362 | 0.020 | 0.001 | 0.005 | 0.002 | 0.010 | 0.005 | 0.009 |
| 114.1 | A | 0.0835 -0.0643 -0.0387 | 0.026 | 0.015 | 0.006 | 0.009 | -0.012 | -0.020 | 0.016 |
| 115.3 | A | 0.0108 0.0383 0.0149 | 0.000 | 0.005 | 0.001 | 0.002 | 0.001 | 0.001 | 0.002 |
| 117.7 | A | 0.0850 0.1034 0.0286 | 0.025 | 0.037 | 0.003 | 0.010 | 0.008 | 0.030 | 0.022 |
| 118.9 | A | -0.0817 0.0449 0.0058 | 0.023 | 0.007 | 0.000 | 0.001 | -0.002 | -0.012 | 0.010 |
| 122.2 | A | -0.0779 -0.0231 -0.0643 | 0.020 | 0.002 | 0.013 | 0.005 | 0.016 | 0.006 | 0.012 |
| 122.8 | A | 0.1635 0.0445 0.0774 | 0.085 | 0.006 | 0.019 | 0.011 | 0.040 | 0.023 | 0.037 |
| 124.7 | A | -0.0190 0.0721 0.0361 | 0.001 | 0.016 | 0.004 | 0.008 | -0.002 | -0.004 | 0.007 |
| 128.7 | A | 0.0409 -0.0370 -0.0568 | 0.005 | 0.004 | 0.009 | 0.006 | -0.007 | -0.004 | 0.006 |
| 130.8 | A | -0.1249 0.0097 0.0517 | 0.044 | 0.000 | 0.007 | 0.001 | -0.018 | -0.003 | 0.017 |
| 133.7 | A | -0.0455 0.1862 -0.0867 | 0.006 | 0.093 | 0.020 | -0.043 | 0.011 | -0.023 | 0.040 |
| 135.5 | A | 0.0556 0.0935 0.0465 | 0.008 | 0.023 | 0.006 | 0.011 | 0.007 | 0.014 | 0.012 |
| 137.2 | A | -0.0816 0.0955 -0.0552 | 0.017 | 0.023 | 0.008 | -0.013 | 0.011 | -0.020 | 0.016 |
| 137.3 | A | -0.0677 0.0685 -0.0901 | 0.012 | 0.012 | 0.021 | -0.016 | 0.016 | -0.012 | 0.015 |
| 138.7 | A | -0.1902 -0.0336 0.0990 | 0.090 | 0.003 | 0.024 | -0.008 | -0.047 | 0.016 | 0.039 |
| 140.3 | A | -0.0920 0.1155 -0.0409 | 0.021 | 0.033 | 0.004 | -0.012 | 0.009 | -0.026 | 0.019 |
| 140.8 | A | -0.1399 -0.1288 0.0186 | 0.047 | 0.040 | 0.001 | -0.006 | -0.006 | 0.044 | 0.029 |
| 143.2 | A | -0.0338 0.1253 0.0540 | 0.003 | 0.037 | 0.007 | 0.016 | -0.004 | -0.010 | 0.015 |
| 146.6 | A | 0.0243 -0.1670 0.0356 | 0.001 | 0.062 | 0.003 | -0.013 | 0.002 | -0.009 | 0.022 |
| 149.3 | A | -0.0066 0.0838 -0.0084 | 0.000 | 0.015 | 0.000 | -0.002 | 0.000 | -0.001 | 0.005 |
| 151.2 | A | 0.1057 0.1592 -0.0137 | 0.024 | 0.053 | 0.000 | -0.005 | -0.003 | 0.035 | 0.026 |
| 153.4 | A | 0.0258 -0.0187 0.0941 | 0.001 | 0.001 | 0.018 | -0.004 | 0.005 | -0.001 | 0.007 |
| 153.7 | A | -0.0066 -0.1689 -0.0825 | 0.000 | 0.058 | 0.014 | 0.028 | 0.001 | 0.002 | 0.024 |
| 155.2 | A | 0.0514 0.0473 0.0129 | 0.005 | 0.004 | 0.000 | 0.001 | 0.001 | 0.005 | 0.003 |
| 158.4 | A | -0.0504 0.1234 0.1417 | 0.005 | 0.029 | 0.038 | 0.033 | -0.014 | -0.012 | 0.024 |
| 159.9 | A | 0.1186 0.1759 0.0598 | 0.026 | 0.058 | 0.007 | 0.020 | 0.013 | 0.039 | 0.030 |
| 165.0 | A | 0.1585 -0.0088 0.4052 | 0.044 | 0.000 | 0.290 | -0.006 | 0.113 | -0.002 | 0.111 |
| 165.7 | A | -0.1136 -0.0995 -0.1607 | 0.023 | 0.017 | 0.045 | 0.028 | 0.032 | 0.020 | 0.028 |
| 168.2 | A | 0.0173 0.1252 0.0461 | 0.001 | 0.027 | 0.004 | 0.010 | 0.001 | 0.004 | 0.010 |
| 169.3 | A | 0.0884 0.1240 -0.1687 | 0.013 | 0.026 | 0.048 | -0.035 | -0.025 | 0.018 | 0.029 |
| 173.3 | A | 0.2601 0.0378 0.0780 | 0.108 | 0.002 | 0.010 | 0.005 | 0.032 | 0.016 | 0.040 |
| 176.4 | A | 0.0345 -0.2455 0.0071 | 0.002 | 0.093 | 0.000 | -0.003 | 0.000 | -0.013 | 0.032 |
| 180.6 | A | 0.1864 0.0178 0.1870 | 0.051 | 0.000 | 0.052 | 0.005 | 0.051 | 0.005 | 0.034 |
| 184.3 | A | -0.1532 -0.0611 0.1893 | 0.033 | 0.005 | 0.051 | -0.016 | -0.041 | 0.013 | 0.030 |
| 187.4 | A | -0.0145 -0.1121 -0.0392 | 0.000 | 0.017 | 0.002 | 0.006 | 0.001 | 0.002 | 0.007 |
| 188.6 | A | -0.0447 0.1606 0.1308 | 0.003 | 0.035 | 0.023 | 0.028 | -0.008 | -0.010 | 0.020 |
| 189.4 | A | 0.0734 0.1211 0.1033 | 0.007 | 0.020 | 0.014 | 0.017 | 0.010 | 0.012 | 0.014 |
| 194.0 | A | -0.0155 -0.0308 0.0805 | 0.000 | 0.001 | 0.008 | -0.003 | -0.002 | 0.001 | 0.003 |
| 197.2 | A | -0.2868 0.2236 0.1036 | 0.102 | 0.062 | 0.013 | 0.029 | -0.037 | -0.079 | 0.059 |
| 202.2 | A | 0.2803 0.0498 0.1041 | 0.092 | 0.003 | 0.013 | 0.006 | 0.034 | 0.016 | 0.036 |
| 205.3 | A | 0.0386 0.0042 0.4857 | 0.002 | 0.000 | 0.269 | 0.002 | 0.021 | 0.000 | 0.090 |
| 212.8 | A | -0.1432 -0.3194 0.0715 | 0.022 | 0.108 | 0.005 | -0.024 | -0.011 | 0.049 | 0.045 |
| 215.7 | A | 0.0290 0.3819 0.0712 | 0.001 | 0.151 | 0.005 | 0.028 | 0.002 | 0.011 | 0.052 |
| 216.6 | A | 0.2411 -0.0972 0.0358 | 0.060 | 0.010 | 0.001 | -0.004 | 0.009 | -0.024 | 0.024 |
| 218.7 | A | 0.2487 0.0059 0.1072 | 0.062 | 0.000 | 0.012 | 0.001 | 0.027 | 0.001 | 0.025 |
| 222.5 | A | 0.2555 -0.0612 -0.0402 | 0.063 | 0.004 | 0.002 | 0.002 | -0.010 | -0.015 | 0.023 |
| 224.0 | A | 0.3701 0.1003 0.0048 | 0.131 | 0.010 | 0.000 | 0.000 | 0.002 | 0.036 | 0.047 |
| 229.6 | A | -0.4145 -0.2475 -0.7548 | 0.157 | 0.056 | 0.519 | 0.170 | 0.285 | 0.094 | 0.244 |
| 230.8 | A | -0.0319 -0.2004 -0.1398 | 0.001 | 0.036 | 0.018 | 0.025 | 0.004 | 0.006 | 0.018 |
| 233.1 | A | -0.0931 0.0775 -0.1561 | 0.008 | 0.005 | 0.022 | -0.011 | 0.013 | -0.006 | 0.012 |
| 238.1 | A | 0.1040 0.3476 -0.0887 | 0.009 | 0.102 | 0.007 | -0.026 | -0.008 | 0.031 | 0.039 |
| 245.5 | A | 0.5129 0.0701 -0.2542 | 0.210 | 0.004 | 0.052 | -0.014 | -0.104 | 0.029 | 0.088 |
| 249.9 | A | 0.3285 -0.2350 0.0142 | 0.083 | 0.042 | 0.000 | -0.003 | 0.004 | -0.059 | 0.042 |
| 252.4 | A | -0.1461 0.0777 -0.2031 | 0.016 | 0.005 | 0.031 | -0.012 | 0.022 | -0.009 | 0.017 |
| 258.6 | A | -0.1882 -0.1780 0.0658 | 0.025 | 0.023 | 0.003 | -0.008 | -0.009 | 0.024 | 0.017 |
| 261.0 | A | -0.2119 0.2032 0.1474 | 0.032 | 0.029 | 0.015 | 0.021 | -0.022 | -0.030 | 0.025 |
| 266.5 | A | -0.0568 -0.1408 -0.0938 | 0.002 | 0.013 | 0.006 | 0.009 | 0.004 | 0.005 | 0.007 |
| 275.9 | A | -0.4876 0.0918 -0.3011 | 0.150 | 0.005 | 0.057 | -0.017 | 0.093 | -0.028 | 0.071 |
| 278.5 | A | 0.4352 -0.1174 0.0016 | 0.117 | 0.009 | 0.000 | 0.000 | 0.000 | -0.032 | 0.042 |
| 284.9 | A | -0.1723 0.7501 -1.1201 | 0.018 | 0.333 | 0.743 | -0.497 | 0.114 | -0.077 | 0.364 |
| 289.0 | A | -0.2764 0.2317 -0.6854 | 0.044 | 0.031 | 0.270 | -0.091 | 0.109 | -0.037 | 0.115 |
| 294.3 | A | -0.4604 0.1117 0.0457 | 0.118 | 0.007 | 0.001 | 0.003 | -0.012 | -0.029 | 0.042 |
| 294.9 | A | -0.5130 -0.0613 0.4569 | 0.145 | 0.002 | 0.115 | -0.015 | -0.130 | 0.017 | 0.088 |
| 298.7 | A | 0.6098 0.3516 -0.3702 | 0.200 | 0.067 | 0.074 | -0.070 | -0.122 | 0.115 | 0.114 |
| 304.1 | A | -0.3750 0.6858 -0.0865 | 0.073 | 0.244 | 0.004 | -0.031 | 0.017 | -0.134 | 0.107 |
| 306.3 | A | -0.2451 -0.1687 -0.5249 | 0.031 | 0.015 | 0.141 | 0.045 | 0.066 | 0.021 | 0.062 |
| 309.2 | A | 0.8356 -0.4922 -0.1523 | 0.351 | 0.122 | 0.012 | 0.038 | -0.064 | -0.207 | 0.161 |
| 313.1 | A | 0.3216 -0.2954 0.3374 | 0.051 | 0.043 | 0.056 | -0.049 | 0.053 | -0.047 | 0.050 |
| 316.6 | A | 0.5196 0.5464 -0.0044 | 0.129 | 0.143 | 0.000 | -0.001 | -0.001 | 0.136 | 0.091 |
| 318.2 | A | -0.2375 -0.0334 0.1853 | 0.027 | 0.001 | 0.016 | -0.003 | -0.021 | 0.004 | 0.015 |
| 321.5 | A | 0.2743 0.2130 -0.2086 | 0.035 | 0.021 | 0.020 | -0.021 | -0.027 | 0.027 | 0.025 |
| 330.5 | A | -0.6322 -0.2002 -0.4257 | 0.176 | 0.018 | 0.080 | 0.037 | 0.118 | 0.056 | 0.091 |
| 334.9 | A | -0.6062 0.4966 0.3587 | 0.157 | 0.106 | 0.055 | 0.076 | -0.093 | -0.129 | 0.106 |
| 338.9 | A | -0.0835 -0.1750 0.1292 | 0.003 | 0.013 | 0.007 | -0.009 | -0.005 | 0.006 | 0.008 |
| 343.8 | A | -0.2190 -0.4409 -0.2396 | 0.019 | 0.079 | 0.023 | 0.043 | 0.021 | 0.039 | 0.041 |
| 353.2 | A | 0.0977 -0.3123 0.2705 | 0.004 | 0.038 | 0.028 | -0.033 | 0.010 | -0.012 | 0.023 |
| 360.1 | A | -0.4557 0.0869 0.6876 | 0.077 | 0.003 | 0.175 | 0.022 | -0.116 | -0.015 | 0.085 |
| 366.6 | A | 0.4746 -0.9034 0.7178 | 0.081 | 0.292 | 0.184 | -0.232 | 0.122 | -0.153 | 0.185 |
| 374.0 | A | -0.6168 -0.6484 -0.1581 | 0.131 | 0.144 | 0.009 | 0.035 | 0.034 | 0.137 | 0.095 |
| 376.8 | A | 0.4953 0.3812 0.0236 | 0.083 | 0.049 | 0.000 | 0.003 | 0.004 | 0.064 | 0.044 |
| 386.5 | A | -0.2444 1.1850 0.5375 | 0.019 | 0.452 | 0.093 | 0.205 | -0.042 | -0.093 | 0.188 |
| 398.1 | A | -0.9986 0.3058 0.5506 | 0.302 | 0.028 | 0.092 | 0.051 | -0.167 | -0.093 | 0.141 |
| 408.8 | A | 1.0410 0.6505 0.4901 | 0.311 | 0.122 | 0.069 | 0.092 | 0.147 | 0.195 | 0.167 |
| 419.8 | A | 0.2852 -1.0190 0.1368 | 0.022 | 0.283 | 0.005 | -0.038 | 0.011 | -0.079 | 0.103 |
| 423.3 | A | 0.2451 0.4270 -0.4513 | 0.016 | 0.049 | 0.055 | -0.052 | -0.030 | 0.028 | 0.040 |
| 435.6 | A | -0.0917 -1.2336 -0.3523 | 0.002 | 0.385 | 0.031 | 0.110 | 0.008 | 0.029 | 0.140 |
| 446.1 | A | -0.5883 -0.1593 0.3947 | 0.084 | 0.006 | 0.038 | -0.015 | -0.056 | 0.023 | 0.042 |
| 453.2 | A | 0.2652 0.2115 -0.8557 | 0.016 | 0.010 | 0.171 | -0.042 | -0.053 | 0.013 | 0.066 |
| 466.1 | A | -0.3309 0.0156 0.2555 | 0.024 | 0.000 | 0.014 | 0.001 | -0.019 | -0.001 | 0.013 |
| 471.5 | A | -0.1956 -0.6033 0.4077 | 0.008 | 0.079 | 0.036 | -0.053 | -0.017 | 0.026 | 0.041 |
| 479.9 | A | -0.0466 -0.3556 0.2799 | 0.000 | 0.026 | 0.016 | -0.021 | -0.003 | 0.003 | 0.014 |
| 502.3 | A | 0.1268 0.1450 0.2274 | 0.003 | 0.004 | 0.010 | 0.006 | 0.005 | 0.004 | 0.006 |
| 511.4 | A | -0.0235 -0.5178 -0.5010 | 0.000 | 0.049 | 0.046 | 0.048 | 0.002 | 0.002 | 0.032 |
| 553.1 | A | -0.0295 -0.5831 -0.0446 | 0.000 | 0.053 | 0.000 | 0.004 | 0.000 | 0.003 | 0.018 |
| 556.8 | A | 0.1921 -0.4613 -0.2353 | 0.006 | 0.033 | 0.009 | 0.017 | -0.007 | -0.014 | 0.016 |
| 590.3 | A | 0.1882 0.8061 -0.4772 | 0.005 | 0.090 | 0.031 | -0.053 | -0.012 | 0.021 | 0.042 |
| 604.4 | A | 0.1166 0.0956 -0.0607 | 0.002 | 0.001 | 0.000 | -0.001 | -0.001 | 0.001 | 0.001 |
| 625.3 | A | 0.8472 -0.2281 0.0425 | 0.088 | 0.006 | 0.000 | -0.001 | 0.004 | -0.024 | 0.032 |

With ε∞, the static permittivity is:

```
16.575   1.065  -0.082
 1.065  15.645   0.810
-0.082   0.810  15.349
```

Its principal values are 14.38, 15.84 and 17.35, with a mean of 15.86, of which the lattice gives 52%. It is the value at fixed cell shape, harmonic and at 0 K.

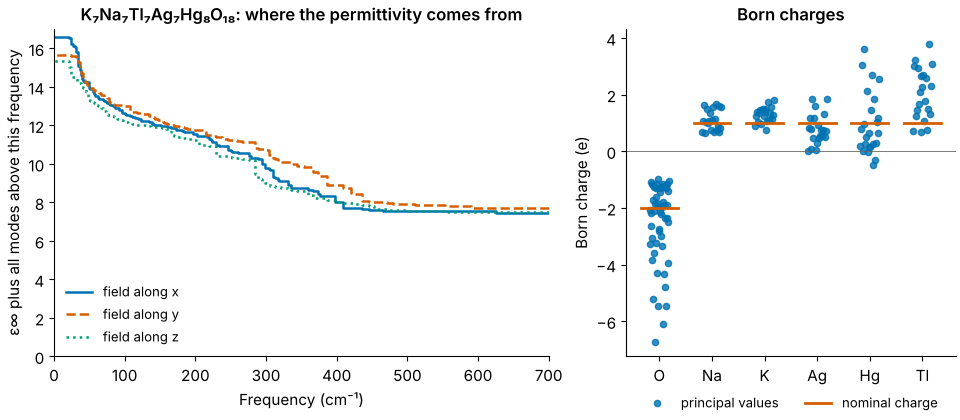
Left: the diagonal entries of the permittivity of polymorph F1 of K7Na7Tl7Ag7Hg8O18, as ε∞ plus what each real polar mode adds, summed from the highest mode down, so that they reach the static values at zero frequency. Right: the three principal values of the Born charge of each site, by element.

### Longitudinal modes

A long longitudinal wave of polarisation carries its own field, which stiffens it. For a wave along the unit vector q, the dynamical matrix gains 4π(e²/4πε₀) (q·p)(q·p)′/(V q·ε∞·q) between any two polar modes. The table has the polar modes' frequencies in cm⁻¹, in order, without that field and for waves along each axis. A row needn't be one mode throughout, since the field mixes them.

| No field | q along x | q along y | q along z |
| --- | --- | --- | --- |
| 21.9 | 21.9 | 21.9 | 22.0 |
| 23.6 | 23.8 | 23.6 | 24.0 |
| 27.5 | 27.6 | 27.5 | 27.5 |
| 29.6 | 29.6 | 29.6 | 29.6 |
| 31.0 | 31.2 | 31.0 | 31.0 |
| 32.4 | 32.4 | 32.5 | 32.6 |
| 34.3 | 35.0 | 34.3 | 34.4 |
| 36.4 | 36.4 | 36.4 | 36.4 |
| 36.7 | 36.9 | 37.0 | 36.7 |
| 38.7 | 39.0 | 39.0 | 38.9 |
| 39.9 | 40.3 | 39.9 | 39.9 |
| 41.0 | 41.2 | 41.6 | 41.1 |
| 42.8 | 42.9 | 42.8 | 42.8 |
| 44.3 | 44.3 | 44.4 | 44.3 |
| 44.6 | 44.6 | 44.7 | 44.9 |
| 46.4 | 46.4 | 46.7 | 46.5 |
| 48.2 | 48.2 | 48.2 | 48.8 |
| 49.6 | 50.1 | 49.8 | 49.8 |
| 50.7 | 50.8 | 50.7 | 50.7 |
| 51.5 | 51.6 | 51.5 | 51.6 |
| 53.4 | 53.4 | 53.4 | 53.4 |
| 54.6 | 54.7 | 54.6 | 54.7 |
| 55.0 | 55.1 | 55.2 | 55.0 |
| 56.4 | 56.7 | 56.5 | 56.5 |
| 57.9 | 57.9 | 57.9 | 58.0 |
| 58.1 | 58.3 | 58.3 | 58.2 |
| 60.5 | 60.6 | 60.5 | 60.6 |
| 62.2 | 62.4 | 62.2 | 62.2 |
| 62.7 | 62.7 | 62.7 | 62.8 |
| 63.7 | 63.7 | 63.8 | 63.8 |
| 64.1 | 64.2 | 64.1 | 64.1 |
| 65.0 | 65.0 | 65.0 | 65.0 |
| 66.5 | 66.5 | 66.5 | 66.5 |
| 66.8 | 66.8 | 67.0 | 66.9 |
| 68.6 | 68.7 | 68.7 | 69.1 |
| 69.7 | 69.7 | 69.7 | 69.7 |
| 71.1 | 71.1 | 71.2 | 71.1 |
| 71.4 | 71.4 | 71.5 | 71.4 |
| 73.7 | 73.7 | 73.7 | 73.8 |
| 73.9 | 74.0 | 73.9 | 74.1 |
| 75.5 | 75.7 | 75.6 | 75.7 |
| 76.3 | 76.4 | 76.4 | 76.5 |
| 77.4 | 77.5 | 78.0 | 77.4 |
| 79.9 | 80.0 | 80.1 | 80.1 |
| 80.3 | 80.3 | 80.3 | 80.3 |
| 83.3 | 83.3 | 83.3 | 83.3 |
| 85.2 | 85.2 | 85.4 | 85.3 |
| 86.2 | 86.5 | 86.2 | 86.2 |
| 87.9 | 87.9 | 87.9 | 88.0 |
| 89.5 | 89.5 | 89.6 | 89.7 |
| 92.5 | 92.8 | 92.6 | 92.7 |
| 93.2 | 93.2 | 93.2 | 93.2 |
| 96.2 | 96.7 | 96.2 | 96.2 |
| 96.9 | 97.2 | 97.0 | 97.3 |
| 98.9 | 98.9 | 98.9 | 98.9 |
| 101.1 | 101.2 | 101.1 | 101.1 |
| 102.3 | 102.5 | 102.3 | 102.4 |
| 103.7 | 103.8 | 103.7 | 103.7 |
| 104.1 | 104.1 | 104.1 | 104.1 |
| 107.4 | 107.4 | 108.2 | 107.4 |
| 109.7 | 109.9 | 110.1 | 110.1 |
| 110.4 | 110.6 | 110.5 | 110.5 |
| 114.1 | 114.3 | 114.2 | 114.2 |
| 115.3 | 115.3 | 115.3 | 115.3 |
| 117.7 | 117.8 | 117.9 | 117.7 |
| 118.9 | 119.0 | 119.0 | 118.9 |
| 122.2 | 122.3 | 122.2 | 122.3 |
| 122.8 | 123.3 | 122.9 | 122.9 |
| 124.7 | 124.7 | 124.8 | 124.7 |
| 128.7 | 128.7 | 128.7 | 128.7 |
| 130.8 | 131.1 | 130.8 | 130.9 |
| 133.7 | 133.8 | 134.1 | 133.8 |
| 135.5 | 135.5 | 135.6 | 135.5 |
| 137.2 | 137.2 | 137.3 | 137.2 |
| 137.3 | 137.4 | 137.4 | 137.4 |
| 138.7 | 139.1 | 138.7 | 138.8 |
| 140.3 | 140.4 | 140.4 | 140.4 |
| 140.8 | 141.3 | 141.1 | 140.8 |
| 143.2 | 143.3 | 143.5 | 143.3 |
| 146.6 | 146.6 | 146.9 | 146.6 |
| 149.3 | 149.3 | 149.4 | 149.3 |
| 151.2 | 151.3 | 151.5 | 151.2 |
| 153.4 | 153.5 | 153.5 | 153.5 |
| 153.7 | 153.7 | 154.1 | 153.8 |
| 155.2 | 155.2 | 155.2 | 155.2 |
| 158.4 | 158.5 | 158.6 | 158.6 |
| 159.9 | 160.1 | 160.4 | 160.0 |
| 165.0 | 165.2 | 165.0 | 165.6 |
| 165.7 | 165.9 | 165.8 | 166.9 |
| 168.2 | 168.2 | 168.3 | 168.2 |
| 169.3 | 169.3 | 169.5 | 169.8 |
| 173.3 | 173.9 | 173.3 | 173.3 |
| 176.4 | 176.5 | 177.1 | 176.5 |
| 180.6 | 180.9 | 180.6 | 180.9 |
| 184.3 | 184.5 | 184.3 | 184.7 |
| 187.4 | 187.4 | 187.5 | 187.4 |
| 188.6 | 188.7 | 188.9 | 188.8 |
| 189.4 | 189.5 | 189.6 | 189.5 |
| 194.0 | 194.0 | 194.0 | 194.1 |
| 197.2 | 197.8 | 197.6 | 197.2 |
| 202.2 | 202.9 | 202.2 | 202.3 |
| 205.3 | 205.3 | 205.3 | 207.3 |
| 212.8 | 212.9 | 213.4 | 212.9 |
| 215.7 | 215.7 | 216.5 | 215.7 |
| 216.6 | 216.9 | 217.3 | 216.6 |
| 218.7 | 219.1 | 218.7 | 218.8 |
| 222.5 | 222.8 | 222.5 | 222.5 |
| 224.0 | 225.1 | 224.1 | 224.0 |
| 229.6 | 230.8 | 229.9 | 230.8 |
| 230.8 | 231.1 | 231.2 | 232.8 |
| 233.1 | 233.2 | 233.2 | 234.9 |
| 238.1 | 238.2 | 239.2 | 238.3 |
| 245.5 | 247.1 | 245.6 | 246.1 |
| 249.9 | 250.9 | 250.3 | 249.9 |
| 252.4 | 252.7 | 252.5 | 252.7 |
| 258.6 | 258.8 | 258.8 | 258.6 |
| 261.0 | 261.3 | 261.3 | 261.1 |
| 266.5 | 266.5 | 266.6 | 266.5 |
| 275.9 | 276.7 | 275.9 | 276.2 |
| 278.5 | 279.8 | 278.5 | 278.5 |
| 284.9 | 285.0 | 287.3 | 287.5 |
| 289.0 | 289.3 | 289.6 | 293.1 |
| 294.3 | 294.5 | 294.3 | 294.3 |
| 294.9 | 296.1 | 294.9 | 297.3 |
| 298.7 | 300.7 | 299.2 | 301.7 |
| 304.1 | 304.7 | 305.8 | 304.2 |
| 306.3 | 306.5 | 306.7 | 308.8 |
| 309.2 | 312.1 | 310.8 | 310.6 |
| 313.1 | 314.3 | 313.7 | 315.6 |
| 316.6 | 317.9 | 318.2 | 316.6 |
| 318.2 | 320.2 | 319.2 | 318.9 |
| 321.5 | 323.1 | 322.2 | 322.3 |
| 330.5 | 332.5 | 330.7 | 332.0 |
| 334.9 | 338.8 | 336.3 | 336.6 |
| 338.9 | 341.0 | 339.1 | 339.2 |
| 343.8 | 345.1 | 345.1 | 344.4 |
| 353.2 | 353.3 | 353.7 | 353.6 |
| 360.1 | 361.4 | 360.1 | 362.4 |
| 366.6 | 368.0 | 369.3 | 372.5 |
| 374.0 | 375.4 | 375.5 | 374.9 |
| 376.8 | 380.2 | 377.9 | 376.8 |
| 386.5 | 386.9 | 394.7 | 389.3 |
| 398.1 | 402.6 | 399.3 | 401.2 |
| 408.8 | 418.7 | 411.0 | 411.8 |
| 419.8 | 422.5 | 422.6 | 419.9 |
| 423.3 | 430.3 | 426.7 | 425.5 |
| 435.6 | 435.9 | 445.9 | 436.7 |
| 446.1 | 450.9 | 452.1 | 447.0 |
| 453.2 | 456.2 | 457.9 | 460.5 |
| 466.1 | 468.2 | 466.1 | 467.0 |
| 471.5 | 472.6 | 476.3 | 474.2 |
| 479.9 | 479.9 | 483.9 | 481.3 |
| 502.3 | 502.5 | 502.5 | 502.7 |
| 511.4 | 511.4 | 514.5 | 514.2 |
| 553.1 | 553.1 | 554.7 | 553.1 |
| 556.8 | 557.1 | 559.8 | 557.3 |
| 590.3 | 590.6 | 595.9 | 592.0 |
| 604.4 | 604.5 | 604.5 | 604.4 |
| 625.3 | 630.1 | 625.8 | 625.4 |

The Lyddane–Sachs–Teller relation checks the bookkeeping: the product of the squared frequencies with the field, over that without it, has to equal ε(0)/ε∞ along q. Along x the product is 2.225, and 16.575/7.450 = 2.225. Along y the product is 2.032, and 15.645/7.698 = 2.032. Along z the product is 2.048, and 15.349/7.496 = 2.048.

Over all directions the highest polar vibration reaches 631 cm⁻¹, against 625 without the field.

### Error bars

The mean of ε∞ is 7.55 ± 0.04. Worked out again, it changes by 0.040 with ε∞ raised by the program's estimate of its error.

The mean static permittivity is 15.86 ± 0.07. Worked out again, it changes by 0.023 with every frequency raised by 0.08%, as the tests moved the first frozen mode, with its noise added in quadrature; by 0.049 with the Born charges raised by the program's estimate of their error; by 0.040 with ε∞ raised by the program's estimate of its error. In quadrature those give 0.067.

The error bars are numerical, and rounded up. They leave out the functional's own error, which is usually the larger, and all effects of temperature.

```
Our DFT code, r²SCAN, ε∞ and the Born charges: 54 atoms (P1 at rest), 3×3×3 k-points, 500 eV, 20 s on one NVIDIA H100 GPU
```

### Limits

The static value is harmonic, at 0 K and fixed cell shape, and leaves out any conduction by ions or electrons. The gap in r²SCAN is 0.93 eV. Such functionals usually make gaps too narrow, which makes ε∞ too high.

## Raman spectrum: polymorph F1 of K7Na7Tl7Ag7Hg8O18

The state of this polymorph that was run is F1-1.

### The Raman tensors

A vibration scatters light if it changes the polarisability. The modes are from r²SCAN+rVV10. Third-order perturbation theory in r²SCAN, in our DFT code, gives how a shift of each atom changes the cell's polarisability. It also gives an estimate of its own error.

It returned these slopes of the polarisability in Å², for a shift of each atom along each axis, and 0.401 Å² as its estimate of any one's error. They were then made to sum to zero over the atoms, and averaged over the symmetry.

| Atom | Shift | xx | yy | zz | yz | xz | xy |
| --- | --- | --- | --- | --- | --- | --- | --- |
| O1 | x | 23.6078 | 11.4318 | 11.5232 | -0.3800 | -3.9504 | 0.7644 |
| O1 | y | -8.4934 | -8.1013 | -1.5221 | -1.8265 | 1.1035 | 0.1576 |
| O1 | z | -6.3898 | -12.0291 | -3.6510 | 0.1943 | 3.2073 | -8.1734 |
| O2 | x | 8.2177 | 3.2608 | 7.2303 | 0.0056 | -1.2886 | 0.5248 |
| O2 | y | -17.0302 | -7.9114 | -24.4920 | -4.9764 | -5.3319 | -1.2341 |
| O2 | z | -3.7963 | -0.2852 | -5.6423 | -3.2967 | -6.8195 | 3.6190 |
| O3 | x | -26.9999 | -20.2830 | -9.0632 | -6.6969 | -9.4632 | -2.8865 |
| O3 | y | 33.1766 | 21.3920 | 41.9786 | -2.3514 | -15.3520 | -9.4046 |
| O3 | z | -3.5713 | 14.6352 | 6.4270 | 7.9825 | 6.1128 | -4.7484 |
| O4 | x | 0.4848 | 4.2539 | 17.2333 | 7.5946 | 3.9312 | 2.7607 |
| O4 | y | 0.5456 | 2.6916 | 17.5546 | 16.3443 | 5.1044 | 2.3796 |
| O4 | z | -8.9699 | 11.7081 | -31.9433 | -21.1406 | -0.7642 | 9.9719 |
| O5 | x | -8.9505 | -8.8954 | 0.0914 | -6.1233 | 7.2683 | -1.2059 |
| O5 | y | 2.4205 | 0.6893 | 8.7847 | 11.3864 | -5.9794 | -0.6134 |
| O5 | z | 8.2119 | 8.4937 | 18.5556 | 10.0412 | 3.7136 | -1.8466 |
| O6 | x | -1.9098 | -21.9327 | 0.0221 | -1.5364 | 0.8788 | -7.9813 |
| O6 | y | 2.8248 | -15.1369 | 5.1017 | -1.2910 | -5.7802 | -15.5345 |
| O6 | z | 2.9307 | 7.9725 | 10.7107 | 8.7023 | 2.5847 | 4.1183 |
| O7 | x | -2.6247 | -6.7781 | -14.1126 | 0.3597 | 9.3105 | -0.2791 |
| O7 | y | 13.5720 | 0.3967 | 14.4568 | 0.9388 | 1.9571 | -0.3812 |
| O7 | z | 42.1881 | 21.0243 | 60.8564 | 18.4607 | -0.3168 | 0.2651 |
| O8 | x | 7.0928 | 6.0233 | 5.5265 | -1.1641 | -1.4429 | 0.4253 |
| O8 | y | 18.1289 | 16.0866 | -2.5699 | -0.1957 | -3.1425 | 3.7539 |
| O8 | z | -17.1285 | -18.5766 | -15.9655 | -1.7741 | -1.9458 | -0.7716 |
| O9 | x | 4.0502 | 15.7838 | 6.1035 | 7.8303 | -2.6632 | 4.1219 |
| O9 | y | -1.4032 | 37.2627 | 5.6853 | 13.4793 | 0.2060 | -2.2595 |
| O9 | z | 12.0345 | 21.4858 | -13.2338 | 4.3206 | -4.4497 | 4.6600 |
| O10 | x | 24.5515 | 8.2159 | 25.1306 | 4.6302 | -2.0019 | -2.1408 |
| O10 | y | -30.4605 | -33.4815 | -25.4062 | -14.1104 | 5.0043 | 4.9667 |
| O10 | z | -14.6804 | -25.1236 | -28.4805 | -4.1257 | -5.5599 | -6.1595 |
| O11 | x | -20.4104 | -9.2594 | -9.6446 | -4.5667 | -1.3779 | 1.6819 |
| O11 | y | 27.6700 | 38.9580 | 27.8072 | 1.5000 | 0.8973 | -1.0432 |
| O11 | z | 1.8247 | 2.4401 | 8.2542 | -4.5280 | -3.7001 | 2.3984 |
| O12 | x | -22.4597 | -14.2844 | 2.4688 | -1.0634 | 0.7259 | -5.9254 |
| O12 | y | -14.3901 | -12.3555 | -3.4928 | -2.6921 | -2.1610 | -7.6150 |
| O12 | z | 44.9806 | 53.9263 | 26.4544 | 6.2177 | -3.4076 | 12.8026 |
| O13 | x | -44.6238 | -1.7087 | 16.5540 | 1.9761 | 8.5965 | 7.5243 |
| O13 | y | 40.2271 | 7.3430 | 24.0268 | 13.1392 | -11.9691 | -3.4911 |
| O13 | z | -10.7799 | 1.7355 | -7.6623 | -0.6960 | -1.4399 | -4.0843 |
| O14 | x | -0.6793 | -18.7646 | -5.4172 | -0.2947 | -11.8487 | 7.1260 |
| O14 | y | -36.1221 | -47.1908 | -26.7930 | -3.4671 | 9.3639 | -7.2626 |
| O14 | z | 17.0994 | 28.9277 | 4.4346 | -10.3846 | -6.6126 | 17.3710 |
| O15 | x | -1.3202 | -1.2223 | 5.4819 | -0.8720 | -4.6359 | 2.7106 |
| O15 | y | -15.0466 | 4.3490 | 23.8336 | 9.2284 | 4.2167 | -4.2325 |
| O15 | z | 11.7174 | -40.4367 | -28.4965 | 4.5746 | 5.7863 | -4.3795 |
| O16 | x | -32.9799 | 17.3458 | 44.1547 | 22.4673 | 14.3467 | 21.8856 |
| O16 | y | -6.3414 | -10.7933 | -14.4196 | -4.9079 | -1.4987 | -0.5849 |
| O16 | z | 6.7840 | -0.6706 | -7.9203 | -5.6299 | 1.3123 | -3.1718 |
| O17 | x | -22.2707 | -18.4268 | -11.7085 | 1.6467 | -0.6344 | 0.4302 |
| O17 | y | 8.9766 | 7.5631 | 10.3816 | 2.5542 | 1.2869 | -0.7846 |
| O17 | z | -5.1745 | -9.4887 | -2.7825 | -0.7349 | -2.3421 | -0.8214 |
| O18 | x | -21.4453 | -10.8112 | -16.7489 | 2.8713 | -0.9187 | -10.8916 |
| O18 | y | 18.8534 | -29.2015 | 9.3083 | 6.5123 | 5.0543 | 5.1254 |
| O18 | z | 7.3115 | 27.8466 | 18.5065 | 5.7091 | -0.6739 | 6.0881 |
| Na1 | x | 5.4255 | 5.9509 | 2.1170 | -4.0399 | -0.2706 | 1.2989 |
| Na1 | y | -8.8877 | -6.6368 | -12.2749 | -3.0723 | 0.3097 | -1.1393 |
| Na1 | z | 4.0512 | 7.2738 | 1.4212 | 3.0341 | -0.1855 | 2.8478 |
| Na2 | x | 4.2886 | 8.2538 | 5.9983 | 2.8203 | 0.7233 | 2.5870 |
| Na2 | y | -6.2432 | -9.1564 | -11.1964 | -6.0528 | -1.3514 | -0.9417 |
| Na2 | z | -2.3808 | -0.3455 | -6.6458 | -2.4677 | 1.7985 | -2.2710 |
| Na3 | x | -7.4753 | -7.1388 | -7.8395 | -0.2476 | -0.9831 | -0.6597 |
| Na3 | y | -3.3550 | 1.0265 | 2.8242 | 0.1837 | 1.9318 | 3.5540 |
| Na3 | z | 14.6073 | 3.0860 | 11.6073 | 4.2716 | -1.4689 | -1.3339 |
| Na4 | x | 5.7249 | 10.4246 | 1.6870 | -3.9045 | -1.6016 | 4.7897 |
| Na4 | y | -4.9399 | -14.0556 | -6.0474 | -2.1611 | 0.6243 | -1.3717 |
| Na4 | z | 0.7437 | -2.1293 | -1.9002 | -3.1313 | 0.7360 | -1.0024 |
| Na5 | x | 0.6775 | 0.2688 | -4.2132 | -2.3877 | 0.1208 | 1.0675 |
| Na5 | y | 3.6172 | 1.3567 | 3.4053 | 0.7104 | -1.3855 | -1.4126 |
| Na5 | z | -2.8837 | -0.1639 | -0.9086 | -2.7180 | 1.1523 | 1.3408 |
| Na6 | x | -11.3722 | -3.1832 | 3.9324 | 0.4944 | 0.5253 | -4.2730 |
| Na6 | y | 4.6083 | -5.7681 | 3.2967 | 1.2095 | -1.3936 | -6.3958 |
| Na6 | z | -3.8000 | -9.5513 | -6.5596 | -3.2139 | 0.6558 | -3.8399 |
| Na7 | x | -7.8936 | -7.2565 | -7.6188 | -2.9010 | 0.4955 | -5.1776 |
| Na7 | y | 1.5255 | 10.0482 | 10.9479 | 3.2268 | -0.8501 | 0.5862 |
| Na7 | z | 6.2921 | -1.7786 | 2.2096 | 0.6479 | -0.6879 | -3.1331 |
| K1 | x | -0.5394 | -4.9238 | -1.3881 | 1.1362 | -2.2273 | -2.1499 |
| K1 | y | 10.5305 | 10.0785 | 9.6166 | 4.0075 | -4.2153 | -4.4708 |
| K1 | z | -7.9192 | 0.9242 | -2.0070 | 2.6099 | -2.9016 | 0.4530 |
| K2 | x | 0.6189 | -1.2588 | 6.7937 | 1.6583 | 0.5528 | -0.1254 |
| K2 | y | 8.8651 | 8.5294 | 13.5680 | 2.1396 | 1.4608 | -1.1824 |
| K2 | z | -6.7143 | 0.2309 | 0.5662 | -0.0560 | 3.3613 | 4.7583 |
| K3 | x | -11.4890 | -8.2732 | -14.0597 | -3.0266 | 0.5728 | -2.9195 |
| K3 | y | -4.8559 | -6.5070 | -12.6719 | -5.7525 | -2.1680 | 1.6276 |
| K3 | z | 2.2579 | -3.5556 | 7.3258 | 2.5289 | 2.0904 | -3.0954 |
| K4 | x | -5.3121 | -11.5718 | -4.0249 | 4.5372 | 1.7705 | -3.5944 |
| K4 | y | -5.4645 | 1.3534 | -6.4551 | -1.7873 | 0.2870 | 2.7498 |
| K4 | z | -3.9715 | 7.1268 | -5.4450 | -0.9498 | 1.7808 | 4.8605 |
| K5 | x | 9.0079 | 7.1435 | 14.1447 | 2.3595 | 0.3219 | 3.9749 |
| K5 | y | -9.0935 | -10.4551 | -11.5628 | -6.9527 | -2.1730 | -0.3612 |
| K5 | z | 4.1120 | -1.6442 | 6.4033 | 4.1283 | -0.2621 | -0.3418 |
| K6 | x | 1.4761 | 2.6779 | 1.0598 | -1.3396 | -1.5667 | 0.6912 |
| K6 | y | -5.9232 | -6.4991 | -9.0199 | 4.9883 | -0.0032 | -1.2578 |
| K6 | z | 2.5772 | 10.4163 | 4.1228 | 1.2116 | 0.5231 | 3.0791 |
| K7 | x | -10.4508 | -5.3976 | -4.1532 | -0.1842 | -0.6769 | 0.2796 |
| K7 | y | -16.8344 | -11.0792 | -11.2731 | -4.6514 | 3.8089 | 0.0003 |
| K7 | z | 14.6038 | 1.7260 | 10.2470 | 3.9065 | -3.6108 | 1.6543 |
| Ag1 | x | 15.3987 | 8.7805 | -0.5741 | -2.2070 | 1.5888 | 6.3205 |
| Ag1 | y | 25.4421 | 29.5548 | 41.6519 | 23.5166 | 0.6331 | -2.2995 |
| Ag1 | z | 8.8815 | 16.2966 | 16.2345 | 14.1973 | 3.8246 | -0.6484 |
| Ag2 | x | 31.0349 | -5.1610 | 4.8629 | -8.4962 | -9.9533 | -3.1610 |
| Ag2 | y | -2.3342 | 12.3238 | 9.5400 | 5.5014 | 9.9042 | 5.0588 |
| Ag2 | z | 2.5032 | 4.9103 | 1.6088 | 15.7626 | 12.0381 | 3.6848 |
| Ag3 | x | 3.3836 | 0.0209 | 6.1109 | 4.4017 | 4.7862 | 6.1764 |
| Ag3 | y | 8.8995 | 48.4760 | 24.9819 | 7.9183 | 1.3408 | 10.8911 |
| Ag3 | z | 6.7937 | -6.0769 | 9.9994 | 5.8036 | -10.4392 | -8.7351 |
| Ag4 | x | -50.6351 | 25.1625 | 1.2661 | -1.2745 | 17.4179 | -21.3462 |
| Ag4 | y | -3.5861 | -5.4139 | 4.7497 | 5.7132 | 9.7707 | 11.4837 |
| Ag4 | z | -21.9077 | -2.3181 | 20.6932 | 0.1551 | -0.1037 | 2.9431 |
| Ag5 | x | 13.7279 | -1.5763 | -6.5205 | 0.3154 | -13.9875 | 7.5021 |
| Ag5 | y | 34.8184 | 21.0151 | 13.6358 | 1.0700 | 2.8234 | 8.4954 |
| Ag5 | z | -13.8509 | -10.8057 | -16.2274 | -3.9101 | -7.4519 | 0.7224 |
| Ag6 | x | 18.1510 | 20.3579 | -12.1542 | -2.3173 | 4.7530 | 10.3073 |
| Ag6 | y | 15.3133 | 17.7490 | 26.1908 | 3.9424 | -5.0645 | 6.5957 |
| Ag6 | z | 1.0830 | 7.1541 | 30.9287 | 8.9077 | 7.5959 | 1.7088 |
| Ag7 | x | -28.2931 | -7.8961 | -22.3432 | -6.1077 | -13.3958 | 0.2623 |
| Ag7 | y | 2.8375 | 32.5881 | -1.3037 | 0.0221 | 8.7567 | 6.5378 |
| Ag7 | z | -2.5659 | 4.8950 | -12.6242 | 3.1181 | -1.8160 | 5.1413 |
| Hg1 | x | 0.3585 | -2.5148 | -7.7974 | -0.8718 | 3.3044 | -2.1912 |
| Hg1 | y | -0.7078 | 6.5603 | -5.5406 | 0.3039 | 0.8395 | -3.2410 |
| Hg1 | z | 0.2925 | 0.3398 | 6.0902 | -5.9033 | -4.9542 | 2.8220 |
| Hg2 | x | 31.3346 | -0.4396 | 11.3903 | 3.6471 | 0.2530 | -4.1689 |
| Hg2 | y | -24.7745 | -35.5539 | -11.4775 | -5.0995 | 8.8455 | 4.1332 |
| Hg2 | z | -19.2824 | -34.1754 | -12.6590 | -8.2576 | 3.6861 | -9.6614 |
| Hg3 | x | 19.2984 | 9.3230 | -10.6183 | 3.7441 | 12.7399 | 15.9836 |
| Hg3 | y | -6.7448 | 21.7343 | -3.3039 | -1.5394 | -0.2437 | 7.5593 |
| Hg3 | z | -4.6359 | -32.0486 | 11.4187 | 18.2837 | 0.8555 | -3.4450 |
| Hg4 | x | 2.9989 | -11.3831 | -6.3542 | 3.9809 | -7.8462 | 0.0300 |
| Hg4 | y | -25.6756 | -16.4097 | -22.2746 | 2.2843 | -8.7559 | 2.0543 |
| Hg4 | z | -13.0248 | 9.8598 | 10.1426 | 3.2054 | -4.9427 | -3.7808 |
| Hg5 | x | 8.0774 | 4.7982 | 2.9412 | 2.1661 | 4.9556 | 2.2063 |
| Hg5 | y | -2.6926 | -5.3121 | -8.3718 | 2.7889 | -5.8769 | -4.3087 |
| Hg5 | z | 12.9587 | 10.3587 | 1.0220 | 3.3549 | 6.3431 | 4.7772 |
| Hg6 | x | 36.8940 | -4.4619 | -10.0716 | 1.4302 | 6.8488 | 10.2072 |
| Hg6 | y | 12.8494 | 25.2866 | 6.2217 | 5.5931 | -0.9293 | -9.7397 |
| Hg6 | z | 4.3425 | 4.5463 | -11.1678 | -1.8622 | -1.4934 | -1.8467 |
| Hg7 | x | 16.7812 | -19.6960 | -0.6472 | -15.9936 | 20.1421 | 8.1095 |
| Hg7 | y | 3.1564 | 22.0093 | -28.4179 | -19.2084 | -26.9250 | -21.5306 |
| Hg7 | z | 2.7810 | -26.2193 | -2.9315 | -15.8888 | 0.7241 | -15.9289 |
| Hg8 | x | 3.2507 | 7.1586 | -2.0720 | 3.3259 | -8.7609 | 6.7028 |
| Hg8 | y | 9.0744 | 6.0825 | 3.2245 | -1.5503 | 7.9728 | 0.5620 |
| Hg8 | z | -32.2767 | -11.1857 | -28.9732 | -4.3482 | 3.1664 | -6.0884 |
| Tl1 | x | 6.7133 | 2.5205 | -1.1531 | 7.5098 | 6.7975 | -9.1003 |
| Tl1 | y | 10.0715 | -7.9139 | -9.2812 | 0.1548 | 11.5678 | 1.5398 |
| Tl1 | z | -4.5351 | -19.1257 | 2.5334 | -3.8697 | 1.7330 | 5.0720 |
| Tl2 | x | 28.2059 | 41.7112 | 21.7347 | 10.2256 | -0.0668 | -10.7990 |
| Tl2 | y | -5.8648 | -5.0808 | 0.8594 | 2.8721 | -7.4150 | 7.5619 |
| Tl2 | z | -26.2621 | -33.7060 | -18.4011 | -13.5905 | 7.9195 | 3.6159 |
| Tl3 | x | -12.2451 | -17.0549 | -43.8955 | -20.9683 | -14.5230 | -20.2964 |
| Tl3 | y | -4.2219 | -8.3377 | -2.3787 | -13.6398 | 11.8422 | 3.9928 |
| Tl3 | z | 8.8911 | -1.9708 | -13.5612 | -6.8231 | -7.6606 | -7.9385 |
| Tl4 | x | -1.0241 | 3.3427 | 4.4082 | 8.6849 | -11.6030 | -11.0887 |
| Tl4 | y | -26.6514 | -11.5713 | -12.6381 | -10.7320 | 12.2873 | 10.7333 |
| Tl4 | z | -15.8756 | -4.1364 | -39.4453 | -16.3549 | 2.9606 | 3.5643 |
| Tl5 | x | -1.0334 | 28.3269 | -0.9690 | 4.0341 | 2.1095 | -2.0686 |
| Tl5 | y | 5.2972 | -15.8302 | -6.5443 | 5.8929 | 2.0055 | 9.9397 |
| Tl5 | z | 8.8842 | 10.7602 | 1.0546 | -16.7210 | -3.1929 | 8.4080 |
| Tl6 | x | 30.2226 | 15.7448 | 13.0757 | -5.0602 | 5.3223 | -1.1476 |
| Tl6 | y | -7.3049 | -31.3646 | -27.5926 | -15.9854 | -5.7138 | 4.7899 |
| Tl6 | z | 5.2880 | 37.1943 | 26.8782 | 4.0915 | 2.0815 | -1.6253 |
| Tl7 | x | -6.6182 | -16.7288 | -7.8802 | -11.8283 | -13.4713 | -2.8748 |
| Tl7 | y | -17.8582 | -35.3868 | -45.3117 | -25.1194 | -5.5272 | -12.7354 |
| Tl7 | z | -14.6503 | -29.7472 | -11.4719 | -3.0447 | 1.4599 | -13.8754 |

Summing over the atoms with a mode's eigenvector, over the roots of the masses, gives its Raman tensor, in Å²/√amu. A degenerate mode has one for each partner.

| cm⁻¹ | Symmetry | xx | yy | zz | yz | xz | xy |
| --- | --- | --- | --- | --- | --- | --- | --- |
| 21.9 | A | -1.516 | -1.609 | 0.157 | 0.244 | -0.222 | -1.210 |
| 23.6 | A | 1.492 | -0.478 | 0.538 | 0.521 | 1.231 | 0.886 |
| 27.5 | A | 2.720 | 0.683 | -0.171 | 0.233 | -0.279 | 0.374 |
| 29.6 | A | 1.045 | -0.659 | 1.387 | 0.773 | 0.220 | 0.882 |
| 31.0 | A | 0.554 | -0.281 | 1.540 | 0.770 | 0.014 | -0.538 |
| 32.4 | A | -0.092 | 0.483 | 2.421 | 1.794 | 0.813 | -0.548 |
| 34.3 | A | -1.097 | 0.189 | -0.165 | -0.441 | 1.078 | 0.477 |
| 36.4 | A | -0.464 | 0.917 | -0.266 | 0.092 | 0.347 | 0.431 |
| 36.7 | A | 0.305 | 0.910 | 0.331 | 0.496 | -0.452 | 0.579 |
| 38.7 | A | 1.695 | 1.437 | 0.687 | 0.679 | 0.600 | 0.839 |
| 39.9 | A | -0.762 | 0.426 | 1.058 | 0.114 | 0.563 | -0.608 |
| 41.0 | A | 0.697 | -1.312 | 0.857 | -0.004 | 0.241 | -0.264 |
| 42.8 | A | -0.770 | -1.031 | -2.627 | -0.979 | 0.496 | 0.225 |
| 44.3 | A | 0.129 | 0.688 | -0.887 | -0.535 | -0.265 | 0.755 |
| 44.6 | A | -2.918 | -1.423 | -0.561 | 0.034 | 0.089 | -0.948 |
| 46.4 | A | -1.070 | -2.097 | -0.172 | 0.204 | 0.098 | -0.375 |
| 48.2 | A | 0.892 | 1.007 | 0.678 | 0.248 | 0.380 | 0.023 |
| 49.6 | A | 0.442 | 1.121 | -0.676 | -0.049 | -0.709 | 0.009 |
| 50.7 | A | -2.062 | -1.290 | 0.357 | 0.594 | 0.060 | 0.013 |
| 51.5 | A | -1.234 | -0.614 | 0.651 | 0.739 | 1.110 | 0.549 |
| 53.4 | A | -1.228 | 1.131 | -0.722 | 0.094 | 0.470 | -0.335 |
| 54.6 | A | -0.528 | 1.448 | -0.832 | 0.172 | 0.275 | 0.183 |
| 55.0 | A | -1.432 | -0.833 | 1.247 | 0.843 | -0.333 | -0.338 |
| 56.4 | A | -1.466 | 0.065 | 0.018 | -0.736 | -0.135 | -0.114 |
| 57.9 | A | -3.186 | 0.136 | -1.102 | 0.741 | -0.223 | 0.436 |
| 58.1 | A | -2.672 | 0.704 | 1.607 | 0.958 | 0.341 | 0.370 |
| 60.5 | A | -0.361 | 2.328 | 0.463 | 0.465 | 0.200 | -0.033 |
| 62.2 | A | -0.120 | 0.838 | 0.957 | 0.103 | 0.691 | 0.112 |
| 62.7 | A | 0.481 | 0.773 | -1.467 | -0.562 | -0.466 | -0.869 |
| 63.7 | A | 0.532 | 0.264 | 1.322 | 0.755 | 0.657 | 0.426 |
| 64.1 | A | -0.735 | -0.895 | -0.925 | -0.723 | -0.353 | -0.283 |
| 65.0 | A | -1.023 | -0.913 | -0.373 | -0.226 | 0.821 | 0.102 |
| 66.5 | A | 0.782 | -1.354 | 0.077 | 0.289 | 0.583 | 1.269 |
| 66.8 | A | 0.561 | -0.644 | 1.510 | 0.305 | 0.706 | 0.862 |
| 68.6 | A | 0.011 | 2.761 | 0.046 | 0.834 | -0.173 | 0.609 |
| 69.7 | A | -0.715 | -0.927 | -0.095 | 0.134 | -0.060 | -0.091 |
| 71.1 | A | 1.260 | -0.035 | 0.141 | -0.417 | -0.232 | -0.610 |
| 71.4 | A | 0.589 | 2.882 | 1.863 | 1.000 | 0.561 | 0.237 |
| 73.7 | A | 1.196 | -1.684 | -1.313 | -0.021 | -0.371 | 0.736 |
| 73.9 | A | 0.093 | -0.467 | -0.912 | -0.134 | -0.753 | -0.710 |
| 75.5 | A | 0.200 | 0.491 | 2.331 | 0.612 | 0.427 | -0.331 |
| 76.3 | A | 2.726 | 0.336 | 0.171 | 0.677 | -0.025 | 0.028 |
| 77.4 | A | 2.634 | 2.745 | 0.730 | 0.536 | -0.502 | -0.839 |
| 79.9 | A | -0.688 | 1.768 | -0.663 | -0.094 | 0.846 | -0.217 |
| 80.3 | A | -0.955 | -0.225 | -1.025 | -0.975 | -0.273 | -0.057 |
| 83.3 | A | 0.373 | 0.301 | -0.362 | 0.828 | 1.165 | 0.270 |
| 85.2 | A | -2.201 | 3.045 | 0.594 | -0.695 | -0.704 | -1.572 |
| 86.2 | A | 3.281 | -0.976 | 0.230 | -0.204 | -0.829 | 0.809 |
| 87.9 | A | 1.864 | 3.246 | 2.775 | 1.504 | 0.325 | 0.361 |
| 89.5 | A | -0.342 | 0.739 | 2.026 | -0.009 | -1.066 | -0.942 |
| 92.5 | A | 1.275 | 1.315 | 0.851 | -0.155 | -0.239 | 1.389 |
| 93.2 | A | -3.473 | -2.627 | -2.734 | -0.446 | 0.755 | -0.411 |
| 96.2 | A | 1.009 | -0.695 | -1.099 | -1.066 | 0.228 | -0.513 |
| 96.9 | A | -2.056 | -1.254 | -2.091 | -0.220 | 0.426 | -0.910 |
| 98.9 | A | -2.107 | -0.026 | -0.961 | 0.538 | 0.432 | -0.148 |
| 101.1 | A | 0.650 | 0.314 | -0.546 | -0.861 | -1.371 | -0.206 |
| 102.3 | A | 0.348 | 1.402 | -0.242 | 0.057 | 0.299 | -0.285 |
| 103.7 | A | 1.052 | 1.366 | 2.699 | 0.260 | -0.038 | -0.189 |
| 104.1 | A | 0.250 | 1.410 | 1.066 | 0.433 | 1.222 | 0.634 |
| 107.4 | A | -1.146 | -1.938 | -1.810 | -0.045 | -0.835 | -0.014 |
| 109.7 | A | -0.626 | -0.303 | -0.117 | 0.984 | -0.684 | -0.046 |
| 110.4 | A | -1.543 | 0.305 | 0.121 | 1.020 | -0.327 | 0.545 |
| 114.1 | A | 1.022 | 0.506 | 0.162 | -0.532 | -0.494 | 0.290 |
| 115.3 | A | -1.003 | -2.325 | 0.493 | 0.196 | 0.691 | -0.616 |
| 117.7 | A | 3.275 | 2.505 | 1.853 | 0.139 | 0.666 | 0.121 |
| 118.9 | A | 0.845 | 0.228 | 1.396 | -0.228 | -1.468 | 0.458 |
| 122.2 | A | 0.548 | 0.857 | -1.076 | -0.251 | 0.880 | 0.165 |
| 122.8 | A | -0.769 | -1.087 | -1.371 | 0.812 | -0.315 | -0.030 |
| 124.7 | A | -1.248 | 1.421 | 0.187 | -0.229 | -0.026 | 1.255 |
| 128.7 | A | -2.437 | -1.205 | -4.282 | -1.321 | -0.589 | -0.137 |
| 130.8 | A | 0.737 | 4.832 | 3.221 | 0.401 | 0.767 | 0.947 |
| 133.7 | A | -2.709 | -2.582 | -1.879 | 1.072 | 0.140 | -0.058 |
| 135.5 | A | -1.326 | -0.268 | -1.641 | -1.199 | -0.103 | 0.399 |
| 137.2 | A | -2.799 | 0.148 | -2.237 | -0.209 | 0.411 | 0.728 |
| 137.3 | A | 0.949 | -0.541 | -0.099 | -0.423 | -0.723 | -0.654 |
| 138.7 | A | -1.003 | -0.226 | 0.211 | 1.071 | -0.078 | -0.472 |
| 140.3 | A | -1.620 | 2.368 | 0.532 | 0.750 | 1.824 | -0.076 |
| 140.8 | A | 0.793 | 1.862 | 2.179 | -0.608 | -0.593 | -0.162 |
| 143.2 | A | 1.444 | 0.548 | 0.946 | 0.472 | -0.997 | 0.126 |
| 146.6 | A | 0.873 | 0.616 | 1.553 | 1.882 | 0.465 | -0.342 |
| 149.3 | A | -1.210 | 0.332 | 0.724 | 0.176 | 0.004 | -0.590 |
| 151.2 | A | -2.558 | -0.415 | -0.992 | -0.503 | -0.157 | 0.287 |
| 153.4 | A | 1.798 | 3.144 | 3.739 | 0.752 | 0.521 | 0.321 |
| 153.7 | A | -1.175 | -0.104 | 2.239 | -0.060 | -0.037 | -0.407 |
| 155.2 | A | -1.185 | -1.127 | -0.925 | -0.082 | 1.053 | -1.091 |
| 158.4 | A | -2.661 | -1.280 | -1.402 | -2.151 | 0.277 | 0.696 |
| 159.9 | A | 0.986 | -0.388 | 0.115 | -0.854 | 0.975 | 0.082 |
| 165.0 | A | 0.320 | 1.021 | 1.870 | 0.837 | -0.030 | 0.121 |
| 165.7 | A | 3.211 | 2.148 | 1.065 | 0.797 | -0.922 | 0.623 |
| 168.2 | A | -2.165 | -1.790 | -2.183 | -0.927 | 0.316 | -0.180 |
| 169.3 | A | -1.064 | -0.598 | 0.732 | 0.633 | 0.948 | 0.096 |
| 173.3 | A | -1.010 | -1.028 | -1.728 | -0.793 | -0.527 | 0.226 |
| 176.4 | A | -0.095 | -0.780 | -0.332 | -0.549 | 0.839 | 0.046 |
| 180.6 | A | -0.336 | -2.315 | -0.963 | 0.932 | 0.503 | -1.041 |
| 184.3 | A | 1.294 | 0.911 | 0.976 | -0.454 | -0.915 | 0.854 |
| 187.4 | A | 1.140 | 0.054 | 1.901 | -0.134 | -1.406 | 0.520 |
| 188.6 | A | 1.220 | 0.125 | 0.308 | 0.203 | 1.178 | 0.459 |
| 189.4 | A | -2.306 | -1.898 | -2.757 | -2.123 | -0.698 | -0.459 |
| 194.0 | A | 0.335 | -0.027 | 0.027 | -0.202 | -1.524 | 0.432 |
| 197.2 | A | -2.510 | -3.292 | -2.373 | -2.254 | 0.947 | 0.359 |
| 202.2 | A | 1.260 | -1.167 | 0.454 | -0.783 | -1.490 | -1.216 |
| 205.3 | A | -0.287 | -1.168 | -0.426 | -0.207 | 0.221 | -0.643 |
| 212.8 | A | 0.356 | 1.907 | 2.870 | 0.633 | -0.716 | 0.469 |
| 215.7 | A | -2.129 | -1.528 | -0.850 | -1.513 | -0.602 | -0.227 |
| 216.6 | A | 2.127 | -2.384 | 0.278 | -1.411 | 0.277 | -0.373 |
| 218.7 | A | 0.086 | -1.671 | -2.091 | -0.713 | -0.709 | -0.498 |
| 222.5 | A | 1.929 | 1.851 | 2.119 | 1.424 | 0.732 | 0.644 |
| 224.0 | A | 1.964 | 0.326 | 1.374 | 1.288 | -0.118 | -0.489 |
| 229.6 | A | 2.246 | 1.903 | 2.914 | 2.523 | 0.320 | 0.532 |
| 230.8 | A | -0.482 | 0.388 | 0.016 | 1.351 | -0.345 | -0.021 |
| 233.1 | A | 3.849 | 1.264 | 0.763 | 0.431 | 0.331 | 0.377 |
| 238.1 | A | -2.644 | -2.875 | -3.181 | -1.134 | -0.333 | 0.495 |
| 245.5 | A | -5.119 | 0.057 | -4.135 | -1.772 | 0.989 | 0.112 |
| 249.9 | A | -0.570 | 1.235 | 0.889 | 0.857 | 0.849 | 1.095 |
| 252.4 | A | -3.676 | -0.575 | -1.972 | 0.621 | 1.173 | 1.398 |
| 258.6 | A | 0.413 | 0.379 | 4.316 | 2.432 | 0.890 | -0.914 |
| 261.0 | A | -4.468 | -2.150 | -1.157 | -0.594 | 0.644 | 0.154 |
| 266.5 | A | 1.308 | -0.108 | 2.738 | 0.551 | -0.993 | 0.404 |
| 275.9 | A | -2.836 | -2.135 | 0.981 | -1.265 | -0.234 | 0.710 |
| 278.5 | A | -1.561 | 2.812 | -4.684 | -1.081 | 0.868 | 0.483 |
| 284.9 | A | -3.860 | -0.943 | -5.727 | -2.092 | -0.667 | 0.618 |
| 289.0 | A | 0.995 | 2.325 | -0.655 | 1.142 | 0.396 | 0.658 |
| 294.3 | A | -0.459 | 4.262 | -0.208 | -0.217 | -0.942 | 1.811 |
| 294.9 | A | 1.685 | -0.534 | 1.208 | 0.046 | 0.969 | 0.181 |
| 298.7 | A | -3.543 | -3.395 | -2.881 | 0.920 | 3.114 | 0.866 |
| 304.1 | A | -4.483 | 2.952 | -0.230 | 1.623 | -0.533 | -0.594 |
| 306.3 | A | -4.025 | -1.457 | -2.669 | -1.915 | -0.080 | 0.280 |
| 309.2 | A | 3.966 | 2.893 | 0.860 | 1.234 | -2.060 | -0.229 |
| 313.1 | A | 2.719 | -0.690 | 5.842 | 2.020 | 0.197 | -0.246 |
| 316.6 | A | -0.168 | 4.006 | -0.355 | 0.131 | 1.504 | -0.935 |
| 318.2 | A | 3.755 | -0.906 | 3.302 | -0.072 | 0.913 | 1.770 |
| 321.5 | A | -0.746 | 2.842 | 0.222 | -0.604 | 1.664 | -2.186 |
| 330.5 | A | -1.573 | 3.046 | 2.283 | 1.516 | 2.160 | -0.109 |
| 334.9 | A | -6.838 | -3.612 | 0.435 | -1.261 | -1.644 | -1.099 |
| 338.9 | A | 3.219 | -1.282 | 3.147 | 0.922 | -0.346 | 2.487 |
| 343.8 | A | -4.281 | 0.413 | -0.051 | 1.697 | 1.830 | 1.326 |
| 353.2 | A | -4.230 | -5.915 | 1.058 | -0.699 | 2.904 | -2.274 |
| 360.1 | A | 0.048 | 0.522 | 2.553 | 0.398 | -1.292 | 0.664 |
| 366.6 | A | -0.262 | -2.249 | -2.434 | -1.968 | -1.285 | -3.360 |
| 374.0 | A | -3.032 | -3.616 | -0.517 | 0.156 | -0.396 | -2.036 |
| 376.8 | A | -2.006 | 5.910 | -5.603 | -1.815 | 1.268 | 3.956 |
| 386.5 | A | -4.541 | 2.939 | 8.395 | -0.086 | 1.293 | 3.608 |
| 398.1 | A | -11.251 | -4.927 | -7.978 | -1.918 | 2.443 | 2.261 |
| 408.8 | A | 2.707 | -4.230 | -10.369 | -2.008 | -1.612 | -3.317 |
| 419.8 | A | -3.760 | 2.961 | 2.495 | -1.084 | -1.184 | -2.959 |
| 423.3 | A | 10.232 | 10.819 | 9.195 | -0.011 | -1.513 | 1.699 |
| 435.6 | A | 3.552 | 9.015 | 2.018 | -1.659 | -1.513 | 0.796 |
| 446.1 | A | -8.430 | -4.170 | 5.755 | 3.475 | 3.335 | 0.456 |
| 453.2 | A | 3.382 | -7.500 | 0.487 | 1.310 | -0.173 | -1.491 |
| 466.1 | A | 5.360 | 14.794 | 17.776 | 6.600 | 1.238 | 1.642 |
| 471.5 | A | -3.509 | 5.584 | 3.996 | 5.249 | -0.301 | 0.958 |
| 479.9 | A | 1.453 | -7.929 | 1.259 | 3.022 | 1.484 | -2.537 |
| 502.3 | A | 11.950 | 10.526 | 9.356 | 3.174 | -0.640 | -1.706 |
| 511.4 | A | 5.478 | 3.364 | 8.023 | 2.268 | -1.116 | -0.725 |
| 553.1 | A | 13.267 | 12.890 | 7.877 | 1.266 | -0.219 | 3.149 |
| 556.8 | A | -1.804 | -0.319 | -0.443 | -2.176 | 0.977 | 0.129 |
| 590.3 | A | 7.079 | 7.525 | 3.498 | 1.154 | -0.408 | 3.146 |
| 604.4 | A | -8.168 | -5.489 | -4.307 | 0.314 | 0.568 | 0.538 |
| 625.3 | A | 0.593 | 2.317 | 0.684 | -0.464 | 0.623 | 0.196 |

### The lines of a powder

A powder sees only a tensor's mean a and its anisotropy γ, summed in squares over any partners. The activity, here for each primitive cell, is 45a² + 7γ², and the depolarisation ratio is 3γ²/(45a² + 4γ²), which is 0.75 unless the mode keeps the whole symmetry. For the strongest line, at 22 cm⁻¹ (A), a² = 0.9788 and γ² = 7.6814 Å⁴/amu, so 45a² + 7γ² = 97.81. A line's area is the activity times (ν₀ − ν)⁴ (n + 1)/ν, where ν₀ is the laser's 18,797 cm⁻¹ and n is the mode's occupation, here 9.050 at 300 K. These modes include polar ones. Light that is sent straight back makes a wave along its own path, whose field mixes those modes and moves some of their scattering to other frequencies. So the waves were found for 300 directions, and each one's scattering was shared among the modes that it is made of, with a weight of 1/(1 + (Δ/15 cm⁻¹)⁴) for its distance Δ from each. That usually lowers a polar line's activity, and mixing can raise it. The depolarisation ratios are those of the plain tensors. For this line the activity that is seen becomes 90.73. As the share of the light that is sent straight back, this line's is 2955 × 10⁻⁹ per cm and steradian.

| cm⁻¹ | Symmetry | a² | γ² | Activity (Å⁴/amu) | Activity seen | Depolarisation | Area (strongest = 100) | Kinetic energy and motion |
| --- | --- | --- | --- | --- | --- | --- | --- | --- |
| 21.9 | A | 0.979 | 7.68 | 97.8 | 90.7 | 0.31 | 100.0 | Hg 69%, Ag 20% |
| 23.6 | A | 0.268 | 10.6 | 86.4 | 94.8 | 0.58 | 90.2 | Hg 69% |
| 27.5 | A | 1.16 | 7.44 | 104 | 103 | 0.27 | 72.8 | Hg 48%, Ag 23%, Tl 20% |
| 29.6 | A | 0.349 | 7.88 | 70.9 | 73.8 | 0.50 | 45.1 | Hg 59%, Ag 20%, Tl 17% |
| 31.0 | A | 0.366 | 5.14 | 52.4 | 57.3 | 0.42 | 32.0 | Hg 56%, Ag 21%, Tl 16% |
| 32.4 | A | 0.879 | 17.7 | 164 | 155 | 0.48 | 79.5 | Hg 51%, Tl 28% |
| 34.3 | A | 0.128 | 6.08 | 48.3 | 53.9 | 0.61 | 24.8 | Hg 53%, Tl 27% |
| 36.4 | A | 0.0039 | 2.62 | 18.5 | 20.6 | 0.74 | 8.4 | Hg 50%, Ag 20%, Tl 16% |
| 36.7 | A | 0.265 | 2.71 | 30.9 | 24.9 | 0.36 | 10.0 | Hg 61%, Ag 19% |
| 38.7 | A | 1.62 | 5.40 | 111 | 115 | 0.17 | 41.8 | Ag 44%, Hg 31%, Tl 17% |
| 39.9 | A | 0.0579 | 4.66 | 35.2 | 36.0 | 0.66 | 12.4 | Hg 42%, Tl 36% |
| 41.0 | A | 0.0065 | 4.77 | 33.7 | 32.2 | 0.74 | 10.5 | Hg 50%, Ag 26%, Tl 16% |
| 42.8 | A | 2.18 | 6.80 | 146 | 148 | 0.16 | 44.5 | Hg 56%, Tl 19%, Ag 16% |
| 44.3 | A | 0.0005 | 4.69 | 32.8 | 38.5 | 0.75 | 10.8 | Hg 35%, Ag 31%, Tl 25% |
| 44.6 | A | 2.67 | 6.99 | 169 | 158 | 0.14 | 43.8 | Hg 33%, Tl 31%, Ag 21% |
| 46.4 | A | 1.24 | 3.36 | 79.2 | 85.1 | 0.15 | 21.9 | Hg 52%, Ag 20% |
| 48.2 | A | 0.738 | 0.702 | 38.1 | 40.0 | 0.06 | 9.6 | Hg 41%, Tl 31%, Ag 17% |
| 49.6 | A | 0.0876 | 3.99 | 31.8 | 42.6 | 0.60 | 9.7 | Hg 38%, Tl 34%, Ag 16% |
| 50.7 | A | 0.997 | 5.65 | 84.4 | 71.6 | 0.25 | 15.6 | Hg 47%, Tl 21%, Ag 19% |
| 51.5 | A | 0.159 | 9.00 | 70.2 | 68.6 | 0.63 | 14.5 | Ag 33%, Tl 31%, Hg 24% |
| 53.4 | A | 0.0743 | 5.65 | 42.9 | 41.8 | 0.65 | 8.3 | Hg 42%, Tl 28%, Ag 22% |
| 54.6 | A | 0.0009 | 5.01 | 35.1 | 33.4 | 0.75 | 6.3 | Tl 42%, Hg 34% |
| 55.0 | A | 0.115 | 8.74 | 66.3 | 63.1 | 0.65 | 11.8 | Tl 40%, Ag 26%, Hg 23% |
| 56.4 | A | 0.212 | 4.00 | 37.5 | 34.5 | 0.47 | 6.1 | Hg 37%, Tl 23%, Ag 21% |
| 57.9 | A | 1.92 | 10.8 | 162 | 176 | 0.25 | 29.7 | Ag 36%, Hg 28%, Tl 27% |
| 58.1 | A | 0.0145 | 18.8 | 132 | 121 | 0.74 | 20.4 | Ag 39%, Tl 33%, Hg 19% |
| 60.5 | A | 0.656 | 6.47 | 74.8 | 77.7 | 0.35 | 12.1 | Tl 50%, Hg 23% |
| 62.2 | A | 0.312 | 2.55 | 31.9 | 32.4 | 0.32 | 4.8 | Tl 40%, Ag 28%, Hg 23% |
| 62.7 | A | 0.0051 | 8.31 | 58.4 | 57.4 | 0.74 | 8.4 | Hg 35%, Tl 33%, Ag 23% |
| 63.7 | A | 0.498 | 4.46 | 53.6 | 56.7 | 0.33 | 8.0 | Hg 43%, Tl 31%, Ag 16% |
| 64.1 | A | 0.725 | 2.21 | 48.1 | 43.0 | 0.16 | 6.0 | Hg 56%, Tl 22% |
| 65.0 | A | 0.592 | 2.57 | 44.6 | 44.5 | 0.21 | 6.1 | Hg 33%, Ag 31%, Tl 19% |
| 66.5 | A | 0.0273 | 9.65 | 68.8 | 71.2 | 0.73 | 9.3 | Hg 41%, Tl 34% |
| 66.8 | A | 0.227 | 7.50 | 62.7 | 60.1 | 0.56 | 7.8 | Ag 31%, Tl 29%, Hg 28% |
| 68.6 | A | 0.883 | 10.8 | 115 | 109 | 0.39 | 13.5 | Ag 35%, Hg 28%, Tl 21% |
| 69.7 | A | 0.335 | 0.650 | 19.6 | 26.1 | 0.11 | 3.1 | Hg 49%, Tl 32% |
| 71.1 | A | 0.207 | 3.28 | 32.3 | 43.1 | 0.44 | 5.0 | Ag 35%, Tl 34%, Hg 15% |
| 71.4 | A | 3.16 | 8.07 | 199 | 200 | 0.14 | 22.9 | Hg 40%, Tl 25%, Ag 21% |
| 73.7 | A | 0.361 | 9.41 | 82.1 | 71.8 | 0.52 | 7.7 | Ag 36%, Tl 25%, Hg 21% |
| 73.9 | A | 0.184 | 4.03 | 36.5 | 43.9 | 0.50 | 4.7 | Tl 40%, Hg 35%, Ag 15% |
| 75.5 | A | 1.01 | 6.01 | 87.7 | 87.1 | 0.26 | 9.0 | Ag 29%, K 25%, Hg 23% |
| 76.3 | A | 1.16 | 7.51 | 105 | 87.8 | 0.27 | 8.9 | Ag 29%, Tl 29%, Hg 21% |
| 77.4 | A | 4.15 | 7.58 | 240 | 249 | 0.10 | 24.6 | Ag 39%, Tl 24%, Hg 21% |
| 79.9 | A | 0.0194 | 8.28 | 58.9 | 73.0 | 0.73 | 6.8 | Tl 33%, K 32%, Ag 15% |
| 80.3 | A | 0.540 | 3.68 | 50.0 | 59.9 | 0.28 | 5.5 | Hg 70% |
| 83.3 | A | 0.0108 | 6.84 | 48.4 | 49.8 | 0.74 | 4.3 | Hg 46%, Tl 24%, Ag 18% |
| 85.2 | A | 0.230 | 31.0 | 227 | 221 | 0.69 | 18.3 | Ag 45%, Hg 30% |
| 86.2 | A | 0.714 | 18.6 | 162 | 172 | 0.52 | 13.9 | Ag 33%, Hg 29%, Tl 24% |
| 87.9 | A | 6.91 | 8.98 | 374 | 360 | 0.08 | 28.2 | Tl 36%, K 35% |
| 89.5 | A | 0.652 | 10.3 | 101 | 97.9 | 0.44 | 7.4 | Ag 42%, Tl 20%, Hg 17% |
| 92.5 | A | 1.32 | 6.23 | 103 | 96.2 | 0.22 | 6.9 | Hg 26%, K 24%, Ag 22% |
| 93.2 | A | 8.67 | 3.45 | 414 | 419 | 0.03 | 29.4 | Tl 34%, Ag 27%, K 23% |
| 96.2 | A | 0.0685 | 8.11 | 59.9 | 73.7 | 0.68 | 4.9 | K 33%, Ag 22%, Tl 21% |
| 96.9 | A | 3.24 | 3.85 | 173 | 172 | 0.07 | 11.3 | K 59%, Tl 20% |
| 98.9 | A | 1.06 | 4.75 | 81.2 | 78.7 | 0.21 | 5.0 | Tl 29%, Hg 25%, Ag 23% |
| 101.1 | A | 0.0194 | 9.13 | 64.8 | 66.6 | 0.73 | 4.0 | K 36%, Ag 23%, Tl 18% |
| 102.3 | A | 0.253 | 2.60 | 29.6 | 29.0 | 0.36 | 1.7 | K 43%, Ag 20% |
| 103.7 | A | 2.91 | 2.61 | 149 | 155 | 0.06 | 9.0 | K 39%, Ag 26%, Tl 16% |
| 104.1 | A | 0.826 | 7.31 | 88.3 | 78.6 | 0.33 | 4.5 | K 36%, Tl 21%, Ag 20% |
| 107.4 | A | 2.66 | 2.64 | 138 | 152 | 0.06 | 8.3 | K 38%, Ag 20%, Hg 17% |
| 109.7 | A | 0.121 | 4.51 | 37.0 | 44.1 | 0.58 | 2.3 | K 42%, Ag 15% |
| 110.4 | A | 0.139 | 7.44 | 58.3 | 51.8 | 0.62 | 2.7 | K 46%, Ag 18% |
| 114.1 | A | 0.318 | 2.40 | 31.1 | 29.9 | 0.30 | 1.5 | K 43%, Ag 30% |
| 115.3 | A | 0.894 | 8.65 | 101 | 102 | 0.35 | 4.9 | K 42%, Ag 21% |
| 117.7 | A | 6.47 | 2.95 | 312 | 341 | 0.03 | 15.8 | K 37%, Ag 32% |
| 118.9 | A | 0.677 | 8.28 | 88.4 | 88.9 | 0.39 | 4.0 | Ag 35%, K 29% |
| 122.2 | A | 0.0120 | 5.83 | 41.4 | 41.6 | 0.73 | 1.8 | K 28%, Ag 27%, Tl 19% |
| 122.8 | A | 1.16 | 2.55 | 69.9 | 60.0 | 0.12 | 2.6 | O 31%, Na 21%, Ag 16% |
| 124.7 | A | 0.0144 | 10.2 | 72.3 | 69.8 | 0.74 | 2.9 | Ag 33%, K 22% |
| 128.7 | A | 6.98 | 13.5 | 409 | 401 | 0.11 | 15.9 | K 38%, Ag 32%, Tl 16% |
| 130.8 | A | 8.58 | 17.7 | 510 | 520 | 0.12 | 20.0 | K 30%, Ag 22%, Na 16% |
| 133.7 | A | 5.71 | 4.12 | 286 | 244 | 0.05 | 9.0 | K 34%, Na 23%, O 19% |
| 135.5 | A | 1.16 | 6.37 | 96.9 | 89.8 | 0.25 | 3.2 | K 30%, O 20%, Na 18% |
| 137.2 | A | 2.65 | 9.57 | 186 | 155 | 0.18 | 5.5 | Na 31%, K 21%, Ag 16% |
| 137.3 | A | 0.0106 | 5.15 | 36.5 | 68.6 | 0.73 | 2.4 | K 40%, Na 22%, Ag 16% |
| 138.7 | A | 0.115 | 5.26 | 42.0 | 45.3 | 0.60 | 1.6 | Ag 33%, K 29%, Tl 18% |
| 140.3 | A | 0.182 | 23.6 | 174 | 164 | 0.69 | 5.6 | Ag 40%, K 20%, O 15% |
| 140.8 | A | 2.60 | 3.83 | 144 | 145 | 0.09 | 4.9 | K 30%, Tl 24%, Ag 21% |
| 143.2 | A | 0.960 | 4.30 | 73.3 | 78.3 | 0.21 | 2.6 | K 50%, Ag 22% |
| 146.6 | A | 1.03 | 12.3 | 133 | 116 | 0.39 | 3.7 | Na 32%, O 25%, K 23% |
| 149.3 | A | 0.0026 | 4.27 | 30.0 | 29.3 | 0.74 | 0.9 | K 40%, O 19%, Na 16% |
| 151.2 | A | 1.75 | 4.77 | 112 | 104 | 0.15 | 3.1 | K 39%, O 23%, Na 21% |
| 153.4 | A | 8.37 | 5.79 | 417 | 406 | 0.04 | 11.8 | K 28%, Na 24%, Tl 18% |
| 153.7 | A | 0.103 | 9.66 | 72.2 | 90.6 | 0.67 | 2.6 | Na 35%, K 30%, O 25% |
| 155.2 | A | 1.16 | 6.97 | 101 | 97.8 | 0.26 | 2.8 | K 40%, Na 22% |
| 158.4 | A | 3.17 | 17.3 | 264 | 252 | 0.24 | 6.9 | K 57%, Na 18% |
| 159.9 | A | 0.0565 | 6.51 | 48.1 | 46.9 | 0.68 | 1.3 | K 37%, Na 27%, O 19% |
| 165.0 | A | 1.15 | 3.95 | 79.2 | 138 | 0.18 | 3.6 | Na 43%, K 28%, O 21% |
| 165.7 | A | 4.59 | 9.08 | 270 | 203 | 0.11 | 5.2 | Na 34%, O 25%, K 24% |
| 168.2 | A | 4.19 | 3.12 | 210 | 209 | 0.05 | 5.2 | K 41%, O 24%, Na 20% |
| 169.3 | A | 0.0960 | 6.53 | 50.0 | 53.6 | 0.64 | 1.3 | Na 39%, K 38% |
| 173.3 | A | 1.58 | 3.38 | 94.6 | 87.9 | 0.12 | 2.1 | K 37%, O 28%, Na 24% |
| 176.4 | A | 0.162 | 3.38 | 31.0 | 33.7 | 0.49 | 0.8 | Na 36%, O 25%, K 21% |
| 180.6 | A | 1.45 | 9.68 | 133 | 129 | 0.28 | 2.9 | Na 43%, K 22%, O 20% |
| 184.3 | A | 1.12 | 5.44 | 88.7 | 90.8 | 0.23 | 1.9 | Ag 39%, Na 21%, O 17% |
| 187.4 | A | 1.06 | 9.38 | 114 | 102 | 0.33 | 2.1 | Na 44%, O 32% |
| 188.6 | A | 0.304 | 5.95 | 55.3 | 90.8 | 0.48 | 1.9 | Na 54%, O 18% |
| 189.4 | A | 5.38 | 16.2 | 356 | 324 | 0.16 | 6.6 | Na 46%, O 26%, K 16% |
| 194.0 | A | 0.0124 | 7.77 | 54.9 | 53.7 | 0.74 | 1.1 | Na 45%, O 29% |
| 197.2 | A | 7.43 | 19.1 | 468 | 450 | 0.14 | 8.6 | K 31%, O 31%, Na 30% |
| 202.2 | A | 0.0332 | 17.5 | 124 | 119 | 0.73 | 2.2 | Na 49%, O 37% |
| 205.3 | A | 0.393 | 2.19 | 33.0 | 34.4 | 0.25 | 0.6 | O 50%, Na 32% |
| 212.8 | A | 2.93 | 8.23 | 189 | 156 | 0.15 | 2.6 | O 64%, Na 23% |
| 215.7 | A | 2.26 | 9.34 | 167 | 159 | 0.20 | 2.6 | Na 58%, O 33% |
| 216.6 | A | 0.0001 | 22.0 | 154 | 149 | 0.75 | 2.4 | O 60%, Na 26% |
| 218.7 | A | 1.50 | 7.78 | 122 | 136 | 0.24 | 2.2 | O 58%, Na 26% |
| 222.5 | A | 3.87 | 8.99 | 237 | 201 | 0.13 | 3.2 | Na 45%, O 42% |
| 224.0 | A | 1.49 | 7.80 | 122 | 194 | 0.24 | 3.0 | Na 46%, O 40% |
| 229.6 | A | 5.54 | 21.1 | 397 | 334 | 0.19 | 5.0 | O 59%, Na 29% |
| 230.8 | A | 0.0007 | 6.41 | 44.9 | 71.1 | 0.75 | 1.1 | O 69%, Na 20% |
| 233.1 | A | 3.84 | 9.54 | 239 | 284 | 0.14 | 4.2 | Na 56%, O 34% |
| 238.1 | A | 8.41 | 5.14 | 415 | 334 | 0.04 | 4.7 | Na 58%, O 28% |
| 245.5 | A | 9.40 | 35.1 | 668 | 639 | 0.19 | 8.6 | O 66%, Na 25% |
| 249.9 | A | 0.269 | 10.7 | 87.1 | 101 | 0.59 | 1.3 | O 55%, Na 37% |
| 252.4 | A | 4.30 | 18.4 | 322 | 279 | 0.21 | 3.6 | O 52%, Na 40% |
| 258.6 | A | 2.90 | 38.0 | 396 | 399 | 0.40 | 5.0 | O 71%, Na 21% |
| 261.0 | A | 6.72 | 11.0 | 380 | 356 | 0.10 | 4.3 | O 70%, Na 25% |
| 266.5 | A | 1.72 | 10.4 | 151 | 157 | 0.26 | 1.9 | O 75%, Na 20% |
| 275.9 | A | 1.77 | 18.9 | 212 | 186 | 0.36 | 2.1 | O 72%, Na 25% |
| 278.5 | A | 1.31 | 49.0 | 402 | 432 | 0.58 | 4.8 | O 73%, Na 24% |
| 284.9 | A | 12.3 | 33.1 | 786 | 538 | 0.14 | 5.7 | O 79%, Na 15% |
| 289.0 | A | 0.789 | 12.4 | 122 | 226 | 0.44 | 2.4 | O 71%, Na 26% |
| 294.3 | A | 1.44 | 33.8 | 301 | 242 | 0.51 | 2.5 | O 80%, Na 16% |
| 294.9 | A | 0.618 | 7.01 | 76.9 | 156 | 0.38 | 1.6 | O 82% |
| 298.7 | A | 10.7 | 34.2 | 722 | 685 | 0.17 | 6.8 | O 84% |
| 304.1 | A | 0.344 | 51.6 | 376 | 442 | 0.70 | 4.3 | O 78%, Na 18% |
| 306.3 | A | 7.38 | 16.2 | 446 | 363 | 0.12 | 3.5 | O 67%, Na 30% |
| 309.2 | A | 6.62 | 24.9 | 472 | 368 | 0.19 | 3.5 | O 77%, Na 17% |
| 313.1 | A | 6.88 | 44.6 | 622 | 552 | 0.27 | 5.1 | O 85% |
| 316.6 | A | 1.35 | 27.7 | 254 | 371 | 0.48 | 3.4 | O 79%, Na 16% |
| 318.2 | A | 4.20 | 31.7 | 411 | 389 | 0.30 | 3.5 | O 78%, Na 19% |
| 321.5 | A | 0.597 | 34.1 | 265 | 428 | 0.63 | 3.8 | O 80% |
| 330.5 | A | 1.57 | 39.3 | 346 | 420 | 0.52 | 3.6 | O 75%, Na 21% |
| 334.9 | A | 11.1 | 56.3 | 896 | 717 | 0.23 | 6.0 | O 81% |
| 338.9 | A | 2.87 | 41.4 | 419 | 582 | 0.42 | 4.8 | O 81%, Na 15% |
| 343.8 | A | 1.71 | 44.0 | 385 | 409 | 0.52 | 3.3 | O 74%, Na 22% |
| 353.2 | A | 9.18 | 82.0 | 987 | 867 | 0.33 | 6.7 | O 85% |
| 360.1 | A | 1.08 | 12.1 | 134 | 195 | 0.37 | 1.5 | O 60%, Na 38% |
| 366.6 | A | 2.72 | 54.8 | 506 | 376 | 0.48 | 2.8 | O 91% |
| 374.0 | A | 5.70 | 21.1 | 404 | 576 | 0.19 | 4.1 | O 89% |
| 376.8 | A | 0.321 | 166 | 1174 | 905 | 0.73 | 6.4 | O 78%, Na 19% |
| 386.5 | A | 5.13 | 171 | 1425 | 1604 | 0.56 | 10.9 | O 92% |
| 398.1 | A | 64.8 | 74.3 | 3437 | 3053 | 0.07 | 19.9 | O 87% |
| 408.8 | A | 15.7 | 181 | 1976 | 1431 | 0.38 | 9.0 | O 95% |
| 419.8 | A | 0.320 | 76.3 | 548 | 1350 | 0.72 | 8.2 | O 93% |
| 423.3 | A | 102 | 17.6 | 4697 | 3351 | 0.01 | 20.0 | O 91%; stretches Ag–O |
| 435.6 | A | 23.6 | 57.6 | 1467 | 1442 | 0.13 | 8.3 | O 92% |
| 446.1 | A | 5.20 | 229 | 1838 | 1737 | 0.60 | 9.7 | O 96% |
| 453.2 | A | 1.47 | 107 | 816 | 1178 | 0.65 | 6.4 | O 93% |
| 466.1 | A | 160 | 269 | 9080 | 6883 | 0.10 | 36.0 | O 97% |
| 471.5 | A | 4.09 | 156 | 1279 | 1867 | 0.58 | 9.6 | O 96% |
| 479.9 | A | 3.02 | 140 | 1113 | 1532 | 0.60 | 7.7 | O 96% |
| 502.3 | A | 113 | 45.2 | 5383 | 5547 | 0.03 | 26.2 | O 98%; stretches Hg–O |
| 511.4 | A | 31.6 | 37.1 | 1682 | 1413 | 0.07 | 6.5 | O 89%; stretches Hg–O |
| 553.1 | A | 129 | 61.9 | 6225 | 5970 | 0.03 | 24.8 | O 98%; stretches Hg–O |
| 556.8 | A | 0.731 | 19.2 | 167 | 717 | 0.52 | 3.0 | O 89%; stretches Hg–O |
| 590.3 | A | 36.4 | 48.8 | 1980 | 1816 | 0.08 | 6.9 | O 89%; stretches Hg–O |
| 604.4 | A | 35.9 | 13.9 | 1711 | 1646 | 0.02 | 6.1 | O 100%; stretches Hg–O |
| 625.3 | A | 1.44 | 4.75 | 97.8 | 97.8 | 0.17 | 0.3 | O 88%; stretches Hg–O |

The Raman tensors are static ones, which hold for a laser well below the crystal's electronic transitions. On its k-mesh, r²SCAN+rVV10 gives a gap of 0.88 eV and a smallest direct gap of 0.94 eV. The r²SCAN run for the field gives a gap of 0.93 eV on its own mesh. The laser's 2.33 eV is above every gap calculated here, so the crystal is likely to absorb the light and scatter it resonantly.

These gaps are only a guide to where absorption starts, since semilocal functionals tend to make gaps too small, a k-mesh can miss the band edges, and excitons are left out. The modes' frequencies and symmetries don't depend on the laser, but the strengths are those of scattering far from resonance, and a spectrum measured with this laser may have different ones.

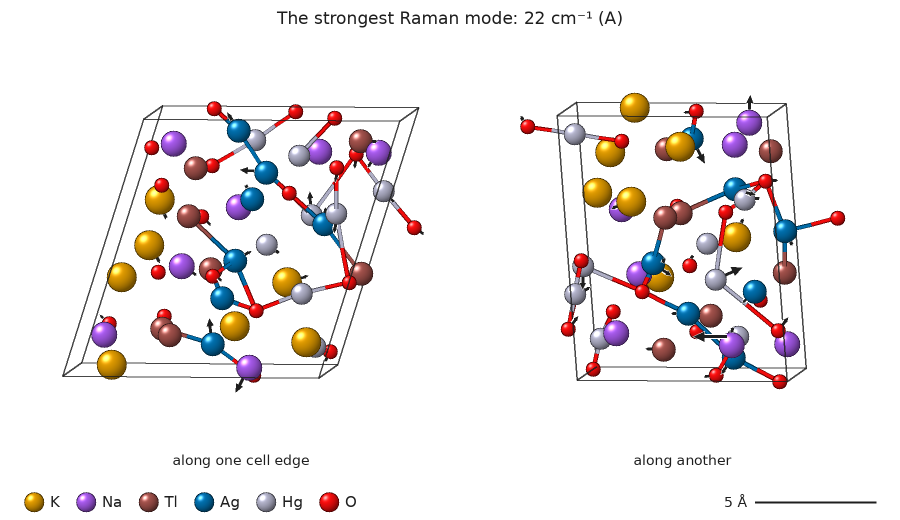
The strongest Raman mode of polymorph F1 of K7Na7Tl7Ag7Hg8O18, at 22 cm⁻¹ (A). Its kinetic energy and motion: Hg 69%, Ag 20%. The arrows give the atoms' displacements, much enlarged and seen along two edges of the cell. Those under 15% of the largest are left out.

With each line a Lorentzian of 6 cm⁻¹, an assumed width, the spectrum's peaks are as follows, in % of the tallest.

| cm⁻¹ | Height |
| --- | --- |
| 23 | 100.0 |
| 31 | 98.3 |
| 39 | 67.3 |
| 44 | 71.8 |
| 58 | 47.9 |
| 71 | 35.6 |
| 76 | 35.0 |
| 87 | 35.7 |
| 93 | 30.3 |
| 103 | 16.1 |
| 118 | 14.8 |
| 130 | 19.8 |
| 154 | 11.5 |
| 166 | 7.7 |
| 189 | 6.3 |
| 197 | 5.7 |
| 216 | 4.6 |
| 223 | 4.6 |
| 230 | 5.0 |
| 238 | 4.2 |
| 246 | 5.4 |
| 252 | 3.8 |
| 260 | 4.7 |
| 278 | 3.9 |
| 285 | 4.2 |
| 299 | 5.2 |
| 306 | 5.2 |
| 313 | 5.1 |
| 317 | 5.2 |
| 335 | 4.7 |
| 353 | 3.9 |
| 367 | 2.5 |
| 376 | 4.9 |
| 386 | 6.2 |
| 398 | 9.9 |
| 409 | 5.6 |
| 423 | 11.3 |
| 436 | 5.1 |
| 446 | 5.8 |
| 453 | 4.9 |
| 466 | 17.7 |
| 480 | 5.1 |
| 502 | 12.3 |
| 511 | 4.4 |
| 553 | 11.7 |
| 590 | 3.3 |
| 604 | 2.9 |
| 625 | 0.3 |

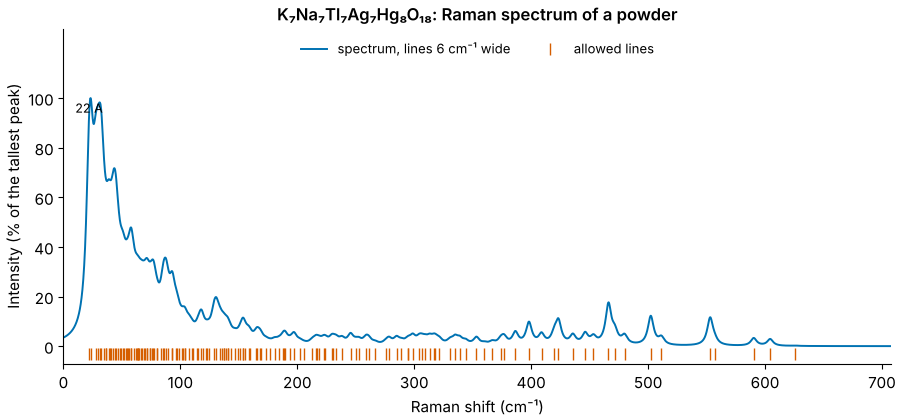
The Stokes Raman spectrum of a powder of polymorph F1 of K7Na7Tl7Ag7Hg8O18, for a laser at 532 nm and 300 K, with resonance left out, with an assumed width of 6 cm⁻¹. The ticks mark every real line that symmetry allows.

### Error bars

The program's estimate of 0.401 Å² is 1% of the largest slope, 60.9 Å². An area goes as a slope's square, so the strongest lines' areas are within about 2%, and weak lines' less well.

The error bars are numerical, and rounded up. They leave out the functional's own error, which is usually the larger, and all effects of temperature.

```
Our DFT code, r²SCAN, the Raman tensors by third-order perturbation theory: 54 atoms (P1 at rest), 3×3×2 k-points, 500 eV, 144 s on one NVIDIA H100 GPU
```

### Limits

The polarisability is the static one. Widths are assumed, and overtones and longitudinal lines are left out.
